# Simulated properties of Tl2GaRhF6, polymorph S1 (part 1 of 2)

The nominal charges in Tl2GaRhF6 are Tl +1, Ga +1, Rh +3 and F -1. A structure search gave the polymorphs and their orderings their names. “The learned potential” is the interatomic potential of that search. PET-MAD and PET-OMat are open learned potentials, and are named wherever they're used. Our DFT code, like VASP, is a plane-wave DFT code. These logs supplement a report on the compound, whose other calculations supply the inputs that aren't derived here.

S1, an ordered state, as relaxed in r²SCAN+rVV10 with no U, in fractional coordinates:
P-1; a 5.553, b 10.394, c 11.184, α 104.8, β 95.7, γ 93.6
Tl 2i 0.541 0.932 0.197
Tl 2i 0.968 0.316 0.845
Tl 2i 0.505 0.270 0.237
Tl 2i 0.547 0.250 0.586
Ga 1g 0.000 0.500 0.500
Ga 1b 0.000 0.000 0.500
Ga 1a 0.000 0.000 0.000
Ga 1e 0.500 0.500 0.000
Rh 2i 0.117 0.186 0.315
Rh 2i 0.068 0.673 0.816
F 2i 0.170 0.342 0.471
F 2i 0.824 0.110 0.410
F 2i 0.031 0.013 0.175
F 2i 0.101 0.148 0.635
F 2i 0.299 0.598 0.540
F 2i 0.721 0.961 0.575
F 2i 0.137 0.832 0.972
F 2i 0.200 0.550 0.937
F 2i 0.998 0.501 0.673
F 2i 0.677 0.578 0.894
F 2i 0.307 0.088 0.019
F 2i 0.551 0.663 0.126
Tl has 3 to 9 F at 2.53–3.12 Å (uncounted ones from 3.20); Ga has 6 F at 1.85–1.95 Å; Rh has 3 or 4 F at 2.03–2.35 Å; Tl–Rh contacts of 2.57–2.59 Å; Rh–Rh contacts of 2.52 Å.
By those neighbours, the Tl polyhedra share corners and edges with one another and form a three-dimensional network; no two Ga share an anion; no two Rh share an anion. All the bonds between cations and anions together form a three-dimensional network.

A calculation below may use another cell or other axes, or relax the structure again.

## Elastic constants of Tl2GaRhF6, polymorph S1

The elastic tensor says how hard the crystal is to deform in each way, and so whether it is mechanically stable, how stiff a polycrystal or a film of it would be, and how fast sound travels in it. It is found here by straining the cell a little, relaxing the atoms and reading the stress.

### The set-up

The calculations are in VASP, with the projector augmented-wave method, plane waves up to 600 eV and r²SCAN+rVV10. The cell has 40 atoms, and its k-mesh is 4×2×2, centred on Γ. There is no spin polarisation or spin–orbit coupling. Every distorted cell keeps that mesh and the same Fourier grids, of which the finer is 120×216×240, so that the errors of the grids cancel between cells. VASP calculates one fixed geometry at a time, which is called a point, and a quasi-Newton optimiser outside it moves the atoms between points, with a first guess at the curvatures that it corrects as it goes. The first point of a run starts from rough orbitals in PBE.

These settings move the minimum a little, so the cell was relaxed again, from where an earlier relaxation had ended, and then the atoms alone. The points' volumes were 618.42, 606.13, 618.25, 618.13, 618.13, 618.13, 618.13, 618.13, 618.13, 618.13, 618.13, 618.13, 618.13 and 618.13 Å³. The second is a deliberate change, which tests the stress against the energy. A soft crystal's stress depends strongly on where its atoms sit, so the limit on forces is 3 meV/Å, or 6 after eight points. VASP's input for the last of these points was:

```
ENCUT = 600
PREC = Normal
LASPH = True
GGA_COMPAT = False
LMAXMIX = 6
LREAL = False
ISIF = 2
ALGO = Normal
EDIFF = 2e-06
NELM = 100
NELMIN = 14
NBANDS = 240
ISMEAR = 0
SIGMA = 0.03
NGXF = 120
NGYF = 216
NGZF = 240
NGX = 36
NGY = 72
NGZ = 72
AMIX = 0.4
AMIX_MAG = 0.6
BMIX_MAG = 0.3
AMIN = 0.1
METAGGA = R2SCAN
LUSE_VDW = True
IVDW_NL = 2
BPARAM = 11.95
CPARAM = 0.0093
```

At the first point the electrons settled in these cycles, whose columns are the step, the energy in eV, its change, the change of the band energy, the number of evaluations, and the residuals of the orbitals and of the density:

```
DAV:   1    -0.708612775430E+03   -0.70861E+03   -0.83069E+00  8032   0.216E+01    0.453E+00
DAV:   2    -0.708433198777E+03    0.17958E+00   -0.22364E+00  7968   0.129E+01    0.281E+00
DAV:   3    -0.708436326970E+03   -0.31282E-02   -0.31974E-01 10552   0.314E+00    0.225E+00
DAV:   4    -0.708436564046E+03   -0.23708E-03   -0.51973E-02 10688   0.131E+00    0.218E+00
DAV:   5    -0.708434488959E+03    0.20751E-02   -0.23390E-02 10880   0.898E-01    0.181E+00
DAV:   6    -0.708431011059E+03    0.34779E-02   -0.20780E-02 10160   0.974E-01    0.483E-01
DAV:   7    -0.708428718940E+03    0.22921E-02   -0.85317E-03 10064   0.587E-01    0.114E-01
DAV:   8    -0.708429058030E+03   -0.33909E-03   -0.29683E-03 10872   0.190E-01    0.225E-01
DAV:   9    -0.708428936545E+03    0.12148E-03   -0.69374E-04 10760   0.823E-02    0.203E-01
DAV:  10    -0.708428859946E+03    0.76600E-04   -0.22101E-04  9008   0.399E-02    0.207E-01
DAV:  11    -0.708428587225E+03    0.27272E-03   -0.11354E-04  8392   0.301E-02    0.119E-01
DAV:  12    -0.708428360388E+03    0.22684E-03   -0.69082E-05  9320   0.381E-02    0.330E-02
DAV:  13    -0.708428272900E+03    0.87488E-04   -0.27460E-05  7088   0.192E-02    0.172E-02
DAV:  14    -0.708428217580E+03    0.55320E-04   -0.11303E-05  5504   0.135E-02    0.262E-02
DAV:  15    -0.708428250800E+03   -0.33220E-04   -0.37325E-06  4864   0.980E-03    0.957E-03
DAV:  16    -0.708428247023E+03    0.37773E-05   -0.16606E-06  4552   0.790E-03    0.108E-02
DAV:  17    -0.708428266049E+03   -0.19026E-04   -0.89093E-07  4368   0.656E-03    0.234E-03
DAV:  18    -0.708428266273E+03   -0.22438E-06   -0.54880E-07  4320   0.486E-03
```

For each point the next listing has VASP's last cycle, its energy in eV and its stress, and then the largest force. The stress is in kbar, in the order xx, yy, zz, xy, yz, zx, and is positive in compression. Below, stresses are multiplied by −0.1, to be in GPa and positive in tension, and are put in the order xx, yy, zz, yz, xz, xy.

```
point 1
DAV:  18    -0.708428266273E+03   -0.22438E-06   -0.54880E-07  4320   0.486E-03
   1 F= -.70842827E+03 E0= -.70842827E+03  d E =-.435672E-23
  in kB      -5.29332    -4.66296    -4.94834    -0.11610    -0.28495     0.05763
  largest force 42.3 meV/Å
point 2
DAV:  14    -0.708389138847E+03   -0.37366E-06   -0.97623E-07  4144   0.802E-03
   1 F= -.70838914E+03 E0= -.70838914E+03  d E =-.324195E-33
  in kB       5.26455     5.90817     5.78355     0.03297    -0.28710     0.03221
  largest force 57.7 meV/Å
point 3
DAV:  14    -0.708429740134E+03   -0.35631E-06   -0.76145E-07  4104   0.663E-03
   1 F= -.70842974E+03 E0= -.70842974E+03  d E =-.120000E-35
  in kB      -4.92544    -5.09818    -5.00231     0.03991    -0.02236    -0.03144
  largest force 16.8 meV/Å
point 4
DAV:  11    -0.708431127116E+03    0.73082E-06   -0.21945E-06  3776   0.147E-02
   1 F= -.70843113E+03 E0= -.70843113E+03  d E =-.714136E-11
  in kB      -4.46180    -4.49082    -4.48215     0.02485     0.04332    -0.01568
  largest force 7.4 meV/Å
point 5
DAV:   5    -0.708431125490E+03    0.95773E-07   -0.69251E-07  3384   0.528E-03
   1 F= -.70843113E+03 E0= -.70843113E+03  d E =-.975235-101
  in kB      -4.48644    -4.51432    -4.50442     0.02348     0.04257    -0.01459
  largest force 8.1 meV/Å
point 6
DAV:   8    -0.708431143718E+03   -0.27346E-06   -0.67865E-06  4528   0.141E-02
   1 F= -.70843114E+03 E0= -.70843114E+03  d E =-.176314-101
  in kB      -4.66313    -4.61014    -4.66291     0.01526    -0.03612     0.00160
  largest force 5.8 meV/Å
point 7
DAV:  16    -0.708387286820E+03    0.70979E-06   -0.58586E-07  3832   0.593E-03
   1 F= -.70838729E+03 E0= -.70838729E+03  d E =-.188340E-90
  in kB      -7.30364    -5.72029    -7.34066     0.04670    -2.30043     0.29969
  largest force 180.8 meV/Å
point 8
DAV:  15    -0.708430976610E+03    0.19174E-05   -0.91008E-07  3896   0.862E-03
   1 F= -.70843098E+03 E0= -.70843098E+03  d E =-.905042E-99
  in kB      -4.64626    -4.54627    -4.69511     0.04040    -0.13665    -0.00194
  largest force 11.4 meV/Å
point 9
DAV:  14    -0.708431120471E+03    0.34615E-06   -0.16205E-07  3448   0.276E-03
   1 F= -.70843112E+03 E0= -.70843112E+03  d E =-.249282E-89
  in kB      -4.62937    -4.56520    -4.63729     0.01938    -0.07148    -0.00483
  largest force 3.3 meV/Å
point 10
DAV:  14    -0.708431130004E+03    0.63068E-07   -0.72941E-08  3168   0.179E-03
   1 F= -.70843113E+03 E0= -.70843113E+03  d E =-.929597E-76
  in kB      -4.59636    -4.56061    -4.62040     0.02924    -0.06104    -0.01477
  largest force 5.6 meV/Å
point 11
DAV:  14    -0.708431139052E+03   -0.51128E-07   -0.95257E-08  3168   0.299E-03
   1 F= -.70843114E+03 E0= -.70843114E+03  d E =-.478210E-76
  in kB      -4.55630    -4.56043    -4.59072     0.03272    -0.02780    -0.01329
  largest force 3.2 meV/Å
point 12
DAV:  14    -0.708431147875E+03   -0.10063E-07   -0.74853E-08  3168   0.172E-03
   1 F= -.70843115E+03 E0= -.70843115E+03  d E =-.368403E-76
  in kB      -4.56273    -4.54428    -4.57578     0.02617    -0.01877    -0.01186
  largest force 4.2 meV/Å
point 13
DAV:  14    -0.708431142042E+03   -0.37398E-08   -0.64206E-08  3168   0.209E-03
   1 F= -.70843114E+03 E0= -.70843114E+03  d E =-.269380E-76
  in kB      -4.51775    -4.52152    -4.56157     0.03213    -0.03801    -0.02047
  largest force 2.6 meV/Å
point 14
DAV:  14    -0.708431142041E+03   -0.10768E-08   -0.43934E-09  3168   0.417E-04
   1 F= -.70843114E+03 E0= -.70843114E+03  d E =-.269543E-76
  in kB      -4.51517    -4.51923    -4.55957     0.03235    -0.03840    -0.02100
  largest force 3.0 meV/Å
```

The last point's cell, and its atoms' positions in Å and forces in eV/Å, follow. The atoms are in the order 24 F, 4 Ga, 4 Rh and 8 Tl.

```
  volume of cell :      618.13
      direct lattice vectors                 reciprocal lattice vectors
     5.547249007  0.002648259 -0.000250349     0.180265204  0.011136094  0.021840050
    -0.640484676 10.372463321 -0.002363828    -0.000044841  0.096412335  0.026282093
    -1.120653558 -2.929154541 10.743298605     0.000004191  0.000021473  0.093087573

 POSITION                                       TOTAL-FORCE (eV/Angst)
 -----------------------------------------------------------------------------------
      0.17687      2.14981      5.05919         0.000251     -0.000219      0.000615
      3.60924      5.29615      5.68149        -0.000251      0.000219     -0.000615
      4.03587     -0.07164      4.38889         0.000449      0.000577     -0.000094
     -0.24976      7.51760      6.35180        -0.000449     -0.000577      0.000094
     -0.01147     -0.38705      1.87770         0.000213     -0.000076      0.000384
      3.79759      7.83301      8.86298        -0.000213      0.000076     -0.000384
     -0.25148     -0.30401      6.80542         0.000009      0.000092      0.000163
      4.03759      7.74997      3.93527        -0.000009     -0.000092     -0.000163
      0.68295      4.59964      5.80618         0.000818      0.000396      0.000102
      3.10316      2.84632      4.93451        -0.000818     -0.000396     -0.000102
      2.74091      8.28896      6.18060        -0.000058     -0.000186     -0.000094
      1.04520     -0.84301      4.56009         0.000058      0.000186      0.000094
     -0.83647      5.78924     10.43540         0.000566     -0.000534     -0.000133
      4.62258      1.65672      0.30529        -0.000566      0.000534      0.000133
     -0.29550      2.96490     10.06766        -0.000116     -0.000278     -0.000017
      4.08161      4.48106      0.67302         0.000116      0.000278      0.000017
      4.44263      3.23802      7.22775        -0.000264     -0.000651     -0.000110
     -0.65652      4.20794      3.51294         0.000264      0.000651      0.000110
      2.38543      3.37611      9.59825         0.000011      0.000356      0.000354
      1.40068      4.06985      1.14244        -0.000011     -0.000356     -0.000354
      1.61484      0.88003      0.19597         0.000756      0.000441     -0.000081
      2.17127      6.56593     10.54472        -0.000756     -0.000441      0.000081
      2.49568      6.51497      1.34617        -0.000403      0.000215      0.000122
      1.29043      0.93099      9.39452         0.000403     -0.000215     -0.000122
     -0.88057      3.72165      5.37047         0.000000      0.000000      0.000000
     -0.56033     -1.46458      5.37165         0.000000      0.000000      0.000000
      0.00000      0.00000      0.00000         0.000000      0.000000      0.000000
      2.45338      5.18756     -0.00131         0.000000      0.000000      0.000000
      0.17281      0.99869      3.38665         0.000785     -0.001330     -0.001564
      3.61330      6.44727      7.35403        -0.000785      0.001330      0.001564
     -0.96248      4.59250      8.76307        -0.002834     -0.000414      0.000850
      4.74859      2.85346      1.97762         0.002834      0.000414     -0.000850
      2.18194      9.08513      2.11666        -0.000154      0.000353      0.000017
      1.60417     -1.63917      8.62403         0.000154     -0.000353     -0.000017
      4.21803      0.80087      9.07453        -0.000701      0.000490     -0.000968
      2.35659      2.11615      2.55091         0.001601     -0.000428     -0.000541
      2.22009      0.88199      6.27845        -0.000029     -0.000567     -0.000858
      1.56602      6.56397      4.46224         0.000029      0.000567      0.000858
     -0.43192      6.64509      1.66615         0.000701     -0.000490      0.000968
      1.42952      5.32981      8.18977        -0.001601      0.000428      0.000541
 -----------------------------------------------------------------------------------
    total drift:                               -0.000000      0.000000     -0.000000
```

This is the unstrained structure of polymorph S1. Reduced by its symmetry, with the conventional cell in Å and degrees and one atom of each site, it is:

```
P-1; a 5.547, b 10.392, c 11.192, α 104.8, β 95.8, γ 93.5
Tl 2i 0.541 0.931 0.197
Tl 2i 0.967 0.316 0.845
Tl 2i 0.504 0.271 0.238
Tl 2i 0.547 0.250 0.584
Ga 1g 0.000 0.500 0.500
Ga 1b 0.000 0.000 0.500
Ga 1a 0.000 0.000 0.000
Ga 1e 0.500 0.500 0.000
Rh 2i 0.116 0.185 0.315
Rh 2i 0.069 0.673 0.816
F 2i 0.166 0.340 0.471
F 2i 0.823 0.108 0.409
F 2i 0.035 0.012 0.175
F 2i 0.100 0.150 0.633
F 2i 0.301 0.596 0.541
F 2i 0.721 0.961 0.576
F 2i 0.142 0.832 0.972
F 2i 0.200 0.550 0.937
F 2i 0.995 0.502 0.673
F 2i 0.677 0.578 0.894
F 2i 0.305 0.090 0.018
F 2i 0.552 0.663 0.125
Tl has 3 to 8 F at 2.54–3.10 Å; Ga has 6 F at 1.85–1.95 Å; Rh has 3 or 4 F at 2.03–2.35 Å; Rh–Rh contacts of 2.52 Å; Tl–Rh contacts of 2.57–2.59 Å.
```

Tensors and directions refer to the frame that has x along a and y in the plane of a and b. In it the conventional cell's vectors, in Å, are:

```
a = 5.5472 0.0026 -0.0003
b = -0.6405 10.3725 -0.0024
c = -1.1207 -2.9292 10.7433
```

### The strained cells

Hooke's law in Voigt's notation is σ = C ε, where the indices 1 to 6 stand for xx, yy, zz, yz, xz and xy, and a shear is the engineering strain, twice the tensor's entry. The symmetry of this cell leaves 21 independent constants. Each strain gives six stresses, and 6 strains fix them all. Each is taken with both signs, and half the difference of the two stresses is used, which cancels the stress at rest and the term of second order. In each run the first point has the atoms carried along by the strain, and the later ones relax them at a fixed cell. The last geometry is calculated again, from its own orbitals, since the stress settles later than the energy. The forces' change between such repeats is their noise, and can take them a little over the limit.

Strain 1 is ε₁ = 1%.

```
point 1
DAV:  20    -0.708402802094E+03    0.72575E-06   -0.34936E-07  4088   0.379E-03
   1 F= -.70840280E+03 E0= -.70840280E+03  d E =-.306815E-39
  in kB     -19.36824   -10.59162   -10.01298    -1.88011     0.70121     0.54237
  largest force 191.3 meV/Å
point 2
DAV:  11    -0.708417916690E+03   -0.44148E-06   -0.27648E-06  4488   0.155E-02
   1 F= -.70841792E+03 E0= -.70841792E+03  d E =-.112747E-33
  in kB     -10.91078    -7.69051    -7.83738    -0.12747    -0.01839    -0.26885
  largest force 20.1 meV/Å
point 3
DAV:   8    -0.708418156893E+03    0.54289E-06   -0.99974E-06  5016   0.189E-02
   1 F= -.70841816E+03 E0= -.70841816E+03  d E =-.201826E-27
  in kB     -11.12751    -7.76922    -8.00679    -0.25497    -0.03559    -0.17083
  largest force 10.1 meV/Å
point 4
DAV:  18    -0.708335080641E+03    0.10882E-05   -0.39718E-07  3760   0.470E-03
   1 F= -.70833508E+03 E0= -.70833508E+03  d E =-.577716E-86
  in kB     -14.88142    -9.54237   -11.66195    -1.83671    -0.75684     0.95912
  largest force 262.5 meV/Å
point 5
DAV:  14    -0.708417610901E+03   -0.42475E-06   -0.60038E-06  5112   0.145E-02
   1 F= -.70841761E+03 E0= -.70841761E+03  d E =-.102661E-92
  in kB     -11.15339    -7.55728    -7.87549    -0.34729    -0.02770    -0.09492
  largest force 17.4 meV/Å
point 6
DAV:  14    -0.708418154022E+03    0.19179E-06   -0.28641E-07  3496   0.359E-03
   1 F= -.70841815E+03 E0= -.70841815E+03  d E =-.153827E-92
  in kB     -11.24436    -7.73516    -7.96614    -0.29373    -0.00779    -0.15784
  largest force 3.8 meV/Å
point 7
DAV:  14    -0.708418166331E+03    0.17300E-06   -0.11408E-07  3176   0.228E-03
   1 F= -.70841817E+03 E0= -.70841817E+03  d E =-.109413E-91
  in kB     -11.27407    -7.71923    -7.93197    -0.30038     0.01939    -0.15282
  largest force 3.8 meV/Å
point 8
DAV:  14    -0.708418190977E+03   -0.58251E-07   -0.10892E-07  3168   0.217E-03
   1 F= -.70841819E+03 E0= -.70841819E+03  d E =-.376055E-90
  in kB     -11.27758    -7.72195    -7.92120    -0.29091     0.03995    -0.15975
  largest force 4.7 meV/Å
point 9
DAV:  14    -0.708418128658E+03    0.15891E-07   -0.17071E-07  3168   0.312E-03
   1 F= -.70841813E+03 E0= -.70841813E+03  d E =-.804099E-87
  in kB     -11.18638    -7.66903    -7.82131    -0.21243     0.07200    -0.21368
  largest force 12.8 meV/Å
point 10
DAV:  14    -0.708418206149E+03   -0.19245E-07   -0.19567E-07  3168   0.298E-03
   1 F= -.70841821E+03 E0= -.70841821E+03  d E =-.268629E-79
  in kB     -11.21945    -7.70568    -7.90090    -0.25779     0.01862    -0.17906
  largest force 3.1 meV/Å
point 11
DAV:  14    -0.708418206065E+03   -0.50495E-08   -0.56862E-09  3168   0.499E-04
   1 F= -.70841821E+03 E0= -.70841821E+03  d E =-.104215E-57
  in kB     -11.21583    -7.70308    -7.89811    -0.25832     0.01837    -0.17927
  largest force 3.6 meV/Å
```

The last point's cell, positions and forces are:

```
  volume of cell :      624.31
      direct lattice vectors                 reciprocal lattice vectors
     5.602721500  0.002648300 -0.000250300     0.178480400  0.011136094  0.021840050
    -0.646889500 10.372463300 -0.002363800    -0.000044398  0.096412335  0.026282093
    -1.131860100 -2.929154500 10.743298600     0.000004149  0.000021473  0.093087573

 POSITION                                       TOTAL-FORCE (eV/Angst)
 -----------------------------------------------------------------------------------
      0.18241      2.15759      5.05612        -0.000355      0.000277     -0.000301
      3.64157      5.28837      5.68456         0.000355     -0.000277      0.000301
      4.09469     -0.06729      4.38421         0.000390     -0.000060     -0.000356
     -0.27072      7.51325      6.35647        -0.000390      0.000060      0.000356
     -0.00524     -0.38573      1.87774        -0.000333      0.000309      0.000387
      3.82922      7.83168      8.86295         0.000333     -0.000309     -0.000387
     -0.25306     -0.30600      6.80681         0.000108      0.000250     -0.000536
      4.07704      7.75196      3.93387        -0.000108     -0.000250      0.000536
      0.67030      4.61409      5.79754        -0.001115      0.000104     -0.000106
      3.15367      2.83187      4.94314         0.001115     -0.000104      0.000106
      2.77755      8.29487      6.17869        -0.000053      0.000264      0.000370
      1.04643     -0.84891      4.56199         0.000053     -0.000264     -0.000370
     -0.83924      5.79806     10.43335        -0.000361     -0.000373     -0.000090
      4.66321      1.64789      0.30734         0.000361      0.000373      0.000090
     -0.28128      2.97614     10.06554         0.000360      0.000475      0.000089
      4.10525      4.46981      0.67515        -0.000360     -0.000475     -0.000089
      4.50500      3.24242      7.22961         0.000560      0.000112      0.000272
     -0.68103      4.20354      3.51108        -0.000560     -0.000112     -0.000272
      2.40770      3.36168      9.59507        -0.000065      0.000192      0.000488
      1.41627      4.08427      1.14561         0.000065     -0.000192     -0.000488
      1.61354      0.88855      0.19196         0.000001     -0.000292      0.000344
      2.21043      6.55741     10.54872        -0.000001      0.000292     -0.000344
      2.53345      6.52108      1.34219         0.000338     -0.000401      0.000402
      1.29052      0.92487      9.39849        -0.000338      0.000401     -0.000402
     -0.88937      3.72165      5.37047        -0.000000      0.000000     -0.000000
     -0.56593     -1.46458      5.37165        -0.000000      0.000000     -0.000000
      0.00000      0.00000      0.00000        -0.000000      0.000000     -0.000000
      2.47792      5.18756     -0.00131        -0.000000      0.000000     -0.000000
      0.17416      1.00210      3.38588         0.000283      0.000641     -0.000852
      3.64981      6.44385      7.35480        -0.000283     -0.000641      0.000852
     -0.95269      4.60345      8.75846        -0.002870     -0.001776      0.001153
      4.77666      2.84251      1.98223         0.002870      0.001776     -0.001153
      2.21504      9.08344      2.10556         0.000043     -0.000022     -0.000632
      1.60893     -1.63748      8.63512        -0.000043      0.000022      0.000632
      4.26055      0.81996      9.07312         0.000450      0.000360     -0.000726
      2.36753      2.12313      2.54912        -0.000512     -0.000886     -0.000245
      2.23515      0.86668      6.26623         0.000212     -0.000031     -0.000108
      1.58882      6.57928      4.47445        -0.000212      0.000031      0.000108
     -0.43658      6.62599      1.66756        -0.000450     -0.000360      0.000726
      1.45644      5.32282      8.19156         0.000512      0.000886      0.000245
 -----------------------------------------------------------------------------------
    total drift:                               -0.000000      0.000000     -0.000000
```

Strain 1 reversed is ε₁ = −1%.

```
point 1
DAV:  22    -0.708399863019E+03   -0.16497E-05   -0.40135E-07  4032   0.388E-03
   1 F= -.70839986E+03 E0= -.70839986E+03  d E =-.296271E-30
  in kB      11.64857     2.04189     1.26771     2.22016    -0.87961    -0.69501
  largest force 209.1 meV/Å
point 2
DAV:  13    -0.708416605184E+03   -0.10406E-05   -0.88724E-07  3656   0.787E-03
   1 F= -.70841661E+03 E0= -.70841661E+03  d E =-.650395E-17
  in kB       2.40158    -1.10275    -0.99695     0.29801     0.16290     0.07043
  largest force 15.5 meV/Å
point 3
DAV:  13    -0.708416958399E+03   -0.28442E-06   -0.40822E-07  3480   0.597E-03
   1 F= -.70841696E+03 E0= -.70841696E+03  d E =-.257264E-11
  in kB       2.70476    -1.20550    -0.89794     0.38527    -0.12452     0.10790
  largest force 14.8 meV/Å
point 4
DAV:  10    -0.708417186430E+03    0.90935E-06   -0.37226E-06  4080   0.103E-02
   1 F= -.70841719E+03 E0= -.70841719E+03  d E =-.146205E-11
  in kB       2.84623    -1.09679    -0.93756     0.44195    -0.12681     0.03854
  largest force 5.2 meV/Å
point 5
DAV:  14    -0.708417161363E+03    0.29118E-07   -0.19765E-07  3216   0.292E-03
   1 F= -.70841716E+03 E0= -.70841716E+03  d E =-.539737E-11
  in kB       2.78189    -1.05001    -0.89470     0.37924    -0.04877     0.05716
  largest force 4.5 meV/Å
point 6
DAV:  14    -0.708417207156E+03    0.10426E-07   -0.11333E-07  3168   0.227E-03
   1 F= -.70841721E+03 E0= -.70841721E+03  d E =-.535370E-93
  in kB       2.79283    -1.10683    -0.93969     0.40648    -0.10871     0.06337
  largest force 1.7 meV/Å
point 7
DAV:  14    -0.708417206800E+03   -0.64247E-08   -0.79688E-09  3168   0.544E-04
   1 F= -.70841721E+03 E0= -.70841721E+03  d E =-.215453-103
  in kB       2.79422    -1.10433    -0.93703     0.40602    -0.10894     0.06367
  largest force 1.7 meV/Å
```

The last point's cell, positions and forces are:

```
  volume of cell :      611.95
      direct lattice vectors                 reciprocal lattice vectors
     5.491776500  0.002648300 -0.000250300     0.182086065  0.011136095  0.021840052
    -0.634079900 10.372463300 -0.002363800    -0.000045295  0.096412335  0.026282093
    -1.109447100 -2.929154500 10.743298600     0.000004232  0.000021473  0.093087573

 POSITION                                       TOTAL-FORCE (eV/Angst)
 -----------------------------------------------------------------------------------
      0.17119      2.14201      5.06231        -0.000747     -0.000592      0.000171
      3.57706      5.30395      5.67837         0.000747      0.000592     -0.000171
      3.97809     -0.07547      4.39401         0.000248      0.000044      0.000179
     -0.22984      7.52143      6.34668        -0.000248     -0.000044     -0.000179
     -0.01664     -0.38834      1.87760         0.000239     -0.000001      0.000066
      3.76489      7.83430      8.86308        -0.000239      0.000001     -0.000066
     -0.24987     -0.30258      6.80460         0.000462     -0.000249     -0.000019
      3.99812      7.74854      3.93609        -0.000462      0.000249      0.000019
      0.69514      4.58534      5.81505         0.000614     -0.001001      0.000573
      3.05311      2.86062      4.92563        -0.000614      0.001001     -0.000573
      2.70415      8.28327      6.18186         0.000388      0.000267      0.000314
      1.04410     -0.83732      4.55882        -0.000388     -0.000267     -0.000314
     -0.83225      5.78129     10.43690        -0.000433     -0.000323      0.000135
      4.58050      1.66467      0.30379         0.000433      0.000323     -0.000135
     -0.30991      2.95302     10.06945         0.000376     -0.000026      0.000310
      4.05816      4.49294      0.67123        -0.000376      0.000026     -0.000310
      4.37936      3.23352      7.22586        -0.000827      0.000122     -0.000081
     -0.63111      4.21244      3.51482         0.000827     -0.000122      0.000081
      2.36107      3.38993      9.60000        -0.000337     -0.000083      0.000269
      1.38718      4.05603      1.14068         0.000337      0.000083     -0.000269
      1.61483      0.87402      0.19930        -0.000005     -0.000149     -0.000163
      2.13342      6.57194     10.54138         0.000005      0.000149      0.000163
      2.45818      6.50963      1.34924         0.000198     -0.000117     -0.000207
      1.29007      0.93633      9.39144        -0.000198      0.000117      0.000207
     -0.87176      3.72165      5.37047        -0.000000      0.000000     -0.000000
     -0.55472     -1.46458      5.37165        -0.000000      0.000000     -0.000000
      0.00000      0.00000      0.00000        -0.000000      0.000000     -0.000000
      2.42885      5.18756     -0.00131        -0.000000      0.000000     -0.000000
      0.17202      0.99519      3.38731        -0.000314     -0.000946     -0.000104
      3.57623      6.45077      7.35338         0.000314      0.000946      0.000104
     -0.97324      4.58141      8.76791         0.001269      0.001050     -0.000362
      4.72149      2.86454      1.97278        -0.001269     -0.001050      0.000362
      2.15003      9.08614      2.12788         0.000001     -0.000078      0.000349
      1.59822     -1.64018      8.61281        -0.000001      0.000078     -0.000349
      4.17533      0.78163      9.07533         0.000118     -0.000061      0.000099
      2.34698      2.10857      2.55269        -0.000643     -0.000152      0.000051
      2.20477      0.89754      6.29006         0.000146      0.000061     -0.000364
      1.54348      6.54841      4.45063        -0.000146     -0.000061      0.000364
     -0.42708      6.66432      1.66535        -0.000118      0.000061     -0.000099
      1.40127      5.33739      8.18799         0.000643      0.000152     -0.000051
 -----------------------------------------------------------------------------------
    total drift:                                0.000000      0.000000      0.000000
```

Strain 2 is ε₂ = 1%.

```
point 1
DAV:  19    -0.708405661305E+03   -0.17319E-05   -0.27892E-07  4080   0.338E-03
   1 F= -.70840566E+03 E0= -.70840566E+03  d E =-.189645E-44
  in kB     -10.62281   -17.57210   -12.47294     0.16656    -0.90247    -0.39680
  largest force 112.7 meV/Å
point 2
DAV:  11    -0.708417420337E+03   -0.99548E-06   -0.71533E-06  5072   0.167E-02
   1 F= -.70841742E+03 E0= -.70841742E+03  d E =-.572509E-34
  in kB      -7.63748   -11.03879    -9.43153    -0.05040     0.04518    -0.11730
  largest force 22.5 meV/Å
point 3
DAV:  10    -0.708417390320E+03   -0.14665E-06   -0.66842E-06  4952   0.117E-02
   1 F= -.70841739E+03 E0= -.70841739E+03  d E =-.653325E-21
  in kB      -7.78344   -11.47116    -9.77931     0.14927     0.08626    -0.20944
  largest force 12.2 meV/Å
point 4
DAV:   8    -0.708417566276E+03   -0.45512E-06   -0.95609E-06  5424   0.152E-02
   1 F= -.70841757E+03 E0= -.70841757E+03  d E =-.831161E-83
  in kB      -7.88951   -11.53903    -9.81758     0.08095     0.08229    -0.20654
  largest force 10.7 meV/Å
point 5
DAV:  15    -0.708395108594E+03    0.32522E-06   -0.93061E-07  3864   0.902E-03
   1 F= -.70839511E+03 E0= -.70839511E+03  d E =-.224530E-91
  in kB      -7.89638   -11.17177    -9.73045    -0.13154     0.23217    -0.45884
  largest force 74.3 meV/Å
point 6
DAV:  15    -0.708416988502E+03   -0.12691E-06   -0.95113E-07  3800   0.666E-03
   1 F= -.70841699E+03 E0= -.70841699E+03  d E =-.649414E-88
  in kB      -7.50783   -10.89650    -9.41694     0.03515     0.11849    -0.19804
  largest force 12.0 meV/Å
point 7
DAV:  14    -0.708417542969E+03    0.30377E-07   -0.42493E-07  3408   0.453E-03
   1 F= -.70841754E+03 E0= -.70841754E+03  d E =-.549613E-86
  in kB      -7.66848   -11.21496    -9.59910     0.06028     0.08709    -0.19943
  largest force 3.0 meV/Å
point 8
DAV:  14    -0.708417528179E+03    0.11072E-06   -0.87059E-08  3168   0.199E-03
   1 F= -.70841753E+03 E0= -.70841753E+03  d E =-.101818E-82
  in kB      -7.66737   -11.18151    -9.61275     0.06802     0.09682    -0.20418
  largest force 3.2 meV/Å
point 9
DAV:  14    -0.708417544176E+03   -0.10179E-07   -0.72083E-08  3168   0.185E-03
   1 F= -.70841754E+03 E0= -.70841754E+03  d E =-.172478E-78
  in kB      -7.67008   -11.19389    -9.61926     0.07123     0.09668    -0.20545
  largest force 2.4 meV/Å
point 10
DAV:  14    -0.708417543834E+03   -0.29104E-09   -0.27260E-09  3168   0.319E-04
   1 F= -.70841754E+03 E0= -.70841754E+03  d E =-.413556E-72
  in kB      -7.66457   -11.18781    -9.61300     0.07079     0.09649    -0.20571
  largest force 2.4 meV/Å
```

The last point's cell, positions and forces are:

```
  volume of cell :      624.31
      direct lattice vectors                 reciprocal lattice vectors
     5.547249000  0.002674800 -0.000250300     0.180265204  0.011025836  0.021840051
    -0.640484700 10.476187900 -0.002363800    -0.000044842  0.095457758  0.026282093
    -1.120653600 -2.958446000 10.743298600     0.000004190  0.000021260  0.093087573

 POSITION                                       TOTAL-FORCE (eV/Angst)
 -----------------------------------------------------------------------------------
      0.16487      2.17412      5.05829         0.000172     -0.000011      0.000133
      3.62124      5.34630      5.68240        -0.000172      0.000011     -0.000133
      4.03658     -0.07916      4.38899         0.000369      0.000276      0.000149
     -0.25047      7.59957      6.35169        -0.000369     -0.000276     -0.000149
     -0.01546     -0.37581      1.88092         0.000842      0.000093      0.000115
      3.80158      7.89623      8.85976        -0.000842     -0.000093     -0.000115
     -0.25250     -0.32137      6.80835        -0.000072     -0.000248      0.000074
      4.03861      7.84179      3.93233         0.000072      0.000248     -0.000074
      0.68476      4.63884      5.79746        -0.000096     -0.000030      0.000273
      3.10135      2.88157      4.94322         0.000096      0.000030     -0.000273
      2.74698      8.36483      6.18332        -0.000073      0.000040     -0.000307
      1.03913     -0.84442      4.55736         0.000073     -0.000040      0.000307
     -0.84771      5.85113     10.43993         0.000282      0.000404     -0.000618
      4.63382      1.66929      0.30076        -0.000282     -0.000404      0.000618
     -0.29113      3.00517     10.06400         0.000122     -0.000529     -0.000565
      4.07724      4.51524      0.67668        -0.000122      0.000529      0.000565
      4.45103      3.29042      7.23420        -0.000704      0.000041     -0.000381
     -0.66492      4.23000      3.50649         0.000704     -0.000041      0.000381
      2.38990      3.41940      9.62289        -0.000228     -0.000564     -0.000270
      1.39621      4.10102      1.11779         0.000228      0.000564      0.000270
      1.61950      0.87139      0.19564        -0.000481      0.000390     -0.000517
      2.16661      6.64903     10.54505         0.000481     -0.000390      0.000517
      2.48687      6.55138      1.36355        -0.000197      0.000392     -0.000838
      1.29924      0.96904      9.37713         0.000197     -0.000392      0.000838
     -0.88057      3.75887      5.37047         0.000000     -0.000000     -0.000000
     -0.56033     -1.47922      5.37165         0.000000     -0.000000     -0.000000
      0.00000      0.00000      0.00000         0.000000     -0.000000     -0.000000
      2.45338      5.23943     -0.00131         0.000000     -0.000000     -0.000000
      0.16462      1.01311      3.38805         0.000307      0.000460     -0.000125
      3.62149      6.50730      7.35264        -0.000307     -0.000460      0.000125
     -0.95682      4.64872      8.76730        -0.000459     -0.001228     -0.000200
      4.74293      2.87170      1.97339         0.000459      0.001228      0.000200
      2.18040      9.16033      2.11716         0.000356      0.000834      0.000748
      1.60571     -1.63991      8.62352        -0.000356     -0.000834     -0.000748
      4.22303      0.83106      9.07590        -0.000101     -0.002034      0.001250
      2.34843      2.13515      2.54695         0.000870      0.000440      0.000204
      2.21740      0.88938      6.26015         0.000443      0.000517      0.000958
      1.56871      6.63104      4.48053        -0.000443     -0.000517     -0.000958
     -0.43692      6.68935      1.66478         0.000101      0.002034     -0.001250
      1.43769      5.38527      8.19373        -0.000870     -0.000440     -0.000204
 -----------------------------------------------------------------------------------
    total drift:                               -0.000000      0.000000      0.000000
```

Strain 2 reversed is ε₂ = −1%.

```
point 1
DAV:  20    -0.708403622584E+03   -0.75685E-06   -0.52582E-07  4136   0.445E-03
   1 F= -.70840362E+03 E0= -.70840362E+03  d E =-.642927E-24
  in kB       1.98143     9.36079     3.93945    -0.23172     0.89707     0.41450
  largest force 118.1 meV/Å
point 2
DAV:  13    -0.708416473060E+03    0.13275E-05   -0.13450E-06  3744   0.812E-03
   1 F= -.70841647E+03 E0= -.70841647E+03  d E =-.208154E-23
  in kB      -1.12756     2.60555     0.72562     0.02230    -0.01946     0.12267
  largest force 14.2 meV/Å
point 3
DAV:  10    -0.708416675355E+03   -0.85194E-07   -0.47628E-06  4280   0.112E-02
   1 F= -.70841668E+03 E0= -.70841668E+03  d E =-.215393E-39
  in kB      -1.29622     2.42379     0.75541    -0.08968    -0.07519     0.21216
  largest force 6.2 meV/Å
point 4
DAV:   9    -0.708416706892E+03    0.15197E-05   -0.36873E-06  4232   0.120E-02
   1 F= -.70841671E+03 E0= -.70841671E+03  d E =-.887737E-94
  in kB      -1.21920     2.61132     0.81103    -0.07761    -0.11544     0.20881
  largest force 5.6 meV/Å
point 5
DAV:  14    -0.708416710299E+03    0.20817E-07   -0.88295E-08  3312   0.219E-03
   1 F= -.70841671E+03 E0= -.70841671E+03  d E =-.143412E-95
  in kB      -1.13632     2.72130     0.89278    -0.07981    -0.07757     0.20227
  largest force 1.8 meV/Å
point 6
DAV:  14    -0.708416709901E+03   -0.20918E-07   -0.66233E-09  3168   0.523E-04
   1 F= -.70841671E+03 E0= -.70841671E+03  d E =-.144955E-97
  in kB      -1.13430     2.72375     0.89456    -0.07979    -0.07702     0.20234
  largest force 1.9 meV/Å
```

The last point's cell, positions and forces are:

```
  volume of cell :      611.95
      direct lattice vectors                 reciprocal lattice vectors
     5.547249000  0.002621800 -0.000250300     0.180265204  0.011248580  0.021840051
    -0.640484700 10.268738700 -0.002363800    -0.000044842  0.097386197  0.026282093
    -1.120653600 -2.899863000 10.743298600     0.000004190  0.000021690  0.093087573

 POSITION                                       TOTAL-FORCE (eV/Angst)
 -----------------------------------------------------------------------------------
      0.18951      2.12604      5.05907        -0.000462     -0.000604      0.000528
      3.59660      5.24546      5.68161         0.000462      0.000604     -0.000528
      4.03592     -0.06483      4.38683        -0.000472      0.000393      0.000505
     -0.24981      7.43633      6.35386         0.000472     -0.000393     -0.000505
     -0.00802     -0.39818      1.87425        -0.000209     -0.000452      0.000187
      3.79413      7.76968      8.86644         0.000209      0.000452     -0.000187
     -0.25009     -0.28552      6.80110         0.000345      0.000143     -0.000064
      4.03620      7.65702      3.93958        -0.000345     -0.000143      0.000064
      0.68079      4.56038      5.81495         0.000312     -0.000253      0.000314
      3.10532      2.81112      4.92574        -0.000312      0.000253     -0.000314
      2.73462      8.21522      6.17901        -0.000133     -0.000077      0.000067
      1.05149     -0.84372      4.56167         0.000133      0.000077     -0.000067
     -0.82724      5.72612     10.43253         0.000059     -0.000428      0.000088
      4.61335      1.64537      0.30816        -0.000059      0.000428     -0.000088
     -0.30010      2.92777     10.07553        -0.000180      0.000187     -0.000366
      4.08621      4.44373      0.66516         0.000180     -0.000187      0.000366
      4.43403      3.18620      7.22166        -0.000442     -0.000412     -0.000214
     -0.64792      4.18529      3.51902         0.000442      0.000412      0.000214
      2.38084      3.33603      9.57729         0.000306      0.000300     -0.000793
      1.40527      4.03547      1.16339        -0.000306     -0.000300      0.000793
      1.61120      0.88683      0.19684         0.000529     -0.000055      0.000255
      2.17491      6.48467     10.54384        -0.000529      0.000055     -0.000255
      2.50634      6.47237      1.33387         0.000037      0.001317      0.000539
      1.27978      0.89913      9.40682        -0.000037     -0.001317     -0.000539
     -0.88057      3.68444      5.37047        -0.000000      0.000000     -0.000000
     -0.56033     -1.44993      5.37165        -0.000000      0.000000     -0.000000
      0.00000      0.00000      0.00000        -0.000000      0.000000     -0.000000
      2.45338      5.13568     -0.00131        -0.000000      0.000000     -0.000000
      0.18226      0.98399      3.38446        -0.000109      0.000192     -0.001205
      3.60386      6.38750      7.35622         0.000109     -0.000192      0.001205
     -0.97016      4.53647      8.76024         0.000835      0.001574     -0.000769
      4.75627      2.83503      1.98044        -0.000835     -0.001574      0.000769
      2.18333      9.00561      2.11350        -0.000243      0.000052     -0.000106
      1.60278     -1.63412      8.62719         0.000243     -0.000052      0.000106
      4.21099      0.77974      9.06580         0.000269     -0.000167      0.000489
      2.36716      2.09531      2.55423         0.000798      0.000742     -0.000315
      2.22199      0.87207      6.29198        -0.000046      0.000167      0.000240
      1.56412      6.49943      4.44871         0.000046     -0.000167     -0.000240
     -0.42488      6.59176      1.67489        -0.000269      0.000167     -0.000489
      1.41895      5.27619      8.18645        -0.000798     -0.000742      0.000315
 -----------------------------------------------------------------------------------
    total drift:                                0.000000      0.000000     -0.000000
```

Strain 3 is ε₃ = 1%.

```
point 1
DAV:  20    -0.708401291816E+03    0.17344E-05   -0.42772E-07  4080   0.409E-03
   1 F= -.70840129E+03 E0= -.70840129E+03  d E =-.198685E-19
  in kB      -9.98285   -12.41817   -20.17467    -0.33922    -2.17803    -0.11458
  largest force 134.4 meV/Å
point 2
DAV:  11    -0.708413440396E+03    0.38541E-07   -0.27239E-06  4512   0.133E-02
   1 F= -.70841344E+03 E0= -.70841344E+03  d E =-.191048E-17
  in kB      -7.75113    -9.45332   -13.54487     0.01015    -1.14263     0.15454
  largest force 15.0 meV/Å
point 3
DAV:   8    -0.708413487482E+03    0.12224E-05   -0.15631E-05  6088   0.213E-02
   1 F= -.70841349E+03 E0= -.70841349E+03  d E =-.727686E-42
  in kB      -8.05499    -9.80618   -13.92722     0.16219    -1.22593     0.13388
  largest force 7.4 meV/Å
point 4
DAV:  15    -0.708377761392E+03    0.13416E-05   -0.39948E-06  4560   0.989E-03
   1 F= -.70837776E+03 E0= -.70837776E+03  d E =-.912912E-18
  in kB      -9.30337   -11.51660   -15.97191     1.17144    -2.44074    -0.13578
  largest force 75.6 meV/Å
point 5
DAV:  15    -0.708412519440E+03    0.87566E-07   -0.10327E-06  3928   0.751E-03
   1 F= -.70841252E+03 E0= -.70841252E+03  d E =-.130967E-93
  in kB      -7.87387    -9.75470   -13.98578     0.27932    -1.38957     0.07421
  largest force 11.3 meV/Å
point 6
DAV:  14    -0.708413314955E+03    0.14980E-06   -0.27309E-07  3456   0.317E-03
   1 F= -.70841331E+03 E0= -.70841331E+03  d E =-.234226E-92
  in kB      -7.94123    -9.75493   -13.90943     0.19211    -1.30614     0.09136
  largest force 3.4 meV/Å
point 7
DAV:  14    -0.708413415166E+03    0.41844E-07   -0.72871E-08  3176   0.180E-03
   1 F= -.70841342E+03 E0= -.70841342E+03  d E =-.326475E-90
  in kB      -7.92579    -9.73144   -13.87317     0.17778    -1.28589     0.10055
  largest force 4.6 meV/Å
point 8
DAV:  14    -0.708413449291E+03    0.47861E-07   -0.83710E-08  3168   0.204E-03
   1 F= -.70841345E+03 E0= -.70841345E+03  d E =-.705245E-87
  in kB      -7.88498    -9.73841   -13.86003     0.18983    -1.29481     0.08500
  largest force 3.4 meV/Å
point 9
DAV:  14    -0.708413515683E+03    0.46231E-07   -0.79859E-08  3168   0.201E-03
   1 F= -.70841352E+03 E0= -.70841352E+03  d E =-.460632E-80
  in kB      -7.84052    -9.71171   -13.80489     0.18466    -1.27966     0.08252
  largest force 2.5 meV/Å
point 10
DAV:  14    -0.708413589187E+03   -0.21755E-07   -0.19009E-07  3176   0.268E-03
   1 F= -.70841359E+03 E0= -.70841359E+03  d E =-.394917E-71
  in kB      -7.77810    -9.60392   -13.67229     0.15943    -1.22770     0.08012
  largest force 5.8 meV/Å
point 11
DAV:  14    -0.708413589076E+03    0.17899E-08   -0.76032E-09  3168   0.546E-04
   1 F= -.70841359E+03 E0= -.70841359E+03  d E =-.118255E-62
  in kB      -7.77301    -9.59858   -13.66625     0.15912    -1.22771     0.08028
  largest force 6.2 meV/Å
```

The last point's cell, positions and forces are:

```
  volume of cell :      624.31
      direct lattice vectors                 reciprocal lattice vectors
     5.547249000  0.002648300 -0.000252800     0.180265204  0.011136094  0.021623813
    -0.640484700 10.372463300 -0.002387400    -0.000044842  0.096412335  0.026021874
    -1.120653600 -2.929154500 10.850731600     0.000004190  0.000021472  0.092165914

 POSITION                                       TOTAL-FORCE (eV/Angst)
 -----------------------------------------------------------------------------------
      0.17195      2.14507      5.09334         0.001200      0.001108      0.000711
      3.61416      5.30088      5.75476        -0.001200     -0.001108     -0.000711
      4.03499     -0.07832      4.42905         0.000571      0.000150     -0.000136
     -0.24888      7.52428      6.41904        -0.000571     -0.000150      0.000136
     -0.01003     -0.37850      1.88717        -0.000495     -0.000070     -0.000882
      3.79614      7.82446      8.96092         0.000495      0.000070      0.000882
     -0.26415     -0.30039      6.86000         0.000047      0.000260     -0.001376
      4.05026      7.74634      3.98809        -0.000047     -0.000260      0.001376
      0.68200      4.60072      5.86029        -0.001037      0.000980     -0.000234
      3.10411      2.84524      4.98780         0.001037     -0.000980      0.000234
      2.74436      8.27920      6.23925        -0.000133      0.000503      0.000384
      1.04175     -0.83325      4.60884         0.000133     -0.000503     -0.000384
     -0.85056      5.77909     10.53083        -0.000662      0.000355      0.000678
      4.63667      1.66686      0.31726         0.000662     -0.000355     -0.000678
     -0.29549      2.97089     10.17219        -0.000601      0.000452      0.000163
      4.08160      4.47507      0.67590         0.000601     -0.000452     -0.000163
      4.45320      3.24816      7.29243         0.000372     -0.000575     -0.001409
     -0.66709      4.19779      3.55566        -0.000372      0.000575      0.001409
      2.38432      3.36009      9.68877         0.000411      0.000842     -0.001073
      1.40179      4.08587      1.15932        -0.000411     -0.000842      0.001073
      1.61897      0.86972      0.19580         0.000291     -0.000859      0.000156
      2.16714      6.57624     10.65230        -0.000291      0.000859     -0.000156
      2.50902      6.52652      1.33579         0.000371     -0.000203      0.000803
      1.27709      0.91943      9.51230        -0.000371      0.000203     -0.000803
     -0.88057      3.72165      5.42417        -0.000000      0.000000     -0.000000
     -0.56033     -1.46458      5.42537        -0.000000      0.000000     -0.000000
      0.00000      0.00000      0.00000        -0.000000      0.000000     -0.000000
      2.45338      5.18756     -0.00132        -0.000000      0.000000     -0.000000
      0.16613      0.99800      3.41382         0.002022      0.000459     -0.000801
      3.61998      6.44796      7.43427        -0.002022     -0.000459      0.000801
     -0.95800      4.59226      8.84530        -0.001432     -0.004084      0.004384
      4.74411      2.85370      2.00279         0.001432      0.004084     -0.004384
      2.19463      9.08152      2.12562        -0.001256     -0.000197     -0.000761
      1.59148     -1.63556      8.72247         0.001256      0.000197      0.000761
      4.20304      0.82421      9.15617         0.001422     -0.000129      0.000383
      2.35044      2.12034      2.57787         0.000461     -0.000625     -0.000367
      2.21931      0.87019      6.32373        -0.000258      0.000854      0.001003
      1.56680      6.57577      4.52436         0.000258     -0.000854     -0.001003
     -0.41693      6.62175      1.69192        -0.001422      0.000129     -0.000383
      1.43568      5.32562      8.27022        -0.000461      0.000625      0.000367
 -----------------------------------------------------------------------------------
    total drift:                               -0.000000      0.000000      0.000000
```

Strain 3 reversed is ε₃ = −1%.

```
point 1
DAV:  19    -0.708398427533E+03   -0.51614E-06   -0.49200E-07  4264   0.425E-03
   1 F= -.70839843E+03 E0= -.70839843E+03  d E =-.942504E-42
  in kB       1.29019     4.01227    12.12395     0.44283     2.33964     0.04898
  largest force 148.4 meV/Å
point 2
DAV:  13    -0.708411855675E+03    0.16639E-05   -0.18633E-06  3872   0.795E-03
   1 F= -.70841186E+03 E0= -.70841186E+03  d E =-.578555E-23
  in kB      -0.98671     0.73115     4.95341     0.09966     1.27197    -0.23401
  largest force 11.0 meV/Å
point 3
DAV:  10    -0.708412103219E+03    0.69187E-06   -0.31045E-06  4008   0.102E-02
   1 F= -.70841210E+03 E0= -.70841210E+03  d E =-.497812E-32
  in kB      -0.95949     0.76796     4.74647    -0.02483     1.29556    -0.21860
  largest force 9.8 meV/Å
point 4
DAV:  10    -0.708412097830E+03   -0.33163E-06   -0.92108E-06  4528   0.119E-02
   1 F= -.70841210E+03 E0= -.70841210E+03  d E =-.663134E-17
  in kB      -0.95351     0.81341     4.82394    -0.03498     1.27576    -0.19348
  largest force 6.0 meV/Å
point 5
DAV:  14    -0.708412158624E+03    0.34575E-07   -0.13443E-07  3304   0.264E-03
   1 F= -.70841216E+03 E0= -.70841216E+03  d E =-.308140-101
  in kB      -0.90355     0.89683     5.03531    -0.04567     1.27620    -0.17284
  largest force 1.8 meV/Å
point 6
DAV:  14    -0.708412158266E+03    0.32014E-09   -0.74419E-09  3168   0.579E-04
   1 F= -.70841216E+03 E0= -.70841216E+03  d E =-.340012-103
  in kB      -0.90139     0.89930     5.03843    -0.04653     1.27683    -0.17304
  largest force 1.3 meV/Å
```

The last point's cell, positions and forces are:

```
  volume of cell :      611.95
      direct lattice vectors                 reciprocal lattice vectors
     5.547249000  0.002648300 -0.000247800     0.180265204  0.011136095  0.022060658
    -0.640484700 10.372463300 -0.002340200    -0.000044842  0.096412335  0.026547569
    -1.120653600 -2.929154500 10.635865600     0.000004190  0.000021473  0.094027852

 POSITION                                       TOTAL-FORCE (eV/Angst)
 -----------------------------------------------------------------------------------
      0.17852      2.15231      5.02594        -0.000063      0.000225      0.000581
      3.60759      5.29365      5.60734         0.000063     -0.000225     -0.000581
      4.03708     -0.06428      4.34941        -0.000288      0.000051     -0.000798
     -0.25097      7.51024      6.28387         0.000288     -0.000051      0.000798
     -0.00976     -0.39681      1.86833        -0.000143     -0.000132      0.000512
      3.79587      7.84276      8.76494         0.000143      0.000132     -0.000512
     -0.23873     -0.30869      6.75124        -0.000262      0.000679      0.000098
      4.02484      7.75464      3.88204         0.000262     -0.000679     -0.000098
      0.68602      4.59456      5.75215         0.000343      0.000304     -0.000684
      3.10009      2.85140      4.88113        -0.000343     -0.000304      0.000684
      2.73723      8.29866      6.12102        -0.000165      0.000277     -0.000028
      1.04888     -0.85270      4.51225         0.000165     -0.000277      0.000028
     -0.81775      5.80277     10.33663         0.000283     -0.000241      0.000254
      4.60386      1.64319      0.29665        -0.000283      0.000241     -0.000254
     -0.29522      2.95792      9.96070         0.000231      0.000273      0.000592
      4.08134      4.48804      0.67258        -0.000231     -0.000273     -0.000592
      4.42866      3.22828      7.16320         0.000784     -0.000095      0.000051
     -0.64255      4.21768      3.47008        -0.000784      0.000095     -0.000051
      2.38619      3.38571      9.50206        -0.000055      0.000632     -0.000633
      1.39992      4.06025      1.13121         0.000055     -0.000632      0.000633
      1.60817      0.89470      0.19464         0.000506      0.000502      0.000239
      2.17794      6.55125     10.43863        -0.000506     -0.000502     -0.000239
      2.48540      6.50901      1.35037         0.000213      0.000127      0.001280
      1.30072      0.93694      9.28291        -0.000213     -0.000127     -0.001280
     -0.88057      3.72165      5.31676        -0.000000     -0.000000      0.000000
     -0.56033     -1.46458      5.31793        -0.000000     -0.000000      0.000000
      0.00000      0.00000      0.00000        -0.000000     -0.000000     -0.000000
      2.45338      5.18756     -0.00129         0.000000     -0.000000      0.000000
      0.17955      0.99838      3.35972         0.000002     -0.000418      0.000831
      3.60656      6.44757      7.27355        -0.000002      0.000418     -0.000831
     -0.96704      4.59372      8.67989         0.000260      0.000718      0.000255
      4.75315      2.85224      1.95339        -0.000260     -0.000718     -0.000255
      2.17220      9.08913      2.10730        -0.000635      0.000054      0.000166
      1.61391     -1.64317      8.52598         0.000635     -0.000054     -0.000166
      4.22832      0.77944      8.99341        -0.000134      0.000303     -0.000700
      2.36220      2.11265      2.52453         0.001164     -0.000426     -0.000347
      2.22138      0.89390      6.23094        -0.000136     -0.000317      0.000174
      1.56473      6.55206      4.40234         0.000136      0.000317     -0.000174
     -0.44221      6.66652      1.63987         0.000134     -0.000303      0.000700
      1.42391      5.33331      8.10875        -0.001164      0.000426      0.000347
 -----------------------------------------------------------------------------------
    total drift:                               -0.000000      0.000000      0.000000
```

Strain 4 is ε₄ = 1.5%.

```
point 1
DAV:  24    -0.708403364243E+03   -0.13860E-05   -0.22888E-07  4008   0.306E-03
   1 F= -.70840336E+03 E0= -.70840336E+03  d E =-.419984E-17
  in kB      -3.23542    -5.54314    -7.60734    -0.34777    -9.48745    -0.44564
  largest force 149.7 meV/Å
point 2
DAV:  11    -0.708416425039E+03    0.19596E-06   -0.10100E-05  5304   0.189E-02
   1 F= -.70841643E+03 E0= -.70841643E+03  d E =-.375416E-42
  in kB      -4.64482    -4.40314    -6.19642     0.32580    -4.25233    -0.04162
  largest force 39.5 meV/Å
point 3
DAV:  10    -0.708416912387E+03    0.19430E-05   -0.38753E-06  4088   0.168E-02
   1 F= -.70841691E+03 E0= -.70841691E+03  d E =-.537366E-28
  in kB      -4.47308    -4.29105    -6.45444     0.27846    -4.74332     0.14401
  largest force 10.1 meV/Å
point 4
DAV:  10    -0.708417210105E+03    0.19740E-06   -0.76487E-06  4800   0.119E-02
   1 F= -.70841721E+03 E0= -.70841721E+03  d E =-.106227E-13
  in kB      -4.32105    -4.33760    -6.41711     0.19743    -4.88566     0.13825
  largest force 6.9 meV/Å
point 5
DAV:  14    -0.708417156332E+03   -0.17077E-07   -0.16976E-07  3176   0.266E-03
   1 F= -.70841716E+03 E0= -.70841716E+03  d E =-.262347-105
  in kB      -4.39369    -4.33615    -6.43546     0.23906    -4.80538     0.09524
  largest force 5.3 meV/Å
point 6
DAV:  14    -0.708417213459E+03    0.31214E-08   -0.76944E-08  3168   0.194E-03
   1 F= -.70841721E+03 E0= -.70841721E+03  d E =-.481752-102
  in kB      -4.39688    -4.31326    -6.39213     0.23176    -4.77770     0.11609
  largest force 2.6 meV/Å
point 7
DAV:  14    -0.708417218121E+03   -0.12187E-07   -0.92225E-08  3152   0.206E-03
   1 F= -.70841722E+03 E0= -.70841722E+03  d E =-.110602E-95
  in kB      -4.40995    -4.33652    -6.40470     0.20972    -4.77482     0.11147
  largest force 2.5 meV/Å
point 8
DAV:  14    -0.708417217964E+03   -0.69194E-08   -0.75840E-09  3168   0.571E-04
   1 F= -.70841722E+03 E0= -.70841722E+03  d E =-.207100E-86
  in kB      -4.41024    -4.33708    -6.40513     0.20956    -4.77515     0.11129
  largest force 1.1 meV/Å
```

The last point's cell, positions and forces are:

```
  volume of cell :      618.10
      direct lattice vectors                 reciprocal lattice vectors
     5.547249000  0.002646400 -0.000230400     0.180265204  0.010972911  0.021757754
    -0.640484700 10.372445600  0.075429700    -0.000044842  0.096220631  0.025560439
    -1.120653600 -2.848579800 10.721329900     0.000004189 -0.000676723  0.093092649

 POSITION                                       TOTAL-FORCE (eV/Angst)
 -----------------------------------------------------------------------------------
      0.16342      2.17946      5.07063         0.000658      0.000302     -0.000579
      3.62269      5.34705      5.72590        -0.000658     -0.000302      0.000579
      4.03296     -0.03560      4.37552         0.000052     -0.000005     -0.000003
     -0.24685      7.56211      6.42101        -0.000052      0.000005      0.000003
     -0.00089     -0.36877      1.88362        -0.000551      0.000316      0.000104
      3.78700      7.89528      8.91291         0.000551     -0.000316     -0.000104
     -0.26011     -0.26037      6.79449        -0.000086      0.000036      0.000080
      4.04623      7.78688      4.00204         0.000086     -0.000036     -0.000080
      0.68917      4.62367      5.83967        -0.000600      0.000620     -0.000305
      3.09694      2.90284      4.95685         0.000600     -0.000620      0.000305
      2.73435      8.33847      6.23683        -0.000100     -0.000156     -0.000086
      1.05176     -0.81196      4.55970         0.000100      0.000156      0.000086
     -0.85456      5.85794     10.47846        -0.000613     -0.000273      0.000334
      4.64067      1.66858      0.31807         0.000613      0.000273     -0.000334
     -0.30654      3.03144     10.10558        -0.000016     -0.000291     -0.000052
      4.09265      4.49507      0.69095         0.000016      0.000291      0.000052
      4.43801      3.29441      7.26321         0.000712     -0.000005      0.000302
     -0.65189      4.23210      3.53332        -0.000712      0.000005     -0.000302
      2.37380      3.46176      9.60713        -0.000015      0.000328      0.000053
      1.41231      4.06475      1.18940         0.000015     -0.000328     -0.000053
      1.62012      0.86921      0.19238         0.000294     -0.000479      0.000223
      2.16599      6.65730     10.60415        -0.000294      0.000479     -0.000223
      2.49887      6.51511      1.38601        -0.000288      0.000041     -0.000141
      1.28724      1.01140      9.41052         0.000288     -0.000041      0.000141
     -0.88057      3.76193      5.39838        -0.000000      0.000000      0.000000
     -0.56033     -1.42429      5.36066        -0.000000      0.000000      0.000000
      0.00000      0.00000      0.00000        -0.000000      0.000000      0.000000
      2.45338      5.18755      0.03760        -0.000000      0.000000      0.000000
      0.18438      1.02213      3.39512         0.000096     -0.000594     -0.000189
      3.60173      6.50439      7.40140        -0.000096      0.000594      0.000189
     -0.97822      4.65399      8.80413         0.000857      0.000305      0.000639
      4.76433      2.87252      1.99240        -0.000857     -0.000305     -0.000639
      2.18165      9.09153      2.18224        -0.000330      0.000171      0.000156
      1.60446     -1.56502      8.61428         0.000330     -0.000171     -0.000156
      4.21830      0.88326      9.06411         0.000263      0.000241     -0.000313
      2.37863      2.12444      2.57221         0.000606     -0.000147      0.000383
      2.21737      0.92056      6.27129        -0.000010     -0.000657      0.000080
      1.56874      6.60595      4.52523         0.000010      0.000657     -0.000080
     -0.43219      6.64325      1.73242        -0.000263     -0.000241      0.000313
      1.40748      5.40207      8.22431        -0.000606      0.000147     -0.000383
 -----------------------------------------------------------------------------------
    total drift:                                0.000000      0.000000      0.000000
```

Strain 4 reversed is ε₄ = −1.5%.

```
point 1
DAV:  17    -0.708403429601E+03    0.10528E-05   -0.73600E-07  4320   0.537E-03
   1 F= -.70840343E+03 E0= -.70840343E+03  d E =-.158391E-23
  in kB      -5.57818    -2.82415    -0.81972     0.39526     9.54246     0.48058
  largest force 162.4 meV/Å
point 2
DAV:  13    -0.708417069993E+03    0.17885E-05   -0.10645E-06  3896   0.929E-03
   1 F= -.70841707E+03 E0= -.70841707E+03  d E =-.349448E-27
  in kB      -4.46587    -4.52565    -2.67587    -0.18505     4.27042    -0.00837
  largest force 21.9 meV/Å
point 3
DAV:  10    -0.708417285300E+03    0.15315E-05   -0.54474E-06  4720   0.124E-02
   1 F= -.70841729E+03 E0= -.70841729E+03  d E =-.488254E-24
  in kB      -4.50577    -4.56784    -2.57198    -0.14912     4.56867    -0.23446
  largest force 8.9 meV/Å
point 4
DAV:   8    -0.708417525786E+03    0.91826E-06   -0.44056E-06  4112   0.155E-02
   1 F= -.70841753E+03 E0= -.70841753E+03  d E =-.124472E-17
  in kB      -4.63718    -4.66375    -2.70453    -0.09758     4.61975    -0.17150
  largest force 5.6 meV/Å
point 5
DAV:  14    -0.708416878536E+03    0.35732E-07   -0.27830E-07  3392   0.339E-03
   1 F= -.70841688E+03 E0= -.70841688E+03  d E =-.107670E-97
  in kB      -4.80870    -4.72876    -2.89093    -0.07950     4.49527    -0.12829
  largest force 11.2 meV/Å
point 6
DAV:  14    -0.708417491826E+03    0.14865E-07   -0.20354E-07  3192   0.296E-03
   1 F= -.70841749E+03 E0= -.70841749E+03  d E =-.869662E-97
  in kB      -4.61965    -4.62505    -2.70460    -0.12487     4.51874    -0.15229
  largest force 2.3 meV/Å
point 7
DAV:  14    -0.708417499905E+03    0.30857E-07   -0.97211E-08  3168   0.220E-03
   1 F= -.70841750E+03 E0= -.70841750E+03  d E =-.388169E-94
  in kB      -4.62062    -4.61355    -2.69984    -0.11589     4.53479    -0.15411
  largest force 2.2 meV/Å
point 8
DAV:  14    -0.708417524295E+03   -0.12224E-07   -0.78384E-08  3168   0.199E-03
   1 F= -.70841752E+03 E0= -.70841752E+03  d E =-.496772E-89
  in kB      -4.61052    -4.59324    -2.65614    -0.12024     4.58517    -0.16053
  largest force 2.1 meV/Å
point 9
DAV:  14    -0.708417524240E+03   -0.87311E-09   -0.21259E-08  3168   0.685E-04
   1 F= -.70841752E+03 E0= -.70841752E+03  d E =-.548610E-77
  in kB      -4.60435    -4.58791    -2.64919    -0.12029     4.58517    -0.15956
  largest force 2.1 meV/Å
```

The last point's cell, positions and forces are:

```
  volume of cell :      618.10
      direct lattice vectors                 reciprocal lattice vectors
     5.547249000  0.002650200 -0.000270200     0.180265205  0.011300531  0.021924805
    -0.640484700 10.372481000 -0.080157300    -0.000044842  0.096614885  0.027006704
    -1.120653600 -3.009729200 10.765267300     0.000004191  0.000719670  0.093092970

 POSITION                                       TOTAL-FORCE (eV/Angst)
 -----------------------------------------------------------------------------------
      0.19065      2.12001      5.04845        -0.000064     -0.000179      0.000538
      3.59546      5.24539      5.63639         0.000064      0.000179     -0.000538
      4.04121     -0.10584      4.40266        -0.000617     -0.000405     -0.000026
     -0.25510      7.47124      6.28218         0.000617      0.000405      0.000026
     -0.01787     -0.40525      1.87184        -0.000731      0.000084      0.000252
      3.80398      7.77065      8.81300         0.000731     -0.000084     -0.000252
     -0.24177     -0.34929      6.81741         0.000381      0.000958     -0.001192
      4.02789      7.71469      3.86743        -0.000381     -0.000958      0.001192
      0.67643      4.57425      5.77545         0.000030     -0.000123     -0.000348
      3.10968      2.79115      4.90939        -0.000030      0.000123      0.000348
      2.74627      8.24120      6.12327         0.000196      0.000151      0.000190
      1.03984     -0.87579      4.56157        -0.000196     -0.000151     -0.000190
     -0.81675      5.72161     10.39104         0.000015     -0.000474      0.000142
      4.60286      1.64379      0.29380        -0.000015      0.000474     -0.000142
     -0.28391      2.89671     10.02708         0.000032      0.001007      0.000763
      4.07002      4.46869      0.65776        -0.000032     -0.001007     -0.000763
      4.44213      3.18138      7.19173         0.000586     -0.000369      0.000431
     -0.65602      4.18402      3.49311        -0.000586      0.000369     -0.000431
      2.39760      3.29092      9.59088         0.000233     -0.000283     -0.000129
      1.38851      4.07448      1.09396        -0.000233      0.000283      0.000129
      1.60828      0.89328      0.19602         0.000259      0.000036      0.001220
      2.17783      6.47212     10.48882        -0.000259     -0.000036     -0.001220
      2.48965      6.51543      1.30579         0.001459     -0.001391      0.000419
      1.29646      0.84997      9.37905        -0.001459      0.001391     -0.000419
     -0.88057      3.68138      5.34256         0.000000      0.000000      0.000000
     -0.56033     -1.50486      5.38263         0.000000      0.000000      0.000000
      0.00000      0.00000      0.00000         0.000000      0.000000      0.000000
      2.45338      5.18757     -0.04021         0.000000      0.000000      0.000000
      0.16460      0.97542      3.37815         0.000812      0.000619      0.000943
      3.62151      6.38999      7.30669        -0.000812     -0.000619     -0.000943
     -0.95012      4.53028      8.72210        -0.000650     -0.000396     -0.000335
      4.73623      2.83512      1.96274         0.000650      0.000396      0.000335
      2.18363      9.07858      2.05425         0.000364      0.000921     -0.000107
      1.60248     -1.71318      8.63059        -0.000364     -0.000921      0.000107
      4.21774      0.71552      9.08747         0.000047      0.000296     -0.000073
      2.33825      2.10741      2.52953        -0.001205      0.001355     -0.000998
      2.22417      0.84478      6.28399         0.000353      0.000327     -0.000397
      1.56194      6.52062      4.40085        -0.000353     -0.000327      0.000397
     -0.43163      6.64988      1.59737        -0.000047     -0.000296      0.000073
      1.44786      5.25799      8.15531         0.001205     -0.001355      0.000998
 -----------------------------------------------------------------------------------
    total drift:                                0.000000      0.000000      0.000000
```

Strain 5 is ε₅ = 1.5%.

```
point 1
DAV:  18    -0.708415224755E+03   -0.69498E-06   -0.68220E-07  4320   0.533E-03
   1 F= -.70841522E+03 E0= -.70841522E+03  d E =-.185454E-20
  in kB      -3.45930    -5.03713    -4.56580     0.98863    -0.52630    -5.69087
  largest force 90.4 meV/Å
point 2
DAV:  13    -0.708423505801E+03    0.17992E-05   -0.82980E-07  3784   0.760E-03
   1 F= -.70842351E+03 E0= -.70842351E+03  d E =-.620057E-35
  in kB      -4.72259    -4.66171    -4.13012    -0.20727    -0.01798    -2.68210
  largest force 21.3 meV/Å
point 3
DAV:   8    -0.708423646022E+03    0.31718E-06   -0.18423E-05  6280   0.214E-02
   1 F= -.70842365E+03 E0= -.70842365E+03  d E =-.115005E-27
  in kB      -4.73252    -4.85364    -4.24350    -0.06216     0.18346    -2.77996
  largest force 11.9 meV/Å
point 4
DAV:  16    -0.708357522737E+03    0.10181E-05   -0.54667E-07  3800   0.565E-03
   1 F= -.70835752E+03 E0= -.70835752E+03  d E =-.938177E-18
  in kB      -3.72701    -6.13630    -4.33826     1.82398     2.88278    -4.26461
  largest force 305.9 meV/Å
point 5
DAV:  16    -0.708423254407E+03    0.13616E-05   -0.12061E-06  3792   0.747E-03
   1 F= -.70842325E+03 E0= -.70842325E+03  d E =-.167806-100
  in kB      -4.51988    -4.84482    -4.08546     0.03693     0.38811    -2.90634
  largest force 21.1 meV/Å
point 6
DAV:  14    -0.708423596365E+03    0.84525E-07   -0.17544E-07  3304   0.277E-03
   1 F= -.70842360E+03 E0= -.70842360E+03  d E =-.696584-103
  in kB      -4.59690    -4.81630    -4.16212    -0.02249     0.23344    -2.82965
  largest force 7.0 meV/Å
point 7
DAV:  14    -0.708423617178E+03    0.21639E-07   -0.54996E-08  3168   0.166E-03
   1 F= -.70842362E+03 E0= -.70842362E+03  d E =-.231174-105
  in kB      -4.60625    -4.81718    -4.16056    -0.04526     0.21983    -2.80781
  largest force 5.2 meV/Å
point 8
DAV:  14    -0.708423654029E+03    0.51004E-08   -0.87878E-08  3168   0.181E-03
   1 F= -.70842365E+03 E0= -.70842365E+03  d E =-.245557-100
  in kB      -4.65517    -4.80316    -4.18939    -0.08993     0.17363    -2.76098
  largest force 1.5 meV/Å
point 9
DAV:  14    -0.708423653845E+03    0.36307E-08   -0.61171E-09  3168   0.496E-04
   1 F= -.70842365E+03 E0= -.70842365E+03  d E =-.101782E-84
  in kB      -4.65077    -4.79783    -4.18605    -0.09068     0.17367    -2.76121
  largest force 1.7 meV/Å
```

The last point's cell, positions and forces are:

```
  volume of cell :      618.10
      direct lattice vectors                 reciprocal lattice vectors
     5.547247100  0.002648300  0.041354100     0.180111536  0.011136094  0.020489215
    -0.640502400 10.372463300 -0.007167400    -0.000241972  0.096412335  0.026283908
    -1.040078900 -2.929154500 10.734893700    -0.000694006  0.000021472  0.093092778

 POSITION                                       TOTAL-FORCE (eV/Angst)
 -----------------------------------------------------------------------------------
      0.21946      2.15165      5.05610        -0.000215     -0.000100      0.000016
      3.64721      5.29430      5.71298         0.000215      0.000100     -0.000016
      4.06332     -0.07797      4.42803         0.000007      0.000278      0.000035
     -0.19665      7.52393      6.34105        -0.000007     -0.000278     -0.000035
     -0.01346     -0.38272      1.87747        -0.001445      0.000398     -0.000054
      3.88012      7.82868      8.89161         0.001445     -0.000398      0.000054
     -0.21655     -0.30277      6.79944        -0.000651     -0.000371      0.000908
      4.08321      7.74873      3.96964         0.000651      0.000371     -0.000908
      0.72090      4.60224      5.80658         0.000254      0.000210     -0.000983
      3.14577      2.84372      4.96250        -0.000254     -0.000210      0.000983
      2.78619      8.27387      6.21067         0.001042     -0.000343      0.000394
      1.08048     -0.82791      4.55841        -0.001042      0.000343     -0.000394
     -0.76647      5.78163     10.43077         0.000398      0.000417      0.000477
      4.63314      1.66433      0.33831        -0.000398     -0.000417     -0.000477
     -0.21362      2.96289     10.06876         0.000162     -0.000645      0.000274
      4.08029      4.48306      0.70032        -0.000162      0.000645     -0.000274
      4.48444      3.23497      7.26209         0.000453      0.000455     -0.000539
     -0.61777      4.21099      3.50699        -0.000453     -0.000455      0.000539
      2.46292      3.36838      9.59635         0.000166     -0.000360      0.001094
      1.40375      4.07758      1.17273        -0.000166      0.000360     -0.001094
      1.61894      0.87168      0.20300        -0.000271      0.000288      0.000019
      2.24773      6.57427     10.56608         0.000271     -0.000288     -0.000019
      2.50076      6.52398      1.35433        -0.000843      0.000376      0.000020
      1.36590      0.92198      9.41475         0.000843     -0.000376     -0.000020
     -0.84029      3.72165      5.36386         0.000000     -0.000000      0.000000
     -0.52004     -1.46458      5.36745         0.000000     -0.000000      0.000000
      0.00000      0.00000      0.00000         0.000000     -0.000000      0.000000
      2.45337      5.18756      0.01709         0.000000     -0.000000      0.000000
      0.19445      1.00410      3.38231        -0.000016     -0.000443     -0.000849
      3.67222      6.44185      7.38677         0.000016      0.000443      0.000849
     -0.90702      4.58454      8.76016         0.000057     -0.000246      0.000759
      4.77369      2.86141      2.00892        -0.000057      0.000246     -0.000759
      2.18134      9.09133      2.13981         0.001123     -0.000253      0.000176
      1.68532     -1.64537      8.62927        -0.001123      0.000253     -0.000176
      4.28809      0.81237      9.09337         0.000398     -0.001109      0.001220
      2.38193      2.12106      2.56672        -0.001284     -0.000405      0.000711
      2.25440      0.88539      6.30118         0.000534     -0.000188     -0.000251
      1.61226      6.56056      4.46790        -0.000534      0.000188      0.000251
     -0.42142      6.63359      1.67572        -0.000398      0.001109     -0.001220
      1.48474      5.32489      8.20236         0.001284      0.000405     -0.000711
 -----------------------------------------------------------------------------------
    total drift:                                0.000000      0.000000      0.000000
```

Strain 5 reversed is ε₅ = −1.5%.

```
point 1
DAV:  20    -0.708415039543E+03    0.94886E-06   -0.41205E-07  4064   0.408E-03
   1 F= -.70841504E+03 E0= -.70841504E+03  d E =-.535466E-17
  in kB      -5.29410    -3.81288    -4.30958    -0.87352     0.41121     5.60936
  largest force 85.9 meV/Å
point 2
DAV:  13    -0.708423230140E+03    0.83513E-06   -0.95267E-07  3776   0.676E-03
   1 F= -.70842323E+03 E0= -.70842323E+03  d E =-.211723E-44
  in kB      -4.16121    -4.32349    -4.72255     0.32988     0.02612     2.57234
  largest force 24.4 meV/Å
point 3
DAV:  10    -0.708423449077E+03    0.48471E-06   -0.58968E-06  4640   0.108E-02
   1 F= -.70842345E+03 E0= -.70842345E+03  d E =-.119081E-28
  in kB      -4.28412    -4.20066    -4.75162     0.17505    -0.19674     2.63530
  largest force 9.8 meV/Å
point 4
DAV:   8    -0.708423435676E+03    0.35454E-06   -0.60406E-06  4304   0.132E-02
   1 F= -.70842344E+03 E0= -.70842344E+03  d E =-.193155E-84
  in kB      -4.42493    -4.28108    -4.73838     0.12671    -0.11023     2.71126
  largest force 4.6 meV/Å
point 5
DAV:  16    -0.708404242291E+03   -0.12510E-05   -0.95471E-07  3864   0.798E-03
   1 F= -.70840424E+03 E0= -.70840424E+03  d E =-.200711E-80
  in kB      -5.55905    -4.78220    -3.59432    -0.91760     1.02464     3.87393
  largest force 71.4 meV/Å
point 6
DAV:  16    -0.708423146504E+03    0.37418E-06   -0.20933E-06  4160   0.774E-03
   1 F= -.70842315E+03 E0= -.70842315E+03  d E =-.249928E-98
  in kB      -4.25217    -4.20461    -4.43952     0.12840     0.03341     2.76920
  largest force 7.6 meV/Å
point 7
DAV:  14    -0.708423400301E+03    0.22143E-06   -0.17242E-07  3376   0.296E-03
   1 F= -.70842340E+03 E0= -.70842340E+03  d E =-.129264E-99
  in kB      -4.31421    -4.20401    -4.58942     0.13285    -0.05637     2.72590
  largest force 2.2 meV/Å
point 8
DAV:  14    -0.708423398526E+03    0.21093E-07   -0.14507E-08  3168   0.715E-04
   1 F= -.70842340E+03 E0= -.70842340E+03  d E =-.191492E-96
  in kB      -4.30960    -4.19988    -4.58423     0.13328    -0.05646     2.72605
  largest force 2.5 meV/Å
```

The last point's cell, positions and forces are:

```
  volume of cell :      618.10
      direct lattice vectors                 reciprocal lattice vectors
     5.547250900  0.002648300 -0.041854700     0.180439154  0.011136095  0.023193344
    -0.640467000 10.372463300  0.002439800     0.000152282  0.096412335  0.026283235
    -1.201228300 -2.929154500 10.751703500     0.000702387  0.000021473  0.093092841

 POSITION                                       TOTAL-FORCE (eV/Angst)
 -----------------------------------------------------------------------------------
      0.13508      2.14863      5.06076         0.000297      0.000281      0.000424
      3.57047      5.29733      5.65153        -0.000297     -0.000281     -0.000424
      4.01052     -0.06590      4.34703        -0.000736      0.000120      0.000670
     -0.30496      7.51186      6.36526         0.000736     -0.000120     -0.000670
     -0.00844     -0.39134      1.87774        -0.000334     -0.000196      0.000168
      3.71400      7.83729      8.83455         0.000334      0.000196     -0.000168
     -0.28537     -0.30221      6.80810        -0.000505     -0.000666      0.000618
      3.99093      7.74816      3.90419         0.000505      0.000666     -0.000618
      0.64471      4.59592      5.80822        -0.000106      0.000808     -0.000458
      3.06085      2.85004      4.90407         0.000106     -0.000808      0.000458
      2.69551      8.30734      6.15252         0.000095     -0.000841     -0.001357
      1.01004     -0.86138      4.55977        -0.000095      0.000841      0.001357
     -0.91254      5.79321     10.44131         0.000841      0.000443     -0.000144
      4.61809      1.65275      0.27097        -0.000841     -0.000443      0.000144
     -0.37876      2.96718     10.06926        -0.000084      0.000075     -0.000660
      4.08431      4.47877      0.64303         0.000084     -0.000075      0.000660
      4.39844      3.23980      7.19290         0.000987     -0.000027      0.000169
     -0.69289      4.20615      3.51938        -0.000987      0.000027     -0.000169
      2.30501      3.38148      9.59495         0.000657      0.000903      0.001212
      1.40054      4.06448      1.11734        -0.000657     -0.000903     -0.001212
      1.61337      0.88350      0.18846        -0.000174      0.000790      0.000456
      2.09219      6.56246     10.52383         0.000174     -0.000790     -0.000456
      2.49538      6.50759      1.33539        -0.000810     -0.000409      0.001281
      1.21018      0.93837      9.37690         0.000810      0.000409     -0.001281
     -0.92085      3.72165      5.37707        -0.000000     -0.000000      0.000000
     -0.60061     -1.46458      5.37585        -0.000000     -0.000000      0.000000
      0.00000      0.00000      0.00000        -0.000000     -0.000000      0.000000
      2.45339      5.18756     -0.01971        -0.000000     -0.000000      0.000000
      0.15454      0.99339      3.38967        -0.000686      0.000328      0.000185
      3.55102      6.45257      7.32262         0.000686     -0.000328     -0.000185
     -1.02276      4.59858      8.76671        -0.000479      0.000175     -0.000215
      4.72832      2.84738      1.94558         0.000479     -0.000175      0.000215
      2.18123      9.07654      2.09079        -0.000003      0.000253     -0.000096
      1.52433     -1.63058      8.62150         0.000003     -0.000253      0.000096
      4.14384      0.79624      9.04823         0.000636     -0.000931      0.001353
      2.33646      2.10995      2.53392        -0.002443     -0.000130      0.000551
      2.18544      0.87629      6.24965        -0.000295      0.000401      0.001444
      1.52011      6.56967      4.46264         0.000295     -0.000401     -0.001444
     -0.43829      6.64971      1.66405        -0.000636      0.000931     -0.001353
      1.36909      5.33601      8.17837         0.002443      0.000130     -0.000551
 -----------------------------------------------------------------------------------
    total drift:                               -0.000000      0.000000      0.000000
```

Strain 6 is ε₆ = 1.5%.

```
point 1
DAV:  20    -0.708411003752E+03    0.15210E-05   -0.31250E-07  4064   0.341E-03
   1 F= -.70841100E+03 E0= -.70841100E+03  d E =-.303305E-43
  in kB      -7.33328    -4.05904    -5.02460    -7.00712    -0.43758     0.90269
  largest force 125.0 meV/Å
point 2
DAV:  13    -0.708423367789E+03    0.16934E-05   -0.14465E-06  3936   0.795E-03
   1 F= -.70842337E+03 E0= -.70842337E+03  d E =-.926744E-38
  in kB      -4.70231    -4.52179    -4.60388    -2.06590     0.23017    -0.27514
  largest force 43.9 meV/Å
point 3
DAV:  10    -0.708423931924E+03    0.39036E-06   -0.92622E-06  5224   0.125E-02
   1 F= -.70842393E+03 E0= -.70842393E+03  d E =-.100133E-21
  in kB      -4.91787    -4.33568    -4.32657    -2.41222     0.13372    -0.10181
  largest force 8.2 meV/Å
point 4
DAV:   8    -0.708423957237E+03    0.11707E-05   -0.78589E-06  4848   0.168E-02
   1 F= -.70842396E+03 E0= -.70842396E+03  d E =-.357332E-81
  in kB      -5.05838    -4.50193    -4.47405    -2.45511     0.08668    -0.08847
  largest force 7.3 meV/Å
point 5
DAV:  16    -0.708399150489E+03    0.12402E-05   -0.52382E-07  3728   0.456E-03
   1 F= -.70839915E+03 E0= -.70839915E+03  d E =-.663757E-94
  in kB      -6.50227    -6.02332    -5.86580    -2.75323    -1.04073     0.12363
  largest force 79.8 meV/Å
point 6
DAV:  15    -0.708423665374E+03    0.29906E-06   -0.96337E-07  3832   0.864E-03
   1 F= -.70842367E+03 E0= -.70842367E+03  d E =-.401176E-97
  in kB      -4.99885    -4.50822    -4.48958    -2.39722     0.05077    -0.10427
  largest force 7.2 meV/Å
point 7
DAV:  14    -0.708423924598E+03    0.19914E-06   -0.17775E-07  3440   0.263E-03
   1 F= -.70842392E+03 E0= -.70842392E+03  d E =-.145959E-90
  in kB      -5.00696    -4.46484    -4.42297    -2.43900     0.08591    -0.09816
  largest force 3.9 meV/Å
point 8
DAV:  14    -0.708423926275E+03    0.18677E-06   -0.60862E-08  3168   0.182E-03
   1 F= -.70842393E+03 E0= -.70842393E+03  d E =-.135008E-76
  in kB      -5.03138    -4.45551    -4.43755    -2.44377     0.10420    -0.10203
  largest force 3.4 meV/Å
point 9
DAV:  14    -0.708423948795E+03    0.31752E-07   -0.56253E-08  3168   0.144E-03
   1 F= -.70842395E+03 E0= -.70842395E+03  d E =-.206462E-74
  in kB      -5.03812    -4.42271    -4.42223    -2.45295     0.11863    -0.09723
  largest force 5.5 meV/Å
point 10
DAV:  14    -0.708423948583E+03    0.39094E-07   -0.53944E-09  3168   0.592E-04
   1 F= -.70842395E+03 E0= -.70842395E+03  d E =-.260318E-71
  in kB      -5.03628    -4.42050    -4.42033    -2.45318     0.11826    -0.09743
  largest force 5.5 meV/Å
```

The last point's cell, positions and forces are:

```
  volume of cell :      618.10
      direct lattice vectors                 reciprocal lattice vectors
     5.547268900  0.044252700 -0.000250300     0.180191818  0.009784655  0.021840052
    -0.562691200 10.367659700 -0.002363800    -0.000767978  0.096418094  0.026282093
    -1.142622300 -2.937559400 10.743298600     0.000004029  0.000021442  0.093087573

 POSITION                                       TOTAL-FORCE (eV/Angst)
 -----------------------------------------------------------------------------------
      0.20216      2.14212      5.06034        -0.000041      0.000575      0.000659
      3.63979      5.33223      5.68035         0.000041     -0.000575     -0.000659
      4.04349     -0.02953      4.37676         0.000474      0.000110     -0.000306
     -0.20153      7.50388      6.36393        -0.000474     -0.000110      0.000306
     -0.00385     -0.39151      1.87780        -0.000654      0.000494      0.000296
      3.84581      7.86586      8.86289         0.000654     -0.000494     -0.000296
     -0.26001     -0.30317      6.80015         0.000277      0.000936     -0.000459
      4.10196      7.77752      3.94054        -0.000277     -0.000936      0.000459
      0.71080      4.59994      5.79783        -0.000619     -0.000407      0.000312
      3.13115      2.87441      4.94285         0.000619      0.000407     -0.000312
      2.79822      8.33481      6.17348         0.000361      0.000275      0.000284
      1.04374     -0.86046      4.56720        -0.000361     -0.000275     -0.000284
     -0.76874      5.78624     10.42859        -0.001121     -0.001232      0.000027
      4.61070      1.68811      0.31210         0.001121      0.001232     -0.000027
     -0.27827      2.96246     10.05874         0.000112      0.001143      0.000761
      4.12022      4.51189      0.68195        -0.000112     -0.001143     -0.000761
      4.47448      3.27611      7.22742        -0.000092     -0.000684     -0.000370
     -0.63252      4.19825      3.51327         0.000092      0.000684      0.000370
      2.40513      3.38710      9.60362        -0.000416     -0.000250     -0.000131
      1.43683      4.08725      1.13707         0.000416      0.000250      0.000131
      1.60726      0.89527      0.19469        -0.000013     -0.000449      0.000559
      2.23469      6.57908     10.54600         0.000013      0.000449     -0.000559
      2.52244      6.53501      1.34559         0.000806     -0.000899      0.000467
      1.31952      0.93935      9.39510        -0.000806      0.000899     -0.000467
     -0.85266      3.71505      5.37047        -0.000000     -0.000000      0.000000
     -0.57131     -1.46878      5.37165        -0.000000     -0.000000      0.000000
      0.00000      0.00000      0.00000        -0.000000     -0.000000      0.000000
      2.49229      5.20596     -0.00131        -0.000000     -0.000000      0.000000
      0.18958      0.98979      3.38962        -0.003661     -0.003150     -0.002555
      3.65238      6.48457      7.35107         0.003661      0.003150      0.002555
     -0.91750      4.59217      8.75591         0.001330      0.002203      0.002356
      4.75945      2.88218      1.98477        -0.001330     -0.002203     -0.002356
      2.25627      9.10174      2.11352        -0.000090     -0.000540     -0.000218
      1.58568     -1.62739      8.62717         0.000090      0.000540      0.000218
      4.23130      0.82961      9.08788        -0.000427      0.000867     -0.001069
      2.36878      2.13285      2.56038         0.001494      0.000046     -0.000416
      2.23254      0.89553      6.27994        -0.000263     -0.000174     -0.000192
      1.60941      6.57882      4.46074         0.000263      0.000174      0.000192
     -0.38935      6.64474      1.65280         0.000427     -0.000867      0.001069
      1.47317      5.34151      8.18031        -0.001494     -0.000046      0.000416
 -----------------------------------------------------------------------------------
    total drift:                               -0.000000      0.000000      0.000000
```

Strain 6 reversed is ε₆ = −1.5%.

```
point 1
DAV:  20    -0.708410301803E+03    0.18788E-05   -0.38857E-07  4144   0.406E-03
   1 F= -.70841030E+03 E0= -.70841030E+03  d E =-.157949E-24
  in kB      -1.18202    -4.65808    -3.84737     7.11547     0.30183    -0.95893
  largest force 136.6 meV/Å
point 2
DAV:  14    -0.708423191900E+03    0.78096E-06   -0.81786E-07  3744   0.670E-03
   1 F= -.70842319E+03 E0= -.70842319E+03  d E =-.641087E-17
  in kB      -4.08143    -4.39440    -4.43185     2.26015    -0.27278     0.26901
  largest force 39.3 meV/Å
point 3
DAV:  10    -0.708423573421E+03    0.13987E-05   -0.61980E-06  4848   0.115E-02
   1 F= -.70842357E+03 E0= -.70842357E+03  d E =-.115059E-22
  in kB      -3.96541    -4.66501    -4.72049     2.49857    -0.24008     0.12194
  largest force 7.4 meV/Å
point 4
DAV:   9    -0.708423679756E+03    0.13114E-05   -0.29369E-06  3960   0.114E-02
   1 F= -.70842368E+03 E0= -.70842368E+03  d E =-.125296-103
  in kB      -4.00225    -4.67048    -4.67865     2.56582    -0.16655     0.10900
  largest force 8.7 meV/Å
point 5
DAV:  14    -0.708423688535E+03    0.11336E-07   -0.15554E-07  3216   0.285E-03
   1 F= -.70842369E+03 E0= -.70842369E+03  d E =-.593905-105
  in kB      -3.94557    -4.59124    -4.63466     2.54049    -0.21500     0.12605
  largest force 4.1 meV/Å
point 6
DAV:  14    -0.708423700058E+03    0.18757E-07   -0.88796E-08  3168   0.221E-03
   1 F= -.70842370E+03 E0= -.70842370E+03  d E =-.218833-103
  in kB      -3.92512    -4.61215    -4.63275     2.53825    -0.21735     0.12390
  largest force 1.2 meV/Å
point 7
DAV:  14    -0.708423699926E+03   -0.43292E-08   -0.71448E-09  3168   0.592E-04
   1 F= -.70842370E+03 E0= -.70842370E+03  d E =-.115189-101
  in kB      -3.92494    -4.61185    -4.63238     2.53832    -0.21765     0.12369
  largest force 0.8 meV/Å
```

The last point's cell, positions and forces are:

```
  volume of cell :      618.10
      direct lattice vectors                 reciprocal lattice vectors
     5.547229100 -0.038956100 -0.000250300     0.180358872  0.012488787  0.021840051
    -0.718278200 10.377266900 -0.002363800     0.000678289  0.096417422  0.026282093
    -1.098684900 -2.920749600 10.743298600     0.000004351  0.000021505  0.093087573

 POSITION                                       TOTAL-FORCE (eV/Angst)
 -----------------------------------------------------------------------------------
      0.15201      2.15768      5.05828        -0.000370     -0.000475      0.000321
      3.57826      5.25988      5.68240         0.000370      0.000475     -0.000321
      4.02918     -0.11324      4.40217        -0.000255      0.000303      0.000051
     -0.29891      7.53080      6.33851         0.000255     -0.000303     -0.000051
     -0.01579     -0.38262      1.87769        -0.000239      0.000036      0.000140
      3.74606      7.80018      8.86299         0.000239     -0.000036     -0.000140
     -0.24406     -0.30612      6.81201        -0.000043     -0.000292      0.000123
      3.97433      7.72368      3.92867         0.000043      0.000292     -0.000123
      0.65498      4.59954      5.81497         0.000160     -0.000399      0.000150
      3.07528      2.81802      4.92572        -0.000160      0.000399     -0.000150
      2.68371      8.24165      6.18667         0.000020     -0.000183     -0.000031
      1.04655     -0.82409      4.55402        -0.000020      0.000183      0.000031
     -0.90259      5.79353     10.44038        -0.000054     -0.000220     -0.000047
      4.63286      1.62403      0.30031         0.000054      0.000220      0.000047
     -0.31274      2.96485     10.07417        -0.000033      0.000104      0.000152
      4.04301      4.45271      0.66651         0.000033     -0.000104     -0.000152
      4.40895      3.19952      7.22772        -0.000251      0.000043      0.000067
     -0.67869      4.21804      3.51296         0.000251     -0.000043     -0.000067
      2.36529      3.36629      9.59364        -0.000139      0.000016      0.000004
      1.36498      4.05127      1.14705         0.000139     -0.000016     -0.000004
      1.62140      0.86695      0.19510         0.000198     -0.000312      0.000398
      2.10886      6.55061     10.54559        -0.000198      0.000312     -0.000398
      2.46520      6.49583      1.34588         0.000169     -0.000105      0.000036
      1.26507      0.92173      9.39480        -0.000169      0.000105     -0.000036
     -0.90848      3.72826      5.37047         0.000000      0.000000     -0.000000
     -0.54934     -1.46037      5.37165         0.000000      0.000000     -0.000000
      0.00000      0.00000      0.00000         0.000000      0.000000     -0.000000
      2.41448      5.16916     -0.00131         0.000000      0.000000     -0.000000
      0.15789      1.00792      3.38382         0.000777      0.000139      0.000106
      3.57238      6.40964      7.35687        -0.000777     -0.000139     -0.000106
     -1.00928      4.59230      8.76975        -0.000532     -0.000620      0.000214
      4.73955      2.82526      1.97093         0.000532      0.000620     -0.000214
      2.10928      9.06988      2.12167         0.000091      0.000052      0.000127
      1.62098     -1.65231      8.61901        -0.000091     -0.000052     -0.000127
      4.20579      0.76792      9.06495        -0.000105      0.000127      0.000175
      2.34641      2.09928      2.54177        -0.000006      0.000032      0.000197
      2.20947      0.86928      6.27949         0.000072      0.000236      0.000126
      1.52080      6.54828      4.46119        -0.000072     -0.000236     -0.000126
     -0.47552      6.64964      1.67573         0.000105     -0.000127     -0.000175
      1.38386      5.31828      8.19892         0.000006     -0.000032     -0.000197
 -----------------------------------------------------------------------------------
    total drift:                                0.000000      0.000000      0.000000
```

### From the stresses to their changes

With a finite basis, VASP's normal stresses carry an offset, which its energies don't, and which falls as one over the volume. It can be read from any strain that changes the volume, provided that both its cells settled and stayed in the same state. Between the two signs, Simpson's rule gives the work per volume as (σ₊ + 4σ₀ + σ₋)·ε/3, and the excess of that over the rise in energy per volume, divided by the change in relative volume, is the offset.

| strain | work (MPa) | rise in energy (MPa) | change in relative volume | offset (GPa) |
| --- | --- | --- | --- | --- |
| 1 | 8.83 | -0.26 | 0.020 | 0.454 |
| 2 | 8.85 | -0.22 | 0.020 | 0.453 |
| 3 | 8.96 | -0.37 | 0.020 | 0.466 |

Their median, 0.454 GPa, times the unstrained volume over the cell's own, is taken off every normal stress from here on. The values span 0.013 GPa. That leaves the unstrained cell with a stress of -0.003 -0.002 0.002 0.004 0.002 -0.003 GPa.

Strain 1. Less the offset, the relaxed stress is 0.672 0.320 0.340 -0.002 0.018 0.026 GPa, and the opposite strain's -0.738 -0.348 -0.365 0.011 -0.006 -0.041. Half their difference is 0.705 0.334 0.353 -0.006 0.012 0.033 GPa. From the first points, with the atoms clamped, it is 1.555 0.636 0.569 -0.079 -0.062 0.205 GPa. The atoms relaxed away from where the strain put them. Taking half the difference between the two signs, the root mean square and the largest shift of each element are, in mÅ: F 15.6 and 25.6; Ga 0.0 and 0.0; Rh 16.6 and 23.2; Tl 17.8 and 20.7.

Strain 2. Less the offset, the relaxed stress is 0.317 0.669 0.511 -0.010 0.021 -0.007 GPa, and the opposite strain's -0.345 -0.731 -0.548 0.008 -0.020 0.008. Half their difference is 0.331 0.700 0.530 -0.009 0.020 -0.008 GPa. From the first points, with the atoms clamped, it is 0.635 1.351 0.825 0.090 0.041 -0.020 GPa. The atoms relaxed away from where the strain put them. Taking half the difference between the two signs, the root mean square and the largest shift of each element are, in mÅ: F 17.2 and 31.2; Ga 0.0 and 0.0; Rh 11.5 and 12.7; Tl 15.2 and 19.3.

Strain 3. Less the offset, the relaxed stress is 0.327 0.510 0.917 0.123 -0.008 -0.016 GPa, and the opposite strain's -0.369 -0.549 -0.963 -0.128 0.017 0.005. Half their difference is 0.348 0.529 0.940 0.125 -0.013 -0.010 GPa. From the first points, with the atoms clamped, it is 0.568 0.826 1.619 0.226 0.008 0.039 GPa. The atoms relaxed away from where the strain put them. Taking half the difference between the two signs, the root mean square and the largest shift of each element are, in mÅ: F 15.5 and 25.4; Ga 0.0 and 0.0; Rh 8.3 and 9.6; Tl 19.3 and 27.4.

Strain 4. Less the offset, the relaxed stress is -0.013 -0.021 0.186 0.478 -0.011 -0.021 GPa, and the opposite strain's 0.006 0.004 -0.189 -0.459 0.016 0.012. Half their difference is -0.010 -0.013 0.188 0.468 -0.014 -0.016 GPa. From the first points, with the atoms clamped, it is -0.117 0.136 0.339 0.951 0.046 0.037 GPa. The atoms relaxed away from where the strain put them. Taking half the difference between the two signs, the root mean square and the largest shift of each element are, in mÅ: F 17.1 and 24.9; Ga 0.0 and 0.0; Rh 13.4 and 16.0; Tl 19.3 and 23.7.

Strain 5. Less the offset, the relaxed stress is 0.011 0.025 -0.036 -0.017 0.276 0.009 GPa, and the opposite strain's -0.023 -0.034 0.004 0.006 -0.273 -0.013. Half their difference is 0.017 0.030 -0.020 -0.012 0.274 0.011 GPa. From the first points, with the atoms clamped, it is -0.092 0.061 0.013 0.047 0.565 -0.093 GPa. The atoms relaxed away from where the strain put them. Taking half the difference between the two signs, the root mean square and the largest shift of each element are, in mÅ: F 13.3 and 19.7; Ga 0.0 and 0.0; Rh 10.2 and 11.2; Tl 14.5 and 19.3.

Strain 6. Less the offset, the relaxed stress is 0.049 -0.012 -0.012 -0.012 0.010 0.245 GPa, and the opposite strain's -0.062 0.007 0.009 0.022 -0.012 -0.254. Half their difference is 0.056 -0.010 -0.011 -0.017 0.011 0.250 GPa. From the first points, with the atoms clamped, it is 0.308 -0.030 0.059 0.037 -0.093 0.706 GPa. The atoms relaxed away from where the strain put them. Taking half the difference between the two signs, the root mean square and the largest shift of each element are, in mÅ: F 16.0 and 27.3; Ga 0.0 and 0.0; Rh 14.4 and 15.2; Tl 9.6 and 13.3.

### Checks

The energies give a second estimate of each strain's stiffness, ε·Cε/|ε|², which owes nothing to the stresses. It can be much noisier, since the number of plane waves changes in steps with the cell, and so is only a check against gross errors. The sag is the work done on a cell, by the trapezoid rule, less its rise in energy, as a mean over the two signs. It is near zero if the response is linear, and large if the atoms or electrons fell into another state.

| strain | stiffness from the stresses (GPa) | from the energies (GPa) | mean sag (meV/atom) | largest shift of an atom (mÅ) | largest stress that the fit misses (GPa) |
| --- | --- | --- | --- | --- | --- |
| 1 | 70.5 | 69.6 | 0.004 | 25.7 | 0.003 |
| 2 | 70.0 | 72.7 | -0.013 | 34.7 | 0.002 |
| 3 | 94.0 | 94.7 | -0.003 | 29.7 | 0.002 |
| 4 | 31.2 | 31.7 | -0.006 | 25.6 | 0.001 |
| 5 | 18.3 | 17.5 | 0.008 | 21.9 | 0.001 |
| 6 | 16.6 | 16.9 | -0.002 | 27.9 | 0.002 |

To test the k-mesh, strain 1's relaxed cells were calculated again on a 5×3×3 mesh, without relaxing further. Less the offset, the stress came out, in GPa, as:

```
strain 1          0.6728 0.3220 0.3411 -0.0010 0.0180 0.0258
strain 1 reversed -0.7388 -0.3465 -0.3623 0.0116 -0.0055 -0.0416
```

Divided by the strain's smallest component, 1%, the change in half their difference moves a constant by at most 0.09 GPa.

To test the strain's size, strain 6 was repeated at half of it.

For ε₆ = 0.75%, the points were:

```
point 1
DAV:  27    -0.708425850881E+03    0.17562E-06   -0.48570E-07  3752   0.426E-03
   1 F= -.70842585E+03 E0= -.70842585E+03  d E =-.106966E-38
  in kB      -5.99277    -4.34304    -4.82646    -3.50448    -0.22926     0.44448
  largest force 63.0 meV/Å
point 2
DAV:  10    -0.708428937649E+03   -0.15508E-05   -0.19194E-05  5488   0.170E-02
   1 F= -.70842894E+03 E0= -.70842894E+03  d E =-.297668E-31
  in kB      -4.71697    -4.58752    -4.60490    -1.06497     0.13840    -0.14400
  largest force 23.2 meV/Å
point 3
DAV:   8    -0.708429065340E+03    0.30535E-06   -0.48450E-06  4144   0.139E-02
   1 F= -.70842907E+03 E0= -.70842907E+03  d E =-.141015E-19
  in kB      -4.87794    -4.54942    -4.53704    -1.24098     0.07815    -0.03509
  largest force 6.7 meV/Å
point 4
DAV:   8    -0.708428297214E+03   -0.11735E-05   -0.12500E-05  6488   0.210E-02
   1 F= -.70842830E+03 E0= -.70842830E+03  d E =-.248895E-96
  in kB      -5.22473    -4.50058    -4.47258    -1.54627     0.13092     0.06766
  largest force 20.0 meV/Å
point 5
DAV:  14    -0.708429008425E+03   -0.30726E-07   -0.24886E-07  3200   0.344E-03
   1 F= -.70842901E+03 E0= -.70842901E+03  d E =-.539322E-97
  in kB      -4.89630    -4.44612    -4.45565    -1.33991     0.11296    -0.01576
  largest force 4.1 meV/Å
point 6
DAV:  14    -0.708429034951E+03   -0.18874E-07   -0.67643E-08  3168   0.187E-03
   1 F= -.70842903E+03 E0= -.70842903E+03  d E =-.114965E-98
  in kB      -4.83240    -4.45544    -4.44333    -1.29924     0.10441    -0.03991
  largest force 3.0 meV/Å
point 7
DAV:  14    -0.708428945851E+03   -0.41255E-07   -0.30592E-07  3168   0.390E-03
   1 F= -.70842895E+03 E0= -.70842895E+03  d E =-.940457-102
  in kB      -4.66117    -4.57596    -4.53028    -1.09356     0.06681    -0.15210
  largest force 15.9 meV/Å
point 8
DAV:  14    -0.708429063589E+03   -0.39232E-07   -0.22998E-07  3168   0.353E-03
   1 F= -.70842906E+03 E0= -.70842906E+03  d E =-.359761E-92
  in kB      -4.80954    -4.48723    -4.46900    -1.25054     0.10338    -0.05725
  largest force 1.8 meV/Å
point 9
DAV:  14    -0.708429069051E+03    0.44092E-08   -0.76346E-08  3168   0.202E-03
   1 F= -.70842907E+03 E0= -.70842907E+03  d E =-.107969E-75
  in kB      -4.78065    -4.49446    -4.47770    -1.22837     0.08114    -0.06757
  largest force 2.7 meV/Å
point 10
DAV:  14    -0.708429068957E+03   -0.28456E-07   -0.45510E-09  3168   0.443E-04
   1 F= -.70842907E+03 E0= -.70842907E+03  d E =-.233460E-72
  in kB      -4.77943    -4.49303    -4.47579    -1.22858     0.08135    -0.06779
  largest force 2.3 meV/Å
```

For ε₆ = −0.75%, the points were:

```
point 1
DAV:  19    -0.708426095256E+03    0.13215E-05   -0.48100E-07  4216   0.410E-03
   1 F= -.70842610E+03 E0= -.70842610E+03  d E =-.278460E-19
  in kB      -2.91794    -4.62835    -4.23631     3.56554     0.13697    -0.48828
  largest force 67.4 meV/Å
point 2
DAV:  12    -0.708429358319E+03    0.14088E-05   -0.13439E-06  3768   0.110E-02
   1 F= -.70842936E+03 E0= -.70842936E+03  d E =-.511806E-42
  in kB      -4.36769    -4.51212    -4.52560     1.12523    -0.12826     0.11754
  largest force 19.3 meV/Å
point 3
DAV:   8    -0.708429432942E+03    0.48439E-06   -0.73816E-06  4880   0.155E-02
   1 F= -.70842943E+03 E0= -.70842943E+03  d E =-.295540E-31
  in kB      -4.42802    -4.72965    -4.79087     1.24940    -0.12934     0.05125
  largest force 11.3 meV/Å
point 4
DAV:  16    -0.708387537103E+03    0.41800E-06   -0.11040E-06  3824   0.600E-03
   1 F= -.70838754E+03 E0= -.70838754E+03  d E =-.370166-103
  in kB      -4.65303    -6.87297    -7.41414     2.63136    -0.98384    -0.59192
  largest force 153.9 meV/Å
point 5
DAV:  16    -0.708428868002E+03    0.13461E-06   -0.72585E-07  3896   0.729E-03
   1 F= -.70842887E+03 E0= -.70842887E+03  d E =-.341963-103
  in kB      -4.15564    -4.68255    -4.81091     1.47150    -0.20238    -0.03679
  largest force 13.4 meV/Å
point 6
DAV:  14    -0.708429332615E+03    0.41859E-07   -0.23851E-07  3456   0.354E-03
   1 F= -.70842933E+03 E0= -.70842933E+03  d E =-.214516-101
  in kB      -4.23768    -4.67658    -4.70810     1.37230    -0.15979    -0.00402
  largest force 5.0 meV/Å
point 7
DAV:  14    -0.708429355915E+03    0.54424E-08   -0.59454E-08  3168   0.170E-03
   1 F= -.70842936E+03 E0= -.70842936E+03  d E =-.201839E-97
  in kB      -4.27515    -4.64769    -4.71182     1.34158    -0.15623     0.01451
  largest force 4.0 meV/Å
point 8
DAV:  14    -0.708429399731E+03   -0.83237E-08   -0.18974E-07  3168   0.318E-03
   1 F= -.70842940E+03 E0= -.70842940E+03  d E =-.135598E-86
  in kB      -4.43746    -4.53459    -4.68056     1.18424    -0.12971     0.10862
  largest force 8.5 meV/Å
point 9
DAV:  14    -0.708429439997E+03    0.55443E-08   -0.11529E-07  3168   0.237E-03
   1 F= -.70842944E+03 E0= -.70842944E+03  d E =-.153705E-80
  in kB      -4.31197    -4.59585    -4.66959     1.27250    -0.14877     0.04962
  largest force 2.5 meV/Å
point 10
DAV:  14    -0.708429439876E+03   -0.72760E-11   -0.10874E-08  3168   0.582E-04
   1 F= -.70842944E+03 E0= -.70842944E+03  d E =-.153462E-80
  in kB      -4.30960    -4.59276    -4.66752     1.27210    -0.14821     0.04973
  largest force 2.4 meV/Å
```

Less the offset, the relaxed stress is 0.024 -0.005 -0.007 -0.008 0.007 0.123 GPa, and the opposite strain's -0.023 0.005 0.012 0.015 -0.005 -0.127. Half their difference is 0.023 -0.005 -0.010 -0.011 0.006 0.125 GPa. Doubled, that is 0.047 -0.010 -0.019 -0.023 0.012 0.250 GPa, against the whole strain's 0.056 -0.010 -0.011 -0.017 0.011 0.250. The difference has a part of 0.0059 GPa that is common to the three normal stresses, and at most 0.0062 GPa besides. The first is read as noise in the pressure, which any strain would have, and over a normal strain of 1% it is 0.59 GPa in a constant. The second holds noise as well as any curvature, and over the whole strain's smallest component, 1.5%, it is 0.41 GPa.

### The tensor

A least-squares fit of a tensor with the crystal's symmetry to all these stresses has 15 to spare. It leaves at most 0.26 GPa unexplained in a constant, and a standard deviation of 0.15 GPa. With the atoms relaxed it is, in GPa:

```
    70.5     33.3     35.0     -0.6      1.2      3.6
    33.3     70.0     53.0     -0.8      2.0     -0.7
    35.0     53.0     94.0     12.5     -1.3     -0.8
    -0.6     -0.8     12.5     31.2     -0.8     -1.1
     1.2      2.0     -1.3     -0.8     18.3      0.7
     3.6     -0.7     -0.8     -1.1      0.7     16.6
```

With the atoms clamped it is:

```
   155.5     63.5     56.8     -7.8     -6.1     20.5
    63.5    135.1     82.6      9.0      4.1     -2.0
    56.8     82.6    161.9     22.6      0.8      3.9
    -7.8      9.0     22.6     63.4      3.1      2.5
    -6.1      4.1      0.8      3.1     37.7     -6.2
    20.5     -2.0      3.9      2.5     -6.2     47.1
```

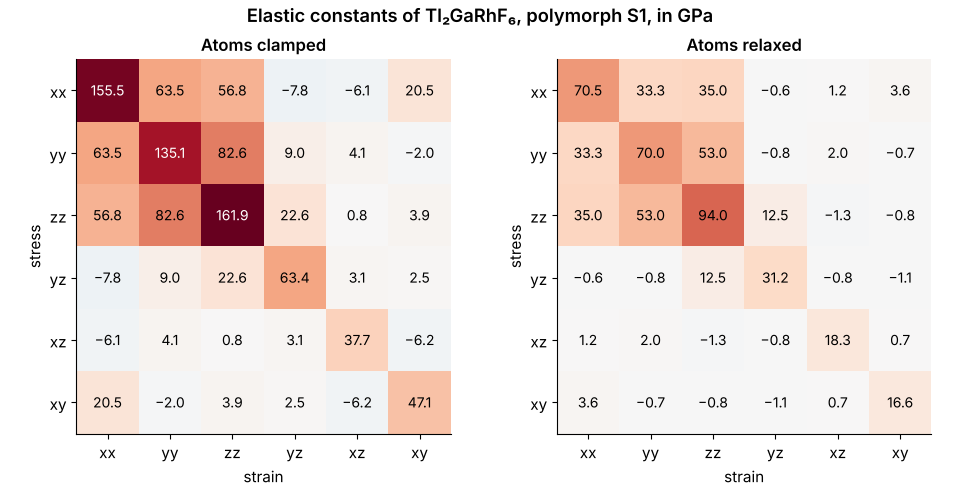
The elastic constants of polymorph S1 in GPa, with the atoms carried along by the strain (left) and after they relax (right). The atoms' own relaxation lowers the six diagonal constants by 42 to 65%.

The error bar of a constant is taken as the root of the summed squares of the fit's scatter, the change with the mesh and the change with the size of the strain, which is √(0.15² + 0.09² + 0.41²) = 0.45 GPa. A constant with an index of 1, 2 or 3 also has the noise in the pressure, which makes √(0.45² + 0.59²) = 0.74 GPa. It covers those alone, as far as the runs here test them. It leaves out the cutoff, the Fourier grids, the limit on forces, the stress left in the unstrained cell, the functional's error and the effect of temperature.

A crystal is mechanically stable if every strain costs energy, which needs all six eigenvalues to be positive in Kelvin's form, where each shear's row and column is multiplied by √2. They are 23.0, 31.4, 36.8, 44.2, 68.4 and 163.0 GPa. It is mechanically stable, since the tensor's least eigenvalue is 23.0 GPa, for a strain in the proportions ε₁ = −0.13, ε₂ = 1, ε₃ = −0.78, ε₄ = 0.53, ε₅ = −0.39, ε₆ = 0.27. This tests uniform strains only. The atoms relax within each strained cell's own size and symmetry, so an unstable vibration need not show.

### A polycrystal's moduli

The compliance is the tensor's inverse. In 1/TPa it is:

```
   19.34    -6.17    -4.00     1.66    -0.58    -4.47
   -6.17    28.52   -14.67     6.52    -3.59     2.37
   -4.00   -14.67    21.66    -9.07     2.98     0.58
    1.66     6.52    -9.07    35.97     0.10     1.86
   -0.58    -3.59     2.98     0.10    55.41    -2.34
   -4.47     2.37     0.58     1.86    -2.34    61.42
```

Voigt's bound gives every grain the same strain. With A = C₁₁ + C₂₂ + C₃₃ = 234.5, B = C₁₂ + C₁₃ + C₂₃ = 121.3 and D = C₄₄ + C₅₅ + C₆₆ = 66.1 GPa, the bulk modulus is (A + 2B)/9 = 53.0 GPa and the shear modulus (A − B + 3D)/15 = 20.8 GPa. Reuss's bound gives every grain the same stress. The same sums of the compliance are A′ = 69.51, B′ = -24.84 and D′ = 152.80 per TPa, so the bulk modulus is 1/(A′ + 2B′) = 50.4 GPa and the shear modulus 15/(4A′ − 4B′ + 3D′) = 17.9 GPa.

Hill's means of the two bounds are K = 51.7 GPa and G = 19.4 GPa. Young's modulus is then 9KG/(3K + G) = 51.6 GPa, and Poisson's ratio (3K − 2G)/(6K + 2G) = 0.334. The universal index of anisotropy comes from the ratios of the bounds, as 5 × 20.774/17.946 + 53.006/50.434 − 6 = 0.84, where an isotropic solid has 0.

Pugh's ratio K/G is 2.67. The larger it is, the more easily the crystal shears for its resistance to compression.

### How it depends on direction

Written with four indices, C_ijkl is the entry of Voigt's matrix, and S_ijkl is that of the compliance above, halved for each of its two pairs of indices that is a shear. Along a unit vector n, Young's modulus is 1/(S_ijkl n_i n_j n_k n_l), and the linear compressibility, by which a pressure shortens that direction, is S_ijkk n_i n_j. The shear modulus and Poisson's ratio also depend on a second direction at right angles, so the table has their ranges. The squares of the three sound speeds are the eigenvalues of C_ijkl n_j n_l over the density. The directions are those of the conventional cell.

| direction | Young's modulus (GPa) | linear compressibility (1/TPa) | shear modulus (GPa) | Poisson's ratio | sound speeds (km/s) |
| --- | --- | --- | --- | --- | --- |
| [1 0 0] | 51.7 | 9.17 | 16.1 to 18.3 | 0.19 to 0.33 | 1.47, 1.57, 3.08 |
| [0 1 0] | 35.5 | 7.78 | 15.8 to 27.9 | 0.20 to 0.53 | 1.47, 2.05, 3.06 |
| [0 0 1] | 43.6 | 3.67 | 17.3 to 30.3 | 0.19 to 0.65 | 1.54, 2.09, 3.38 |
| [1 1 0] | 35.9 | 7.36 | 18.4 to 25.4 | 0.23 to 0.51 | 1.63, 1.94, 3.04 |
| [1 −1 0] | 38.7 | 8.74 | 14.8 to 25.3 | 0.19 to 0.47 | 1.47, 1.96, 3.02 |
| [1 0 1] | 40.2 | 4.05 | 18.9 to 26.2 | 0.22 to 0.62 | 1.61, 1.99, 3.29 |
| [1 0 −1] | 46.2 | 5.35 | 18.4 to 25.6 | 0.24 to 0.52 | 1.62, 2.00, 3.27 |
| [0 1 1] | 94.6 | 4.43 | 12.1 to 17.8 | 0.22 to 0.36 | 1.28, 1.55, 3.94 |
| [0 1 −1] | 66.1 | 6.25 | 11.8 to 16.8 | 0.17 to 0.41 | 1.28, 1.51, 3.41 |
| [1 1 1] | 75.1 | 3.99 | 11.6 to 22.1 | 0.22 to 0.48 | 1.26, 1.73, 3.83 |
| [1 1 −1] | 57.3 | 6.44 | 12.7 to 19.6 | 0.13 to 0.50 | 1.35, 1.62, 3.33 |
| [1 −1 1] | 62.5 | 6.61 | 11.8 to 16.7 | 0.19 to 0.40 | 1.28, 1.50, 3.37 |
| [1 −1 −1] | 65.7 | 6.09 | 13.4 to 21.4 | 0.20 to 0.39 | 1.36, 1.69, 3.69 |

Over all directions, given as Cartesian unit vectors, Young's modulus runs from 33.7 GPa along (0.16, 0.98, 0.11) to 96.1 GPa along (-0.07, 0.54, 0.84), and the linear compressibility runs from 2.87 per TPa along (0.11, 0.11, 0.99) to 9.51 per TPa along (0.93, -0.37, -0.06). The shear modulus runs from 11.6 to 32.5 GPa, and Poisson's ratio from 0.10 to 0.68.

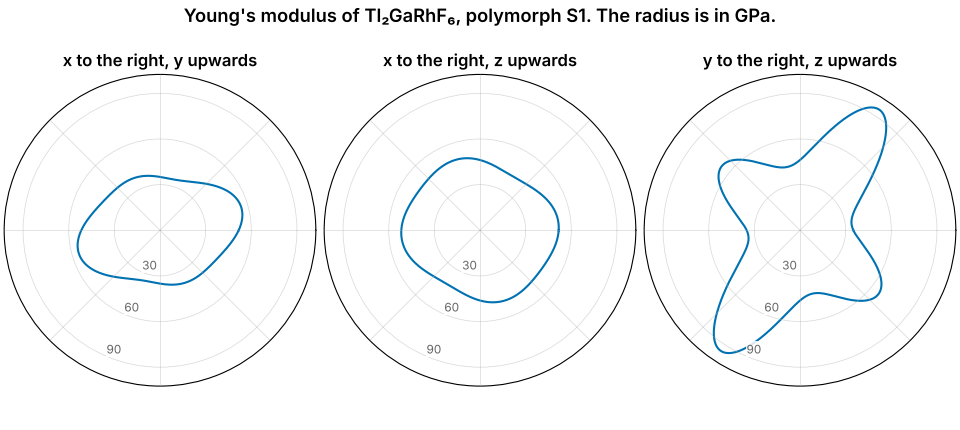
Young's modulus of polymorph S1 along each direction in the three Cartesian planes. An isotropic solid would give three equal circles. Over all directions, in these planes or not, it runs from 33.7 to 96.1 GPa.

### Sound and the Debye temperature

With the standard atomic masses, the cell's 2781.52 u in 618.13 Å³ make a density ρ of 7.472 g/cm³. In a polycrystal the longitudinal speed is √((K + 4G/3)/ρ) = 3.221 km/s and the transverse √(G/ρ) = 1.610 km/s. With these as v_l and v_t, Debye's mean speed is v = [(2/v_t³ + 1/v_l³)/3]^(−1/3) = 1.806 km/s. Averaging the single crystal's own 1/v³ over directions gives 1.780 km/s instead. With 40 atoms in the cell, Debye's wave number is k_D = (6π² N/V)^(1/3) = 1.5649 per Å, and the Debye temperature is ħ k_D v/k_B = 216 K. It governs the lattice's heat capacity at low temperatures, and ignores the optical branches.

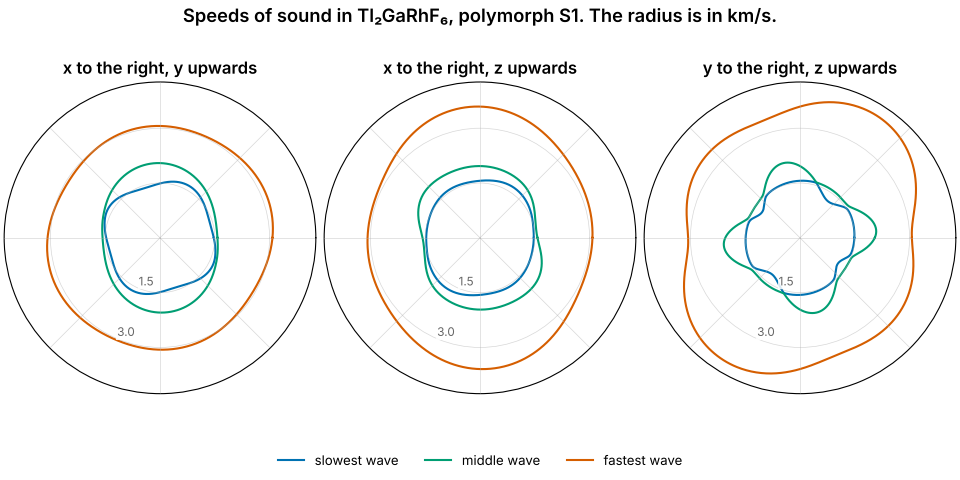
The phase speeds of the three sound waves of polymorph S1 along each direction in the three Cartesian planes. In these planes the slowest falls to 1.25 km/s, and the fastest reaches 3.95 km/s.

For error bars, the working above was repeated on 1,000 tensors. In each, every independent constant was shifted by a Gaussian draw with a standard deviation of 0.45 GPa. The noise in the pressure, 0.59 GPa, was drawn once for all the constants whose indices are both at most 3, and separately for each that has one such index. Half the range that holds the middle 68% of the results gives K = 51.7 ± 0.6 GPa, G = 19.4 ± 0.2 GPa, a Young's modulus of 51.6 ± 0.5 GPa, a Poisson's ratio of 0.334 ± 0.002, a longitudinal speed of 3.22 ± 0.01 km/s, a transverse speed of 1.61 ± 0.01 km/s and a Debye temperature of 216 ± 1 K. These leave out the uncertainty of Hill's mean itself, which the bounds put within ±1.3 GPa for K and ±1.4 GPa for G.

### Films

A film that is held to a substrate has an equal strain e in its plane and no stress on its faces. Its energy per volume is M e², where M is the plane's biaxial modulus, and its strain along the normal is proportional to e. The tensor gives these for the low-index planes:

| plane | biaxial modulus (GPa) | normal strain over e | energy at a misfit of 2% (meV/atom) |
| --- | --- | --- | --- |
| (1 0 0) | 100.6 | -0.95 | 3.9 |
| (0 1 0) | 60.4 | -1.20 | 2.3 |
| (0 0 1) | 58.9 | -1.00 | 2.3 |
| (1 1 0) | 83.3 | -1.00 | 3.2 |
| (1 0 1) | 74.6 | -1.04 | 2.9 |
| (1 0 −1) | 89.9 | -1.03 | 3.5 |
| (1 −1 0) | 84.1 | -1.17 | 3.2 |
| (0 1 1) | 92.2 | -0.60 | 3.6 |
| (0 1 −1) | 99.8 | -0.79 | 3.9 |
| (1 1 1) | 76.5 | -0.95 | 3.0 |
| (1 1 −1) | 95.4 | -0.97 | 3.7 |
| (1 −1 1) | 86.1 | -1.07 | 3.3 |
| (1 −1 −1) | 81.4 | -1.08 | 3.1 |

### How far to trust it

These are the constants of a perfect crystal at 0 K without vibrations. Warming usually softens a crystal, and pores soften a polycrystal much more. No error bar here covers the functional's own error.

## Compression and biaxial strain of Tl2GaRhF6, polymorph S1

The elastic constants hold for small strains. These calculations go further, to see how the crystal stiffens under pressure, which of its bonds give way, and what it would cost to hold it to a substrate. They also follow its gap.

### The set-up

The settings and the unstrained structure are those of the elastic constants: VASP with plane waves up to 600 eV and r²SCAN+rVV10, in a cell of 40 atoms with a 4×2×2 k-mesh. There is no spin polarisation or spin–orbit coupling. Normal stresses first have the finite basis's offset taken off, which the strained cells put at 0.454 GPa, with tension positive, times the unstrained volume over the cell's own. The unstrained cell keeps a stress of -0.003 -0.002 0.002 0.004 0.002 -0.003 GPa, with tension positive and in the order xx, yy, zz, yz, xz, xy. All pressures, stresses and energies here are counted from the unstrained cell's. A gap is the least over the k-mesh and the two k-points at which an earlier k-mesh had its band edges, so an edge that moved elsewhere, or to another k-point that was equivalent before the strain, would be missed. The k-points are in the calculated cell's reciprocal vectors. A relaxation starts from a guess in the open learned potential PET-OMat, as far as that stays near the start, and DFT takes it to forces under 10 meV/Å, or 20 after eight points. One that doesn't get there may end by repeating its best geometry. For each point the listings have VASP's last cycle, its energy in eV and its stress, and then the largest force. The stress is in kbar, in the order xx, yy, zz, xy, yz, zx, and is positive in compression, so a tenth of the mean of the first three is a pressure in GPa. The unstrained cell's last point was:

```
DAV:  14    -0.708431142041E+03   -0.10768E-08   -0.43934E-09  3168   0.417E-04
   1 F= -.70843114E+03 E0= -.70843114E+03  d E =-.269543E-76
  in kB      -4.51517    -4.51923    -4.55957     0.03235    -0.03840    -0.02100
```

The levels, in eV, are:

```
on the mesh  k = 0.0000 0.0000 0.0000  highest filled 2.6983  lowest empty 3.8286
on the mesh  k = 0.5000 0.5000 0.5000  highest filled 2.6934  lowest empty 3.6115
at an edge   k = 0.0000 0.0000 0.0000  highest filled 2.6982  lowest empty 3.8284
at an edge   k = 0.5000 0.3333 0.5000  highest filled 2.6909  lowest empty 3.6316
```

The gap is 3.6115 − 2.6983 = 0.9132 eV.

### Under pressure

At each pressure the cell and the atoms relax to the least enthalpy, E + PV. The cell keeps its atoms and whatever symmetry it has, so a transition that needs a larger or less symmetric one would not show. Space groups are those found within 0.01 Å.

At a target of 1.50 GPa the points were:

```
point 1
DAV:  24    -0.708365674193E+03    0.40485E-06   -0.91526E-07  4032   0.577E-03
   1 F= -.70836567E+03 E0= -.70836567E+03  d E =-.128221E-36
  in kB       8.81044     8.97086     8.81108     0.04492    -0.09196    -0.02561
  largest force 43.9 meV/Å
point 2
DAV:  12    -0.708356853114E+03    0.70304E-06   -0.74099E-07  3744   0.652E-03
   1 F= -.70835685E+03 E0= -.70835685E+03  d E =-.721821E-30
  in kB      10.24265    10.21564    10.27489     0.09827    -0.02589    -0.03819
  largest force 8.8 meV/Å
point 3
DAV:   8    -0.708353532396E+03   -0.19722E-05   -0.40219E-06  4160   0.184E-02
   1 F= -.70835353E+03 E0= -.70835353E+03  d E =-.177579E-42
  in kB      10.58976    10.58373    10.58716     0.04580    -0.02729    -0.01246
  largest force 6.9 meV/Å
```

The last point's cell, positions and forces are:

```
  volume of cell :      601.39
      direct lattice vectors                 reciprocal lattice vectors
     5.478154929  0.010264182  0.002581443     0.182512335  0.010987670  0.021836995
    -0.618205771 10.263013929  0.002911154    -0.000194943  0.097418049  0.026345578
    -1.105253970 -2.894266043 10.693949763    -0.000044004 -0.000029172  0.093498376

 POSITION                                       TOTAL-FORCE (eV/Angst)
 -----------------------------------------------------------------------------------
      0.18594      2.11451      5.05023         0.001752     -0.000219     -0.000744
      3.56876      5.26450      5.64921        -0.001752      0.000219      0.000744
      3.96498     -0.05588      4.37742         0.001085      0.000519     -0.000822
     -0.21029      7.43490      6.32203        -0.001085     -0.000519      0.000822
     -0.01348     -0.40384      1.87004        -0.000671      0.000087      0.000136
      3.76818      7.78286      8.82940         0.000671     -0.000087     -0.000136
     -0.24130     -0.28290      6.77481        -0.000118      0.000510     -0.000525
      3.99599      7.66191      3.92463         0.000118     -0.000510      0.000525
      0.70776      4.53721      5.80126         0.001207      0.001827      0.000300
      3.04693      2.84180      4.89818        -0.001207     -0.001827     -0.000300
      2.70087      8.21900      6.15924        -0.000854      0.000001      0.000238
      1.05383     -0.83999      4.54020         0.000854     -0.000001     -0.000238
     -0.79475      5.72457     10.39175         0.000887     -0.000718     -0.000243
      4.54944      1.65444      0.30769        -0.000887      0.000718      0.000243
     -0.30911      2.91336     10.03120         0.000003      0.000227      0.000571
      4.06380      4.46565      0.66824        -0.000003     -0.000227     -0.000571
      4.35978      3.18644      7.19564         0.001352     -0.001224      0.000456
     -0.60509      4.19257      3.50380        -0.001352      0.001224     -0.000456
      2.36003      3.35715      9.53416         0.000072      0.000233     -0.000067
      1.39466      4.02187      1.16528        -0.000072     -0.000233      0.000067
      1.60632      0.88916      0.20138         0.001150      0.000121      0.000762
      2.14837      6.48986     10.49806        -0.001150     -0.000121     -0.000762
      2.46374      6.46950      1.33849         0.000220     -0.000570      0.000160
      1.29095      0.90952      9.36095        -0.000220      0.000570     -0.000160
     -0.86173      3.68437      5.34843         0.000000     -0.000000      0.000000
     -0.55263     -1.44713      5.34697         0.000000     -0.000000      0.000000
      0.00000      0.00000      0.00000         0.000000     -0.000000      0.000000
      2.42997      5.13664      0.00275         0.000000     -0.000000      0.000000
      0.18577      0.97847      3.37474        -0.005626      0.000571     -0.000619
      3.56893      6.40054      7.32470         0.005626     -0.000571      0.000619
     -0.96914      4.52657      8.72986        -0.006710      0.001580     -0.000223
      4.72384      2.85244      1.96959         0.006710     -0.001580      0.000223
      2.15427      9.00862      2.12945         0.000196      0.000107     -0.001370
      1.60043     -1.62961      8.56999        -0.000196     -0.000107      0.001370
      4.16933      0.75762      9.03638        -0.000132      0.000689     -0.001453
      2.35757      2.08873      2.54950        -0.000885     -0.001969      0.000187
      2.20715      0.90463      6.28919        -0.000327     -0.000538      0.000268
      1.54754      6.47438      4.41025         0.000327      0.000538     -0.000268
     -0.41463      6.62139      1.66306         0.000132     -0.000689      0.001453
      1.39712      5.29028      8.14995         0.000885      0.001969     -0.000187
 -----------------------------------------------------------------------------------
    total drift:                                0.000002      0.000000      0.000000
```

The levels, in eV, are:

```
on the mesh  k = 0.0000 0.0000 0.0000  highest filled 2.9500  lowest empty 4.1266
on the mesh  k = 0.5000 0.5000 0.5000  highest filled 2.9436  lowest empty 3.9166
at an edge   k = 0.0000 0.0000 0.0000  highest filled 2.9500  lowest empty 4.1267
at an edge   k = 0.5000 0.3333 0.5000  highest filled 2.9414  lowest empty 3.9380
```

The gap is 3.9166 − 2.9500 = 0.9666 eV.

At a target of 3.00 GPa the points were:

```
point 1
DAV:  17    -0.708083313819E+03   -0.14397E-05   -0.63200E-07  4320   0.525E-03
   1 F= -.70808331E+03 E0= -.70808331E+03  d E =-.844422E-60
  in kB      19.55071    21.06172    18.85408    -0.86710     0.11457     0.68866
  largest force 234.7 meV/Å
point 2
DAV:  17    -0.708089122049E+03    0.19628E-05   -0.26167E-07  3904   0.341E-03
   1 F= -.70808912E+03 E0= -.70808912E+03  d E =-.245805E-53
  in kB      25.05877    24.61110    24.24158    -0.00211    -0.25254     0.19358
  largest force 82.2 meV/Å
point 3
DAV:  16    -0.708116162864E+03   -0.13533E-06   -0.70986E-07  3784   0.761E-03
   1 F= -.70811616E+03 E0= -.70811616E+03  d E =-.285410E-18
  in kB      25.48258    24.01614    24.26324    -0.33741    -0.44684     0.36755
  largest force 179.7 meV/Å
point 4
DAV:  15    -0.708145924569E+03    0.34552E-06   -0.58033E-07  3720   0.593E-03
   1 F= -.70814592E+03 E0= -.70814592E+03  d E =-.412041E-40
  in kB      24.69399    24.49182    24.69205    -0.37465    -0.39468     0.33923
  largest force 108.5 meV/Å
point 5
DAV:  14    -0.708151953219E+03   -0.13261E-06   -0.50800E-07  3800   0.461E-03
   1 F= -.70815195E+03 E0= -.70815195E+03  d E =-.341391E-41
  in kB      25.22805    25.28135    25.69028    -0.07834     0.30348     0.24109
  largest force 62.2 meV/Å
point 6
DAV:  13    -0.708162724313E+03   -0.10178E-05   -0.24678E-06  4376   0.117E-02
   1 F= -.70816272E+03 E0= -.70816272E+03  d E =-.323679E-39
  in kB      24.53300    24.78258    24.83279    -0.20176     0.30606     0.04605
  largest force 69.8 meV/Å
point 7
DAV:  11    -0.708153691029E+03    0.11997E-05   -0.22177E-06  4496   0.148E-02
   1 F= -.70815369E+03 E0= -.70815369E+03  d E =-.374454E-41
  in kB      25.96768    26.45485    26.40860     0.20926    -0.08234    -0.50835
  largest force 146.4 meV/Å
point 8
DAV:  13    -0.708160344480E+03    0.22954E-06   -0.58526E-07  3640   0.571E-03
   1 F= -.70816034E+03 E0= -.70816034E+03  d E =-.133912E-34
  in kB      25.14213    25.26605    25.21575     0.06663     0.02170    -0.05741
  largest force 6.3 meV/Å
point 9
DAV:  10    -0.708159675452E+03    0.52714E-06   -0.49578E-06  4720   0.103E-02
   1 F= -.70815968E+03 E0= -.70815968E+03  d E =-.245313E-25
  in kB      25.21164    25.30594    25.20090     0.02732    -0.08136    -0.00063
  largest force 15.7 meV/Å
```

The last point's cell, positions and forces are:

```
  volume of cell :      587.59
      direct lattice vectors                 reciprocal lattice vectors
     5.421838852  0.019658364  0.002520128     0.184390123  0.010746870  0.021904261
    -0.593593056 10.171230350  0.006565030    -0.000368615  0.098277957  0.026421182
    -1.098070063 -2.867380648 10.650377048    -0.000043404 -0.000063123  0.093871920

 POSITION                                       TOTAL-FORCE (eV/Angst)
 -----------------------------------------------------------------------------------
      0.18762      2.07978      5.04383         0.000821     -0.000086     -0.001330
      3.54255      5.24372      5.61563        -0.000821      0.000086      0.001330
      3.90450     -0.04116      4.36323         0.000196      0.000495     -0.000584
     -0.17433      7.36467      6.29623        -0.000196     -0.000495      0.000584
     -0.01458     -0.41979      1.86281        -0.000136     -0.000054      0.001258
      3.74475      7.74329      8.79665         0.000136      0.000054     -0.001258
     -0.23416     -0.26597      6.74680        -0.000625      0.000678     -0.000049
      3.96434      7.58947      3.91267         0.000625     -0.000678      0.000049
      0.73121      4.48067      5.79083        -0.000702     -0.000156      0.000140
      2.99897      2.84284      4.86863         0.000702      0.000156     -0.000140
      2.67097      8.16595      6.13704         0.000135      0.000063      0.000476
      1.05920     -0.84244      4.52242        -0.000135     -0.000063     -0.000476
     -0.74858      5.67584     10.34942         0.001075     -0.002859     -0.000175
      4.47876      1.64767      0.31004        -0.001075      0.002859      0.000175
     -0.32000      2.87517      9.99723         0.003135     -0.002054      0.004673
      4.05017      4.44833      0.66224        -0.003135      0.002054     -0.004673
      4.29237      3.14940      7.16556         0.001124      0.000012      0.000264
     -0.56219      4.17411      3.49390        -0.001124     -0.000012     -0.000264
      2.33990      3.35154      9.49324        -0.005393     -0.009260      0.003026
      1.39028      3.97197      1.16622         0.005393      0.009260     -0.003026
      1.59353      0.90695      0.20669         0.003651     -0.003142     -0.000601
      2.13665      6.41656     10.45277        -0.003651      0.003142      0.000601
      2.43529      6.41920      1.34544         0.001870     -0.009032     -0.012673
      1.29489      0.90431      9.31403        -0.001870      0.009032      0.012673
     -0.84583      3.65192      5.32847         0.000000      0.000000     -0.000000
     -0.54904     -1.43369      5.32519         0.000000      0.000000     -0.000000
      0.00000      0.00000      0.00000         0.000000      0.000000     -0.000000
      2.41412      5.09544      0.00454         0.000000      0.000000     -0.000000
      0.19268      0.95719      3.36600        -0.003832      0.000678     -0.001148
      3.53749      6.36632      7.29346         0.003832     -0.000678      0.001148
     -0.96931      4.47689      8.69775         0.007518      0.001652     -0.000259
      4.69949      2.84661      1.96171        -0.007518     -0.001652      0.000259
      2.14224      8.93988      2.13315        -0.003064      0.003705      0.004796
      1.58794     -1.61638      8.52631         0.003064     -0.003705     -0.004796
      4.13203      0.72782      9.00367         0.001653     -0.003553      0.001846
      2.35353      2.06531      2.54945         0.003536     -0.006965      0.002197
      2.19581      0.92381      6.29533         0.000817      0.000134     -0.000050
      1.53436      6.39969      4.36414        -0.000817     -0.000134      0.000050
     -0.40186      6.59569      1.65580        -0.001653      0.003553     -0.001846
      1.37664      5.25820      8.11001        -0.003536      0.006965     -0.002197
 -----------------------------------------------------------------------------------
    total drift:                               -0.000000      0.000000      0.000000
```

The levels, in eV, are:

```
on the mesh  k = 0.0000 0.0000 0.0000  highest filled 3.1719  lowest empty 4.3843
on the mesh  k = 0.5000 0.5000 0.5000  highest filled 3.1640  lowest empty 4.1835
at an edge   k = 0.0000 0.0000 0.0000  highest filled 3.1722  lowest empty 4.3845
at an edge   k = 0.5000 0.3333 0.5000  highest filled 3.1623  lowest empty 4.2058
```

The gap is 4.1835 − 3.1722 = 1.0113 eV.

At a target of 7.00 GPa the points were:

```
point 1
DAV:  21    -0.707297858135E+03    0.51224E-06   -0.20327E-07  3992   0.296E-03
   1 F= -.70729786E+03 E0= -.70729786E+03  d E =-.588819E-21
  in kB      53.01210    54.92224    56.02895     0.69175    -1.67597    -1.84358
  largest force 291.0 meV/Å
point 2
DAV:  14    -0.707176813867E+03   -0.19112E-05   -0.52872E-06  5240   0.251E-02
   1 F= -.70717681E+03 E0= -.70717681E+03  d E =-.284564E-26
  in kB      65.05251    63.45951    65.01139     0.42418    -0.87882    -0.27685
  largest force 87.7 meV/Å
point 3
DAV:  13    -0.707194463409E+03    0.10650E-05   -0.12121E-06  3960   0.100E-02
   1 F= -.70719446E+03 E0= -.70719446E+03  d E =-.371974-116
  in kB      66.61456    65.48945    65.86522    -0.15382    -0.14981     0.14430
  largest force 62.0 meV/Å
point 4
DAV:  10    -0.707221941330E+03    0.91651E-06   -0.52215E-06  5224   0.132E-02
   1 F= -.70722194E+03 E0= -.70722194E+03  d E =-.155198E-43
  in kB      65.04613    64.70061    64.75656    -0.10817    -0.15959     0.07660
  largest force 51.9 meV/Å
point 5
DAV:  11    -0.707236611469E+03    0.15062E-05   -0.21549E-06  3992   0.144E-02
   1 F= -.70723661E+03 E0= -.70723661E+03  d E =-.179561E-25
  in kB      64.39817    64.43651    64.35402     0.04736    -0.07403    -0.02881
  largest force 29.0 meV/Å
point 6
DAV:  14    -0.707252669517E+03    0.72397E-06   -0.94527E-07  3928   0.615E-03
   1 F= -.70725267E+03 E0= -.70725267E+03  d E =-.557298E-21
  in kB      63.93300    64.02822    63.56668     0.10087    -0.15559    -0.09917
  largest force 90.5 meV/Å
point 7
DAV:  14    -0.707233959704E+03   -0.16249E-05   -0.44421E-07  3808   0.525E-03
   1 F= -.70723396E+03 E0= -.70723396E+03  d E =-.595202E-12
  in kB      64.89990    65.21787    65.01254     0.12039     0.05902    -0.06340
  largest force 29.8 meV/Å
point 8
DAV:   8    -0.707235449499E+03    0.12707E-05   -0.11746E-05  5200   0.166E-02
   1 F= -.70723545E+03 E0= -.70723545E+03  d E =-.289107E-11
  in kB      64.93536    64.95753    64.81493     0.06046    -0.03679    -0.02442
  largest force 6.6 meV/Å
point 9
DAV:  12    -0.707239850794E+03    0.15591E-05   -0.15716E-06  4136   0.103E-02
   1 F= -.70723985E+03 E0= -.70723985E+03  d E =-.268440-123
  in kB      65.71147    64.46450    64.50200    -0.24946    -0.51394     0.15831
  largest force 168.5 meV/Å
point 10
DAV:  14    -0.707237735273E+03    0.29175E-06   -0.50280E-07  3816   0.517E-03
   1 F= -.70723774E+03 E0= -.70723774E+03  d E =-.195202E-84
  in kB      65.08300    64.96303    64.92469     0.00390    -0.09321     0.00531
  largest force 20.1 meV/Å
```

The last point's cell, positions and forces are:

```
  volume of cell :      557.60
      direct lattice vectors                 reciprocal lattice vectors
     5.296245918  0.046585563  0.012417031     0.188674069  0.009992732  0.021761485
    -0.528605570  9.959743664  0.009609275    -0.000944849  0.100328379  0.026600266
    -1.069192011 -2.809942924 10.560300297    -0.000220987 -0.000103043  0.094644484

 POSITION                                       TOTAL-FORCE (eV/Angst)
 -----------------------------------------------------------------------------------
      0.22682      2.01849      5.01743         0.001397     -0.002864      0.001556
      3.47162      5.17789      5.56490        -0.001397      0.002864     -0.001556
      3.78065      0.01441      4.36532        -0.001281      0.000176      0.000669
     -0.08220      7.18198      6.21701         0.001281     -0.000176     -0.000669
     -0.03333     -0.44269      1.84762        -0.000429     -0.000144      0.002098
      3.73178      7.63907      8.73470         0.000429      0.000144     -0.002098
     -0.21628     -0.24492      6.70039        -0.001919      0.000843      0.000845
      3.91473      7.44131      3.88194         0.001919     -0.000843     -0.000845
      0.78060      4.38140      5.76228         0.003825      0.002891     -0.001617
      2.91785      2.81499      4.82004        -0.003825     -0.002891      0.001617
      2.62302      8.02963      6.08587        -0.000266     -0.002593     -0.000927
      1.07543     -0.83325      4.49645         0.000266      0.002593      0.000927
     -0.64528      5.54390     10.25525         0.002979      0.000031     -0.000014
      4.34373      1.65248      0.32708        -0.002979     -0.000031      0.000014
     -0.33225      2.75156      9.90777         0.006940     -0.003475      0.004685
      4.03070      4.44483      0.67456        -0.006940      0.003475     -0.004685
      4.19899      3.05209      7.10449         0.000144     -0.000646      0.001758
     -0.50054      4.14429      3.47784        -0.000144      0.000646     -0.001758
      2.28359      3.14064      9.22670        -0.006032     -0.006743      0.008716
      1.41486      4.05575      1.35563         0.006032      0.006743     -0.008716
      1.57441      0.92524      0.22334         0.002277     -0.000998      0.000562
      2.12404      6.27115     10.35899        -0.002277      0.000998     -0.000562
      2.45960      6.46910      1.16693         0.000360     -0.015011     -0.013352
      1.23885      0.72729      9.41540        -0.000360      0.015011      0.013352
     -0.79890      3.57490      5.28495         0.000000     -0.000000      0.000000
     -0.53460     -1.40497      5.28015         0.000000     -0.000000      0.000000
      0.00000      0.00000      0.00000         0.000000     -0.000000      0.000000
      2.38382      5.00316      0.01101         0.000000     -0.000000      0.000000
      0.20282      0.92176      3.34418        -0.002983      0.000245      0.001024
      3.49563      6.27462      7.23815         0.002983     -0.000245     -0.001024
     -0.94195      4.34099      8.62395         0.005092      0.005766      0.001134
      4.64040      2.85540      1.95838        -0.005092     -0.005766     -0.001134
      2.12787      8.81624      2.15507        -0.000196     -0.003130      0.000577
      1.57058     -1.61986      8.42725         0.000196      0.003130     -0.000577
      4.01556      0.66962      8.93749        -0.000736     -0.003189      0.001171
      2.33183      2.04021      2.53702        -0.002921      0.002600     -0.003202
      2.15875      0.97164      6.33572         0.000147      0.000195      0.006062
      1.53970      6.22475      4.24660        -0.000147     -0.000195     -0.006062
     -0.31711      6.52676      1.64484         0.000736      0.003189     -0.001171
      1.36661      5.15617      8.04531         0.002921     -0.002600      0.003202
 -----------------------------------------------------------------------------------
    total drift:                               -0.000000     -0.000000     -0.000000
```

The levels, in eV, are:

```
on the mesh  k = 0.2500 0.0000 0.0000  highest filled 3.6721  lowest empty 4.9374
on the mesh  k = 0.5000 0.5000 0.5000  highest filled 3.6592  lowest empty 4.7592
at an edge   k = 0.0000 0.0000 0.0000  highest filled 3.6712  lowest empty 4.9588
at an edge   k = 0.5000 0.3333 0.5000  highest filled 3.6581  lowest empty 4.7822
```

The gap is 4.7592 − 3.6721 = 1.0871 eV.

Together, the points are:

| pressure (GPa) | volume (Å³/atom) | energy (meV/atom) | a, b, c (Å) | space group | gap (eV) | Ga–F (Å) | Rh–F (Å) | Tl–F (Å) |
| --- | --- | --- | --- | --- | --- | --- | --- | --- |
| 0.000 | 15.453 | 0.00 | 5.5472, 10.3922, 11.1917 | P-1 | 0.913 | 1.9011 | 2.1396 | 2.7520 |
| 1.524 | 15.035 | 1.94 | 5.4782, 10.2816, 11.1337 | P-1 | 0.967 | 1.8963 | 2.1312 | 2.7264 |
| 3.001 | 14.690 | 6.79 | 5.4219, 10.1885, 11.0841 | P-1 | 1.011 | 1.8920 | 2.1235 | 2.7062 |
| 7.001 | 13.940 | 29.84 | 5.2965, 9.9738, 10.9799 | P-1 | 1.087 | 1.8813 | 2.1059 | 2.6616 |

By 7.00 GPa the crystal's lengths have changed by -3.38% on average, and its mean bond lengths by -1.04% for Ga–F, -1.58% for Rh–F and -3.28% for Tl–F. The columns of bonds follow the same pairs of atoms at every pressure, those that at rest are within 1.2 times an atom's nearest distance and under 1 Å longer than the sum of the covalent radii, or else under 1.1 times that sum, counting only a cation's distances to anions.

The Birch–Murnaghan equation of third order is P = (3K/2)(x⁷ − x⁵)[1 + (3/4)(K′ − 4)(x² − 1)], with x = (V₀/V)^(1/3). With V₀ held at 15.453 Å³/atom, a fit to 4 points gives K = 51.8 ± 0.1 GPa and K′ = 5.27 ± 0.06, where the error bars are the standard errors of the fit. It returns the pressures 0.000 1.528 2.998 7.002 GPa, and misses none by more than 0.004. A single crystal under pressure has the same stress everywhere, so K should equal Reuss's bound from the elastic tensor, which is 50.4 GPa.

The parabola through the three points nearest to zero pressure gives the gap a slope of +37.4 ± 1.0 meV/GPa. Against the logarithm of the volume the slope, which is the gap's deformation potential, is -1.95 ± 0.19 eV. The error bar is the largest change as further points join the fit.

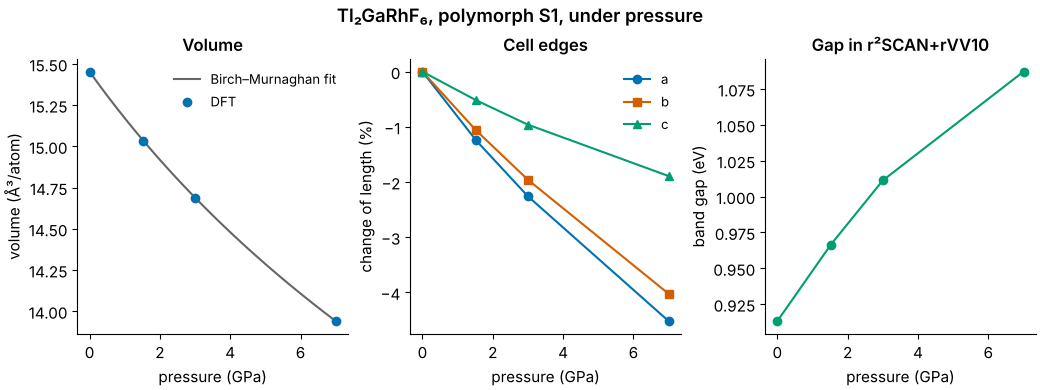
The volume of polymorph S1 against pressure (left), and the change in its cell's edges (middle) and its gap in DFT (right). That is the conventional P-1 cell of these runs, whose a, b and c at rest are 5.55, 10.39 and 11.19 Å. At 7.00 GPa the volume is 9.8% smaller than at rest.

### As a strained film

The (0 0 1) planes are the lattice's most widely spaced, with the normal (0.00, 0.00, 1.00), and are the one orientation tried for a film. That plane is stretched or squeezed equally in all directions, as a substrate would hold it, with a positive misfit for a stretch, while the atoms, the thickness and the tilt of the cell's third axis relax. The cell is bulk crystal, with no surface or interface.

At a misfit of -2.0% the points were:

```
point 1
DAV:  20    -0.708084937751E+03   -0.10969E-05   -0.31328E-07  4136   0.364E-03
   1 F= -.70808494E+03 E0= -.70808494E+03  d E =-.114281E-55
  in kB      44.89781    39.57366    26.26358     4.19119    -0.03305    -0.58897
  largest force 651.3 meV/Å
point 2
DAV:  12    -0.708308111217E+03    0.72394E-06   -0.25747E-06  4416   0.115E-02
   1 F= -.70830811E+03 E0= -.70830811E+03  d E =-.717600E-37
  in kB      18.77793    15.58856     4.23426     1.53308    -1.11412    -0.04591
  largest force 82.8 meV/Å
point 3
DAV:  13    -0.708330005454E+03   -0.60112E-06   -0.13058E-06  4064   0.100E-02
   1 F= -.70833001E+03 E0= -.70833001E+03  d E =-.629969E-31
  in kB      10.36344     7.21515    -4.06013     0.56060    -0.34508    -0.05315
  largest force 31.5 meV/Å
point 4
DAV:  11    -0.708328919188E+03    0.56034E-06   -0.72739E-06  5792   0.207E-02
   1 F= -.70832892E+03 E0= -.70832892E+03  d E =-.310052E-25
  in kB      10.00117     4.70732    -6.20278     0.83807    -0.12978     0.22333
  largest force 33.9 meV/Å
point 5
DAV:  13    -0.708332322924E+03    0.13449E-05   -0.10961E-06  3672   0.981E-03
   1 F= -.70833232E+03 E0= -.70833232E+03  d E =-.820111E-26
  in kB      10.44006     6.69771    -4.61578     0.70910    -0.15274     0.03733
  largest force 6.6 meV/Å
point 6
DAV:  11    -0.708332773405E+03    0.72418E-06   -0.13761E-06  3448   0.104E-02
   1 F= -.70833277E+03 E0= -.70833277E+03  d E =-.928479E-25
  in kB      10.50797     6.39471    -4.81448     0.73454    -0.08370     0.02757
  largest force 8.5 meV/Å
point 7
DAV:  11    -0.708332938540E+03    0.54570E-08   -0.12554E-06  3416   0.733E-03
   1 F= -.70833294E+03 E0= -.70833294E+03  d E =-.717568E-24
  in kB      10.47384     6.21979    -4.83120     0.69098    -0.03780     0.02178
  largest force 13.3 meV/Å
point 8
DAV:   7    -0.708333007966E+03   -0.20948E-06   -0.15703E-05  6840   0.289E-02
   1 F= -.70833301E+03 E0= -.70833301E+03  d E =-.256630E-22
  in kB      10.57802     6.45695    -4.61606     0.71178    -0.03195    -0.01001
  largest force 4.3 meV/Å
point 9
DAV:  13    -0.708326632373E+03    0.76301E-06   -0.97907E-07  3824   0.883E-03
   1 F= -.70832663E+03 E0= -.70832663E+03  d E =-.196873E-14
  in kB      10.76680     7.63712    -3.68594     0.73177    -0.24948    -0.17208
  largest force 78.4 meV/Å
point 10
DAV:  13    -0.708333002714E+03    0.58288E-06   -0.96329E-07  3632   0.850E-03
   1 F= -.70833300E+03 E0= -.70833300E+03  d E =-.284742-112
  in kB      10.54006     6.53734    -4.57633     0.72005    -0.08105    -0.01680
  largest force 6.9 meV/Å
```

The last point's cell, positions and forces are:

```
  volume of cell :      605.57
      direct lattice vectors                 reciprocal lattice vectors
     5.436304516  0.002597943  0.011210676     0.183899555  0.011450635  0.021075691
    -0.627676959 10.165003959 -0.045845826    -0.000101022  0.098488513  0.026164481
    -1.075561528 -2.915073197 10.968784925    -0.000188377  0.000399946  0.091255619

 POSITION                                       TOTAL-FORCE (eV/Angst)
 -----------------------------------------------------------------------------------
      0.19641      2.05962      5.12838         0.002137      0.000181      0.000447
      3.53666      5.19291      5.80577        -0.002137     -0.000181     -0.000447
      3.92664     -0.09994      4.49705        -0.001763     -0.000319      0.002032
     -0.19357      7.35247      6.43710         0.001763      0.000319     -0.002032
     -0.01980     -0.40056      1.88611         0.001070     -0.000179      0.000317
      3.75286      7.65309      9.04804        -0.001070      0.000179     -0.000317
     -0.25504     -0.28222      6.91127        -0.001569      0.000129      0.000480
      3.98810      7.53475      4.02288         0.001569     -0.000129     -0.000480
      0.70984      4.47968      5.93304        -0.001764      0.002573     -0.001148
      3.02323      2.77285      5.00111         0.001764     -0.002573      0.001148
      2.67977      8.07843      6.27679        -0.000742     -0.001079     -0.001313
      1.05330     -0.82590      4.65736         0.000742      0.001079      0.001313
     -0.81204      5.58411     10.60148         0.003597      0.000429     -0.000292
      4.54510      1.66842      0.33267        -0.003597     -0.000429      0.000292
     -0.30380      2.84318     10.27959        -0.001408      0.001764     -0.002301
      4.03686      4.40935      0.65456         0.001408     -0.001764      0.002301
      4.33608      3.11492      7.33144        -0.000195      0.000327     -0.000039
     -0.60302      4.13761      3.60271         0.000195     -0.000327      0.000039
      2.35209      3.23914      9.73424         0.003716      0.002224     -0.004741
      1.38098      4.01339      1.19991        -0.003716     -0.002224      0.004741
      1.61567      0.86146      0.20813        -0.000024      0.003352     -0.000960
      2.11740      6.39107     10.72602         0.000024     -0.003352      0.000960
      2.47115      6.44608      1.28481        -0.000307      0.006372      0.002734
      1.26192      0.80645      9.64934         0.000307     -0.006372     -0.002734
     -0.85162      3.62497      5.46147        -0.000000      0.000000      0.000000
     -0.53778     -1.45754      5.48439        -0.000000      0.000000      0.000000
      0.00000      0.00000      0.00000        -0.000000      0.000000      0.000000
      2.40431      5.08380     -0.01732        -0.000000      0.000000      0.000000
      0.17235      0.95039      3.43367        -0.000713      0.003077      0.000251
      3.56071      6.30213      7.50048         0.000713     -0.003077     -0.000251
     -0.96249      4.42043      8.90931         0.005206      0.002452      0.002720
      4.69556      2.83210      2.02484        -0.005206     -0.002452     -0.002720
      2.14038      8.92354      2.12731        -0.000929     -0.001937     -0.001463
      1.59269     -1.67101      8.80684         0.000929      0.001937      0.001463
      4.11608      0.72028      9.23563        -0.000494      0.002799     -0.002876
      2.33615      2.06902      2.60888         0.000780     -0.001349     -0.000948
      2.19836      0.85673      6.43506        -0.000244     -0.000590     -0.001987
      1.53471      6.39579      4.49909         0.000244      0.000590      0.001987
     -0.38301      6.53224      1.69852         0.000494     -0.002799      0.002876
      1.39692      5.18351      8.32527        -0.000780      0.001349      0.000948
 -----------------------------------------------------------------------------------
    total drift:                                0.000000     -0.000000      0.000000
```

The levels, in eV, are:

```
on the mesh  k = 0.0000 0.0000 0.0000  highest filled 2.8547  lowest empty 4.0316
on the mesh  k = 0.5000 0.5000 0.5000  highest filled 2.8464  lowest empty 3.8097
at an edge   k = 0.0000 0.0000 0.0000  highest filled 2.8546  lowest empty 4.0315
at an edge   k = 0.5000 0.3333 0.5000  highest filled 2.8440  lowest empty 3.8312
```

The gap is 3.8097 − 2.8547 = 0.9550 eV.

At a misfit of +2.0% the points were:

```
point 1
DAV:  21    -0.708131357109E+03   -0.32400E-06   -0.22976E-07  4032   0.324E-03
   1 F= -.70813136E+03 E0= -.70813136E+03  d E =-.169954E-18
  in kB     -42.95487   -39.99492   -29.46291    -3.23814    -0.42882     0.33088
  largest force 522.7 meV/Å
point 2
DAV:  13    -0.708325264937E+03    0.17468E-05   -0.14247E-06  4288   0.885E-03
   1 F= -.70832526E+03 E0= -.70832526E+03  d E =-.193092E-32
  in kB     -22.21963   -20.37006   -10.58675    -0.78312     1.03783    -0.17544
  largest force 53.1 meV/Å
point 3
DAV:  13    -0.708346375351E+03    0.12517E-05   -0.15305E-06  4000   0.111E-02
   1 F= -.70834638E+03 E0= -.70834638E+03  d E =-.246085E-35
  in kB     -16.22982   -13.01994    -4.22187    -0.42343    -0.29949    -0.14319
  largest force 17.3 meV/Å
point 4
DAV:   9    -0.708346866549E+03    0.67231E-06   -0.92254E-06  5024   0.159E-02
   1 F= -.70834687E+03 E0= -.70834687E+03  d E =-.385139E-34
  in kB     -16.64245   -13.37020    -4.48509    -0.42423    -0.00645     0.01248
  largest force 10.2 meV/Å
point 5
DAV:   7    -0.708346861188E+03    0.10095E-06   -0.79535E-06  4824   0.158E-02
   1 F= -.70834686E+03 E0= -.70834686E+03  d E =-.144252E-32
  in kB     -16.61040   -13.36411    -4.44855    -0.45044    -0.03765    -0.00567
  largest force 3.0 meV/Å
```

The last point's cell, positions and forces are:

```
  volume of cell :      630.41
      direct lattice vectors                 reciprocal lattice vectors
     5.658193473  0.002698598 -0.011969554     0.176777511  0.010812440  0.022601914
    -0.653292116 10.579924306  0.048339019     0.000010745  0.094398852  0.026361916
    -1.165350826 -2.937683148 10.519965006     0.000201087 -0.000421458  0.094961934

 POSITION                                       TOTAL-FORCE (eV/Angst)
 -----------------------------------------------------------------------------------
      0.14807      2.23881      4.99406        -0.000658      0.000321      0.000191
      3.69148      5.40613      5.56227         0.000658     -0.000321     -0.000191
      4.14587     -0.03917      4.28586        -0.000302      0.000029     -0.000633
     -0.30632      7.68411      6.27048         0.000302     -0.000029      0.000633
      0.00170     -0.36631      1.87001        -0.000225     -0.000387     -0.000744
      3.83785      8.01125      8.68632         0.000225      0.000387      0.000744
     -0.25149     -0.32697      6.70531         0.001024     -0.000732      0.000055
      4.09104      7.97191      3.85102        -0.001024      0.000732     -0.000055
      0.65891      4.71600      5.68278         0.000655     -0.000950      0.000321
      3.18064      2.92894      4.87355        -0.000655      0.000950     -0.000321
      2.80351      8.50142      6.08891         0.000402     -0.000658      0.000872
      1.03604     -0.85648      4.46742        -0.000402      0.000658     -0.000872
     -0.86261      5.99869     10.27805         0.000008      0.000582      0.000223
      4.70216      1.64625      0.27828        -0.000008     -0.000582     -0.000223
     -0.28743      3.09974      9.87658         0.000184      0.000003      0.000893
      4.12698      4.54520      0.67975        -0.000184     -0.000003     -0.000893
     -1.10805      3.36685      7.14256         0.000367      0.001050      0.000220
      4.94760      4.27809      3.41377        -0.000367     -0.001050     -0.000220
      2.40999      3.50624      9.45380         0.000238      0.001206     -0.000054
      1.42956      4.13870      1.10253        -0.000238     -0.001206      0.000054
      1.61257      0.90122      0.18045        -0.001059      0.000919      0.000339
      2.22698      6.74372     10.37588         0.001059     -0.000919     -0.000339
      2.54069      6.58477      1.40432         0.001003     -0.000218      0.000096
      1.29886      1.06017      9.15201        -0.001003      0.000218     -0.000096
     -0.90932      3.82112      5.28415        -0.000000     -0.000000      0.000000
     -0.58268     -1.46884      5.25998        -0.000000     -0.000000      0.000000
      0.00000      0.00000      0.00000        -0.000000     -0.000000      0.000000
      2.50245      5.29131      0.01818        -0.000000     -0.000000      0.000000
      0.16906      1.04962      3.34281        -0.000126     -0.001057     -0.000466
      3.67049      6.59532      7.21353         0.000126      0.001057      0.000466
     -0.96126      4.76852      8.62700        -0.000416      0.000262     -0.002938
      4.80081      2.87642      1.92934         0.000416     -0.000262      0.002938
      2.22018      9.24897      2.11629        -0.000098     -0.000482     -0.000909
      1.61937     -1.60403      8.44005         0.000098      0.000482      0.000909
      4.31946      0.90527      8.89989        -0.000685      0.001408     -0.001210
      2.37494      2.16920      2.49657        -0.002415      0.000115      0.000250
      2.23119      0.91674      6.12084        -0.000962      0.000492     -0.000202
      1.60836      6.72820      4.43550         0.000962     -0.000492      0.000202
     -0.47991      6.73967      1.65644         0.000685     -0.001408      0.001210
      1.46461      5.47574      8.05976         0.002415     -0.000115     -0.000250
 -----------------------------------------------------------------------------------
    total drift:                                0.000000      0.000000      0.000000
```

The levels, in eV, are:

```
on the mesh  k = 0.0000 0.0000 0.0000  highest filled 2.5293  lowest empty 3.6201
on the mesh  k = 0.5000 0.5000 0.5000  highest filled 2.5259  lowest empty 3.4111
at an edge   k = 0.0000 0.0000 0.0000  highest filled 2.5292  lowest empty 3.6201
at an edge   k = 0.5000 0.3333 0.5000  highest filled 2.5233  lowest empty 3.4300
```

The gap is 3.4111 − 2.5293 = 0.8818 eV.

The stress that the unstrained cell keeps does work on any strain, which would favour one sign. So the strain energy is the energy less V₀ σ₀:ε, where ε is the whole strain of the relaxed cell. Together, the points are:

| misfit (%) | energy (meV/atom) | strain energy (meV/atom) | from the elastic tensor (meV/atom) | mean tension in the plane (GPa) | strain along the normal (%) | space group | gap (eV) |
| --- | --- | --- | --- | --- | --- | --- | --- |
| -2.0 | 2.45 | 2.44 | 2.27 | -1.315 | 2.01 | P-1 | 0.955 |
| 0.0 | 0.00 | 0.00 | 0.00 | 0.000 | 0.00 | P-1 | 0.913 |
| 2.0 | 2.11 | 2.12 | 2.27 | 1.056 | -1.97 | P-1 | 0.882 |

The elastic tensor gives this plane a biaxial modulus M of 58.9 GPa, an energy of M e² per volume, and a strain along the normal of -1.00 e. The strain energies depart from that as the response stops being linear.

A strain can split a band edge or change which band it is, so the gap's slope is given for each side, from the unstrained point and the nearest other. For each 1% by which the misfit rises it is -21 meV when squeezed and -16 meV when stretched.

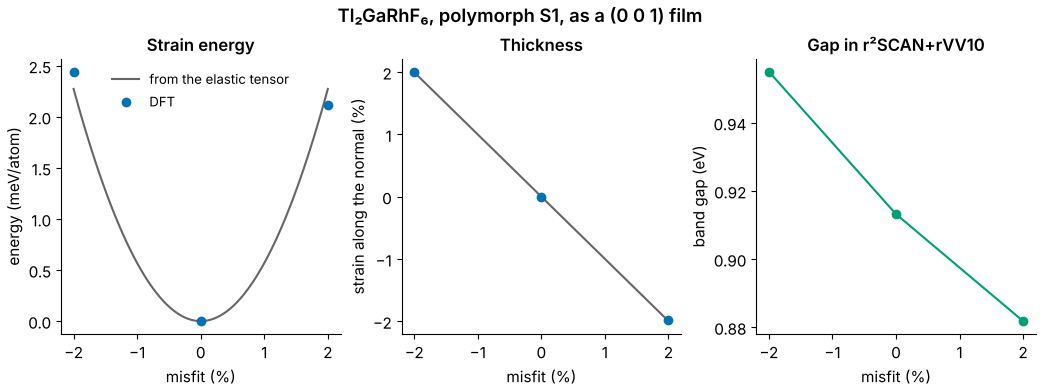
The strain energy of polymorph S1 when its (0 0 1) plane is stretched or squeezed equally in all directions (left), and its strain along the normal (middle) and its gap in DFT (right). The grey lines are what the elastic tensor predicts.

### How far to trust it

The error bars are those of the fits, and leave out the functional's error and the effect of temperature. These runs follow this polymorph alone, in its own cell and symmetry, so they would miss most transitions. These gaps are those of r²SCAN+rVV10, which are usually too small, so their changes mean more than their sizes.

## Ideal strength of Tl2GaRhF6, polymorph S1

The ideal strength is the highest stress that a perfect crystal bears before it gives way. A real one fails at its flaws far sooner, but the ideal strength sets the limit, and shows which bonds go first and whether shear or tension is the easier way to fail.

The settings and the unstrained structure are those of the elastic constants: VASP with plane waves up to 600 eV and r²SCAN+rVV10, in a cell of 40 atoms with a 4×2×2 k-mesh. There is no spin polarisation or spin–orbit coupling. A load is applied in steps, each to the last one's relaxed cell. One strain is imposed, and the other five and the atoms relax until those stresses match the unstrained cell's, to forces under 10 meV/Å, or 20 after eight points. A relaxation starts from a guess in the open learned potential PET-OMat, where that stays near the start. That guess could break a bond too soon, so where the stress falls by over 3% straight after its highest, the step is done again without it. A load ends once its stress has fallen by about 2% from its highest, or after twelve steps, or at a step that doesn't settle. So only the first peak is found, which may be a slip or a change of structure rather than a fracture. The first pull is across the most widely spaced planes. The shear slides the most widely spaced planes along their shortest repeat, in one sense only. The cell keeps whatever symmetry the load leaves it, so a weaker way of failing that breaks that symmetry, or needs a larger cell, would be missed. The numbers of k-points and of points in the Fourier grids stay as they were, so along a stretch the k-mesh gets finer and the grids coarser.

For each point the listings have VASP's last cycle, its energy in eV and its stress, and then the largest force. The stress is in kbar, in the order xx, yy, zz, xy, yz, zx, and is positive in compression. In the tables it is multiplied by −0.1 and resolved on the load. It is the true stress, and the strain is the engineering one. Normal stresses first have the finite basis's offset taken off, which is 0.454 GPa, with tension positive, times the unstrained volume over the cell's own. The unstrained cell keeps a stress of -0.003 -0.002 0.002 0.004 0.002 -0.003 GPa, with tension positive and in the order xx, yy, zz, yz, xz, xy. Indices are the conventional cell's, and Cartesian directions refer to the frame that has x along a and y in the plane of a and b. The unstrained cell's last point was:

```
DAV:  14    -0.708431142041E+03   -0.10768E-08   -0.43934E-09  3168   0.417E-04
   1 F= -.70843114E+03 E0= -.70843114E+03  d E =-.269543E-76
  in kB      -4.51517    -4.51923    -4.55957     0.03235    -0.03840    -0.02100
```

Gaps are followed on the k-mesh alone, whose points are in the calculated cell's reciprocal vectors, so the true one may be smaller.

The levels, in eV, are:

```
on the mesh  k = 0.0000 0.0000 0.0000  highest filled 2.6983  lowest empty 3.8286
on the mesh  k = 0.5000 0.5000 0.5000  highest filled 2.6934  lowest empty 3.6115
```

The gap is 3.6115 − 2.6983 = 0.9132 eV.

### The pull across (0 0 1)

In Cartesian axes the pull is along (0.00, 0.00, 1.00). Each step adds a strain of 4% to the last cell. Step 5, where the stress falls, started without a guess.

Step 1:

```
point 1
DAV:  21    -0.707975581895E+03   -0.43776E-06   -0.28648E-07  4032   0.338E-03
   1 F= -.70797558E+03 E0= -.70797558E+03  d E =-.305631E-27
  in kB     -24.57141   -32.64122   -61.08726    -1.28262    -7.24205    -0.46961
  largest force 488.2 meV/Å
point 2
DAV:  14    -0.708233392175E+03    0.10514E-05   -0.71945E-07  4192   0.583E-03
   1 F= -.70823339E+03 E0= -.70823339E+03  d E =-.657592E-35
  in kB      -9.04665   -12.93177   -36.38473     0.39604    -1.91948     0.40174
  largest force 102.2 meV/Å
point 3
DAV:  14    -0.708279524953E+03    0.18291E-05   -0.10117E-06  4096   0.726E-03
   1 F= -.70827952E+03 E0= -.70827952E+03  d E =-.548150E-42
  in kB      -4.17667    -5.18043   -25.86584     0.03378    -0.18440     0.10688
  largest force 34.7 meV/Å
point 4
DAV:  13    -0.708283403167E+03    0.11517E-05   -0.14615E-06  3896   0.138E-02
   1 F= -.70828340E+03 E0= -.70828340E+03  d E =-.660296E-18
  in kB      -4.65736    -4.58292   -24.51073    -0.07467     0.16417     0.04638
  largest force 38.4 meV/Å
point 5
DAV:   9    -0.708283925573E+03    0.27653E-06   -0.12854E-05  5344   0.157E-02
   1 F= -.70828393E+03 E0= -.70828393E+03  d E =-.226484E-79
  in kB      -4.51928    -4.42180   -24.35121     0.02188    -0.01192    -0.06589
  largest force 10.1 meV/Å
point 6
DAV:  10    -0.708283988895E+03   -0.64276E-07   -0.10209E-06  3424   0.750E-03
   1 F= -.70828399E+03 E0= -.70828399E+03  d E =-.112983E-81
  in kB      -4.47798    -4.46869   -24.37492     0.05079     0.01681    -0.05087
  largest force 6.8 meV/Å
```

The last point's cell, positions and forces are:

```
  volume of cell :      622.18
      direct lattice vectors                 reciprocal lattice vectors
     5.509083218  0.001145823  0.015944165     0.181456506  0.011624974  0.020552239
    -0.638772103 10.109167669 -0.078310366    -0.000095800  0.099115300  0.025978418
    -1.079509513 -2.934153631 11.190677762    -0.000259205  0.000677028  0.089512603

 POSITION                                       TOTAL-FORCE (eV/Angst)
 -----------------------------------------------------------------------------------
      0.21208      2.03727      5.18602        -0.000202     -0.000875     -0.001154
      3.57872      5.13889      5.94229         0.000202      0.000875      0.001154
      4.00498     -0.13230      4.56680         0.000660      0.000085     -0.001280
     -0.21418      7.30846      6.56151        -0.000660     -0.000085      0.001280
     -0.01263     -0.39635      1.90119         0.000024      0.001305      0.001426
      3.80344      7.57251      9.22712        -0.000024     -0.001305     -0.001426
     -0.28467     -0.27009      7.00946        -0.000030     -0.000580     -0.000002
      4.07547      7.44625      4.11885         0.000030      0.000580      0.000002
      0.69151      4.46883      6.02067         0.000200     -0.000371      0.001084
      3.09929      2.70733      5.10764        -0.000200      0.000371     -0.001084
      2.73666      8.00191      6.37168         0.000635     -0.000543      0.000782
      1.05414     -0.82575      4.75663        -0.000635      0.000543     -0.000782
     -0.82402      5.51395     10.76512        -0.000395      0.000095      0.001128
      4.61482      1.66221      0.36319         0.000395     -0.000095     -0.001128
     -0.27202      2.81990     10.47310        -0.001028     -0.000098     -0.000616
      4.06282      4.35626      0.65521         0.001028      0.000098      0.000616
      4.43795      3.08601      7.44970        -0.000790      0.000023      0.000531
     -0.64715      4.09015      3.67861         0.000790     -0.000023     -0.000531
      2.39579      3.15630      9.92442         0.001273      0.001735     -0.002226
      1.39502      4.01986      1.20389        -0.001273     -0.001735      0.002226
      1.62106      0.85424      0.20764         0.000397     -0.000735      0.000444
      2.16974      6.32192     10.92067        -0.000397      0.000735     -0.000444
      2.53277      6.43104      1.25981         0.000263      0.000243     -0.000008
      1.25803      0.74512      9.86850        -0.000263     -0.000243      0.000008
     -0.85914      3.58751      5.55618         0.000000      0.000000      0.000000
     -0.53975     -1.46708      5.59534         0.000000      0.000000      0.000000
      0.00000      0.00000      0.00000         0.000000      0.000000      0.000000
      2.43516      5.05516     -0.03118         0.000000      0.000000      0.000000
      0.16536      0.93666      3.48223        -0.006119      0.001001     -0.002661
      3.62544      6.23950      7.64609         0.006119     -0.001001      0.002661
     -0.93419      4.37491      9.04861        -0.004517     -0.003823      0.000905
      4.72499      2.80124      2.07970         0.004517      0.003823     -0.000905
      2.19325      8.87430      2.09542        -0.000514      0.000602      0.000281
      1.59755     -1.69814      9.03289         0.000514     -0.000602     -0.000281
      4.16153      0.73624      9.40341        -0.000138     -0.000289      0.001911
      2.33927      2.07335      2.65994        -0.000429     -0.000303     -0.000190
      2.22521      0.78955      6.52535        -0.000120      0.001290      0.002591
      1.56559      6.38661      4.60297         0.000120     -0.001290     -0.002591
     -0.37073      6.43992      1.72491         0.000138      0.000289     -0.001911
      1.45153      5.10281      8.46838         0.000429      0.000303      0.000190
 -----------------------------------------------------------------------------------
    total drift:                               -0.000000      0.000000      0.000000
```

The levels, in eV, are:

```
on the mesh  k = 0.0000 0.5000 0.5000  highest filled 2.5945  lowest empty 3.8037
on the mesh  k = 0.5000 0.5000 0.5000  highest filled 2.5859  lowest empty 3.4939
```

The gap is 3.4939 − 2.5945 = 0.8994 eV.

Step 2:

```
point 1
DAV:  21    -0.707531659365E+03    0.70116E-06   -0.33961E-07  4032   0.377E-03
   1 F= -.70753166E+03 E0= -.70753166E+03  d E =-.395922E-34
  in kB     -23.78667   -31.03989   -78.89302    -1.27642    -6.30663    -0.92160
  largest force 492.3 meV/Å
point 2
DAV:  14    -0.707777637204E+03    0.14168E-05   -0.75577E-07  4128   0.556E-03
   1 F= -.70777764E+03 E0= -.70777764E+03  d E =-.941018E-22
  in kB      -7.95069   -11.33963   -54.82883     0.34072    -0.82951     0.25966
  largest force 87.6 meV/Å
point 3
DAV:  14    -0.707816578526E+03   -0.41423E-06   -0.10143E-06  4040   0.973E-03
   1 F= -.70781658E+03 E0= -.70781658E+03  d E =-.131263E-33
  in kB      -3.90704    -4.53463   -46.03900     0.04546    -0.08326     0.02476
  largest force 30.9 meV/Å
point 4
DAV:  12    -0.707818371628E+03    0.90092E-06   -0.99937E-07  3728   0.662E-03
   1 F= -.70781837E+03 E0= -.70781837E+03  d E =-.178800E-31
  in kB      -4.42793    -4.45442   -45.67074     0.07012     0.14411    -0.06472
  largest force 14.8 meV/Å
point 5
DAV:  11    -0.707817970995E+03    0.97694E-06   -0.13562E-06  3560   0.954E-03
   1 F= -.70781797E+03 E0= -.70781797E+03  d E =-.531849E-25
  in kB      -4.60023    -4.49298   -45.33015    -0.04417     0.00389    -0.06535
  largest force 12.0 meV/Å
point 6
DAV:  10    -0.707818575461E+03    0.41367E-06   -0.93383E-06  5376   0.157E-02
   1 F= -.70781858E+03 E0= -.70781858E+03  d E =-.137779E-30
  in kB      -4.42279    -4.43232   -45.55052    -0.01097     0.03448    -0.06086
  largest force 6.6 meV/Å
```

The last point's cell, positions and forces are:

```
  volume of cell :      628.00
      direct lattice vectors                 reciprocal lattice vectors
     5.481390588 -0.006262116  0.031642263     0.182337877  0.012278400  0.019333777
    -0.649145077  9.862657310 -0.141406304    -0.000031330  0.101757035  0.025565326
    -1.038366368 -2.927825075 11.652277231    -0.000495527  0.001201531  0.086077881

 POSITION                                       TOTAL-FORCE (eV/Angst)
 -----------------------------------------------------------------------------------
      0.22512      1.93480      5.31667         0.001142     -0.001947     -0.003433
      3.56876      4.99377      6.22584        -0.001142      0.001947      0.003433
      3.98271     -0.21736      4.72498        -0.001128      0.001199     -0.001279
     -0.18883      7.14593      6.81753         0.001128     -0.001199      0.001279
     -0.01150     -0.40358      1.93061         0.002848      0.000661     -0.000167
      3.80538      7.33215      9.61190        -0.002848     -0.000661      0.000167
     -0.34443     -0.20191      7.19219        -0.000324     -0.000306      0.001813
      4.13831      7.13048      4.35033         0.000324      0.000306     -0.001813
      0.70242      4.34002      6.23866        -0.000523     -0.000826      0.001513
      3.09146      2.58855      5.30385         0.000523      0.000826     -0.001513
      2.73218      7.73454      6.58413        -0.001203     -0.000942     -0.000461
      1.06170     -0.80597      4.95838         0.001203      0.000942      0.000461
     -0.80854      5.28414     11.10062        -0.000352      0.000980      0.000773
      4.60242      1.64443      0.44190         0.000352     -0.000980     -0.000773
     -0.24440      2.69370     10.89237        -0.000526      0.000550     -0.000116
      4.03828      4.23487      0.65014         0.000526     -0.000550      0.000116
      4.44125      2.95190      7.69568        -0.000918      0.001019      0.000482
     -0.64737      3.97667      3.84683         0.000918     -0.001019     -0.000482
      2.40792      2.97886     10.29992         0.001265      0.000405      0.000231
      1.38596      3.94971      1.24259        -0.001265     -0.000405     -0.000231
      1.62398      0.83210      0.22486        -0.000419     -0.000522     -0.002196
      2.16990      6.09647     11.31765         0.000419      0.000522      0.002196
      2.55008      6.33181      1.19963        -0.000056     -0.000245      0.000685
      1.24380      0.59676     10.34288         0.000056      0.000245     -0.000685
     -0.84376      3.46742      5.75544        -0.000000     -0.000000     -0.000000
     -0.51918     -1.46391      5.82614        -0.000000     -0.000000     -0.000000
      0.00000      0.00000      0.00000        -0.000000     -0.000000     -0.000000
      2.41612      4.92820     -0.05488        -0.000000     -0.000000     -0.000000
      0.14741      0.87755      3.58745        -0.001589     -0.000257      0.003978
      3.64647      6.05102      7.95506         0.001589      0.000257     -0.003978
     -0.90469      4.18407      9.35167         0.004793      0.001773     -0.001700
      4.69857      2.74450      2.19084        -0.004793     -0.001773      0.001700
      2.17552      8.69026      2.05446        -0.004124      0.000437     -0.005160
      1.61836     -1.76169      9.48806         0.004124     -0.000437      0.005160
      4.13543      0.69269      9.74299        -0.000369      0.001598     -0.002592
      2.31452      2.04334      2.79139        -0.005304      0.000853     -0.000133
      2.22004      0.70472      6.77955        -0.001790     -0.002263     -0.000301
      1.57384      6.22385      4.76296         0.001790      0.002263      0.000301
     -0.34155      6.23588      1.79953         0.000369     -0.001598      0.002592
      1.47936      4.88523      8.75112         0.005304     -0.000853      0.000133
 -----------------------------------------------------------------------------------
    total drift:                                0.000000      0.000000     -0.000000
```

The levels, in eV, are:

```
on the mesh  k = 0.0000 0.5000 0.5000  highest filled 2.4227  lowest empty 3.6275
on the mesh  k = 0.5000 0.5000 0.5000  highest filled 2.4077  lowest empty 3.3193
```

The gap is 3.3193 − 2.4227 = 0.8966 eV.

Step 3:

```
point 1
DAV:  18    -0.706996453658E+03   -0.12759E-05   -0.43020E-07  4176   0.432E-03
   1 F= -.70699645E+03 E0= -.70699645E+03  d E =-.328398E-79
  in kB      -3.13529    -3.54554   -64.41840     0.40528     0.19515     0.14434
  largest force 54.6 meV/Å
point 2
DAV:  15    -0.707004120489E+03    0.37791E-06   -0.35032E-06  4216   0.161E-02
   1 F= -.70700412E+03 E0= -.70700412E+03  d E =-.151426E-51
  in kB      -4.95982    -4.98650   -67.75564     0.17722    -0.80320    -0.17851
  largest force 76.5 meV/Å
point 3
DAV:  14    -0.707009615733E+03   -0.70935E-06   -0.60839E-07  3736   0.561E-03
   1 F= -.70700962E+03 E0= -.70700962E+03  d E =-.508416E-46
  in kB      -4.40522    -4.38136   -66.51208     0.09142    -0.07449    -0.05303
  largest force 14.1 meV/Å
point 4
DAV:  10    -0.707009778494E+03    0.73564E-06   -0.65937E-06  4536   0.129E-02
   1 F= -.70700978E+03 E0= -.70700978E+03  d E =-.195469E-35
  in kB      -4.36117    -4.32832   -66.36875     0.01566    -0.12184     0.00597
  largest force 7.4 meV/Å
```

The last point's cell, positions and forces are:

```
  volume of cell :      636.51
      direct lattice vectors                 reciprocal lattice vectors
     5.463651125 -0.007884016  0.030428033     0.182941808  0.012714480  0.018733522
    -0.650743241  9.644250946 -0.190753566     0.000010869  0.104184776  0.025043064
    -1.039642735 -2.916010655 12.131711040    -0.000458673  0.001606265  0.082775383

 POSITION                                       TOTAL-FORCE (eV/Angst)
 -----------------------------------------------------------------------------------
      0.21065      1.84738      5.45000         0.000113      0.000489      0.001618
      3.56261      4.87298      6.52138        -0.000113     -0.000489     -0.001618
      3.96979     -0.30761      4.84937         0.000752      0.006944     -0.002368
     -0.19653      7.02796      7.12202        -0.000752     -0.006944      0.002368
      0.00029     -0.41864      1.96948         0.000011      0.001749      0.002015
      3.77298      7.13899     10.00190        -0.000011     -0.001749     -0.002015
     -0.43402     -0.11880      7.35902         0.000804      0.002870      0.003820
      4.20728      6.83916      4.61237        -0.000804     -0.002870     -0.003820
      0.70149      4.22059      6.45787        -0.000797      0.001915     -0.000354
      3.07177      2.49977      5.51351         0.000797     -0.001915      0.000354
      2.71535      7.52190      6.79474        -0.002793     -0.001419     -0.001738
      1.05791     -0.80154      5.17665         0.002793      0.001419      0.001738
     -0.79536      5.11873     11.43876        -0.000554     -0.003625     -0.000065
      4.56862      1.60162      0.53263         0.000554      0.003625      0.000065
     -0.24209      2.59448     11.31311        -0.000677     -0.000238     -0.001625
      4.01536      4.12588      0.65828         0.000677      0.000238      0.001625
      4.44413      2.85289      7.95661        -0.000122      0.000091     -0.000010
     -0.67086      3.86747      4.01477         0.000122     -0.000091      0.000010
      2.39722      2.84859     10.72621         0.000179      0.000785     -0.000036
      1.37605      3.87177      1.24517        -0.000179     -0.000785      0.000036
      1.61569      0.82976      0.24175         0.003678      0.000096     -0.000589
      2.15757      5.89060     11.72964        -0.003678     -0.000096      0.000589
      2.55250      6.22935      1.16644        -0.000362      0.000485     -0.000270
      1.22077      0.49101     10.80495         0.000362     -0.000485      0.000270
     -0.84519      3.36412      5.97048        -0.000000      0.000000     -0.000000
     -0.51982     -1.45801      6.06586        -0.000000      0.000000     -0.000000
      0.00000      0.00000      0.00000        -0.000000      0.000000     -0.000000
      2.40645      4.81818     -0.08016        -0.000000      0.000000     -0.000000
      0.11832      0.81464      3.70571         0.004147      0.001008      0.003697
      3.65495      5.90572      8.26568        -0.004147     -0.001008     -0.003697
     -0.88611      4.03808      9.66958        -0.003228     -0.005685      0.002327
      4.65938      2.68227      2.30181         0.003228      0.005685     -0.002327
      2.16763      8.54029      1.98595         0.000974      0.000326     -0.002000
      1.60563     -1.81994      9.98544        -0.000974     -0.000326      0.002000
      4.09824      0.69086     10.07306         0.000369      0.001477      0.001690
      2.27129      2.02538      2.93106         0.004342     -0.003511     -0.001513
      2.18196      0.64334      7.03630        -0.000580     -0.000066      0.002870
      1.59131      6.07702      4.93509         0.000580      0.000066     -0.002870
     -0.32498      6.02949      1.89833        -0.000369     -0.001477     -0.001690
      1.50197      4.69498      9.04032        -0.004342      0.003511      0.001513
 -----------------------------------------------------------------------------------
    total drift:                                0.000000      0.000000      0.000000
```

The levels, in eV, are:

```
on the mesh  k = 0.0000 0.5000 0.5000  highest filled 2.2032  lowest empty 3.3930
on the mesh  k = 0.5000 0.5000 0.5000  highest filled 2.1802  lowest empty 3.0896
```

The gap is 3.0896 − 2.2032 = 0.8864 eV.

Step 4:

```
point 1
DAV:  17    -0.705619625654E+03    0.16318E-06   -0.60106E-07  4288   0.451E-03
   1 F= -.70561963E+03 E0= -.70561963E+03  d E =-.678976E-18
  in kB     -22.23575   -27.31978  -113.42471    -1.21983    -5.23178    -1.44485
  largest force 499.1 meV/Å
point 2
DAV:  14    -0.705851020551E+03    0.15057E-05   -0.75859E-07  4072   0.593E-03
   1 F= -.70585102E+03 E0= -.70585102E+03  d E =-.134372E-26
  in kB      -6.13017    -7.49939   -88.04159     0.56139     1.08280    -0.10745
  largest force 130.8 meV/Å
point 3
DAV:  16    -0.705879065825E+03    0.56421E-06   -0.11065E-06  3944   0.730E-03
   1 F= -.70587907E+03 E0= -.70587907E+03  d E =-.476492E-11
  in kB      -3.01438    -3.72766   -83.32334     0.61965    -1.40377    -0.54333
  largest force 106.6 meV/Å
point 4
DAV:  12    -0.705883597843E+03   -0.10656E-05   -0.53664E-06  4592   0.118E-02
   1 F= -.70588360E+03 E0= -.70588360E+03  d E =-.967361E-20
  in kB      -4.40078    -4.13975   -83.01516    -0.02862     0.29445     0.28835
  largest force 45.8 meV/Å
point 5
DAV:  11    -0.705886442342E+03    0.13443E-05   -0.29582E-06  3944   0.106E-02
   1 F= -.70588644E+03 E0= -.70588644E+03  d E =-.915491E-14
  in kB      -4.43910    -4.52796   -82.82334     0.09029     0.31370     0.16487
  largest force 26.4 meV/Å
point 6
DAV:  11    -0.705886656872E+03    0.17345E-05   -0.13276E-06  3416   0.950E-03
   1 F= -.70588666E+03 E0= -.70588666E+03  d E =-.475303E-13
  in kB      -4.33932    -4.39652   -82.71703     0.07623    -0.02680     0.16269
  largest force 18.2 meV/Å
point 7
DAV:  10    -0.705886970112E+03   -0.12511E-05   -0.27135E-06  3464   0.105E-02
   1 F= -.70588697E+03 E0= -.70588697E+03  d E =-.560954E-12
  in kB      -4.28175    -4.26050   -82.53826    -0.00714     0.02979     0.25021
  largest force 10.2 meV/Å
point 8
DAV:   9    -0.705887013995E+03   -0.53897E-06   -0.85690E-06  4384   0.137E-02
   1 F= -.70588701E+03 E0= -.70588701E+03  d E =-.415651E-12
  in kB      -4.35785    -4.35424   -82.46422     0.07948     0.17657     0.18087
  largest force 13.7 meV/Å
point 9
DAV:   9    -0.705886840303E+03    0.85034E-06   -0.12886E-05  4808   0.149E-02
   1 F= -.70588684E+03 E0= -.70588684E+03  d E =-.504170E-11
  in kB      -4.32069    -4.30776   -82.53841     0.03928     0.15455     0.22209
  largest force 7.4 meV/Å
```

The last point's cell, positions and forces are:

```
  volume of cell :      647.31
      direct lattice vectors                 reciprocal lattice vectors
     5.454913229  0.018496806 -0.002154336     0.183287318  0.012161352  0.019199266
    -0.601986035  9.443790556 -0.235053420    -0.000351364  0.106477758  0.024527028
    -1.130218056 -2.914360772 12.635753859     0.000024713  0.001982799  0.079600041

 POSITION                                       TOTAL-FORCE (eV/Angst)
 -----------------------------------------------------------------------------------
      0.18830      1.77352      5.59236        -0.000256      0.000161      0.001990
      3.53441      4.77440      6.80618         0.000256     -0.000161     -0.001990
      3.98406     -0.37250      4.91346         0.000302      0.001319     -0.002151
     -0.26135      6.92042      7.48509        -0.000302     -0.001319      0.002151
      0.03267     -0.43909      2.02537         0.000148     -0.001559     -0.000444
      3.69004      6.98702     10.37317        -0.000148      0.001559      0.000444
     -0.57949     -0.04196      7.51833         0.000874      0.000821     -0.000190
      4.30220      6.58988      4.88022        -0.000874     -0.000821      0.000190
      0.67463      4.12370      6.66630        -0.000300      0.000259     -0.000107
      3.04808      2.42423      5.73225         0.000300     -0.000259      0.000107
      2.67761      7.37447      6.93534         0.000154     -0.000485      0.000891
      1.04510     -0.82655      5.46320        -0.000154      0.000485     -0.000891
     -0.80828      4.98309     11.78050         0.001786     -0.000094     -0.002584
      4.53099      1.56483      0.61804        -0.001786      0.000094      0.002584
     -0.28805      2.49339     11.70062         0.000197     -0.000318     -0.000726
      4.01076      4.05454      0.69793        -0.000197      0.000318      0.000726
     -0.99651      2.77481      8.21761         0.000574      0.000881     -0.000354
      4.71921      3.77312      4.18094        -0.000574     -0.000881      0.000354
      2.34260      2.72681     11.18358        -0.002025     -0.002636      0.000588
      1.38011      3.82112      1.21497         0.002025      0.002636     -0.000588
      1.59845      0.84269      0.24184         0.000181      0.000225      0.001068
      2.12426      5.70524     12.15671        -0.000181     -0.000225     -0.001068
      2.54570      6.15859      1.11373         0.000491      0.001302     -0.000227
      1.17701      0.38934     11.28482        -0.000491     -0.001302      0.000227
     -0.86610      3.26471      6.20035        -0.000000      0.000000     -0.000000
     -0.56511     -1.45718      6.31788        -0.000000      0.000000     -0.000000
      0.00000      0.00000      0.00000        -0.000000      0.000000     -0.000000
      2.42646      4.73114     -0.11860        -0.000000      0.000000     -0.000000
      0.09046      0.74843      3.83982        -0.000736     -0.001523     -0.000266
      3.63225      5.79949      8.55873         0.000736      0.001523      0.000266
     -0.88740      3.91752      9.99357         0.003538      0.005431     -0.003595
      4.61011      2.63040      2.40497        -0.003538     -0.005431      0.003595
      2.23909      8.43689      1.91560        -0.000185      0.001120     -0.000686
      1.48362     -1.88897     10.48295         0.000185     -0.001120      0.000686
      4.00089      0.70456     10.40583        -0.001151     -0.002220      0.000383
      2.21187      2.02516      3.05818        -0.000923      0.000178      0.001984
      2.08072      0.63140      7.32432         0.001430     -0.000711     -0.001705
      1.64199      5.91653      5.07423        -0.001430      0.000711      0.001705
     -0.27818      5.84336      1.99272         0.001151      0.002220     -0.000383
      1.51084      4.52277      9.34037         0.000923     -0.000178     -0.001984
 -----------------------------------------------------------------------------------
    total drift:                               -0.000000      0.000000     -0.000000
```

The levels, in eV, are:

```
on the mesh  k = 0.0000 0.0000 0.5000  highest filled 1.9765  lowest empty 3.1928
on the mesh  k = 0.5000 0.5000 0.5000  highest filled 1.9390  lowest empty 2.8357
```

The gap is 2.8357 − 1.9765 = 0.8592 eV.

Step 5:

```
point 1
DAV:  18    -0.704244129079E+03    0.10130E-05   -0.44907E-07  4192   0.468E-03
   1 F= -.70424413E+03 E0= -.70424413E+03  d E =-.575138E-56
  in kB     -21.48359   -25.81227  -123.99257    -1.21973    -5.02790    -0.79109
  largest force 497.0 meV/Å
point 2
DAV:  14    -0.704481515588E+03    0.15037E-05   -0.15121E-06  4088   0.802E-03
   1 F= -.70448152E+03 E0= -.70448152E+03  d E =-.746888E-49
  in kB      -4.84776    -5.73236   -93.92966     0.98390     2.55627     0.15306
  largest force 273.9 meV/Å
point 3
DAV:  16    -0.704500913708E+03    0.48945E-06   -0.25167E-06  4128   0.795E-03
   1 F= -.70450091E+03 E0= -.70450091E+03  d E =-.239298E-32
  in kB      -1.10861    -2.40276   -91.52180     0.79989    -2.30631    -0.20726
  largest force 185.0 meV/Å
point 4
DAV:  13    -0.704533182516E+03    0.10132E-05   -0.71006E-06  5376   0.141E-02
   1 F= -.70453318E+03 E0= -.70453318E+03  d E =-.432017E-55
  in kB      -5.97718    -5.81555   -92.66764     0.21602    -2.36315     0.47445
  largest force 157.4 meV/Å
point 5
DAV:  14    -0.704551245720E+03   -0.48606E-06   -0.93778E-07  3848   0.755E-03
   1 F= -.70455125E+03 E0= -.70455125E+03  d E =-.336441E-29
  in kB      -5.84210    -5.68762   -90.20434     0.04666     1.38492     0.44962
  largest force 121.3 meV/Å
point 6
DAV:  11    -0.704558747118E+03    0.46464E-06   -0.18775E-05  7448   0.277E-02
   1 F= -.70455875E+03 E0= -.70455875E+03  d E =-.227393E-52
  in kB      -4.45716    -4.14887   -87.17550     0.20698     0.87473    -0.03941
  largest force 74.6 meV/Å
point 7
DAV:  13    -0.704557004618E+03   -0.45897E-06   -0.21974E-06  3824   0.952E-03
   1 F= -.70455700E+03 E0= -.70455700E+03  d E =-.243714E-48
  in kB      -3.63353    -3.14116   -85.99874    -0.29580    -0.38884     0.13800
  largest force 117.7 meV/Å
point 8
DAV:  15    -0.704563403661E+03    0.11508E-05   -0.15809E-06  3952   0.595E-03
   1 F= -.70456340E+03 E0= -.70456340E+03  d E =-.144808E-11
  in kB      -6.02959    -4.99596   -84.07578     0.28454    -1.59946     0.55394
  largest force 247.6 meV/Å
point 9
DAV:  14    -0.704579802552E+03   -0.60156E-06   -0.12930E-06  3856   0.844E-03
   1 F= -.70457980E+03 E0= -.70457980E+03  d E =-.615915E-23
  in kB      -8.88753    -7.02195   -80.36191     0.90072     0.71661     0.01100
  largest force 177.2 meV/Å
point 10
DAV:  16    -0.704612943432E+03    0.90936E-06   -0.70039E-07  3752   0.606E-03
   1 F= -.70461294E+03 E0= -.70461294E+03  d E =-.385173E-15
  in kB      -8.46264    -6.73322   -75.61930     0.65064     1.43797    -0.86805
  largest force 202.1 meV/Å
point 11
DAV:  12    -0.704621750149E+03    0.11014E-05   -0.39876E-06  4944   0.132E-02
   1 F= -.70462175E+03 E0= -.70462175E+03  d E =-.242590E-11
  in kB      -2.95473    -3.08806   -72.91205    -0.67254     1.46844    -1.55194
  largest force 116.9 meV/Å
point 12
DAV:  14    -0.704625220525E+03    0.66638E-06   -0.19773E-06  4232   0.120E-02
   1 F= -.70462522E+03 E0= -.70462522E+03  d E =-.329203E-14
  in kB      -7.99262    -4.31751   -70.57898    -0.85576    -0.11230    -0.29755
  largest force 184.2 meV/Å
point 13
DAV:  17    -0.704627854978E+03    0.17045E-05   -0.42065E-07  3744   0.525E-03
   1 F= -.70462785E+03 E0= -.70462785E+03  d E =-.549883E-13
  in kB      -3.81562    -4.98434   -74.32576     0.70595     1.13420    -0.01033
  largest force 108.8 meV/Å
point 14
DAV:  14    -0.704636911827E+03   -0.66505E-06   -0.91847E-07  3672   0.775E-03
   1 F= -.70463691E+03 E0= -.70463691E+03  d E =-.870489E-23
  in kB      -5.54463    -4.71760   -71.71119     0.29295     1.10066    -0.22377
  largest force 99.7 meV/Å
point 15
DAV:  13    -0.704631543321E+03   -0.19380E-05   -0.36447E-06  4560   0.130E-02
   1 F= -.70463154E+03 E0= -.70463154E+03  d E =-.811007E-14
  in kB      -6.46559    -5.18474   -70.52162    -1.41045     1.84684    -0.96272
  largest force 201.1 meV/Å
point 16
DAV:  11    -0.704643081954E+03    0.17866E-05   -0.53536E-06  5352   0.168E-02
   1 F= -.70464308E+03 E0= -.70464308E+03  d E =-.135628E-11
  in kB      -4.01470    -3.69648   -71.25957     0.10102     0.99029    -0.58561
  largest force 40.8 meV/Å
point 17
DAV:  11    -0.704646343528E+03   -0.20616E-06   -0.23227E-06  3824   0.125E-02
   1 F= -.70464634E+03 E0= -.70464634E+03  d E =-.165131E-11
  in kB      -4.39144    -4.23808   -70.90648    -0.22691     0.98402    -0.67147
  largest force 36.1 meV/Å
point 18
DAV:  11    -0.704648168237E+03   -0.94494E-06   -0.49376E-06  4880   0.153E-02
   1 F= -.70464817E+03 E0= -.70464817E+03  d E =-.516745E-12
  in kB      -4.92941    -4.70223   -69.58807     0.16224     1.67036    -0.58395
  largest force 36.4 meV/Å
point 19
DAV:  11    -0.704646340371E+03    0.11572E-05   -0.49077E-06  4544   0.140E-02
   1 F= -.70464634E+03 E0= -.70464634E+03  d E =-.161221E-11
  in kB      -4.39228    -4.24219   -70.90950    -0.22551     0.98816    -0.67839
  largest force 35.8 meV/Å
```

The last point's cell, positions and forces are:

```
  volume of cell :      665.91
      direct lattice vectors                 reciprocal lattice vectors
     5.492888519  0.191665144  0.094632355     0.181540010  0.007075962  0.015478310
    -0.310359642  9.293673890 -0.608528103    -0.004290970  0.109273659  0.027748089
    -0.995550859 -3.398665804 13.230200268    -0.001495876  0.004975471  0.076750217

 POSITION                                       TOTAL-FORCE (eV/Angst)
 -----------------------------------------------------------------------------------
      0.33159      1.48074      5.51618        -0.006435      0.006912      0.005462
      3.85538      4.60593      7.20012         0.006435     -0.006912     -0.005462
      4.34975     -0.64908      4.94340        -0.003433      0.009973     -0.005571
     -0.16277      6.73576      7.77290         0.003433     -0.009973      0.005571
     -0.33083      8.68244      1.32068         0.000424      0.003112      0.013745
      4.51781     -2.59576     11.39563        -0.000424     -0.003112     -0.013745
      4.81026      0.03611      7.70206        -0.004264      0.022809      0.010840
     -0.62328      6.05056      5.01424         0.004264     -0.022809     -0.010840
      0.87721      3.90678      6.34652        -0.021103     -0.017662      0.004568
      3.30976      2.17989      6.36979         0.021103      0.017662     -0.004568
      2.99406      7.24394      6.72394        -0.011797     -0.006524      0.012211
      1.19292     -1.15727      5.99236         0.011797      0.006524     -0.012211
     -0.28672      4.44586     11.93901         0.006984     -0.014588     -0.009516
      4.47370      1.64081      0.77729        -0.006984      0.014588      0.009516
      0.41747      1.90524     11.50122         0.007074      0.017504     -0.003824
      3.76951      4.18143      1.21509        -0.007074     -0.017504      0.003824
     -0.24874      2.50284      8.29424        -0.004793      0.005734     -0.006802
      4.43571      3.58383      4.42206         0.004793     -0.005734      0.006802
      2.98824      2.24836     12.09053        -0.030183     -0.019214      0.001877
      1.19874      3.83832      0.62578         0.030183      0.019214     -0.001877
      1.56996      0.89197      0.35398         0.005247     -0.002533      0.004058
      2.61702      5.19471     12.36232        -0.005247      0.002533     -0.004058
      2.18411      6.23498      0.81296        -0.000108      0.011490     -0.002067
      2.00287     -0.14831     11.90335         0.000108     -0.011490      0.002067
     -0.65296      2.94750      6.31084         0.000000     -0.000000     -0.000000
     -0.49778     -1.69933      6.61510         0.000000     -0.000000     -0.000000
      0.00000      0.00000      0.00000         0.000000      0.000000     -0.000000
      2.59126      4.74267     -0.25695         0.000000     -0.000000     -0.000000
      0.00756      0.53441      3.76535        -0.002002     -0.007690     -0.007151
      4.17942      5.55226      8.95096         0.002002      0.007690      0.007151
     -0.23014      3.52643     10.08734         0.012226     -0.001220     -0.000947
      4.41712      2.56024      2.62897        -0.012226      0.001220      0.000947
      2.51999      8.47454      1.73998        -0.004699     -0.002254     -0.002106
      1.66699     -2.38787     10.97632         0.004699      0.002254      0.002106
      4.36061      0.37674     10.64396         0.005738      0.006453      0.007520
      1.78737      2.28850      2.64935        -0.003332      0.004016     -0.006608
      2.04434      0.47829      7.70948        -0.000120     -0.009819     -0.004702
      2.14264      5.60839      5.00683         0.000120      0.009819      0.004702
     -0.17363      5.70993      2.07235        -0.005738     -0.006453     -0.007520
      2.39961      3.79817     10.06695         0.003332     -0.004016      0.006608
 -----------------------------------------------------------------------------------
    total drift:                                0.000000      0.000000      0.000000
```

The levels, in eV, are:

```
on the mesh  k = 0.0000 0.5000 0.5000  highest filled 1.7053  lowest empty 2.8090
on the mesh  k = 0.5000 0.5000 0.5000  highest filled 1.6515  lowest empty 2.3596
```

The gap is 2.3596 − 1.7053 = 0.6543 eV.

The table follows the longest of each kind of bond that the unstrained crystal has, which are the contacts within 1.2 times an atom's nearest distance and under 1 Å longer than the sum of the covalent radii, or else under 1.1 times that sum, counting only a cation's distances to anions. Together, the steps are:

| strain (%) | stress (GPa) | energy (meV/atom) | volume (Å³/atom) | space group | gap on the mesh (eV) | longest Ga–F (Å) | longest Rh–F (Å) | longest Tl–F (Å) |
| --- | --- | --- | --- | --- | --- | --- | --- | --- |
| 0.00 | 0.002 | 0.00 | 15.453 | P-1 | 0.913 | 1.950 | 2.352 | 2.983 |
| 4.00 | 1.986 | 3.68 | 15.555 | P-1 | 0.899 | 1.955 | 2.349 | 3.111 |
| 8.17 | 4.108 | 15.31 | 15.700 | P-1 | 0.897 | 1.985 | 2.356 | 3.399 |
| 12.50 | 6.196 | 35.53 | 15.913 | P-1 | 0.886 | 2.027 | 2.379 | 3.735 |
| 17.00 | 7.820 | 63.61 | 16.183 | P-1 | 0.859 | 2.080 | 2.455 | 4.057 |
| 21.76 | 6.669 | 94.62 | 16.648 | P-1 | 0.654 | 2.072 | 3.038 | 4.675 |

In the relaxed steps the other five stresses stay within 0.104 GPa of the unstrained cell's. The first step's rise in stress over its strain is 49.6 GPa, where the elastic tensor, calculated separately, gives 46.2 for a very small one. The work of a step is the mean of stress times volume at its two ends, times its logarithmic strain, summed over the components. Up to step 4 that comes to 63.0 meV per atom, against a rise in energy of 63.6.

The highest stress is 7.82 GPa, at step 4, so the peak lies at a strain between 12.5 and 21.8%. If the curve bends downwards, no step rises by more than the one before it, so the peak is at most 2 × 7.820 − 6.196 = 9.44 GPa. The strength is then 7.82 to 9.44 GPa. At step 5 the bond that has stretched most in proportion, which need not be the longest, is Tl–F, from 2.92 Å at rest to 4.67. By the last relaxed step a new bond has formed, Tl–F, from 3.34 Å at rest to 2.80, so the structure is rearranging and not only stretching. A contact that was no bond at rest counts as a new one once it comes from beyond 1.25 to within 1.15 times its atom's nearest distance at rest, or from beyond 1.5 to within 1.2, if it is then under 1 Å longer than the sum of the covalent radii.

### The shear on (0 0 −1) along [1 0 0]

In Cartesian axes the plane's normal is (0.00, 0.00, -1.00), and the side that it faces slides along (1.00, 0.00, 0.00). Each step adds a strain of 5.3% to the last cell. Step 6, where the stress falls, started without a guess.

Step 1:

```
point 1
DAV:  21    -0.708226595335E+03    0.93220E-06   -0.35436E-07  4040   0.350E-03
   1 F= -.70822660E+03 E0= -.70822660E+03  d E =-.473862E-29
  in kB      -7.26963    -1.83392    -3.04290    -2.96479     0.99076    19.80170
  largest force 290.3 meV/Å
point 2
DAV:  13    -0.708328786418E+03    0.29966E-06   -0.51690E-06  5016   0.155E-02
   1 F= -.70832879E+03 E0= -.70832879E+03  d E =-.557669E-20
  in kB      -3.42575    -4.31349    -4.10233     0.61392     0.33873     8.59706
  largest force 115.5 meV/Å
point 3
DAV:  11    -0.708333704139E+03    0.15754E-05   -0.10445E-05  5768   0.208E-02
   1 F= -.70833370E+03 E0= -.70833370E+03  d E =-.683697E-38
  in kB      -4.31799    -4.44813    -4.64870    -0.02916    -0.25599     9.14082
  largest force 23.1 meV/Å
point 4
DAV:  13    -0.708334532379E+03    0.97040E-06   -0.83043E-07  3456   0.742E-03
   1 F= -.70833453E+03 E0= -.70833453E+03  d E =-.178149E-62
  in kB      -4.93691    -4.53344    -4.86276    -0.18731    -0.19419     9.35469
  largest force 29.1 meV/Å
point 5
DAV:  10    -0.708334788872E+03    0.43279E-06   -0.40612E-06  3920   0.106E-02
   1 F= -.70833479E+03 E0= -.70833479E+03  d E =-.321600E-89
  in kB      -4.66886    -4.60958    -4.72604     0.02996     0.00385     9.17926
  largest force 12.9 meV/Å
point 6
DAV:   8    -0.708334934413E+03   -0.23495E-06   -0.40827E-06  4304   0.122E-02
   1 F= -.70833493E+03 E0= -.70833493E+03  d E =-.748610E-91
  in kB      -4.38506    -4.43953    -4.41438     0.11403     0.02356     9.05828
  largest force 9.0 meV/Å
```

The last point's cell, positions and forces are:

```
  volume of cell :      619.37
      direct lattice vectors                 reciprocal lattice vectors
     5.543178302  0.012918029 -0.000252486     0.180378209  0.010789517  0.031499001
    -0.620830955 10.411432905 -0.011110039    -0.000222667  0.096063145  0.026392838
    -1.697764643 -2.952961835 10.733698561     0.000004013  0.000099685  0.093192591

 POSITION                                       TOTAL-FORCE (eV/Angst)
 -----------------------------------------------------------------------------------
     -0.10929      2.14325      5.06678         0.000810      0.000516      0.000748
      3.33388      5.32814      5.65556        -0.000810     -0.000516     -0.000748
      3.81814     -0.05264      4.34504        -0.000171     -0.002569      0.000101
     -0.59356      7.52403      6.37730         0.000171      0.002569     -0.000101
     -0.05346     -0.40237      1.87837         0.000033     -0.000644      0.000302
      3.27804      7.87376      8.84397        -0.000033      0.000644     -0.000302
     -0.56720     -0.31163      6.80545        -0.001382     -0.000889     -0.000387
      3.79179      7.78302      3.91688         0.001382      0.000889      0.000387
      0.40410      4.59655      5.80674         0.000932      0.001025      0.001082
      2.82049      2.87484      4.91560        -0.000932     -0.001025     -0.001082
      2.43227      8.37278      6.13120         0.001541      0.000034      0.000033
      0.79231     -0.90139      4.59114        -0.001541     -0.000034     -0.000033
     -1.35584      5.82709     10.41038         0.001603     -0.000058      0.000457
      4.58042      1.64430      0.31196        -0.001603      0.000058     -0.000457
     -0.84819      2.97877     10.03555        -0.001702      0.002308     -0.000092
      4.07277      4.49262      0.68679         0.001702     -0.002308      0.000092
     -1.43539      3.25844      7.21313         0.000992     -0.001342     -0.000791
      4.65997      4.21295      3.50921        -0.000992      0.001342      0.000791
      1.85585      3.45191      9.71204         0.002622      0.003175     -0.002812
      1.36873      4.01948      1.01029        -0.002622     -0.003175      0.002812
      1.59712      0.90257      0.21381         0.001264      0.001203      0.000536
      1.62746      6.56882     10.50853        -0.001264     -0.001203     -0.000536
      2.41509      6.46746      1.41115        -0.000452      0.001424      0.003854
      0.80950      1.00393      9.31119         0.000452     -0.001424     -0.003854
     -1.15930      3.72924      5.36129         0.000000      0.000000     -0.000000
     -0.84888     -1.47648      5.36685         0.000000      0.000000     -0.000000
      0.00000      0.00000      0.00000         0.000000      0.000000     -0.000000
      2.46117      5.21218     -0.00568         0.000000      0.000000     -0.000000
      0.00589      0.97685      3.40393        -0.001321      0.003570     -0.004187
      3.21869      6.49454      7.31841         0.001321     -0.003570      0.004187
     -1.38148      4.63300      8.73090        -0.007816      0.003802     -0.002450
      4.60606      2.83839      1.99144         0.007816     -0.003802      0.002450
      2.13842      9.08529      2.07645        -0.001319     -0.000046     -0.000013
      1.08617     -1.61390      8.64589         0.001319      0.000046      0.000013
      3.73949      0.75420      9.13544         0.001099     -0.000554      0.001056
      2.20000      2.10288      2.55664        -0.001105     -0.002526     -0.000549
      1.93686      0.87503      6.24966         0.000633     -0.000188      0.000848
      1.28773      6.59636      4.47268        -0.000633      0.000188     -0.000848
     -0.51491      6.71719      1.58690        -0.001099      0.000554     -0.001056
      1.02458      5.36851      8.16569         0.001105      0.002526      0.000549
 -----------------------------------------------------------------------------------
    total drift:                                0.000000     -0.000000     -0.000000
```

The levels, in eV, are:

```
on the mesh  k = 0.0000 0.0000 0.0000  highest filled 2.6789  lowest empty 3.7847
on the mesh  k = 0.5000 0.5000 0.5000  highest filled 2.6761  lowest empty 3.5430
```

The gap is 3.5430 − 2.6789 = 0.8641 eV.

Step 2:

```
point 1
DAV:  19    -0.707947472233E+03   -0.15655E-05   -0.47562E-07  4264   0.404E-03
   1 F= -.70794747E+03 E0= -.70794747E+03  d E =-.912572E-31
  in kB      -7.25413    -1.91754    -2.36389    -2.47772     0.17025    28.44921
  largest force 290.9 meV/Å
point 2
DAV:  16    -0.708059388037E+03    0.90320E-06   -0.85011E-07  3808   0.667E-03
   1 F= -.70805939E+03 E0= -.70805939E+03  d E =-.653239E-37
  in kB      -3.50946    -4.24326    -3.98323     0.95685     0.39849    16.04602
  largest force 127.8 meV/Å
point 3
DAV:  13    -0.708064179642E+03    0.12174E-05   -0.95731E-07  3736   0.723E-03
   1 F= -.70806418E+03 E0= -.70806418E+03  d E =-.451285E-33
  in kB      -4.28459    -4.35957    -4.39741    -0.07382    -0.29962    16.85712
  largest force 20.5 meV/Å
point 4
DAV:  13    -0.708065406464E+03    0.80543E-06   -0.80976E-07  3528   0.824E-03
   1 F= -.70806541E+03 E0= -.70806541E+03  d E =-.479624E-32
  in kB      -4.77762    -4.47534    -4.74182    -0.23702    -0.11306    17.14047
  largest force 27.6 meV/Å
point 5
DAV:  10    -0.708065747664E+03    0.66665E-06   -0.47560E-06  4408   0.111E-02
   1 F= -.70806575E+03 E0= -.70806575E+03  d E =-.692993E-32
  in kB      -4.57280    -4.59407    -4.62441     0.08826     0.06119    16.93836
  largest force 11.6 meV/Å
point 6
DAV:  10    -0.708065857682E+03   -0.32369E-06   -0.82807E-06  4688   0.119E-02
   1 F= -.70806586E+03 E0= -.70806586E+03  d E =-.105885E-30
  in kB      -4.37149    -4.49870    -4.48842     0.15047     0.06450    16.88081
  largest force 11.8 meV/Å
point 7
DAV:   8    -0.708065854435E+03    0.77144E-06   -0.85612E-06  4744   0.140E-02
   1 F= -.70806585E+03 E0= -.70806585E+03  d E =-.295137E-27
  in kB      -4.59482    -4.54225    -4.59985    -0.02387    -0.03432    16.91746
  largest force 6.9 meV/Å
```

The last point's cell, positions and forces are:

```
  volume of cell :      621.31
      direct lattice vectors                 reciprocal lattice vectors
     5.521832949  0.033389071 -0.000277718     0.181039786  0.010180658  0.040970563
    -0.579592111 10.439140672 -0.032903927    -0.000578216  0.095844667  0.026473712
    -2.272307407 -2.992525643 10.784424186     0.000002898  0.000292690  0.092808151

 POSITION                                       TOTAL-FORCE (eV/Angst)
 -----------------------------------------------------------------------------------
     -0.39398      2.11667      5.08615         0.000720     -0.000283      0.000321
      3.06392      5.36334      5.66509        -0.000720      0.000283     -0.000321
      3.57437     -0.04636      4.32039        -0.000971      0.000539      0.000133
     -0.90444      7.52637      6.43085         0.000971     -0.000539     -0.000133
     -0.10016     -0.41644      1.88347         0.000707     -0.000033      0.000728
      2.77010      7.89644      8.86777        -0.000707      0.000033     -0.000728
     -0.89678     -0.31403      6.82182        -0.001762     -0.000038      0.001336
      3.56671      7.79404      3.92942         0.001762      0.000038     -0.001336
      0.14118      4.57616      5.82765         0.000418     -0.000332     -0.000609
      2.52875      2.90384      4.92360        -0.000418      0.000332      0.000609
      2.14124      8.42824      6.10454        -0.001464     -0.000901     -0.000117
      0.52870     -0.94824      4.64670         0.001464      0.000901      0.000117
     -1.86592      5.82915     10.42330         0.001643      0.000307     -0.001144
      4.53585      1.65086      0.32795        -0.001643     -0.000307      0.001144
     -1.39924      2.97157     10.05243         0.000695      0.000432     -0.000237
      4.06918      4.50843      0.69882        -0.000695     -0.000432      0.000237
     -1.73988      3.27078      7.22272        -0.000330      0.000648      0.001091
      4.40982      4.20923      3.52852         0.000330     -0.000648     -0.001091
      1.30944      3.50853      9.87148        -0.000231      0.001743      0.000223
      1.36050      3.97147      0.87976         0.000231     -0.001743     -0.000223
      1.58207      0.91098      0.24147        -0.000179      0.001443     -0.000294
      1.08786      6.56903     10.50978         0.000179     -0.001443      0.000294
      2.33829      6.41737      1.45532        -0.001917     -0.001296      0.000564
      0.33165      1.06264      9.29592         0.001917      0.001296     -0.000564
     -1.42595      3.72331      5.37576        -0.000000     -0.000000     -0.000000
     -1.13615     -1.49626      5.39221        -0.000000     -0.000000     -0.000000
      0.00000      0.00000      0.00000        -0.000000     -0.000000     -0.000000
      2.47112      5.23626     -0.01659        -0.000000     -0.000000     -0.000000
     -0.17169      0.94411      3.43321         0.005331     -0.003284      0.002809
      2.84163      6.53590      7.31803        -0.005331      0.003284     -0.002809
     -1.77927      4.64945      8.73162         0.004566     -0.002559      0.002741
      4.44921      2.83056      2.01963        -0.004566      0.002559     -0.002741
      2.11891      9.06780      2.02184        -0.000050     -0.000182      0.000622
      0.55102     -1.58779      8.72940         0.000050      0.000182     -0.000622
      3.22961      0.69874      9.25921         0.000378     -0.000457      0.001072
      2.03544      2.08398      2.58347        -0.002187      0.000638      0.001358
      1.65930      0.86579      6.26060         0.000040      0.000303      0.001194
      1.01063      6.61421      4.49065        -0.000040     -0.000303     -0.001194
     -0.55968      6.78126      1.49203        -0.000378      0.000457     -0.001072
      0.63449      5.39603      8.16777         0.002187     -0.000638     -0.001358
 -----------------------------------------------------------------------------------
    total drift:                                0.000000      0.000000     -0.000000
```

The levels, in eV, are:

```
on the mesh  k = 0.0000 0.0000 0.0000  highest filled 2.6382  lowest empty 3.7104
on the mesh  k = 0.5000 0.5000 0.5000  highest filled 2.6370  lowest empty 3.4322
```

The gap is 3.4322 − 2.6382 = 0.7940 eV.

Step 3:

```
point 1
DAV:  21    -0.707521218658E+03    0.77757E-06   -0.50227E-07  4040   0.399E-03
   1 F= -.70752122E+03 E0= -.70752122E+03  d E =-.143536E-21
  in kB      -7.43558    -2.15958    -1.98531    -2.05034    -0.80172    35.65099
  largest force 285.0 meV/Å
point 2
DAV:  15    -0.707642247378E+03    0.11861E-05   -0.93870E-07  3832   0.695E-03
   1 F= -.70764225E+03 E0= -.70764225E+03  d E =-.488042E-29
  in kB      -3.23506    -4.23601    -3.35434     0.62978     0.80532    22.33219
  largest force 137.7 meV/Å
point 3
DAV:  14    -0.707647335003E+03    0.89351E-06   -0.10637E-06  3648   0.663E-03
   1 F= -.70764734E+03 E0= -.70764734E+03  d E =-.167007E-19
  in kB      -4.73964    -4.13368    -4.47085    -0.12580    -0.62274    22.92370
  largest force 60.6 meV/Å
point 4
DAV:  11    -0.707650430978E+03    0.52581E-06   -0.17268E-06  3664   0.102E-02
   1 F= -.70765043E+03 E0= -.70765043E+03  d E =-.721657E-18
  in kB      -4.35397    -4.46629    -4.51399    -0.16303     0.00934    23.26877
  largest force 15.8 meV/Å
point 5
DAV:   9    -0.707650431125E+03    0.27763E-06   -0.48588E-06  4328   0.132E-02
   1 F= -.70765043E+03 E0= -.70765043E+03  d E =-.459749E-13
  in kB      -4.47474    -4.53606    -4.51543     0.11218     0.08854    23.12487
  largest force 17.4 meV/Å
point 6
DAV:   8    -0.707650437290E+03    0.16332E-05   -0.54044E-06  4536   0.149E-02
   1 F= -.70765044E+03 E0= -.70765044E+03  d E =-.206631E-29
  in kB      -4.48909    -4.55217    -4.56441    -0.02675     0.03595    23.16142
  largest force 7.4 meV/Å
```

The last point's cell, positions and forces are:

```
  volume of cell :      623.33
      direct lattice vectors                 reciprocal lattice vectors
     5.487121649  0.056556994 -0.000385168     0.182149761  0.009573744  0.050257007
    -0.530623344 10.454123263 -0.068292584    -0.000985357  0.095779500  0.026555561
    -2.841974700 -3.045962140 10.880597625     0.000000263  0.000601503  0.092075173

 POSITION                                       TOTAL-FORCE (eV/Angst)
 -----------------------------------------------------------------------------------
     -0.67260      2.07805      5.11102         0.000023     -0.000069     -0.000004
      2.78712      5.38667      5.70090        -0.000023      0.000069      0.000004
      3.30915     -0.04953      4.32419         0.000006     -0.000437     -0.000956
     -1.19463      7.51424      6.48773        -0.000006      0.000437      0.000956
     -0.14869     -0.42780      1.89161         0.001632     -0.000642      0.000331
      2.26321      7.89252      8.92031        -0.001632      0.000642     -0.000331
     -1.21257     -0.31853      6.85145         0.000521      0.000468     -0.000339
      3.32710      7.78324      3.96047        -0.000521     -0.000468      0.000339
     -0.11656      4.54329      5.86365         0.000398     -0.000278     -0.000600
      2.23109      2.92142      4.94827        -0.000398      0.000278      0.000600
      1.85630      8.45916      6.10407         0.000087      0.000635      0.000231
      0.25823     -0.99444      4.70785        -0.000087     -0.000635     -0.000231
     -2.37473      5.79583     10.46215        -0.000032      0.000110      0.000010
      4.48925      1.66889      0.34977         0.000032     -0.000110     -0.000010
     -1.94705      2.93444     10.09334         0.000418      0.000260      0.000855
      4.06157      4.53028      0.71858        -0.000418     -0.000260     -0.000855
     -2.02604      3.26711      7.25109         0.001507     -0.000659      0.000726
      4.14056      4.19761      3.56083        -0.001507      0.000659     -0.000726
      0.75643      3.49215      9.99235         0.000366     -0.000402     -0.000242
      1.35810      3.97257      0.81957        -0.000366      0.000402      0.000242
      1.56787      0.91089      0.27727         0.000182     -0.000058     -0.000628
      0.54665      6.55383     10.53465        -0.000182      0.000058      0.000628
      2.29331      6.41887      1.44008         0.000259      0.000667     -0.000472
     -0.17879      1.04585      9.37184        -0.000259     -0.000667      0.000472
     -1.68630      3.70408      5.40615         0.000000      0.000000     -0.000000
     -1.42099     -1.52298      5.44030         0.000000      0.000000     -0.000000
      0.00000      0.00000      0.00000         0.000000     -0.000000     -0.000000
      2.47825      5.25534     -0.03434         0.000000     -0.000000     -0.000000
     -0.35609      0.90422      3.46877         0.007344     -0.000131      0.000875
      2.47061      6.56050      7.34315        -0.007344      0.000131     -0.000875
     -2.16494      4.63742      8.75852        -0.000181     -0.000568      0.000669
      4.27946      2.82730      2.05340         0.000181      0.000568     -0.000669
      2.12016      9.05699      1.96051        -0.000120      0.000990      0.000339
     -0.00564     -1.59228      8.85141         0.000120     -0.000990     -0.000339
      2.66042      0.64185      9.41262        -0.000744      0.000147     -0.000473
      1.86268      2.06337      2.62380         0.000575     -0.000160      0.000737
      1.38525      0.84574      6.29452         0.000380      0.000196     -0.001052
      0.72927      6.61898      4.51740        -0.000380     -0.000196      0.001052
     -0.54590      6.82287      1.39930         0.000744     -0.000147      0.000473
      0.25184      5.40135      8.18812        -0.000575      0.000160     -0.000737
 -----------------------------------------------------------------------------------
    total drift:                                0.000000      0.000000      0.000000
```

The levels, in eV, are:

```
on the mesh  k = 0.5000 0.5000 0.5000  highest filled 2.5846  lowest empty 3.2965
```

The gap is 3.2965 − 2.5846 = 0.7119 eV.

Step 4:

```
point 1
DAV:  18    -0.706981849141E+03   -0.67618E-06   -0.11151E-06  4232   0.638E-03
   1 F= -.70698185E+03 E0= -.70698185E+03  d E =-.209462E-11
  in kB      -7.41007    -2.52572    -2.13582    -1.25752    -1.52650    41.19855
  largest force 302.7 meV/Å
point 2
DAV:  15    -0.707116092933E+03    0.10358E-05   -0.19448E-06  4120   0.989E-03
   1 F= -.70711609E+03 E0= -.70711609E+03  d E =-.246134E-33
  in kB      -3.34260    -4.18166    -3.33688     0.63056     0.66264    26.66024
  largest force 149.1 meV/Å
point 3
DAV:  15    -0.707118404833E+03    0.18706E-05   -0.13714E-06  4040   0.774E-03
   1 F= -.70711840E+03 E0= -.70711840E+03  d E =-.207731E-15
  in kB      -4.43155    -3.84633    -4.17949    -0.00669    -0.50607    26.59013
  largest force 83.5 meV/Å
point 4
DAV:  14    -0.707126554575E+03   -0.79010E-07   -0.63941E-07  3600   0.630E-03
   1 F= -.70712655E+03 E0= -.70712655E+03  d E =-.443767E-15
  in kB      -4.31310    -4.45648    -4.46353    -0.17722    -0.01805    27.40549
  largest force 25.4 meV/Å
point 5
DAV:  11    -0.707126809538E+03    0.66122E-06   -0.13702E-06  3496   0.100E-02
   1 F= -.70712681E+03 E0= -.70712681E+03  d E =-.109246E-12
  in kB      -4.58992    -4.52440    -4.54567     0.05578     0.09565    27.23796
  largest force 15.0 meV/Å
point 6
DAV:  10    -0.707127065210E+03    0.70747E-06   -0.30041E-06  3528   0.108E-02
   1 F= -.70712707E+03 E0= -.70712707E+03  d E =-.856511E-13
  in kB      -4.44290    -4.47865    -4.47917     0.02982     0.07315    27.19959
  largest force 7.2 meV/Å
```

The last point's cell, positions and forces are:

```
  volume of cell :      624.65
      direct lattice vectors                 reciprocal lattice vectors
     5.446696789  0.082710902 -0.000596174     0.183468638  0.008916057  0.059538328
    -0.473565645 10.470583258 -0.108701037    -0.001450591  0.095716841  0.026661232
    -3.411292250 -3.109434189 10.977618181    -0.000004400  0.000948278  0.091361676

 POSITION                                       TOTAL-FORCE (eV/Angst)
 -----------------------------------------------------------------------------------
     -0.94928      2.03500      5.12805        -0.004196     -0.002289      0.002235
      2.51111      5.40886      5.74027         0.004196      0.002289     -0.002235
      3.02590     -0.05705      4.33910        -0.000463     -0.000825      0.000740
     -1.46406      7.50091      6.52922         0.000463      0.000825     -0.000740
     -0.18641     -0.43613      1.90043         0.002800     -0.001158     -0.000152
      1.74825      7.87999      8.96789        -0.002800      0.001158      0.000152
     -1.49752     -0.32464      6.87262         0.000399     -0.001416     -0.000746
      3.05936      7.76850      3.99570        -0.000399      0.001416      0.000746
     -0.36902      4.50286      5.89616         0.001369     -0.003611      0.002452
      1.93086      2.94100      4.97216        -0.001369      0.003611     -0.002452
      1.58136      8.49374      6.12102         0.000984     -0.000138      0.000583
     -0.01952     -1.04988      4.74730        -0.000984      0.000138     -0.000583
     -2.87351      5.75320     10.49409         0.001779      0.001109      0.000166
      4.43535      1.69066      0.37423        -0.001779     -0.001109     -0.000166
     -2.49121      2.88639     10.12656         0.000388      0.001761      0.000531
      4.05305      4.55747      0.74176        -0.000388     -0.001761     -0.000531
     -2.30096      3.25699      7.28058        -0.001951     -0.000665     -0.000467
      3.86280      4.18687      3.58774         0.001951      0.000665      0.000467
      0.20265      3.44531     10.07598        -0.000549     -0.001549     -0.000283
      1.35918      3.99855      0.79234         0.000549      0.001549      0.000283
      1.55032      0.91438      0.31197        -0.000412      0.002274     -0.002489
      0.01152      6.52948     10.55635         0.000412     -0.002274      0.002489
      2.27045      6.44808      1.40313         0.000968     -0.000266     -0.000049
     -0.70861      0.99578      9.46519        -0.000968      0.000266      0.000049
     -1.94243      3.68057      5.43446        -0.000000      0.000000      0.000000
     -1.70565     -1.55472      5.48881        -0.000000      0.000000      0.000000
      0.00000      0.00000      0.00000        -0.000000      0.000000      0.000000
      2.48657      5.27665     -0.05465        -0.000000      0.000000      0.000000
     -0.53970      0.86117      3.49993        -0.002548      0.001368     -0.001925
      2.10153      6.58269      7.36840         0.002548     -0.001368      0.001925
     -2.54237      4.61465      8.78578        -0.006188      0.003220     -0.001868
      4.10421      2.82921      2.08254         0.006188     -0.003220      0.001868
      2.14284      9.06458      1.90093        -0.000384     -0.001040     -0.000176
     -0.58100     -1.62072      8.96739         0.000384      0.001040      0.000176
      2.06072      0.58499      9.56194        -0.000956      0.002095     -0.001541
      1.69195      2.03609      2.67075         0.001994      0.000330     -0.001906
      1.11584      0.82390      6.32944        -0.000363      0.001117     -0.001564
      0.44600      6.61996      4.53888         0.000363     -0.001117      0.001564
     -0.49888      6.85887      1.30638         0.000956     -0.002095      0.001541
     -0.13012      5.40777      8.19757        -0.001994     -0.000330      0.001906
 -----------------------------------------------------------------------------------
    total drift:                                0.000000      0.000000     -0.000000
```

The levels, in eV, are:

```
on the mesh  k = 0.5000 0.5000 0.5000  highest filled 2.5272  lowest empty 3.1471
```

The gap is 3.1471 − 2.5272 = 0.6199 eV.

Step 5:

```
point 1
DAV:  17    -0.706379872838E+03    0.15239E-05   -0.12643E-06  4344   0.670E-03
   1 F= -.70637987E+03 E0= -.70637987E+03  d E =-.445237E-21
  in kB      -7.20231    -2.94787    -2.88542    -0.33584    -2.09623    44.43407
  largest force 339.7 meV/Å
point 2
DAV:  17    -0.706525559756E+03    0.82204E-06   -0.18122E-06  4144   0.655E-03
   1 F= -.70652556E+03 E0= -.70652556E+03  d E =-.199946E-32
  in kB      -2.75405    -3.94033    -2.77521     1.36059     0.80343    28.72449
  largest force 200.7 meV/Å
point 3
DAV:  16    -0.706523428064E+03    0.13966E-05   -0.12280E-06  3912   0.610E-03
   1 F= -.70652343E+03 E0= -.70652343E+03  d E =-.107573E-22
  in kB      -5.88372    -3.50876    -4.69260    -0.79595    -1.52346    27.66742
  largest force 170.9 meV/Å
point 4
DAV:  15    -0.706541398483E+03    0.16524E-07   -0.52973E-07  3736   0.544E-03
   1 F= -.70654140E+03 E0= -.70654140E+03  d E =-.124853E-15
  in kB      -4.46481    -4.35919    -4.45065    -0.22295    -0.14581    28.96091
  largest force 50.7 meV/Å
point 5
DAV:  15    -0.706541818238E+03    0.97853E-06   -0.34695E-07  3528   0.403E-03
   1 F= -.70654182E+03 E0= -.70654182E+03  d E =-.680357E-15
  in kB      -4.51075    -4.72700    -4.58332     0.32826     0.21466    28.72376
  largest force 49.2 meV/Å
point 6
DAV:  10    -0.706543244729E+03    0.41017E-06   -0.29104E-06  3752   0.113E-02
   1 F= -.70654324E+03 E0= -.70654324E+03  d E =-.152922E-16
  in kB      -4.45920    -4.42035    -4.48516     0.00045     0.09052    28.54552
  largest force 4.6 meV/Å
```

The last point's cell, positions and forces are:

```
  volume of cell :      624.43
      direct lattice vectors                 reciprocal lattice vectors
     5.399445994  0.121789831 -0.000964298     0.185038590  0.007887379  0.068937633
    -0.389056319 10.493448721 -0.156306128    -0.002151957  0.095617729  0.026850961
    -3.983781713 -3.195089162 11.058607617    -0.000014281  0.001352181  0.090812829

 POSITION                                       TOTAL-FORCE (eV/Angst)
 -----------------------------------------------------------------------------------
     -1.22595      1.97952      5.13219        -0.000368     -0.001222      0.001675
      2.25256      5.44063      5.76915         0.000368      0.001222     -0.001675
      2.70198     -0.06936      4.36902         0.000906      0.000555     -0.000884
     -1.67537      7.48951      6.53232        -0.000906     -0.000555      0.000884
     -0.21233     -0.44242      1.90722         0.001181      0.000091      0.001198
      1.23893      7.86257      8.99411        -0.001181     -0.000091     -0.001198
     -1.75554     -0.34490      6.88539         0.000036     -0.002585     -0.001214
      2.78214      7.76505      4.01594        -0.000036      0.002585      0.001214
     -0.60566      4.44902      5.91375         0.000971      0.000499      0.001728
      1.63227      2.97113      4.98758        -0.000971     -0.000499     -0.001728
      1.33474      8.53067      6.14655         0.000777      0.002214      0.000785
     -0.30813     -1.11052      4.75479        -0.000777     -0.002214     -0.000785
     -3.33368      5.70020     10.50755         0.001302      0.000295      0.000693
      4.36029      1.71995      0.39379        -0.001302     -0.000295     -0.000693
     -3.03198      2.82068     10.14055         0.000889      0.001154      0.001890
      4.05858      4.59947      0.76078        -0.000889     -0.001154     -0.001890
     -2.55572      3.23714      7.30116        -0.001212     -0.000299      0.000462
      3.58233      4.18301      3.60017         0.001212      0.000299     -0.000462
     -0.35749      3.38451     10.12677        -0.000188     -0.000309     -0.000569
      1.38409      4.03564      0.77456         0.000188      0.000309      0.000569
      1.52513      0.93048      0.34334         0.001111      0.002010     -0.002298
     -0.49852      6.48967     10.55800        -0.001111     -0.002010      0.002298
      2.26697      6.49248      1.36069         0.001060      0.000322      0.001142
     -1.24036      0.92767      9.54065        -0.001060     -0.000322     -0.001142
     -2.18642      3.64918      5.45115        -0.000000      0.000000      0.000000
     -1.99189     -1.59754      5.52930        -0.000000      0.000000      0.000000
      0.00000      0.00000      0.00000        -0.000000      0.000000      0.000000
      2.50519      5.30762     -0.07864        -0.000000      0.000000      0.000000
     -0.72308      0.81199      3.51894        -0.003312      0.000330     -0.001646
      1.74968      6.60816      7.38240         0.003312     -0.000330      0.001646
     -2.88499      4.57942      8.80325         0.000587      0.000745     -0.001499
      3.91160      2.84073      2.09809        -0.000587     -0.000745      0.001499
      2.19889      9.09268      1.84879         0.001139      0.001816     -0.001810
     -1.17228     -1.67254      9.05255        -0.001139     -0.001816      0.001810
      1.45528      0.52181      9.68694         0.000449      0.001342     -0.001146
      1.51990      1.99702      2.72574         0.001349     -0.001113     -0.001009
      0.84310      0.80757      6.36665         0.000894      0.003557     -0.002794
      0.18351      6.61258      4.53469        -0.000894     -0.003557      0.002794
     -0.42867      6.89834      1.21440        -0.000449     -0.001342      0.001146
     -0.49330      5.42313      8.17560        -0.001349      0.001113      0.001009
 -----------------------------------------------------------------------------------
    total drift:                                0.000000      0.000000     -0.000000
```

The levels, in eV, are:

```
on the mesh  k = 0.0000 0.0000 0.5000  highest filled 2.5195  lowest empty 3.5885
on the mesh  k = 0.5000 0.5000 0.5000  highest filled 2.4791  lowest empty 2.9884
```

The gap is 2.9884 − 2.5195 = 0.4689 eV.

Step 6:

```
point 1
DAV:  19    -0.705771777083E+03    0.14143E-05   -0.77157E-07  4152   0.567E-03
   1 F= -.70577178E+03 E0= -.70577178E+03  d E =-.253286E-12
  in kB      -7.34589    -3.44878    -4.39286     0.49360    -2.49807    45.29749
  largest force 369.6 meV/Å
point 2
DAV:  18    -0.705959104582E+03    0.70440E-06   -0.54161E-07  3928   0.507E-03
   1 F= -.70595910E+03 E0= -.70595910E+03  d E =-.135573E-19
  in kB      -2.06130    -4.28083    -2.62107     2.63689     2.05137    26.48093
  largest force 242.4 meV/Å
point 3
DAV:  15    -0.705996661069E+03    0.11367E-05   -0.17590E-06  4016   0.672E-03
   1 F= -.70599666E+03 E0= -.70599666E+03  d E =-.140224E-08
  in kB      -5.21106    -2.75749    -4.27905    -0.85124    -1.52305    21.96237
  largest force 376.5 meV/Å
point 4
DAV:  17    -0.706092984507E+03   -0.10236E-05   -0.66016E-07  3864   0.598E-03
   1 F= -.70609298E+03 E0= -.70609298E+03  d E =-.299799E-15
  in kB      -3.39163    -3.79186    -4.75188     0.24217    -0.10589    17.81955
  largest force 339.5 meV/Å
point 5
DAV:  13    -0.706156017108E+03   -0.11210E-05   -0.10123E-05  6360   0.187E-02
   1 F= -.70615602E+03 E0= -.70615602E+03  d E =-.276700E-24
  in kB       0.27348    -5.41302    -4.96464     4.60584     1.39943    15.25055
  largest force 373.7 meV/Å
point 6
DAV:  15    -0.706189101282E+03    0.28908E-06   -0.98969E-07  3968   0.723E-03
   1 F= -.70618910E+03 E0= -.70618910E+03  d E =-.137673E-23
  in kB      -4.10698    -6.22493    -6.50226    -0.13206     2.32931    14.37824
  largest force 390.8 meV/Å
point 7
DAV:  14    -0.706162770379E+03   -0.74413E-06   -0.58633E-06  5728   0.243E-02
   1 F= -.70616277E+03 E0= -.70616277E+03  d E =-.126396E-16
  in kB      -5.94479    -8.08443    -5.93327    -0.19422     3.28372    17.14654
  largest force 525.1 meV/Å
point 8
DAV:  16    -0.706233366709E+03   -0.75286E-06   -0.54988E-07  3808   0.586E-03
   1 F= -.70623337E+03 E0= -.70623337E+03  d E =-.813737E-15
  in kB      -1.27429    -4.70311    -4.86604     0.46153     0.71147    14.93716
  largest force 93.0 meV/Å
point 9
DAV:  13    -0.706249757781E+03   -0.38328E-06   -0.67850E-07  3704   0.700E-03
   1 F= -.70624976E+03 E0= -.70624976E+03  d E =-.197666E-16
  in kB      -1.71770    -5.48162    -5.31063     1.48628     0.77029    14.26302
  largest force 67.3 meV/Å
point 10
DAV:  11    -0.706262648208E+03   -0.13184E-05   -0.83124E-06  5272   0.181E-02
   1 F= -.70626265E+03 E0= -.70626265E+03  d E =-.946752E-29
  in kB      -3.30766    -5.02727    -4.29729     0.46839     0.50669    13.68596
  largest force 69.2 meV/Å
point 11
DAV:  14    -0.706269779050E+03    0.16986E-05   -0.97579E-07  3896   0.785E-03
   1 F= -.70626978E+03 E0= -.70626978E+03  d E =-.333185E-22
  in kB      -6.20995    -5.86038    -5.37268    -0.44714     0.28781    12.41532
  largest force 105.5 meV/Å
point 12
DAV:  12    -0.706271218534E+03    0.16259E-05   -0.31384E-06  4336   0.107E-02
   1 F= -.70627122E+03 E0= -.70627122E+03  d E =-.389667E-18
  in kB      -5.73864    -4.48512    -5.18574    -0.60701     0.38932    12.04629
  largest force 85.1 meV/Å
point 13
DAV:  11    -0.706277034818E+03    0.67610E-06   -0.52493E-06  4824   0.163E-02
   1 F= -.70627703E+03 E0= -.70627703E+03  d E =-.882733E-22
  in kB      -4.55620    -4.64134    -4.16832    -0.24202     0.63968    12.34578
  largest force 67.7 meV/Å
point 14
DAV:  13    -0.706277838932E+03    0.15652E-05   -0.64227E-07  3696   0.601E-03
   1 F= -.70627784E+03 E0= -.70627784E+03  d E =-.100181E-20
  in kB      -4.27714    -4.85978    -4.57600    -0.08164     0.22036    12.49340
  largest force 69.4 meV/Å
point 15
DAV:  10    -0.706279232234E+03    0.51477E-06   -0.40012E-06  4120   0.148E-02
   1 F= -.70627923E+03 E0= -.70627923E+03  d E =-.106244E-23
  in kB      -4.53713    -4.39672    -4.49482     0.09141     0.42039    12.08903
  largest force 42.9 meV/Å
point 16
DAV:  11    -0.706279217526E+03    0.12064E-05   -0.13839E-06  3696   0.104E-02
   1 F= -.70627922E+03 E0= -.70627922E+03  d E =-.383147E-24
  in kB      -4.68017    -4.51883    -4.62606    -0.17515     0.22619    11.89346
  largest force 42.9 meV/Å
point 17
DAV:   9    -0.706280469023E+03   -0.12907E-05   -0.12263E-05  5520   0.183E-02
   1 F= -.70628047E+03 E0= -.70628047E+03  d E =-.293557E-24
  in kB      -4.55762    -4.58432    -4.51962    -0.09241     0.39297    12.10237
  largest force 13.0 meV/Å
```

The last point's cell, positions and forces are:

```
  volume of cell :      631.05
      direct lattice vectors                 reciprocal lattice vectors
     5.539155800  0.447314595 -0.001830694     0.180767964 -0.002589485  0.078440507
     0.245833587 10.320992887 -0.225811649    -0.007878650  0.097673915  0.027256981
    -4.879381940 -3.499290675 11.129129703    -0.000130123  0.001981392  0.090420237

 POSITION                                       TOTAL-FORCE (eV/Angst)
 -----------------------------------------------------------------------------------
     -1.39307      1.77290      5.07599        -0.002934      0.003846      0.003701
      2.29868      5.49611      5.82549         0.002934     -0.003846     -0.003701
      2.14354     -0.00293      4.54915        -0.003120      0.003916     -0.003159
     -1.23793      7.27195      6.35234         0.003120     -0.003916      0.003159
     -0.12163     -0.47441      1.88186         0.001673      0.000266     -0.006140
      1.02724      7.74343      9.01963        -0.001673     -0.000266      0.006140
     -2.22371     -0.50589      6.94454         0.000288      0.003432      0.001627
      3.12931      7.77491      3.95694        -0.000288     -0.003432     -0.001627
     -0.72788      4.32639      5.66144        -0.005338     -0.004498      0.000589
      1.63349      2.94263      5.24004         0.005338      0.004498     -0.000589
      1.70404      8.41307      6.18334        -0.002397     -0.003828      0.001979
     -0.79844     -1.14406      4.71815         0.002397      0.003828     -0.001979
     -3.27472      5.45278     10.53445        -0.002163      0.000885     -0.001056
      4.18032      1.81624      0.36704         0.002163     -0.000885      0.001056
     -3.60605      2.46386     10.10921        -0.007374      0.007020     -0.004925
      4.51166      4.80516      0.79228         0.007374     -0.007020      0.004925
     -2.32622      3.00624      7.34450         0.000159      0.002415     -0.003994
      3.23183      4.26278      3.55699        -0.000159     -0.002415      0.003994
     -1.01012      3.12706      9.99064         0.000210      0.001975     -0.002508
      1.91573      4.14196      0.91085        -0.000210     -0.001975      0.002508
      1.30657      1.22639      0.34949        -0.010088     -0.008189     -0.000334
     -0.40096      6.04263     10.55200         0.010088      0.008189      0.000334
      2.61150      6.69635      1.19346         0.000501      0.003750      0.005157
     -1.70589      0.57267      9.70803        -0.000501     -0.003750     -0.005157
     -2.31677      3.41085      5.45166        -0.000000      0.000000      0.000000
     -2.43969     -1.74965      5.56456        -0.000000      0.000000     -0.000000
      0.00000      0.00000      0.00000        -0.000000      0.000000     -0.000000
      2.89249      5.38415     -0.11382        -0.000000      0.000000      0.000000
     -0.83272      0.74056      3.43346         0.003737     -0.005963      0.006261
      1.73833      6.52845      7.46802        -0.003737      0.005963     -0.006261
     -2.66197      4.30948      8.86396         0.012643      0.002337      0.001636
      3.56757      2.95954      2.03753        -0.012643     -0.002337     -0.001636
      2.94336      9.21550      1.83186         0.001943      0.000712      0.001121
     -2.03775     -1.94648      9.06963        -0.001943     -0.000712     -0.001121
      0.94565      0.41567      9.94760        -0.001208      0.000881      0.001449
      1.37920      1.94728      2.95480        -0.002253     -0.010663      0.004010
      0.51308      0.73956      6.55645        -0.000181      0.001545      0.001220
      0.39253      6.52946      4.34504         0.000181     -0.001545     -0.001220
     -0.04005      6.85335      0.95389         0.001208     -0.000881     -0.001449
     -0.47359      5.32174      7.94668         0.002253      0.010663     -0.004010
 -----------------------------------------------------------------------------------
    total drift:                               -0.000000      0.000000      0.000000
```

The levels, in eV, are:

```
on the mesh  k = 0.0000 0.5000 0.0000  highest filled 2.5375  lowest empty 3.4919
on the mesh  k = 0.5000 0.5000 0.5000  highest filled 2.3887  lowest empty 3.0169
```

The gap is 3.0169 − 2.5375 = 0.4794 eV.

The table follows the longest of each kind of bond that the unstrained crystal has, which are the contacts within 1.2 times an atom's nearest distance and under 1 Å longer than the sum of the covalent radii, or else under 1.1 times that sum, counting only a cation's distances to anions. Together, the steps are:

| strain (%) | stress (GPa) | energy (meV/atom) | volume (Å³/atom) | space group | gap on the mesh (eV) | longest Ga–F (Å) | longest Rh–F (Å) | longest Tl–F (Å) |
| --- | --- | --- | --- | --- | --- | --- | --- | --- |
| 0.00 | -0.002 | 0.00 | 15.453 | P-1 | 0.913 | 1.950 | 2.352 | 2.983 |
| 5.33 | 0.906 | 2.41 | 15.484 | P-1 | 0.864 | 1.950 | 2.357 | 2.968 |
| 10.62 | 1.692 | 9.13 | 15.533 | P-1 | 0.794 | 1.953 | 2.355 | 2.975 |
| 15.87 | 2.316 | 19.52 | 15.583 | P-1 | 0.712 | 1.956 | 2.349 | 3.160 |
| 21.10 | 2.720 | 32.60 | 15.616 | P-1 | 0.620 | 1.959 | 2.341 | 3.389 |
| 26.31 | 2.855 | 47.20 | 15.611 | P-1 | 0.469 | 1.969 | 2.373 | 3.633 |
| 32.68 | 1.210 | 53.77 | 15.776 | P-1 | 0.479 | 1.964 | 3.039 | 3.856 |

In the relaxed steps the other five stresses stay within 0.043 GPa of the unstrained cell's. The first step's rise in stress over its strain is 17.0 GPa, where the elastic tensor, calculated separately, gives 18.0 for a very small one. The work of a step is the mean of stress times volume at its two ends, times its logarithmic strain, summed over the components. Up to step 5 that comes to 46.7 meV per atom, against a rise in energy of 47.2.

The highest stress is 2.85 GPa, at step 5, so the peak lies at a strain between 21.1 and 32.7%. If the curve bends downwards, no step rises by more than the one before it, so the peak is at most 2 × 2.720 − 2.316 = 3.12 GPa. The strength is then 2.85 to 3.12 GPa. At step 6 the bond that has stretched most in proportion, which need not be the longest, is Tl–F, from 2.74 Å at rest to 3.86. By the last relaxed step a new bond has formed, Tl–F, from 3.31 Å at rest to 2.63, so the structure is rearranging and not only stretching. A contact that was no bond at rest counts as a new one once it comes from beyond 1.25 to within 1.15 times its atom's nearest distance at rest, or from beyond 1.5 to within 1.2, if it is then under 1 Å longer than the sum of the covalent radii.

### All the loads

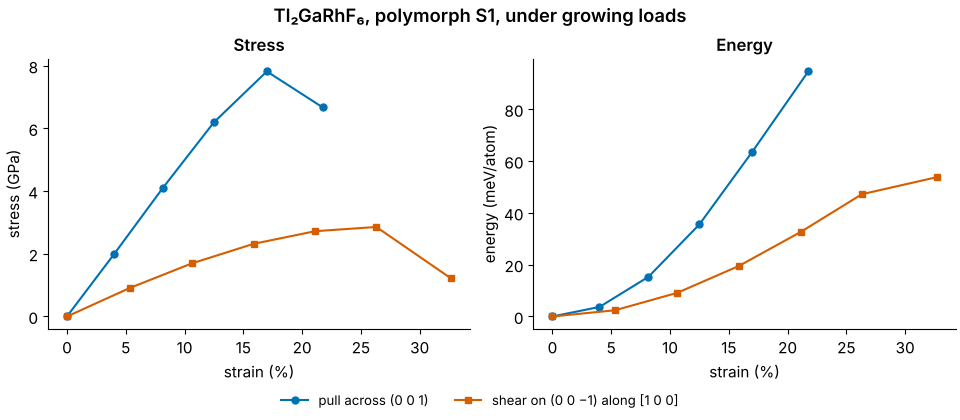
The stress (left) and the energy (right) of polymorph S1 along each load, with the other strains and the atoms relaxed at every step. A curve's peak, which lies near its highest point, is its ideal strength.

In the pull across (0 0 1), step 5 stopped short of the limits, with a force of 36 meV/Å. These strengths are for a perfect crystal at 0 K, with its symmetry kept, and along these loads alone. The weakest direction may be another, and vibrations and flaws would lower them all. Their ranges come from the steps' size alone, and leave out the k-mesh and the functional's error.

## Vibrations at the zone centre, in DFT: polymorph S1 of Tl2GaRhF6

### The relaxed cell

Frequencies are curvatures of the energy at its minimum, and a low one moves a lot with a small error in the structure. So the cell and the atoms were relaxed again with the settings that give the forces: r²SCAN+rVV10 in our DFT code, with projector-augmented waves up to 500 eV and a mesh of 5×3×3 k-points through Γ. All the runs here are without spin polarisation or spin–orbit coupling. Our DFT code's steps follow, between which the energy can also shift slightly as the basis follows the cell. The aim was forces under 0.004 eV/Å and stresses under 0.01 GPa.

| Step | Energy above the lowest (meV/atom) | Largest force component (eV/Å) | Pressure (GPa) |
| --- | --- | --- | --- |
| 1 | 0.243 | 0.0909 | -0.447 |
| 2 | 0.039 | 0.0356 | -0.038 |
| 3 | 0.017 | 0.0349 | 0.018 |
| 4 | 0.008 | 0.0122 | -0.016 |
| 5 | 0.001 | 0.0049 | 0.007 |
| 6 | 0.000 | 0.0009 | 0.000 |

The volume went from 15.461 to 15.405 Å³ per atom. The total energy at rest is -3797.3483 eV per atom, which compares only with runs of the same build and settings. The space group is P-1 and the point group -1. The gap on this mesh is 0.97 eV. The primitive cell that it returned, averaged over that symmetry, has these vectors, as rows in Å. They fix the Cartesian axes x, y and z of every tensor below:

```
 5.5419   0.0025  -0.0015
-0.6401  10.3640  -0.0027
-1.1219  -2.9272  10.7292
```

| Atom | Fractional coordinates in the primitive cell |
| --- | --- |
| F1 | 0.16625 0.34062 0.47103 |
| F2 | 0.83375 0.65938 0.52897 |
| F3 | 0.82283 0.10812 0.40881 |
| F4 | 0.17717 0.89188 0.59119 |
| F5 | 0.03470 0.01211 0.17454 |
| F6 | 0.96530 0.98789 0.82546 |
| F7 | 0.09993 0.14936 0.63336 |
| F8 | 0.90007 0.85064 0.36664 |
| F9 | 0.30060 0.59616 0.54070 |
| F10 | 0.69940 0.40384 0.45930 |
| F11 | 0.72176 0.96171 0.57540 |
| F12 | 0.27824 0.03829 0.42460 |
| F13 | 0.14088 0.83264 0.97165 |
| F14 | 0.85912 0.16736 0.02835 |
| F15 | 0.19990 0.55025 0.93738 |
| F16 | 0.80010 0.44975 0.06262 |
| F17 | 0.99483 0.50183 0.67264 |
| F18 | 0.00517 0.49817 0.32736 |
| F19 | 0.67608 0.57680 0.89294 |
| F20 | 0.32392 0.42320 0.10706 |
| F21 | 0.30498 0.08966 0.01820 |
| F22 | 0.69502 0.91034 0.98180 |
| F23 | 0.55271 0.66355 0.12475 |
| F24 | 0.44729 0.33645 0.87525 |
| Ga1 | 0.00000 0.50000 0.50000 |
| Ga2 | 0.00000 0.00000 0.50000 |
| Ga3 | 0.00000 0.00000 0.00000 |
| Ga4 | 0.50000 0.50000 0.00000 |
| Rh1 | 0.11657 0.18533 0.31531 |
| Rh2 | 0.88343 0.81467 0.68469 |
| Rh3 | 0.06865 0.67302 0.81591 |
| Rh4 | 0.93135 0.32698 0.18409 |
| Tl1 | 0.54055 0.93128 0.19710 |
| Tl2 | 0.45945 0.06872 0.80290 |
| Tl3 | 0.96691 0.31561 0.84429 |
| Tl4 | 0.50433 0.27095 0.23738 |
| Tl5 | 0.54705 0.24971 0.58415 |
| Tl6 | 0.45295 0.75029 0.41585 |
| Tl7 | 0.03309 0.68439 0.15571 |
| Tl8 | 0.49567 0.72905 0.76262 |

### Displaced cells and force constants

Each atom that symmetry doesn't relate to an earlier one was moved by 0.015 Å, in as many directions as its site's symmetry needs, and in both senses unless symmetry turns one into the other. That takes 120 cells, where there would be 240 without symmetry. Our DFT code returned these energies in eV (at zero smearing) and forces along x, y and z in eV/Å, with the shifts in Å:

```
at rest; energy -151893.932860
F1 0.00006 -0.00028 0.00015
F2 -0.00006 0.00028 -0.00015
F3 0.00057 0.00045 -0.00035
F4 -0.00057 -0.00045 0.00035
F5 -0.00014 0.00018 0.00062
F6 0.00014 -0.00018 -0.00062
F7 0.00006 -0.00021 -0.00049
F8 -0.00006 0.00021 0.00049
F9 0.00011 -0.00015 -0.00076
F10 -0.00011 0.00015 0.00076
F11 0.00005 -0.00038 0.00003
F12 -0.00005 0.00038 -0.00003
F13 0.00013 0.00046 -0.00037
F14 -0.00013 -0.00046 0.00037
F15 -0.00034 -0.00005 0.00026
F16 0.00034 0.00005 -0.00026
F17 -0.00012 0.00044 -0.00019
F18 0.00012 -0.00044 0.00019
F19 -0.00006 0.00036 -0.00009
F20 0.00006 -0.00036 0.00009
F21 -0.00028 -0.00014 0.00020
F22 0.00028 0.00014 -0.00020
F23 0.00018 -0.00054 -0.00040
F24 -0.00018 0.00054 0.00040
Ga1 0.00000 0.00000 0.00000
Ga2 0.00000 0.00000 0.00000
Ga3 0.00000 0.00000 0.00000
Ga4 0.00000 0.00000 0.00000
Rh1 -0.00002 0.00040 -0.00093
Rh2 0.00002 -0.00040 0.00093
Rh3 0.00095 -0.00003 0.00057
Rh4 -0.00095 0.00003 -0.00057
Tl1 0.00002 0.00024 0.00006
Tl2 -0.00002 -0.00024 -0.00006
Tl3 0.00017 0.00020 0.00063
Tl4 0.00093 0.00026 -0.00067
Tl5 -0.00028 0.00011 0.00004
Tl6 0.00028 -0.00011 -0.00004
Tl7 -0.00017 -0.00020 -0.00063
Tl8 -0.00093 -0.00026 0.00067

F1 moved by 0.01500 0.00001 0.00000; energy -151893.932243
F1 -0.08213 0.05274 -0.00181
F2 0.00073 -0.00185 -0.00108
F3 0.00192 0.00364 0.00101
F4 -0.00068 -0.00107 0.00040
F5 -0.00935 0.00045 -0.00075
F6 -0.00002 -0.00085 -0.00125
F7 0.00085 0.00013 -0.00105
F8 -0.00016 -0.00018 0.00055
F9 -0.00481 0.00064 -0.00068
F10 0.03019 -0.00137 0.00413
F11 0.00043 -0.00191 -0.00019
F12 -0.00016 0.00065 -0.00014
F13 0.00020 -0.00046 -0.00111
F14 -0.00030 -0.00062 0.00054
F15 -0.00037 0.00085 0.00019
F16 -0.00009 0.00097 -0.00074
F17 0.00195 -0.00346 -0.01071
F18 0.00028 -0.00566 0.01012
F19 0.00010 0.00100 -0.00045
F20 0.00027 0.00013 0.00014
F21 -0.00032 -0.00037 0.00014
F22 0.00007 -0.00024 -0.00080
F23 0.00023 -0.00056 -0.00031
F24 0.00012 0.00084 0.00072
Ga1 0.03428 -0.03828 -0.00663
Ga2 -0.00004 0.00104 0.00065
Ga3 -0.00025 0.00089 0.00153
Ga4 0.00013 -0.00129 -0.00003
Rh1 0.02329 -0.00198 0.00076
Rh2 0.00013 0.00097 0.00157
Rh3 0.00135 0.00151 0.00261
Rh4 -0.00102 -0.00029 -0.00006
Tl1 -0.00005 0.00075 0.00004
Tl2 0.00019 0.00054 -0.00025
Tl3 -0.00029 -0.00096 0.00075
Tl4 0.00070 -0.00207 -0.00629
Tl5 0.00310 -0.00569 0.00826
Tl6 0.00042 0.00132 -0.00037
Tl7 -0.00018 -0.00001 -0.00116
Tl8 -0.00069 0.00015 0.00175

F1 moved by -0.01500 -0.00001 0.00000; energy -151893.932234
F1 0.08352 -0.05677 0.00064
F2 -0.00083 0.00241 0.00078
F3 -0.00082 -0.00285 -0.00177
F4 -0.00045 0.00016 0.00030
F5 0.00901 -0.00008 0.00203
F6 0.00029 0.00049 0.00002
F7 -0.00071 -0.00055 0.00004
F8 0.00003 0.00060 0.00042
F9 0.00495 -0.00108 -0.00091
F10 -0.03107 0.00194 -0.00268
F11 -0.00033 0.00111 0.00023
F12 0.00007 0.00011 0.00005
F13 0.00005 0.00138 0.00038
F14 0.00004 -0.00027 0.00025
F15 -0.00030 -0.00094 0.00035
F16 0.00078 -0.00088 0.00026
F17 -0.00218 0.00439 0.01042
F18 0.00005 0.00476 -0.00977
F19 -0.00023 -0.00028 0.00028
F20 -0.00016 -0.00086 0.00007
F21 -0.00025 0.00009 0.00029
F22 0.00048 0.00051 0.00041
F23 0.00014 -0.00053 -0.00047
F24 -0.00047 0.00026 0.00010
Ga1 -0.03546 0.04143 0.00733
Ga2 0.00001 -0.00101 -0.00061
Ga3 0.00026 -0.00089 -0.00161
Ga4 -0.00015 0.00128 -0.00003
Rh1 -0.02306 0.00322 -0.00193
Rh2 -0.00008 -0.00176 0.00029
Rh3 0.00055 -0.00157 -0.00149
Rh4 -0.00085 0.00035 -0.00113
Tl1 0.00010 -0.00027 0.00008
Tl2 -0.00023 -0.00100 0.00010
Tl3 0.00062 0.00135 0.00047
Tl4 0.00118 0.00260 0.00494
Tl5 -0.00335 0.00573 -0.00794
Tl6 0.00015 -0.00151 0.00029
Tl7 -0.00016 -0.00039 -0.00011
Tl8 -0.00116 -0.00066 -0.00039

F1 moved by -0.00092 0.01497 0.00000; energy -151893.931481
F1 0.06262 -0.18106 -0.07764
F2 -0.00222 0.00349 0.00121
F3 0.00118 0.00339 0.00126
F4 -0.00061 0.00180 -0.00010
F5 0.00231 0.00246 0.01754
F6 0.00038 0.00122 0.00123
F7 -0.00055 0.00342 -0.00247
F8 0.00041 0.00207 0.00019
F9 0.01282 0.03308 0.01107
F10 -0.01640 -0.00577 -0.00325
F11 0.00038 0.00191 -0.00011
F12 -0.00027 0.00141 -0.00136
F13 -0.00030 0.00300 0.00222
F14 -0.00015 -0.00006 0.00152
F15 0.00000 -0.00172 0.00094
F16 0.00157 -0.00250 0.00191
F17 -0.00507 0.00327 0.01433
F18 -0.00575 0.01021 -0.02260
F19 -0.00043 -0.00127 0.00114
F20 -0.00063 -0.00233 0.00105
F21 -0.00079 -0.00002 0.00132
F22 0.00133 0.00126 0.00192
F23 0.00006 -0.00044 -0.00054
F24 -0.00037 0.00028 0.00050
Ga1 -0.04162 0.07061 0.01440
Ga2 -0.00008 -0.00608 0.00063
Ga3 0.00052 -0.00133 -0.00693
Ga4 -0.00045 0.00315 -0.00177
Rh1 -0.00395 0.06078 0.05313
Rh2 0.00005 -0.00334 -0.00024
Rh3 0.00007 -0.00202 -0.00300
Rh4 0.00031 0.00291 -0.00017
Tl1 0.00000 -0.00189 -0.00042
Tl2 0.00015 -0.00156 -0.00070
Tl3 0.00050 0.00203 0.00021
Tl4 0.00250 0.00143 0.00052
Tl5 -0.00359 0.00622 -0.00513
Tl6 -0.00157 -0.00557 0.00236
Tl7 -0.00008 -0.00065 0.00039
Tl8 -0.00226 -0.00180 -0.00454

F1 moved by 0.00092 -0.01497 0.00000; energy -151893.931522
F1 -0.05710 0.17447 0.07949
F2 0.00212 -0.00299 -0.00151
F3 -0.00013 -0.00256 -0.00203
F4 -0.00052 -0.00269 0.00081
F5 -0.00265 -0.00210 -0.01667
F6 -0.00011 -0.00157 -0.00246
F7 0.00066 -0.00392 0.00157
F8 -0.00053 -0.00164 0.00080
F9 -0.01215 -0.03235 -0.01219
F10 0.01610 0.00590 0.00474
F11 -0.00030 -0.00265 0.00016
F12 0.00020 -0.00066 0.00129
F13 0.00055 -0.00208 -0.00297
F14 -0.00011 -0.00083 -0.00076
F15 -0.00067 0.00161 -0.00042
F16 -0.00088 0.00258 -0.00240
F17 0.00476 -0.00244 -0.01454
F18 0.00582 -0.01078 0.02246
F19 0.00030 0.00197 -0.00131
F20 0.00075 0.00160 -0.00087
F21 0.00024 -0.00023 -0.00091
F22 -0.00079 -0.00098 -0.00233
F23 0.00030 -0.00065 -0.00026
F24 0.00001 0.00081 0.00029
Ga1 0.03606 -0.06358 -0.01261
Ga2 0.00009 0.00605 -0.00061
Ga3 -0.00052 0.00128 0.00693
Ga4 0.00044 -0.00313 0.00176
Rh1 0.00396 -0.06177 -0.05821
Rh2 0.00000 0.00252 0.00212
Rh3 0.00182 0.00197 0.00414
Rh4 -0.00221 -0.00279 -0.00094
Tl1 0.00005 0.00237 0.00053
Tl2 -0.00020 0.00107 0.00057
Tl3 -0.00016 -0.00163 0.00104
Tl4 -0.00065 -0.00088 -0.00186
Tl5 0.00320 -0.00612 0.00536
Tl6 0.00210 0.00531 -0.00241
Tl7 -0.00026 0.00025 -0.00164
Tl8 0.00039 0.00128 0.00584

F1 moved by -0.00151 -0.00393 0.01440; energy -151893.932087
F1 -0.00724 -0.03353 -0.11692
F2 -0.00046 0.00091 -0.00106
F3 0.00169 -0.00073 -0.00617
F4 -0.00005 -0.00071 -0.00040
F5 0.00091 0.01252 0.00645
F6 0.00008 -0.00008 0.00107
F7 0.00047 -0.00533 0.00064
F8 -0.00006 0.00014 -0.00088
F9 0.00208 0.00586 -0.00444
F10 -0.00205 0.00141 -0.00524
F11 0.00000 -0.00181 -0.00087
F12 -0.00041 0.00163 -0.00415
F13 -0.00018 0.00234 0.00243
F14 -0.00023 0.00042 0.00398
F15 0.00017 -0.00005 0.00175
F16 0.00121 -0.00188 0.00274
F17 -0.00592 0.00928 0.01298
F18 0.00462 -0.01032 0.00500
F19 -0.00028 -0.00006 0.00140
F20 -0.00064 -0.00221 0.00237
F21 -0.00122 -0.00009 0.00291
F22 0.00106 0.00063 0.00179
F23 0.00020 -0.00029 0.00019
F24 0.00020 0.00104 0.00223
Ga1 0.00662 -0.01300 0.01397
Ga2 -0.00071 0.00263 0.00568
Ga3 0.00060 -0.00116 -0.00860
Ga4 -0.00066 0.00114 -0.00486
Rh1 -0.00101 0.03291 0.09052
Rh2 -0.00009 -0.00078 0.00082
Rh3 0.00013 -0.00294 -0.00347
Rh4 -0.00117 0.00196 -0.00323
Tl1 0.00006 -0.00119 0.00030
Tl2 -0.00003 0.00065 -0.00275
Tl3 0.00067 0.00032 -0.00352
Tl4 0.00044 0.00180 0.00213
Tl5 0.00242 -0.00002 0.00566
Tl6 0.00016 -0.00046 0.00191
Tl7 0.00005 0.00017 -0.00155
Tl8 -0.00141 -0.00111 -0.00080

F1 moved by 0.00151 0.00393 -0.01440; energy -151893.932066
F1 0.00719 0.03730 0.12148
F2 0.00036 -0.00039 0.00074
F3 -0.00056 0.00170 0.00548
F4 -0.00107 -0.00021 0.00110
F5 -0.00122 -0.01249 -0.00527
F6 0.00019 -0.00028 -0.00232
F7 -0.00035 0.00478 -0.00158
F8 -0.00007 0.00027 0.00186
F9 -0.00197 -0.00646 0.00277
F10 0.00203 -0.00111 0.00677
F11 0.00009 0.00104 0.00092
F12 0.00034 -0.00090 0.00412
F13 0.00044 -0.00143 -0.00318
F14 -0.00004 -0.00132 -0.00323
F15 -0.00086 -0.00005 -0.00123
F16 -0.00053 0.00199 -0.00325
F17 0.00552 -0.00818 -0.01317
F18 -0.00453 0.00971 -0.00470
F19 0.00015 0.00078 -0.00158
F20 0.00076 0.00149 -0.00219
F21 0.00068 -0.00018 -0.00251
F22 -0.00052 -0.00037 -0.00221
F23 0.00017 -0.00079 -0.00097
F24 -0.00057 0.00005 -0.00144
Ga1 -0.00628 0.01243 -0.01389
Ga2 0.00072 -0.00258 -0.00565
Ga3 -0.00059 0.00115 0.00868
Ga4 0.00066 -0.00115 0.00485
Rh1 0.00085 -0.03547 -0.09655
Rh2 0.00013 0.00000 0.00106
Rh3 0.00175 0.00288 0.00459
Rh4 -0.00072 -0.00198 0.00198
Tl1 -0.00001 0.00169 -0.00019
Tl2 -0.00002 -0.00113 0.00263
Tl3 -0.00032 0.00008 0.00475
Tl4 0.00149 -0.00135 -0.00366
Tl5 -0.00291 0.00015 -0.00552
Tl6 0.00041 0.00030 -0.00201
Tl7 -0.00040 -0.00057 0.00029
Tl8 -0.00043 0.00060 0.00220

F3 moved by 0.01500 0.00001 0.00000; energy -151893.932144
F1 0.00143 0.00046 0.00166
F2 -0.00018 0.00023 0.00036
F3 -0.09655 0.02373 -0.01260
F4 -0.00074 -0.00150 0.00136
F5 0.00014 -0.00090 0.00014
F6 0.00011 -0.00050 -0.00090
F7 0.00440 0.00163 0.01161
F8 -0.00261 -0.00735 -0.00238
F9 0.00041 -0.00019 -0.00012
F10 -0.00001 -0.00145 0.00247
F11 -0.00163 0.00433 -0.00328
F12 0.02826 -0.00447 0.00014
F13 0.00070 0.00034 0.00014
F14 0.00022 -0.00242 -0.00186
F15 -0.00048 0.00037 -0.00041
F16 0.00098 0.00063 -0.00063
F17 -0.00030 0.00014 -0.00003
F18 0.00011 0.00076 0.00270
F19 -0.00016 0.00045 -0.00049
F20 0.00262 0.00299 -0.00277
F21 -0.00004 -0.00167 -0.00156
F22 -0.00110 -0.00095 0.00089
F23 0.00006 0.00218 0.00018
F24 -0.00015 0.00030 -0.00197
Ga1 0.00084 0.00116 -0.00287
Ga2 0.03347 -0.03224 0.02149
Ga3 0.00015 0.00322 0.00107
Ga4 -0.00057 -0.00233 0.00273
Rh1 0.03694 0.01203 -0.01016
Rh2 0.00080 -0.00062 0.00076
Rh3 0.00097 -0.00022 0.00078
Rh4 -0.00285 -0.00199 0.00122
Tl1 0.00113 0.00033 -0.00149
Tl2 -0.00069 -0.00049 0.00064
Tl3 0.00063 -0.00022 0.00175
Tl4 -0.00093 0.00681 -0.00709
Tl5 -0.00369 -0.00055 -0.00150
Tl6 -0.00020 -0.00070 -0.00042
Tl7 -0.00048 -0.00128 0.00005
Tl8 -0.00098 -0.00004 0.00038

F3 moved by -0.01500 -0.00001 0.00000; energy -151893.932144
F1 -0.00131 -0.00102 -0.00137
F2 0.00006 0.00033 -0.00065
F3 0.09437 -0.02213 0.01160
F4 -0.00041 0.00063 -0.00068
F5 -0.00043 0.00123 0.00114
F6 0.00017 0.00014 -0.00035
F7 -0.00439 -0.00208 -0.01260
F8 0.00239 0.00796 0.00344
F9 -0.00018 -0.00010 -0.00140
F10 -0.00020 0.00175 -0.00093
F11 0.00186 -0.00497 0.00323
F12 -0.02766 0.00487 -0.00011
F13 -0.00045 0.00057 -0.00089
F14 -0.00047 0.00149 0.00259
F15 -0.00021 -0.00045 0.00093
F16 -0.00028 -0.00053 0.00013
F17 0.00006 0.00076 -0.00034
F18 0.00013 -0.00163 -0.00230
F19 0.00005 0.00028 0.00032
F20 -0.00248 -0.00363 0.00290
F21 -0.00052 0.00138 0.00194
F22 0.00166 0.00123 -0.00130
F23 0.00031 -0.00326 -0.00097
F24 -0.00022 0.00078 0.00278
Ga1 -0.00085 -0.00115 0.00286
Ga2 -0.03264 0.03020 -0.02005
Ga3 -0.00015 -0.00319 -0.00108
Ga4 0.00055 0.00229 -0.00272
Rh1 -0.03503 -0.00994 0.00711
Rh2 -0.00074 -0.00021 0.00113
Rh3 0.00092 0.00015 0.00035
Rh4 0.00103 0.00201 -0.00234
Tl1 -0.00115 0.00015 0.00157
Tl2 0.00064 0.00002 -0.00073
Tl3 -0.00029 0.00063 -0.00047
Tl4 0.00279 -0.00616 0.00565
Tl5 0.00306 0.00081 0.00167
Tl6 0.00074 0.00047 0.00033
Tl7 0.00014 0.00085 -0.00134
Tl8 -0.00087 -0.00048 0.00097

F3 moved by -0.00092 0.01497 0.00000; energy -151893.932096
F1 0.00329 0.00289 -0.00001
F2 -0.00067 0.00249 0.00011
F3 0.02759 -0.10007 0.02966
F4 -0.00162 0.00149 -0.00260
F5 -0.00141 -0.00330 0.00025
F6 -0.00004 -0.00067 -0.00188
F7 -0.00459 -0.00708 -0.00934
F8 -0.00548 0.02901 0.01122
F9 0.00100 0.00215 -0.00046
F10 -0.00023 0.00383 0.00355
F11 0.00671 0.01211 -0.01320
F12 -0.01404 -0.00597 0.00289
F13 0.00051 -0.00028 -0.00011
F14 0.00010 -0.00309 -0.00237
F15 -0.00134 0.00189 -0.00017
F16 0.00113 0.00183 -0.00068
F17 0.00005 0.00163 0.00151
F18 0.00053 0.00245 0.00252
F19 0.00019 0.00143 -0.00033
F20 0.00205 0.00466 -0.00321
F21 -0.00044 -0.00232 -0.00241
F22 -0.00076 -0.00091 0.00030
F23 0.00031 0.00089 0.00044
F24 -0.00011 0.00032 0.00025
Ga1 -0.00130 -0.00651 -0.00433
Ga2 -0.01885 0.04542 -0.01861
Ga3 0.00011 0.00446 0.00220
Ga4 -0.00052 -0.00477 0.00195
Rh1 0.00359 0.02131 -0.00187
Rh2 0.00028 -0.00312 0.00294
Rh3 0.00072 -0.00151 0.00049
Rh4 0.00000 -0.00147 0.00116
Tl1 -0.00001 0.00467 -0.00099
Tl2 -0.00001 0.00092 0.00273
Tl3 -0.00037 0.00025 0.00216
Tl4 0.00394 -0.00201 -0.00049
Tl5 0.00144 0.00618 -0.00031
Tl6 -0.00155 -0.00481 0.00005
Tl7 0.00058 -0.00345 -0.00375
Tl8 -0.00079 -0.00094 0.00073

F3 moved by 0.00092 -0.01497 0.00000; energy -151893.932062
F1 -0.00301 -0.00336 0.00030
F2 0.00055 -0.00193 -0.00039
F3 -0.03014 0.10500 -0.03321
F4 0.00048 -0.00236 0.00332
F5 0.00108 0.00364 0.00100
F6 0.00031 0.00032 0.00065
F7 0.00465 0.00672 0.00824
F8 0.00562 -0.02959 -0.01056
F9 -0.00077 -0.00245 -0.00105
F10 -0.00004 -0.00339 -0.00199
F11 -0.00678 -0.01307 0.01354
F12 0.01399 0.00683 -0.00295
F13 -0.00026 0.00120 -0.00063
F14 -0.00036 0.00217 0.00312
F15 0.00067 -0.00201 0.00068
F16 -0.00045 -0.00173 0.00015
F17 -0.00029 -0.00074 -0.00187
F18 -0.00029 -0.00334 -0.00216
F19 -0.00032 -0.00073 0.00016
F20 -0.00194 -0.00537 0.00338
F21 -0.00012 0.00204 0.00280
F22 0.00130 0.00118 -0.00070
F23 0.00005 -0.00196 -0.00123
F24 -0.00026 0.00076 0.00054
Ga1 0.00127 0.00650 0.00432
Ga2 0.02195 -0.04920 0.02188
Ga3 -0.00011 -0.00446 -0.00221
Ga4 0.00052 0.00478 -0.00194
Rh1 -0.00326 -0.01997 -0.00024
Rh2 -0.00025 0.00233 -0.00110
Rh3 0.00117 0.00146 0.00064
Rh4 -0.00180 0.00158 -0.00229
Tl1 0.00003 -0.00421 0.00103
Tl2 -0.00002 -0.00142 -0.00285
Tl3 0.00072 0.00017 -0.00088
Tl4 -0.00201 0.00242 -0.00085
Tl5 -0.00202 -0.00592 0.00039
Tl6 0.00212 0.00461 -0.00014
Tl7 -0.00095 0.00306 0.00253
Tl8 -0.00106 0.00043 0.00060

F3 moved by -0.00151 -0.00393 0.01440; energy -151893.932198
F1 0.00035 0.00045 -0.00522
F2 0.00016 -0.00073 -0.00114
F3 -0.00913 0.05532 -0.07751
F4 0.00070 -0.00361 0.00131
F5 -0.00056 -0.00043 0.00279
F6 0.00012 -0.00061 0.00183
F7 0.01186 0.00023 0.02170
F8 0.00060 -0.00619 -0.00898
F9 -0.00018 -0.00037 -0.00184
F10 -0.00063 0.00026 -0.00397
F11 -0.00734 -0.01889 0.01222
F12 0.00583 0.00490 -0.00850
F13 0.00051 0.00186 0.00238
F14 -0.00043 0.00155 0.00455
F15 0.00094 -0.00086 0.00262
F16 -0.00060 -0.00018 0.00199
F17 0.00002 0.00112 -0.00095
F18 0.00009 -0.00241 -0.00410
F19 -0.00042 -0.00006 0.00170
F20 -0.00259 -0.00555 0.00521
F21 -0.00057 0.00045 0.00460
F22 -0.00003 -0.00008 0.00243
F23 -0.00030 0.00137 0.00065
F24 -0.00020 0.00164 0.00401
Ga1 0.00028 0.00035 0.00610
Ga2 0.01325 -0.02477 0.03393
Ga3 0.00008 -0.00169 -0.00628
Ga4 0.00053 0.00162 -0.00774
Rh1 -0.01225 -0.00932 0.01906
Rh2 -0.00049 0.00298 -0.00074
Rh3 0.00107 -0.00006 -0.00160
Rh4 -0.00102 0.00249 -0.00208
Tl1 0.00280 -0.00034 0.00285
Tl2 -0.00052 0.00107 -0.00567
Tl3 0.00105 -0.00126 -0.00505
Tl4 -0.00097 -0.00097 -0.00114
Tl5 -0.00155 -0.00298 0.00821
Tl6 0.00130 0.00300 0.00291
Tl7 -0.00061 0.00078 -0.00018
Tl8 -0.00114 -0.00009 -0.00038

F3 moved by 0.00151 0.00393 -0.01440; energy -151893.932222
F1 -0.00034 -0.00106 0.00552
F2 -0.00028 0.00129 0.00084
F3 0.00708 -0.05208 0.07536
F4 -0.00185 0.00273 -0.00065
F5 0.00036 0.00082 -0.00162
F6 0.00015 0.00025 -0.00306
F7 -0.01139 -0.00063 -0.02223
F8 -0.00077 0.00686 0.01000
F9 0.00041 0.00008 0.00031
F10 0.00043 0.00001 0.00551
F11 0.00727 0.01771 -0.01191
F12 -0.00615 -0.00412 0.00842
F13 -0.00026 -0.00095 -0.00313
F14 0.00018 -0.00247 -0.00381
F15 -0.00162 0.00076 -0.00210
F16 0.00129 0.00028 -0.00249
F17 -0.00026 -0.00023 0.00056
F18 0.00014 0.00153 0.00449
F19 0.00030 0.00077 -0.00187
F20 0.00271 0.00486 -0.00505
F21 0.00003 -0.00072 -0.00420
F22 0.00057 0.00034 -0.00281
F23 0.00067 -0.00248 -0.00145
F24 -0.00016 -0.00056 -0.00322
Ga1 -0.00028 -0.00033 -0.00609
Ga2 -0.01097 0.02167 -0.03220
Ga3 -0.00007 0.00170 0.00627
Ga4 -0.00054 -0.00163 0.00774
Rh1 0.01336 0.01094 -0.02190
Rh2 0.00051 -0.00377 0.00261
Rh3 0.00082 0.00001 0.00274
Rh4 -0.00077 -0.00243 0.00090
Tl1 -0.00288 0.00073 -0.00293
Tl2 0.00047 -0.00155 0.00555
Tl3 -0.00069 0.00166 0.00631
Tl4 0.00290 0.00154 -0.00015
Tl5 0.00079 0.00333 -0.00789
Tl6 -0.00075 -0.00324 -0.00298
Tl7 0.00028 -0.00120 -0.00111
Tl8 -0.00072 -0.00042 0.00173

F5 moved by 0.01500 0.00001 0.00000; energy -151893.932516
F1 -0.00915 0.00163 0.00081
F2 -0.00021 0.00051 -0.00015
F3 0.00085 -0.00077 -0.00109
F4 -0.00060 -0.00063 0.00030
F5 -0.04569 -0.01151 -0.00452
F6 -0.00028 -0.00049 -0.00056
F7 0.00005 -0.00036 -0.00049
F8 0.00081 -0.00005 0.00087
F9 0.00055 0.00044 -0.00062
F10 -0.00015 0.00033 0.00081
F11 0.00008 -0.00056 -0.00012
F12 0.00084 0.00024 -0.00007
F13 0.00047 -0.00316 -0.00495
F14 0.00028 -0.00716 0.00343
F15 -0.00039 0.00011 0.00033
F16 0.00027 0.00098 -0.00022
F17 -0.00023 0.00065 0.00021
F18 0.00008 -0.00007 0.00012
F19 -0.00003 0.00056 0.00001
F20 0.00023 0.00020 -0.00006
F21 0.00866 0.00839 -0.01047
F22 0.00857 0.00417 0.01091
F23 -0.00006 -0.00029 -0.00029
F24 -0.00014 0.00068 0.00038
Ga1 0.00034 -0.00159 -0.00008
Ga2 -0.00019 0.00027 0.00019
Ga3 0.00889 0.00197 -0.00126
Ga4 -0.00017 -0.00086 -0.00010
Rh1 0.02128 0.00609 0.00430
Rh2 0.00002 -0.00024 0.00101
Rh3 0.00127 0.00016 0.00112
Rh4 -0.00073 -0.00091 -0.00123
Tl1 0.00583 0.00050 0.00064
Tl2 -0.00083 0.00006 0.00082
Tl3 0.00034 0.00019 0.00047
Tl4 0.00102 0.00174 0.00065
Tl5 -0.00039 0.00035 -0.00016
Tl6 0.00033 -0.00027 0.00038
Tl7 -0.00042 -0.00063 -0.00088
Tl8 -0.00139 -0.00070 -0.00042

F5 moved by -0.01500 -0.00001 0.00000; energy -151893.932518
F1 0.00922 -0.00220 -0.00054
F2 0.00010 0.00004 -0.00014
F3 0.00027 0.00170 0.00048
F4 -0.00054 -0.00027 0.00043
F5 0.04569 0.01257 0.00573
F6 0.00055 0.00014 -0.00065
F7 0.00008 -0.00005 -0.00047
F8 -0.00090 0.00046 0.00017
F9 -0.00033 -0.00076 -0.00089
F10 -0.00007 -0.00003 0.00071
F11 0.00001 -0.00020 0.00019
F12 -0.00094 0.00055 0.00007
F13 -0.00028 0.00414 0.00422
F14 -0.00044 0.00618 -0.00269
F15 -0.00030 -0.00022 0.00017
F16 0.00041 -0.00092 -0.00030
F17 -0.00001 0.00023 -0.00059
F18 0.00015 -0.00085 0.00024
F19 -0.00009 0.00015 -0.00020
F20 -0.00012 -0.00094 0.00024
F21 -0.00922 -0.00851 0.01064
F22 -0.00802 -0.00391 -0.01159
F23 0.00043 -0.00087 -0.00055
F24 -0.00022 0.00040 0.00042
Ga1 -0.00035 0.00165 0.00011
Ga2 0.00018 -0.00028 -0.00025
Ga3 -0.00896 -0.00221 0.00188
Ga4 0.00017 0.00091 0.00013
Rh1 -0.02148 -0.00577 -0.00650
Rh2 0.00003 -0.00057 0.00084
Rh3 0.00061 -0.00022 0.00000
Rh4 -0.00114 0.00103 0.00012
Tl1 -0.00586 -0.00020 -0.00045
Tl2 0.00079 -0.00055 -0.00096
Tl3 0.00001 0.00023 0.00079
Tl4 0.00087 -0.00118 -0.00199
Tl5 -0.00015 -0.00016 0.00025
Tl6 0.00023 0.00008 -0.00050
Tl7 0.00007 0.00025 -0.00035
Tl8 -0.00046 0.00018 0.00177

F5 moved by -0.00092 0.01497 0.00000; energy -151893.932044
F1 0.00091 0.00188 0.01393
F2 -0.00072 0.00162 0.00026
F3 -0.00053 -0.00302 -0.00206
F4 -0.00088 -0.00096 -0.00026
F5 -0.00971 -0.11029 -0.02844
F6 -0.00015 -0.00131 -0.00090
F7 -0.00005 -0.00120 -0.00086
F8 0.00023 0.00108 -0.00303
F9 0.00108 0.00206 -0.00009
F10 -0.00036 0.00076 0.00181
F11 0.00031 -0.00135 -0.00058
F12 -0.00031 -0.00329 -0.00222
F13 -0.00348 0.00624 0.01174
F14 -0.00447 0.00856 -0.00769
F15 -0.00072 0.00116 0.00133
F16 0.00034 0.00458 -0.00079
F17 -0.00012 0.00219 0.00208
F18 0.00028 0.00279 0.00122
F19 -0.00003 0.00120 0.00026
F20 0.00048 0.00252 -0.00099
F21 0.00745 0.00062 -0.00734
F22 0.00457 -0.00318 0.00634
F23 0.00026 0.00098 0.00054
F24 -0.00011 0.00094 0.00044
Ga1 0.00250 -0.00681 -0.00346
Ga2 0.00029 0.00362 0.00334
Ga3 0.00084 0.02259 -0.03089
Ga4 0.00026 -0.00421 -0.00046
Rh1 0.00732 0.07863 0.04704
Rh2 0.00021 -0.00018 0.00081
Rh3 -0.00005 -0.00279 -0.00262
Rh4 -0.00116 -0.00314 0.00064
Tl1 -0.00169 0.00195 0.00112
Tl2 -0.00016 0.00083 0.00130
Tl3 -0.00016 -0.00099 0.00089
Tl4 0.00080 0.00090 0.00038
Tl5 -0.00126 0.00190 -0.00109
Tl6 -0.00009 -0.00164 0.00134
Tl7 -0.00094 -0.00453 -0.00222
Tl8 -0.00100 -0.00071 -0.00080

F5 moved by 0.00092 -0.01497 0.00000; energy -151893.932053
F1 -0.00076 -0.00248 -0.01329
F2 0.00060 -0.00106 -0.00054
F3 0.00164 0.00390 0.00130
F4 -0.00025 0.00005 0.00098
F5 0.00862 0.10757 0.02566
F6 0.00042 0.00096 -0.00030
F7 0.00017 0.00077 -0.00012
F8 -0.00038 -0.00068 0.00407
F9 -0.00084 -0.00234 -0.00142
F10 0.00012 -0.00047 -0.00030
F11 -0.00022 0.00060 0.00065
F12 0.00022 0.00403 0.00216
F13 0.00377 -0.00526 -0.01262
F14 0.00409 -0.00928 0.00818
F15 0.00004 -0.00127 -0.00083
F16 0.00032 -0.00452 0.00025
F17 -0.00013 -0.00129 -0.00243
F18 -0.00005 -0.00369 -0.00085
F19 -0.00009 -0.00048 -0.00045
F20 -0.00035 -0.00325 0.00115
F21 -0.00801 -0.00100 0.00773
F22 -0.00385 0.00360 -0.00661
F23 0.00010 -0.00204 -0.00133
F24 -0.00026 0.00014 0.00035
Ga1 -0.00247 0.00675 0.00344
Ga2 -0.00028 -0.00362 -0.00339
Ga3 -0.00080 -0.02314 0.03090
Ga4 -0.00026 0.00421 0.00049
Rh1 -0.00670 -0.07450 -0.04510
Rh2 -0.00017 -0.00063 0.00104
Rh3 0.00194 0.00273 0.00374
Rh4 -0.00073 0.00333 -0.00169
Tl1 0.00177 -0.00148 -0.00093
Tl2 0.00012 -0.00130 -0.00146
Tl3 0.00051 0.00141 0.00038
Tl4 0.00108 -0.00031 -0.00164
Tl5 0.00069 -0.00167 0.00116
Tl6 0.00064 0.00142 -0.00144
Tl7 0.00061 0.00412 0.00100
Tl8 -0.00086 0.00018 0.00211

F5 moved by -0.00151 -0.00393 0.01440; energy -151893.931337
F1 -0.00043 0.01545 0.00671
F2 -0.00048 0.00163 0.00184
F3 0.00030 0.00115 0.00230
F4 -0.00074 -0.00153 0.00260
F5 0.00248 0.00151 -0.20944
F6 0.00030 -0.00013 0.00354
F7 0.00032 -0.00081 0.00158
F8 -0.00135 -0.00215 0.00276
F9 0.00092 0.00156 0.00129
F10 -0.00064 0.00038 0.00183
F11 -0.00047 -0.00147 0.00200
F12 0.00091 -0.00025 0.00459
F13 -0.00631 0.01497 0.01339
F14 0.00794 -0.02128 0.00247
F15 -0.00065 0.00055 -0.00119
F16 -0.00095 0.00229 -0.00249
F17 -0.00005 0.00195 0.00318
F18 0.00003 0.00054 0.00069
F19 0.00015 0.00154 -0.00119
F20 0.00090 0.00106 -0.00192
F21 -0.02247 -0.01635 0.01127
F22 0.01867 0.00852 0.01240
F23 0.00016 -0.00089 -0.00133
F24 -0.00017 -0.00049 -0.00019
Ga1 0.00289 -0.00549 -0.00412
Ga2 0.00103 0.00275 -0.00610
Ga3 -0.00132 -0.01916 0.09570
Ga4 0.00057 -0.00133 0.00380
Rh1 0.00208 0.02125 0.05715
Rh2 0.00043 -0.00096 -0.00207
Rh3 -0.00025 -0.00373 -0.00327
Rh4 -0.00133 -0.00031 0.00279
Tl1 -0.00074 -0.00057 0.00788
Tl2 0.00032 0.00178 -0.00526
Tl3 0.00031 0.00145 0.00044
Tl4 0.00049 -0.00156 0.00159
Tl5 -0.00108 0.00080 -0.00287
Tl6 0.00017 0.00036 -0.00154
Tl7 -0.00051 -0.00083 0.00202
Tl8 -0.00143 -0.00219 -0.00282

F5 moved by 0.00151 0.00393 -0.01440; energy -151893.931260
F1 0.00054 -0.01569 -0.00637
F2 0.00036 -0.00108 -0.00215
F3 0.00076 -0.00018 -0.00287
F4 -0.00039 0.00063 -0.00190
F5 -0.00302 -0.00581 0.22192
F6 -0.00003 -0.00023 -0.00474
F7 -0.00020 0.00039 -0.00256
F8 0.00117 0.00250 -0.00174
F9 -0.00068 -0.00184 -0.00282
F10 0.00041 -0.00008 -0.00033
F11 0.00055 0.00071 -0.00196
F12 -0.00092 0.00102 -0.00447
F13 0.00677 -0.01446 -0.01446
F14 -0.00842 0.02084 -0.00179
F15 -0.00003 -0.00065 0.00173
F16 0.00166 -0.00219 0.00201
F17 -0.00019 -0.00108 -0.00358
F18 0.00021 -0.00143 -0.00034
F19 -0.00028 -0.00084 0.00104
F20 -0.00078 -0.00178 0.00211
F21 0.02257 0.01651 -0.01117
F22 -0.01857 -0.00846 -0.01302
F23 0.00020 -0.00018 0.00056
F24 -0.00019 0.00159 0.00100
Ga1 -0.00289 0.00550 0.00418
Ga2 -0.00103 -0.00275 0.00611
Ga3 0.00123 0.02154 -0.10832
Ga4 -0.00058 0.00133 -0.00386
Rh1 -0.00187 -0.01870 -0.05713
Rh2 -0.00039 0.00015 0.00396
Rh3 0.00216 0.00372 0.00444
Rh4 -0.00057 0.00034 -0.00399
Tl1 0.00076 0.00106 -0.00779
Tl2 -0.00038 -0.00228 0.00518
Tl3 0.00004 -0.00106 0.00081
Tl4 0.00137 0.00204 -0.00301
Tl5 0.00052 -0.00060 0.00297
Tl6 0.00039 -0.00057 0.00149
Tl7 0.00016 0.00042 -0.00331
Tl8 -0.00042 0.00169 0.00419

F7 moved by 0.01500 0.00001 0.00000; energy -151893.932534
F1 0.00083 -0.00084 0.00050
F2 -0.00016 0.00076 -0.00002
F3 0.00502 -0.00394 0.01099
F4 -0.00313 -0.00604 -0.00077
F5 -0.00016 0.00006 0.00086
F6 0.00099 0.00018 -0.00176
F7 -0.04355 -0.01657 -0.01095
F8 -0.00073 0.00043 0.00118
F9 0.00010 0.00009 -0.00101
F10 0.00114 0.00365 -0.00196
F11 0.01446 0.01661 0.00350
F12 0.00356 -0.00136 -0.01239
F13 0.00020 0.00013 -0.00037
F14 0.00030 0.00031 0.00086
F15 -0.00135 -0.00099 -0.00020
F16 0.00117 -0.00001 -0.00172
F17 0.00037 0.00100 0.00054
F18 0.00037 -0.00014 -0.00015
F19 0.00010 -0.00017 0.00028
F20 -0.00012 -0.00015 -0.00018
F21 -0.00138 -0.00031 0.00129
F22 0.00086 -0.00059 0.00053
F23 0.00016 -0.00070 -0.00041
F24 0.00014 0.00136 0.00112
Ga1 -0.00146 -0.00102 -0.00003
Ga2 0.01659 0.01179 0.01336
Ga3 -0.00028 0.00042 -0.00015
Ga4 0.00016 -0.00028 -0.00038
Rh1 0.00195 0.00035 -0.00129
Rh2 0.00170 -0.00273 0.00162
Rh3 0.00064 0.00001 0.00016
Rh4 -0.00095 -0.00065 -0.00020
Tl1 -0.00044 0.00042 -0.00065
Tl2 0.00040 -0.00121 -0.00019
Tl3 0.00207 -0.00082 -0.00292
Tl4 0.00091 0.00028 -0.00032
Tl5 0.00135 0.00167 0.00166
Tl6 -0.00081 -0.00131 -0.00058
Tl7 -0.00017 -0.00001 -0.00057
Tl8 -0.00089 0.00032 0.00072

F7 moved by -0.01500 -0.00001 0.00000; energy -151893.932536
F1 -0.00073 0.00028 -0.00021
F2 0.00004 -0.00018 -0.00027
F3 -0.00377 0.00477 -0.01176
F4 0.00187 0.00537 0.00144
F5 -0.00012 0.00029 0.00039
F6 -0.00071 -0.00053 0.00050
F7 0.04298 0.01600 0.00993
F8 0.00062 0.00001 -0.00018
F9 0.00013 -0.00037 -0.00052
F10 -0.00133 -0.00326 0.00341
F11 -0.01450 -0.01771 -0.00360
F12 -0.00382 0.00202 0.01226
F13 0.00005 0.00078 -0.00037
F14 -0.00055 -0.00123 -0.00010
F15 0.00067 0.00090 0.00072
F16 -0.00049 0.00012 0.00120
F17 -0.00060 -0.00009 -0.00090
F18 -0.00013 -0.00075 0.00052
F19 -0.00022 0.00089 -0.00044
F20 0.00025 -0.00056 0.00036
F21 0.00081 0.00003 -0.00087
F22 -0.00031 0.00085 -0.00092
F23 0.00020 -0.00039 -0.00037
F24 -0.00047 -0.00027 -0.00030
Ga1 0.00141 0.00097 0.00003
Ga2 -0.01621 -0.01162 -0.01323
Ga3 0.00028 -0.00040 0.00016
Ga4 -0.00017 0.00027 0.00037
Rh1 -0.00199 0.00050 -0.00062
Rh2 -0.00170 0.00188 0.00026
Rh3 0.00125 -0.00008 0.00096
Rh4 -0.00094 0.00070 -0.00093
Tl1 0.00049 0.00007 0.00075
Tl2 -0.00032 0.00065 0.00019
Tl3 -0.00173 0.00128 0.00429
Tl4 0.00094 0.00024 -0.00101
Tl5 -0.00144 -0.00126 -0.00155
Tl6 0.00138 0.00107 0.00049
Tl7 -0.00017 -0.00040 -0.00070
Tl8 -0.00096 -0.00084 0.00063

F7 moved by -0.00092 0.01497 0.00000; energy -151893.932092
F1 0.00036 0.00349 -0.00414
F2 -0.00045 0.00208 0.00024
F3 0.00219 -0.00610 -0.00219
F4 -0.00792 0.02824 0.00063
F5 -0.00029 -0.00081 -0.00031
F6 -0.00018 0.00066 -0.00274
F7 -0.01300 -0.10252 -0.07737
F8 0.00019 0.00009 0.00282
F9 0.00086 0.00212 -0.00044
F10 0.00026 0.00271 -0.00067
F11 0.01686 0.01052 0.00237
F12 -0.00759 -0.00586 0.00910
F13 0.00006 0.00042 -0.00065
F14 -0.00047 -0.00267 0.00041
F15 -0.00025 0.00305 0.00006
F16 -0.00087 0.00170 0.00301
F17 0.00000 0.00348 0.00154
F18 0.00027 0.00065 0.00004
F19 0.00015 0.00289 -0.00066
F20 0.00020 0.00006 0.00113
F21 0.00025 -0.00067 -0.00095
F22 0.00002 0.00014 -0.00098
F23 0.00020 0.00031 0.00049
F24 -0.00043 0.00056 0.00195
Ga1 0.00014 -0.00734 -0.00014
Ga2 0.01183 0.06751 0.06010
Ga3 0.00001 0.00160 0.00266
Ga4 0.00057 -0.00388 -0.00188
Rh1 -0.00066 0.00339 0.00149
Rh2 -0.00331 -0.00524 0.00349
Rh3 0.00100 -0.00291 0.00036
Rh4 -0.00097 0.00038 -0.00162
Tl1 0.00005 0.00086 -0.00044
Tl2 -0.00070 0.00511 0.00269
Tl3 0.00020 -0.00062 -0.00116
Tl4 0.00095 0.00076 0.00024
Tl5 0.00037 0.00258 0.00456
Tl6 0.00089 -0.00294 -0.00237
Tl7 -0.00023 -0.00172 -0.00196
Tl8 -0.00058 -0.00209 0.00130

F7 moved by 0.00092 -0.01497 0.00000; energy -151893.932082
F1 -0.00021 -0.00396 0.00432
F2 0.00032 -0.00152 -0.00053
F3 -0.00097 0.00693 0.00164
F4 0.00708 -0.03011 -0.00006
F5 0.00002 0.00116 0.00155
F6 0.00044 -0.00103 0.00153
F7 0.01414 0.10553 0.08130
F8 -0.00031 0.00039 -0.00181
F9 -0.00062 -0.00241 -0.00108
F10 -0.00051 -0.00244 0.00220
F11 -0.01704 -0.01135 -0.00238
F12 0.00742 0.00670 -0.00904
F13 0.00019 0.00050 -0.00008
F14 0.00021 0.00174 0.00036
F15 -0.00045 -0.00317 0.00045
F16 0.00154 -0.00159 -0.00351
F17 -0.00025 -0.00257 -0.00190
F18 -0.00004 -0.00154 0.00032
F19 -0.00027 -0.00219 0.00049
F20 -0.00008 -0.00078 -0.00095
F21 -0.00079 0.00040 0.00135
F22 0.00053 0.00013 0.00059
F23 0.00016 -0.00139 -0.00128
F24 0.00007 0.00054 -0.00113
Ga1 -0.00012 0.00731 0.00017
Ga2 -0.01300 -0.07007 -0.06514
Ga3 -0.00001 -0.00160 -0.00267
Ga4 -0.00057 0.00386 0.00186
Rh1 0.00064 -0.00253 -0.00336
Rh2 0.00341 0.00445 -0.00166
Rh3 0.00088 0.00285 0.00075
Rh4 -0.00092 -0.00032 0.00048
Tl1 0.00000 -0.00038 0.00053
Tl2 0.00074 -0.00563 -0.00272
Tl3 0.00018 0.00101 0.00241
Tl4 0.00090 -0.00023 -0.00159
Tl5 -0.00094 -0.00230 -0.00446
Tl6 -0.00036 0.00271 0.00231
Tl7 -0.00012 0.00131 0.00069
Tl8 -0.00128 0.00157 0.00004

F7 moved by -0.00151 -0.00393 0.01440; energy -151893.932152
F1 -0.00062 -0.00313 0.00173
F2 0.00012 -0.00054 -0.00171
F3 0.01110 -0.00503 0.01969
F4 -0.00113 0.00299 -0.00659
F5 -0.00010 0.00010 0.00281
F6 0.00046 -0.00388 0.00146
F7 -0.00095 -0.04632 -0.11022
F8 0.00060 0.00250 0.00151
F9 0.00006 -0.00043 -0.00202
F10 0.00003 -0.00062 0.00082
F11 0.00385 0.00344 -0.00666
F12 -0.01729 0.00269 0.02180
F13 0.00041 0.00001 0.00048
F14 0.00010 -0.00025 0.00393
F15 0.00122 0.00325 0.00198
F16 -0.00057 0.00019 0.00536
F17 -0.00013 0.00048 -0.00227
F18 0.00018 -0.00080 0.00029
F19 -0.00049 0.00199 0.00036
F20 -0.00035 -0.00158 0.00270
F21 -0.00070 -0.00040 0.00290
F22 -0.00002 -0.00133 0.00239
F23 0.00018 0.00089 0.00105
F24 -0.00143 0.00158 0.00162
Ga1 -0.00075 0.00304 0.00234
Ga2 0.00967 0.03659 0.06923
Ga3 -0.00034 0.00196 -0.00576
Ga4 0.00038 -0.00230 -0.00485
Rh1 0.00239 0.00417 -0.00638
Rh2 -0.00002 0.00068 0.00413
Rh3 0.00087 -0.00101 0.00118
Rh4 -0.00130 0.00125 -0.00400
Tl1 0.00022 -0.00079 -0.00445
Tl2 -0.00096 0.00114 -0.00010
Tl3 -0.00257 -0.00004 0.00322
Tl4 0.00049 0.00124 -0.00285
Tl5 -0.00243 0.00121 0.00541
Tl6 0.00036 -0.00188 0.00065
Tl7 -0.00002 -0.00149 -0.00294
Tl8 -0.00051 0.00045 0.00178

F7 moved by 0.00151 0.00393 -0.01440; energy -151893.932154
F1 0.00075 0.00264 -0.00144
F2 -0.00023 0.00109 0.00141
F3 -0.01030 0.00599 -0.02080
F4 -0.00006 -0.00363 0.00728
F5 -0.00017 0.00026 -0.00157
F6 -0.00019 0.00342 -0.00265
F7 0.00192 0.04919 0.11250
F8 -0.00073 -0.00206 -0.00047
F9 0.00017 0.00013 0.00050
F10 -0.00028 0.00088 0.00074
F11 -0.00356 -0.00400 0.00673
F12 0.01763 -0.00215 -0.02236
F13 -0.00016 0.00089 -0.00124
F14 -0.00035 -0.00066 -0.00316
F15 -0.00188 -0.00330 -0.00145
F16 0.00123 -0.00007 -0.00582
F17 -0.00011 0.00041 0.00187
F18 0.00006 -0.00009 0.00010
F19 0.00036 -0.00123 -0.00054
F20 0.00047 0.00087 -0.00251
F21 0.00016 0.00014 -0.00250
F22 0.00057 0.00158 -0.00278
F23 0.00018 -0.00197 -0.00182
F24 0.00104 -0.00048 -0.00080
Ga1 0.00076 -0.00302 -0.00235
Ga2 -0.01069 -0.04034 -0.07213
Ga3 0.00032 -0.00194 0.00573
Ga4 -0.00036 0.00226 0.00482
Rh1 -0.00244 -0.00339 0.00451
Rh2 0.00005 -0.00151 -0.00219
Rh3 0.00102 0.00094 -0.00002
Rh4 -0.00059 -0.00119 0.00283
Tl1 -0.00017 0.00129 0.00457
Tl2 0.00096 -0.00165 0.00010
Tl3 0.00276 0.00061 -0.00171
Tl4 0.00136 -0.00073 0.00148
Tl5 0.00195 -0.00093 -0.00536
Tl6 0.00020 0.00164 -0.00076
Tl7 -0.00033 0.00107 0.00166
Tl8 -0.00133 -0.00096 -0.00040

F9 moved by 0.01500 0.00001 0.00000; energy -151893.931607
F1 -0.00476 0.01198 0.00511
F2 0.03025 -0.01388 -0.00298
F3 0.00086 0.00136 -0.00039
F4 -0.00047 -0.00055 -0.00022
F5 0.00030 0.00117 0.00178
F6 0.00010 -0.00041 -0.00123
F7 0.00005 0.00053 -0.00034
F8 0.00116 0.00067 0.00091
F9 -0.16531 -0.07946 -0.03204
F10 0.00427 -0.00071 0.00021
F11 0.00050 -0.00028 0.00113
F12 -0.00063 0.00239 0.00005
F13 0.00018 -0.00013 -0.00146
F14 -0.00026 0.00108 0.00140
F15 -0.00037 -0.00049 -0.00005
F16 0.00054 -0.00101 -0.00008
F17 0.01145 0.01007 -0.02037
F18 0.00374 0.00272 0.01930
F19 0.00014 -0.00074 -0.00015
F20 -0.00017 -0.00104 0.00033
F21 -0.00051 0.00031 0.00032
F22 0.00176 0.00160 0.00112
F23 0.00006 -0.00118 -0.00141
F24 -0.00029 0.00061 0.00042
Ga1 0.11866 0.06319 0.03165
Ga2 0.00007 -0.00180 -0.00100
Ga3 -0.00076 -0.00165 -0.00051
Ga4 0.00018 0.00175 0.00021
Rh1 -0.00064 -0.00176 -0.00289
Rh2 0.00159 0.00395 0.00643
Rh3 0.00045 0.00347 0.00388
Rh4 -0.00082 -0.00253 -0.00329
Tl1 -0.00015 -0.00091 0.00065
Tl2 0.00012 -0.00106 -0.00028
Tl3 0.00012 -0.00033 0.00136
Tl4 0.00058 0.00016 -0.00091
Tl5 -0.00028 -0.00024 0.00021
Tl6 -0.00151 0.00228 -0.00384
Tl7 0.00023 0.00130 -0.00047
Tl8 -0.00044 -0.00046 -0.00256

F9 moved by -0.01500 -0.00001 0.00000; energy -151893.931549
F1 0.00500 -0.01244 -0.00476
F2 -0.03101 0.01492 0.00271
F3 0.00027 -0.00046 -0.00032
F4 -0.00065 -0.00036 0.00092
F5 -0.00058 -0.00081 -0.00053
F6 0.00018 0.00007 0.00001
F7 0.00008 -0.00096 -0.00064
F8 -0.00132 -0.00026 0.00007
F9 0.17647 0.08628 0.03401
F10 -0.00435 0.00096 0.00129
F11 -0.00042 -0.00049 -0.00110
F12 0.00053 -0.00163 -0.00010
F13 0.00007 0.00105 0.00072
F14 0.00000 -0.00199 -0.00065
F15 -0.00031 0.00038 0.00058
F16 0.00014 0.00111 -0.00043
F17 -0.01184 -0.00946 0.02041
F18 -0.00345 -0.00362 -0.01918
F19 -0.00026 0.00146 -0.00002
F20 0.00029 0.00032 -0.00016
F21 -0.00004 -0.00058 0.00008
F22 -0.00122 -0.00133 -0.00152
F23 0.00030 0.00010 0.00062
F24 -0.00007 0.00047 0.00037
Ga1 -0.12925 -0.07050 -0.03529
Ga2 -0.00007 0.00180 0.00100
Ga3 0.00077 0.00165 0.00049
Ga4 -0.00019 -0.00174 -0.00021
Rh1 0.00060 0.00255 0.00099
Rh2 -0.00157 -0.00479 -0.00458
Rh3 0.00144 -0.00355 -0.00281
Rh4 -0.00107 0.00259 0.00215
Tl1 0.00020 0.00139 -0.00053
Tl2 -0.00017 0.00057 0.00016
Tl3 0.00023 0.00075 -0.00011
Tl4 0.00128 0.00035 -0.00044
Tl5 -0.00025 0.00046 -0.00012
Tl6 0.00213 -0.00249 0.00379
Tl7 -0.00057 -0.00170 -0.00079
Tl8 -0.00136 -0.00005 0.00389

F9 moved by -0.00092 0.01497 0.00000; energy -151893.932225
F1 0.00112 0.03128 0.01507
F2 -0.00353 -0.00486 -0.00047
F3 0.00051 0.00269 0.00003
F4 -0.00220 0.00313 0.00132
F5 0.00044 0.00235 0.00297
F6 0.00032 0.00046 -0.00016
F7 0.00029 0.00202 -0.00014
F8 0.00333 0.00298 0.00082
F9 -0.07080 -0.08901 -0.01456
F10 -0.00119 0.00084 0.00181
F11 0.00031 0.00116 0.00185
F12 -0.00014 0.00390 0.00027
F13 0.00006 0.00032 -0.00119
F14 -0.00024 0.00096 0.00141
F15 -0.00013 -0.00132 -0.00021
F16 0.00070 -0.00202 -0.00003
F17 0.01147 0.00356 -0.01715
F18 0.00269 -0.00388 0.00882
F19 0.00000 -0.00159 -0.00025
F20 -0.00036 -0.00186 0.00052
F21 -0.00039 0.00072 0.00057
F22 0.00143 0.00137 -0.00006
F23 0.00004 -0.00152 -0.00260
F24 -0.00036 0.00043 -0.00004
Ga1 0.04969 0.04384 0.01360
Ga2 0.00023 -0.00681 -0.00161
Ga3 -0.00051 -0.00219 -0.00137
Ga4 0.00015 0.00333 0.00116
Rh1 -0.00010 -0.00422 -0.00659
Rh2 0.00238 -0.00011 0.00125
Rh3 0.00075 0.00402 0.00532
Rh4 -0.00124 -0.00009 -0.00284
Tl1 -0.00014 -0.00218 0.00137
Tl2 -0.00002 -0.00168 -0.00069
Tl3 0.00016 -0.00004 0.00184
Tl4 0.00106 -0.00065 -0.00345
Tl5 0.00084 -0.00503 0.00079
Tl6 0.00241 0.01438 -0.01353
Tl7 0.00019 0.00177 0.00077
Tl8 0.00078 0.00353 0.00540

F9 moved by 0.00092 -0.01497 0.00000; energy -151893.932228
F1 -0.00118 -0.03275 -0.01520
F2 0.00354 0.00523 0.00014
F3 0.00063 -0.00178 -0.00075
F4 0.00101 -0.00390 -0.00059
F5 -0.00071 -0.00200 -0.00176
F6 -0.00005 -0.00083 -0.00110
F7 -0.00017 -0.00244 -0.00083
F8 -0.00340 -0.00254 0.00018
F9 0.07332 0.08911 0.01449
F10 0.00101 -0.00050 -0.00029
F11 -0.00024 -0.00193 -0.00178
F12 0.00005 -0.00313 -0.00032
F13 0.00019 0.00059 0.00042
F14 -0.00001 -0.00187 -0.00066
F15 -0.00056 0.00122 0.00071
F16 -0.00002 0.00212 -0.00050
F17 -0.01183 -0.00261 0.01685
F18 -0.00238 0.00308 -0.00822
F19 -0.00012 0.00231 0.00007
F20 0.00048 0.00114 -0.00035
F21 -0.00017 -0.00099 -0.00018
F22 -0.00088 -0.00111 -0.00038
F23 0.00032 0.00042 0.00177
F24 -0.00001 0.00065 0.00083
Ga1 -0.05229 -0.04410 -0.01432
Ga2 -0.00021 0.00679 0.00159
Ga3 0.00051 0.00219 0.00141
Ga4 -0.00014 -0.00331 -0.00113
Rh1 0.00004 0.00503 0.00479
Rh2 -0.00229 -0.00064 0.00066
Rh3 0.00116 -0.00409 -0.00418
Rh4 -0.00065 0.00010 0.00168
Tl1 0.00018 0.00264 -0.00120
Tl2 -0.00003 0.00119 0.00057
Tl3 0.00019 0.00044 -0.00057
Tl4 0.00078 0.00115 0.00209
Tl5 -0.00142 0.00524 -0.00071
Tl6 -0.00152 -0.01389 0.01278
Tl7 -0.00054 -0.00216 -0.00201
Tl8 -0.00260 -0.00407 -0.00401

F9 moved by -0.00151 -0.00393 0.01440; energy -151893.932377
F1 0.00042 0.00127 -0.00486
F2 0.00071 -0.00046 -0.00642
F3 0.00116 0.00009 -0.00138
F4 0.00149 0.00139 -0.00365
F5 -0.00020 0.00015 0.00213
F6 0.00014 0.00070 0.00069
F7 -0.00023 -0.00058 -0.00180
F8 -0.00364 -0.00210 -0.00029
F9 0.00674 0.01616 -0.06118
F10 -0.00085 0.00106 -0.00198
F11 -0.00141 0.00006 -0.00452
F12 0.00036 -0.00159 -0.00139
F13 -0.00042 0.00184 0.00315
F14 -0.00047 0.00117 0.00265
F15 -0.00004 -0.00101 0.00256
F16 0.00089 0.00004 0.00144
F17 -0.01327 -0.00893 0.00891
F18 0.00926 0.00557 0.01712
F19 -0.00095 -0.00256 0.00266
F20 -0.00014 -0.00070 0.00169
F21 0.00008 0.00012 0.00181
F22 0.00099 0.00214 0.00518
F23 0.00036 0.00032 0.00262
F24 -0.00022 0.00067 0.00122
Ga1 0.00161 -0.00252 0.01828
Ga2 0.00032 0.00141 0.00555
Ga3 -0.00023 -0.00270 -0.00431
Ga4 -0.00008 0.00128 -0.00604
Rh1 -0.00017 0.00019 -0.00043
Rh2 -0.00080 -0.00199 0.00563
Rh3 -0.00195 0.00056 0.00152
Rh4 -0.00066 -0.00318 -0.00442
Tl1 0.00051 0.00150 -0.00366
Tl2 0.00023 -0.00136 -0.00027
Tl3 0.00036 0.00141 -0.00072
Tl4 0.00093 -0.00039 -0.00145
Tl5 -0.00021 0.00154 0.00229
Tl6 -0.00111 -0.01254 0.01584
Tl7 -0.00022 -0.00029 -0.00457
Tl8 0.00069 0.00227 0.01043

F9 moved by 0.00151 0.00393 -0.01440; energy -151893.932399
F1 -0.00033 -0.00146 0.00532
F2 -0.00054 0.00081 0.00606
F3 -0.00003 0.00084 0.00067
F4 -0.00260 -0.00231 0.00435
F5 -0.00006 0.00023 -0.00085
F6 0.00013 -0.00106 -0.00194
F7 0.00036 0.00018 0.00082
F8 0.00357 0.00254 0.00128
F9 -0.00755 -0.01799 0.05898
F10 0.00062 -0.00074 0.00352
F11 0.00152 -0.00078 0.00460
F12 -0.00046 0.00238 0.00134
F13 0.00066 -0.00092 -0.00389
F14 0.00022 -0.00207 -0.00190
F15 -0.00065 0.00090 -0.00205
F16 -0.00020 0.00005 -0.00196
F17 0.01268 0.00956 -0.00931
F18 -0.00929 -0.00661 -0.01694
F19 0.00080 0.00326 -0.00283
F20 0.00026 -0.00003 -0.00150
F21 -0.00063 -0.00037 -0.00140
F22 -0.00041 -0.00184 -0.00554
F23 0.00000 -0.00142 -0.00341
F24 -0.00015 0.00041 -0.00042
Ga1 -0.00082 0.00295 -0.01798
Ga2 -0.00035 -0.00145 -0.00558
Ga3 0.00022 0.00266 0.00430
Ga4 0.00008 -0.00125 0.00603
Rh1 0.00012 0.00056 -0.00152
Rh2 0.00081 0.00125 -0.00368
Rh3 0.00377 -0.00054 -0.00022
Rh4 -0.00125 0.00324 0.00327
Tl1 -0.00047 -0.00104 0.00379
Tl2 -0.00027 0.00086 0.00016
Tl3 -0.00001 -0.00100 0.00198
Tl4 0.00093 0.00089 0.00006
Tl5 -0.00033 -0.00137 -0.00219
Tl6 0.00200 0.01325 -0.01643
Tl7 -0.00012 -0.00010 0.00331
Tl8 -0.00224 -0.00247 -0.00833

F11 moved by 0.01500 0.00001 0.00000; energy -151893.931751
F1 0.00044 0.00009 0.00024
F2 -0.00017 0.00004 -0.00060
F3 -0.00122 0.00708 -0.00632
F4 0.02776 -0.01302 0.00626
F5 -0.00010 0.00045 0.00017
F6 0.00102 -0.00040 0.00036
F7 0.01464 0.01788 0.00987
F8 0.00359 -0.00713 -0.01941
F9 0.00057 0.00016 -0.00215
F10 -0.00069 0.00002 0.00109
F11 -0.14932 -0.02952 0.04486
F12 0.00504 -0.00028 0.00038
F13 -0.00010 0.00103 0.00014
F14 -0.00022 -0.00071 0.00017
F15 0.00136 -0.00083 0.00103
F16 0.00005 0.00026 0.00000
F17 -0.00017 0.00029 -0.00077
F18 0.00053 0.00016 0.00054
F19 0.00012 0.00038 0.00002
F20 0.00024 -0.00024 0.00032
F21 0.00109 0.00068 -0.00207
F22 0.00002 0.00040 -0.00040
F23 0.00046 -0.00056 0.00050
F24 -0.00012 -0.00048 0.00020
Ga1 -0.00023 -0.00060 0.00096
Ga2 0.09003 0.03274 -0.04156
Ga3 -0.00057 -0.00090 0.00024
Ga4 -0.00036 0.00002 -0.00050
Rh1 -0.00145 -0.00037 -0.00013
Rh2 0.01460 -0.00659 0.00492
Rh3 -0.00379 -0.00137 0.00075
Rh4 -0.00096 -0.00021 -0.00077
Tl1 0.00099 0.00042 0.00085
Tl2 -0.00227 0.00034 0.00048
Tl3 0.00102 -0.00018 -0.00093
Tl4 0.00114 -0.00018 -0.00039
Tl5 -0.00117 0.00129 -0.00049
Tl6 0.00037 -0.00087 0.00189
Tl7 -0.00108 0.00045 0.00015
Tl8 -0.00107 0.00027 0.00014

F11 moved by -0.01500 -0.00001 0.00000; energy -151893.931793
F1 -0.00032 -0.00064 0.00006
F2 0.00006 0.00052 0.00033
F3 0.00227 -0.00623 0.00566
F4 -0.02818 0.01162 -0.00536
F5 -0.00017 -0.00009 0.00108
F6 -0.00075 0.00002 -0.00162
F7 -0.01432 -0.01789 -0.01065
F8 -0.00379 0.00747 0.02019
F9 -0.00035 -0.00045 0.00064
F10 0.00047 0.00028 0.00043
F11 0.14076 0.02560 -0.04031
F12 -0.00526 0.00109 -0.00048
F13 0.00036 -0.00014 -0.00091
F14 -0.00002 -0.00020 0.00058
F15 -0.00206 0.00081 -0.00058
F16 0.00063 -0.00015 -0.00052
F17 -0.00006 0.00061 0.00042
F18 -0.00029 -0.00105 -0.00016
F19 -0.00025 0.00034 -0.00020
F20 -0.00012 -0.00047 -0.00015
F21 -0.00168 -0.00097 0.00251
F22 0.00054 -0.00014 0.00000
F23 -0.00010 -0.00052 -0.00131
F24 -0.00025 0.00160 0.00060
Ga1 0.00023 0.00060 -0.00099
Ga2 -0.08201 -0.02909 0.03676
Ga3 0.00057 0.00094 -0.00021
Ga4 0.00039 -0.00005 0.00052
Rh1 0.00143 0.00117 -0.00174
Rh2 -0.01434 0.00550 -0.00293
Rh3 0.00561 0.00124 0.00045
Rh4 -0.00093 0.00026 -0.00037
Tl1 -0.00095 0.00007 -0.00073
Tl2 0.00220 -0.00084 -0.00065
Tl3 -0.00067 0.00057 0.00219
Tl4 0.00071 0.00070 -0.00097
Tl5 0.00057 -0.00109 0.00059
Tl6 0.00010 0.00064 -0.00195
Tl7 0.00073 -0.00086 -0.00139
Tl8 -0.00076 -0.00076 0.00118

F11 moved by -0.00092 0.01497 0.00000; energy -151893.932390
F1 -0.00148 0.00189 -0.00092
F2 0.00020 0.00136 0.00152
F3 0.00536 0.01298 -0.01513
F4 -0.00699 -0.00628 0.00233
F5 -0.00032 -0.00083 -0.00077
F6 -0.00008 -0.00380 -0.00239
F7 0.01642 0.01069 0.00784
F8 -0.00201 -0.00565 0.00243
F9 0.00020 0.00140 0.00018
F10 0.00194 0.00381 -0.00013
F11 -0.01909 -0.06331 0.01684
F12 -0.00107 0.00002 -0.00257
F13 0.00066 -0.00238 -0.00324
F14 0.00005 -0.00138 0.00006
F15 -0.00340 0.00934 -0.00510
F16 -0.00021 0.00215 -0.00022
F17 0.00051 0.00369 0.00387
F18 0.00068 0.00154 0.00113
F19 -0.00039 0.00252 -0.00065
F20 0.00042 0.00191 -0.00080
F21 -0.00144 -0.00143 0.00075
F22 0.00060 -0.00118 -0.00128
F23 0.00025 -0.00082 -0.00030
F24 -0.00024 0.00203 0.00208
Ga1 -0.00051 -0.00666 -0.00394
Ga2 0.01246 0.02421 -0.00513
Ga3 -0.00043 0.00467 0.00272
Ga4 0.00229 -0.00527 0.00083
Rh1 -0.00327 -0.00126 0.00219
Rh2 -0.00493 0.02469 -0.01014
Rh3 -0.00106 -0.00772 0.00223
Rh4 -0.00088 -0.00162 -0.00052
Tl1 0.00033 0.00247 0.00302
Tl2 0.00000 0.00261 -0.00231
Tl3 0.00001 -0.00357 -0.00320
Tl4 0.00142 -0.00066 0.00045
Tl5 0.00065 -0.00471 0.00176
Tl6 0.00320 0.00552 0.00595
Tl7 -0.00101 -0.00089 0.00022
Tl8 0.00116 -0.00009 0.00033

F11 moved by 0.00092 -0.01497 0.00000; energy -151893.932394
F1 0.00158 -0.00244 0.00118
F2 -0.00035 -0.00077 -0.00180
F3 -0.00411 -0.01195 0.01419
F4 0.00576 0.00557 -0.00172
F5 0.00005 0.00118 0.00201
F6 0.00033 0.00351 0.00110
F7 -0.01604 -0.01110 -0.00876
F8 0.00180 0.00622 -0.00120
F9 0.00005 -0.00166 -0.00173
F10 -0.00215 -0.00349 0.00163
F11 0.01789 0.06394 -0.01730
F12 0.00094 0.00068 0.00253
F13 -0.00041 0.00332 0.00253
F14 -0.00030 0.00046 0.00067
F15 0.00276 -0.00958 0.00571
F16 0.00090 -0.00204 -0.00029
F17 -0.00076 -0.00280 -0.00429
F18 -0.00044 -0.00243 -0.00076
F19 0.00029 -0.00180 0.00048
F20 -0.00030 -0.00263 0.00098
F21 0.00090 0.00117 -0.00038
F22 -0.00006 0.00146 0.00088
F23 0.00012 -0.00026 -0.00047
F24 -0.00011 -0.00098 -0.00129
Ga1 0.00051 0.00660 0.00397
Ga2 -0.01183 -0.02431 0.00483
Ga3 0.00043 -0.00471 -0.00271
Ga4 -0.00233 0.00529 -0.00086
Rh1 0.00321 0.00209 -0.00406
Rh2 0.00568 -0.02715 0.01299
Rh3 0.00304 0.00774 -0.00100
Rh4 -0.00101 0.00168 -0.00061
Tl1 -0.00030 -0.00198 -0.00294
Tl2 -0.00005 -0.00309 0.00224
Tl3 0.00034 0.00401 0.00446
Tl4 0.00044 0.00118 -0.00178
Tl5 -0.00121 0.00503 -0.00163
Tl6 -0.00286 -0.00598 -0.00633
Tl7 0.00068 0.00046 -0.00154
Tl8 -0.00307 -0.00046 0.00106

F11 moved by -0.00151 -0.00393 0.01440; energy -151893.932127
F1 0.00022 -0.00103 -0.00053
F2 -0.00022 -0.00126 -0.00505
F3 -0.00353 -0.01644 0.01224
F4 -0.00214 0.00542 -0.00857
F5 -0.00024 -0.00019 0.00285
F6 0.00005 -0.00134 0.00374
F7 -0.00256 -0.00274 -0.00956
F8 -0.01163 0.01047 0.02507
F9 0.00111 0.00123 -0.00481
F10 -0.00052 -0.00052 -0.00032
F11 0.06035 0.03831 -0.08491
F12 0.00001 -0.00189 0.00008
F13 -0.00036 0.00219 0.00347
F14 -0.00028 0.00089 0.00258
F15 0.00209 -0.00643 0.00795
F16 0.00113 -0.00004 0.00139
F17 -0.00011 -0.00144 -0.00364
F18 0.00052 0.00009 -0.00046
F19 0.00020 -0.00107 0.00191
F20 -0.00038 -0.00143 0.00218
F21 -0.00102 -0.00046 0.00458
F22 -0.00033 -0.00011 0.00267
F23 0.00046 0.00051 0.00193
F24 -0.00006 0.00169 0.00086
Ga1 -0.00113 0.00154 0.00561
Ga2 -0.04473 -0.02141 0.04096
Ga3 0.00163 -0.00092 -0.00670
Ga4 -0.00209 0.00130 -0.00570
Rh1 0.00335 0.00303 -0.00310
Rh2 0.00010 -0.01073 0.02245
Rh3 0.00368 0.00254 -0.00756
Rh4 -0.00108 -0.00007 -0.00231
Tl1 -0.00114 0.00092 -0.00545
Tl2 0.00020 -0.00151 0.00021
Tl3 0.00026 0.00069 0.00069
Tl4 0.00039 0.00065 -0.00204
Tl5 -0.00106 0.00210 0.00320
Tl6 0.00042 -0.00102 0.00823
Tl7 0.00094 -0.00178 -0.00575
Tl8 -0.00251 0.00027 0.00162

F11 moved by 0.00151 0.00393 -0.01440; energy -151893.932115
F1 -0.00009 0.00047 0.00084
F2 0.00008 0.00181 0.00470
F3 0.00478 0.01775 -0.01321
F4 0.00080 -0.00619 0.00920
F5 -0.00004 0.00055 -0.00159
F6 0.00027 0.00091 -0.00484
F7 0.00252 0.00216 0.00850
F8 0.01190 -0.01034 -0.02464
F9 -0.00088 -0.00153 0.00327
F10 0.00028 0.00080 0.00186
F11 -0.06476 -0.03930 0.08604
F12 -0.00014 0.00263 -0.00008
F13 0.00061 -0.00126 -0.00420
F14 0.00002 -0.00180 -0.00182
F15 -0.00276 0.00626 -0.00736
F16 -0.00045 0.00014 -0.00191
F17 -0.00013 0.00231 0.00325
F18 -0.00027 -0.00097 0.00085
F19 -0.00032 0.00178 -0.00208
F20 0.00050 0.00071 -0.00200
F21 0.00045 0.00018 -0.00413
F22 0.00088 0.00037 -0.00307
F23 -0.00009 -0.00160 -0.00270
F24 -0.00030 -0.00059 -0.00007
Ga1 0.00114 -0.00153 -0.00558
Ga2 0.04883 0.02277 -0.04208
Ga3 -0.00161 0.00092 0.00667
Ga4 0.00207 -0.00129 0.00568
Rh1 -0.00343 -0.00223 0.00123
Rh2 0.00029 0.00907 -0.01981
Rh3 -0.00168 -0.00268 0.00858
Rh4 -0.00081 0.00011 0.00117
Tl1 0.00120 -0.00042 0.00557
Tl2 -0.00031 0.00105 -0.00021
Tl3 0.00009 -0.00027 0.00060
Tl4 0.00146 -0.00014 0.00068
Tl5 0.00051 -0.00183 -0.00315
Tl6 0.00006 0.00063 -0.00840
Tl7 -0.00129 0.00138 0.00448
Tl8 0.00062 -0.00081 -0.00024

F13 moved by 0.01500 0.00001 0.00000; energy -151893.932294
F1 0.00013 -0.00070 -0.00028
F2 -0.00023 0.00025 -0.00026
F3 0.00114 0.00087 0.00023
F4 -0.00023 -0.00021 0.00015
F5 0.00025 -0.00343 -0.00713
F6 0.00053 -0.00443 0.00676
F7 0.00014 -0.00027 -0.00020
F8 0.00037 -0.00011 0.00069
F9 0.00016 -0.00021 -0.00134
F10 -0.00024 0.00003 0.00035
F11 -0.00018 0.00014 -0.00035
F12 -0.00015 0.00054 -0.00014
F13 -0.07538 0.05021 -0.00020
F14 -0.00005 -0.00215 -0.00015
F15 -0.00024 -0.00132 -0.00055
F16 0.00062 -0.00009 -0.00001
F17 -0.00851 -0.00002 -0.00148
F18 0.00014 -0.00040 -0.00037
F19 -0.00010 0.00038 0.00035
F20 -0.00010 -0.00050 0.00032
F21 -0.00274 0.00446 0.00133
F22 0.03150 -0.00534 -0.00101
F23 0.00028 -0.00093 0.00002
F24 -0.00009 0.00026 0.00035
Ga1 -0.00022 0.00025 0.00144
Ga2 -0.00033 -0.00021 -0.00022
Ga3 0.03273 -0.04080 -0.00657
Ga4 -0.00072 0.00119 -0.00032
Rh1 -0.00011 0.00152 0.00037
Rh2 -0.00018 0.00005 0.00182
Rh3 0.02362 0.00196 0.01270
Rh4 -0.00085 0.00052 -0.00015
Tl1 -0.00184 -0.00058 0.00047
Tl2 -0.00054 -0.00015 -0.00058
Tl3 0.00037 0.00102 0.00054
Tl4 0.00092 0.00027 -0.00044
Tl5 -0.00008 0.00024 0.00008
Tl6 0.00035 -0.00006 0.00008
Tl7 0.00066 0.00088 -0.00264
Tl8 -0.00079 -0.00314 -0.00368

F13 moved by -0.01500 -0.00001 0.00000; energy -151893.932286
F1 -0.00001 0.00015 0.00058
F2 0.00011 0.00032 -0.00001
F3 0.00000 0.00004 -0.00092
F4 -0.00091 -0.00071 0.00057
F5 -0.00049 0.00379 0.00839
F6 -0.00019 0.00408 -0.00801
F7 -0.00001 -0.00016 -0.00078
F8 -0.00048 0.00052 0.00030
F9 0.00005 -0.00009 -0.00020
F10 0.00002 0.00028 0.00117
F11 0.00027 -0.00090 0.00042
F12 0.00005 0.00021 0.00010
F13 0.07648 -0.05230 -0.00159
F14 -0.00019 0.00124 0.00090
F15 -0.00046 0.00119 0.00104
F16 0.00007 0.00019 -0.00051
F17 0.00825 0.00090 0.00111
F18 0.00010 -0.00049 0.00075
F19 -0.00004 0.00033 -0.00053
F20 0.00022 -0.00022 -0.00015
F21 0.00208 -0.00479 -0.00096
F22 -0.03173 0.00602 0.00069
F23 0.00010 -0.00019 -0.00080
F24 -0.00027 0.00083 0.00044
Ga1 0.00024 -0.00025 -0.00148
Ga2 0.00033 0.00023 0.00020
Ga3 -0.03313 0.04316 0.00705
Ga4 0.00072 -0.00115 0.00032
Rh1 0.00006 -0.00071 -0.00224
Rh2 0.00026 -0.00085 0.00001
Rh3 -0.02145 -0.00167 -0.01101
Rh4 -0.00105 -0.00047 -0.00099
Tl1 0.00190 0.00106 -0.00041
Tl2 0.00050 -0.00035 0.00047
Tl3 -0.00002 -0.00061 0.00073
Tl4 0.00094 0.00025 -0.00090
Tl5 -0.00047 -0.00003 0.00000
Tl6 0.00020 -0.00015 -0.00017
Tl7 -0.00099 -0.00127 0.00136
Tl8 -0.00105 0.00262 0.00508

F13 moved by -0.00092 0.01497 0.00000; energy -151893.931503
F1 -0.00086 0.00223 0.00272
F2 -0.00023 0.00066 0.00085
F3 0.00041 -0.00033 0.00085
F4 -0.00254 -0.00322 0.00150
F5 -0.00385 0.00591 0.01766
F6 -0.00665 0.00872 -0.02159
F7 -0.00027 -0.00027 -0.00102
F8 0.00067 -0.00192 0.00019
F9 -0.00047 -0.00031 0.00061
F10 0.00142 0.00167 0.00304
F11 0.00065 -0.00323 0.00114
F12 -0.00029 -0.00057 0.00110
F13 0.05877 -0.17942 -0.07047
F14 -0.00182 0.00368 0.00165
F15 -0.00046 0.00351 0.00085
F16 0.00030 0.00233 -0.00031
F17 0.00233 0.00255 0.01604
F18 0.00029 0.00195 0.00152
F19 0.00001 0.00176 -0.00145
F20 0.00019 0.00186 -0.00059
F21 0.01328 0.02808 0.00648
F22 -0.01855 -0.00377 -0.00124
F23 0.00049 -0.00121 -0.00092
F24 -0.00022 0.00214 0.00061
Ga1 0.00095 -0.00148 -0.00700
Ga2 0.00049 0.00347 -0.00128
Ga3 -0.03843 0.08024 0.01487
Ga4 0.00075 -0.00445 0.00145
Rh1 -0.00052 -0.00243 -0.00473
Rh2 0.00340 0.00225 0.00089
Rh3 -0.00606 0.05303 0.03950
Rh4 -0.00079 -0.00357 -0.00222
Tl1 0.00018 0.00436 -0.00310
Tl2 -0.00161 -0.00135 0.00633
Tl3 -0.00015 -0.00322 0.00117
Tl4 -0.00014 -0.00220 -0.00462
Tl5 -0.00071 -0.00090 -0.00052
Tl6 0.00037 0.00084 -0.00089
Tl7 -0.00128 0.00185 -0.00244
Tl8 0.00091 0.00073 0.00333

F13 moved by 0.00092 -0.01497 0.00000; energy -151893.931527
F1 0.00098 -0.00279 -0.00242
F2 0.00010 -0.00009 -0.00113
F3 0.00070 0.00122 -0.00157
F4 0.00140 0.00231 -0.00080
F5 0.00348 -0.00557 -0.01614
F6 0.00673 -0.00882 0.01988
F7 0.00040 -0.00016 0.00003
F8 -0.00081 0.00236 0.00081
F9 0.00071 0.00003 -0.00211
F10 -0.00166 -0.00137 -0.00152
F11 -0.00055 0.00245 -0.00108
F12 0.00021 0.00132 -0.00115
F13 -0.05315 0.17313 0.07079
F14 0.00158 -0.00464 -0.00092
F15 -0.00020 -0.00381 -0.00043
F16 0.00038 -0.00222 -0.00021
F17 -0.00262 -0.00163 -0.01676
F18 -0.00005 -0.00285 -0.00113
F19 -0.00011 -0.00102 0.00127
F20 -0.00007 -0.00257 0.00077
F21 -0.01337 -0.02747 -0.00586
F22 0.01899 0.00384 0.00082
F23 -0.00012 0.00012 0.00013
F24 -0.00014 -0.00105 0.00018
Ga1 -0.00095 0.00143 0.00698
Ga2 -0.00048 -0.00345 0.00128
Ga3 0.03310 -0.07181 -0.01295
Ga4 -0.00078 0.00442 -0.00144
Rh1 0.00048 0.00324 0.00286
Rh2 -0.00335 -0.00296 0.00103
Rh3 0.00788 -0.05499 -0.04112
Rh4 -0.00110 0.00362 0.00109
Tl1 -0.00012 -0.00386 0.00327
Tl2 0.00154 0.00087 -0.00641
Tl3 0.00050 0.00362 0.00009
Tl4 0.00198 0.00271 0.00323
Tl5 0.00016 0.00112 0.00060
Tl6 0.00018 -0.00106 0.00079
Tl7 0.00092 -0.00238 0.00129
Tl8 -0.00277 -0.00123 -0.00201

F13 moved by -0.00151 -0.00393 0.01440; energy -151893.932156
F1 -0.00042 0.00156 0.00292
F2 0.00014 0.00130 0.00353
F3 0.00104 0.00090 0.00215
F4 -0.00223 -0.00253 0.00330
F5 -0.00368 0.01068 0.01378
F6 0.00472 -0.00931 0.00433
F7 0.00015 -0.00047 0.00040
F8 0.00016 0.00087 0.00417
F9 -0.00077 -0.00093 0.00213
F10 0.00047 0.00081 0.00287
F11 0.00042 -0.00243 0.00293
F12 -0.00016 0.00030 0.00179
F13 -0.00486 -0.02533 -0.10434
F14 -0.00019 -0.00018 -0.00120
F15 -0.00146 0.00051 -0.00429
F16 -0.00093 -0.00157 -0.00299
F17 0.00171 0.01296 0.00574
F18 -0.00015 -0.00181 0.00305
F19 0.00080 0.00215 -0.00350
F20 0.00046 -0.00071 -0.00121
F21 0.00033 0.00088 -0.00512
F22 -0.00282 0.00203 -0.00642
F23 -0.00056 -0.00156 -0.00224
F24 -0.00026 0.00009 -0.00068
Ga1 0.00152 -0.00103 -0.00991
Ga2 -0.00005 0.00154 -0.00598
Ga3 0.00465 -0.01255 0.01517
Ga4 0.00067 -0.00007 0.00611
Rh1 -0.00105 -0.00262 -0.00459
Rh2 0.00183 0.00140 -0.00237
Rh3 0.00286 0.02323 0.07542
Rh4 -0.00090 0.00058 -0.00002
Tl1 -0.00064 0.00003 -0.00107
Tl2 0.00010 0.00122 0.00137
Tl3 -0.00010 -0.00034 0.00257
Tl4 0.00073 -0.00055 -0.00139
Tl5 -0.00062 -0.00069 -0.00159
Tl6 0.00011 0.00107 -0.00396
Tl7 0.00048 -0.00038 0.00392
Tl8 -0.00148 0.00094 0.00519

F13 moved by 0.00151 0.00393 -0.01440; energy -151893.932160
F1 0.00054 -0.00212 -0.00262
F2 -0.00027 -0.00073 -0.00382
F3 0.00010 0.00002 -0.00285
F4 0.00109 0.00162 -0.00256
F5 0.00329 -0.01005 -0.01234
F6 -0.00459 0.00920 -0.00563
F7 -0.00002 0.00004 -0.00137
F8 -0.00028 -0.00043 -0.00316
F9 0.00102 0.00064 -0.00364
F10 -0.00072 -0.00053 -0.00136
F11 -0.00033 0.00168 -0.00285
F12 0.00007 0.00045 -0.00184
F13 0.00545 0.02997 0.10674
F14 -0.00005 -0.00080 0.00192
F15 0.00080 -0.00061 0.00482
F16 0.00159 0.00163 0.00244
F17 -0.00198 -0.01237 -0.00617
F18 0.00039 0.00087 -0.00266
F19 -0.00094 -0.00142 0.00332
F20 -0.00033 -0.00003 0.00137
F21 -0.00102 -0.00146 0.00545
F22 0.00363 -0.00180 0.00596
F23 0.00091 0.00049 0.00143
F24 -0.00010 0.00098 0.00146
Ga1 -0.00152 0.00102 0.00994
Ga2 0.00004 -0.00154 0.00593
Ga3 -0.00444 0.01207 -0.01504
Ga4 -0.00066 0.00008 -0.00606
Rh1 0.00099 0.00342 0.00271
Rh2 -0.00178 -0.00225 0.00414
Rh3 -0.00142 -0.02605 -0.07763
Rh4 -0.00099 -0.00049 -0.00109
Tl1 0.00070 0.00044 0.00131
Tl2 -0.00013 -0.00167 -0.00155
Tl3 0.00045 0.00077 -0.00131
Tl4 0.00113 0.00108 0.00009
Tl5 0.00007 0.00092 0.00166
Tl6 0.00044 -0.00129 0.00384
Tl7 -0.00086 -0.00020 -0.00499
Tl8 -0.00029 -0.00157 -0.00401

F15 moved by 0.01500 0.00001 0.00000; energy -151893.931730
F1 0.00002 0.00005 0.00077
F2 -0.00049 0.00148 0.00104
F3 0.00043 -0.00056 0.00069
F4 0.00006 0.00038 -0.00034
F5 -0.00018 -0.00020 0.00019
F6 0.00007 -0.00018 -0.00199
F7 -0.00094 -0.00017 0.00102
F8 0.00077 -0.00094 -0.00067
F9 0.00008 0.00006 -0.00039
F10 0.00009 0.00052 0.00145
F11 0.00175 -0.00338 0.00194
F12 -0.00034 -0.00020 0.00061
F13 0.00024 0.00033 -0.00157
F14 0.00015 -0.00048 -0.00092
F15 -0.15180 0.05592 -0.05371
F16 0.00558 0.00019 -0.00049
F17 0.00020 0.00119 0.00010
F18 0.00002 0.00012 0.00084
F19 0.03166 0.01063 -0.01015
F20 -0.00382 -0.01091 0.01024
F21 -0.00065 -0.00051 -0.00065
F22 0.00060 0.00037 -0.00097
F23 0.01080 0.00875 0.01877
F24 0.00852 -0.02065 -0.00938
Ga1 0.00042 -0.00153 -0.00152
Ga2 0.00115 0.00146 -0.00153
Ga3 -0.00014 0.00012 0.00227
Ga4 0.08671 -0.03522 0.03444
Rh1 0.00042 0.00075 -0.00138
Rh2 -0.00502 -0.00305 0.00305
Rh3 0.01083 -0.01166 0.01017
Rh4 0.00012 0.00101 -0.00108
Tl1 0.00017 -0.00130 -0.00083
Tl2 -0.00058 0.00190 0.00147
Tl3 0.00452 0.00633 0.00367
Tl4 0.00019 0.00164 -0.00208
Tl5 -0.00067 0.00066 0.00007
Tl6 0.00018 -0.00034 -0.00151
Tl7 -0.00137 -0.00150 -0.00355
Tl8 0.00027 -0.00110 0.00193

F15 moved by -0.01500 -0.00001 0.00000; energy -151893.931783
F1 0.00010 -0.00061 -0.00047
F2 0.00037 -0.00092 -0.00132
F3 0.00070 0.00146 -0.00139
F4 -0.00120 -0.00128 0.00105
F5 -0.00009 0.00056 0.00105
F6 0.00021 -0.00019 0.00073
F7 0.00107 -0.00025 -0.00202
F8 -0.00090 0.00137 0.00167
F9 0.00014 -0.00037 -0.00113
F10 -0.00032 -0.00022 0.00007
F11 -0.00167 0.00257 -0.00184
F12 0.00025 0.00095 -0.00066
F13 0.00002 0.00056 0.00081
F14 -0.00040 -0.00043 0.00167
F15 0.14254 -0.05174 0.05025
F16 -0.00501 -0.00015 0.00003
F17 -0.00044 -0.00029 -0.00046
F18 0.00022 -0.00102 -0.00046
F19 -0.03124 -0.00961 0.00965
F20 0.00380 0.01019 -0.01007
F21 0.00009 0.00024 0.00105
F22 -0.00004 -0.00009 0.00057
F23 -0.01032 -0.00964 -0.01917
F24 -0.00881 0.02134 0.00997
Ga1 -0.00041 0.00152 0.00150
Ga2 -0.00113 -0.00145 0.00151
Ga3 0.00013 -0.00011 -0.00225
Ga4 -0.07839 0.03089 -0.03030
Rh1 -0.00046 0.00006 -0.00049
Rh2 0.00522 0.00236 -0.00125
Rh3 -0.00916 0.01172 -0.00915
Rh4 -0.00202 -0.00095 -0.00006
Tl1 -0.00012 0.00177 0.00095
Tl2 0.00053 -0.00237 -0.00158
Tl3 -0.00423 -0.00605 -0.00246
Tl4 0.00166 -0.00113 0.00073
Tl5 0.00011 -0.00044 0.00002
Tl6 0.00037 0.00012 0.00141
Tl7 0.00097 0.00111 0.00236
Tl8 -0.00213 0.00051 -0.00053

F15 moved by -0.00092 0.01497 0.00000; energy -151893.931981
F1 0.00095 -0.00191 -0.00024
F2 0.00089 -0.00229 -0.00284
F3 0.00099 0.00249 -0.00069
F4 -0.00003 0.00130 0.00071
F5 0.00003 0.00142 0.00163
F6 0.00109 0.00443 0.00318
F7 -0.00081 0.00284 0.00354
F8 -0.00017 0.00191 0.00111
F9 -0.00032 -0.00146 -0.00218
F10 -0.00118 -0.00201 0.00002
F11 -0.00089 0.00927 -0.00425
F12 0.00017 0.00252 0.00043
F13 -0.00116 0.00411 0.00112
F14 -0.00028 0.00181 -0.00060
F15 0.06215 -0.11358 0.04731
F16 0.00016 -0.00116 -0.00255
F17 0.00028 -0.00424 -0.00140
F18 0.00018 -0.00217 -0.00136
F19 -0.00362 -0.00819 0.00327
F20 -0.00245 0.01533 -0.01954
F21 0.00036 0.00166 0.00043
F22 0.00009 0.00163 0.00121
F23 0.00168 -0.00577 0.00009
F24 -0.01170 0.01899 0.00888
Ga1 -0.00065 0.00567 0.00381
Ga2 -0.00317 -0.00687 -0.00001
Ga3 0.00051 -0.00620 -0.00334
Ga4 -0.03480 0.03303 -0.01453
Rh1 -0.00087 -0.00039 -0.00081
Rh2 -0.00589 -0.00582 -0.00315
Rh3 -0.00861 0.04631 -0.02489
Rh4 -0.00200 -0.00057 0.00195
Tl1 0.00004 -0.00111 -0.00078
Tl2 0.00016 -0.00634 -0.00253
Tl3 0.00484 0.01267 0.00400
Tl4 0.00195 -0.00190 0.00152
Tl5 0.00001 0.00031 -0.00205
Tl6 0.00120 -0.00019 0.00208
Tl7 -0.00010 0.00317 0.00260
Tl8 0.00096 0.00128 -0.00113

F15 moved by 0.00092 -0.01497 0.00000; energy -151893.931986
F1 -0.00084 0.00136 0.00053
F2 -0.00101 0.00283 0.00251
F3 0.00015 -0.00158 -0.00004
F4 -0.00111 -0.00223 -0.00001
F5 -0.00031 -0.00108 -0.00038
F6 -0.00082 -0.00478 -0.00437
F7 0.00095 -0.00326 -0.00454
F8 0.00006 -0.00151 -0.00019
F9 0.00054 0.00116 0.00065
F10 0.00096 0.00231 0.00150
F11 0.00097 -0.00992 0.00423
F12 -0.00026 -0.00177 -0.00050
F13 0.00136 -0.00307 -0.00188
F14 0.00003 -0.00272 0.00136
F15 -0.06351 0.11264 -0.04499
F16 0.00048 0.00131 0.00201
F17 -0.00049 0.00506 0.00109
F18 0.00006 0.00129 0.00172
F19 0.00327 0.00878 -0.00331
F20 0.00269 -0.01624 0.02013
F21 -0.00091 -0.00194 0.00000
F22 0.00046 -0.00137 -0.00159
F23 -0.00144 0.00453 -0.00109
F24 0.01174 -0.01827 -0.00828
Ga1 0.00063 -0.00565 -0.00381
Ga2 0.00314 0.00687 0.00009
Ga3 -0.00050 0.00622 0.00328
Ga4 0.03697 -0.03332 0.01541
Rh1 0.00082 0.00119 -0.00104
Rh2 0.00578 0.00504 0.00483
Rh3 0.00946 -0.04388 0.02387
Rh4 0.00012 0.00059 -0.00307
Tl1 0.00000 0.00165 0.00092
Tl2 -0.00018 0.00587 0.00239
Tl3 -0.00495 -0.01312 -0.00321
Tl4 -0.00010 0.00242 -0.00287
Tl5 -0.00056 -0.00011 0.00216
Tl6 -0.00063 -0.00002 -0.00210
Tl7 -0.00028 -0.00357 -0.00376
Tl8 -0.00276 -0.00170 0.00238

F15 moved by -0.00151 -0.00393 0.01440; energy -151893.932132
F1 -0.00025 0.00075 0.00184
F2 -0.00073 0.00284 0.00391
F3 -0.00017 -0.00040 0.00178
F4 -0.00114 -0.00143 0.00244
F5 -0.00010 0.00094 -0.00076
F6 -0.00007 -0.00187 -0.00382
F7 -0.00003 -0.00121 -0.00009
F8 -0.00154 0.00296 0.00676
F9 -0.00007 -0.00030 0.00172
F10 0.00031 0.00090 0.00266
F11 0.00086 -0.00764 0.00722
F12 0.00018 -0.00006 0.00148
F13 -0.00030 0.00006 -0.00510
F14 0.00012 -0.00108 -0.00193
F15 -0.04958 0.06350 -0.08907
F16 -0.00053 -0.00185 -0.00103
F17 -0.00003 0.00115 0.00228
F18 -0.00017 -0.00121 0.00255
F19 -0.00185 0.00405 -0.00652
F20 0.00395 -0.02227 0.01821
F21 -0.00062 -0.00052 -0.00194
F22 0.00063 0.00001 -0.00324
F23 0.00979 0.00669 0.01034
F24 -0.00029 -0.00039 -0.00609
Ga1 0.00135 -0.00270 -0.00643
Ga2 0.00183 0.00172 -0.00687
Ga3 -0.00012 0.00098 0.00669
Ga4 0.02687 -0.01589 0.02846
Rh1 0.00072 0.00042 -0.00223
Rh2 0.00623 -0.00040 -0.00377
Rh3 0.00928 -0.03313 0.03691
Rh4 0.00044 0.00264 -0.00105
Tl1 0.00021 -0.00243 0.00046
Tl2 -0.00069 0.00166 0.00164
Tl3 0.00080 0.00284 0.00519
Tl4 -0.00027 0.00257 -0.00287
Tl5 -0.00050 0.00018 -0.00153
Tl6 -0.00035 0.00027 -0.00541
Tl7 -0.00109 -0.00003 0.00483
Tl8 -0.00310 -0.00233 0.00242

F15 moved by 0.00151 0.00393 -0.01440; energy -151893.932117
F1 0.00037 -0.00132 -0.00154
F2 0.00063 -0.00232 -0.00422
F3 0.00130 0.00132 -0.00249
F4 0.00001 0.00053 -0.00170
F5 -0.00017 -0.00057 0.00200
F6 0.00035 0.00155 0.00261
F7 0.00015 0.00083 -0.00084
F8 0.00139 -0.00251 -0.00573
F9 0.00030 -0.00001 -0.00323
F10 -0.00054 -0.00062 -0.00113
F11 -0.00078 0.00700 -0.00723
F12 -0.00027 0.00083 -0.00151
F13 0.00059 0.00078 0.00438
F14 -0.00038 0.00017 0.00266
F15 0.04887 -0.06586 0.09026
F16 0.00112 0.00196 0.00048
F17 -0.00024 -0.00023 -0.00270
F18 0.00041 0.00031 -0.00218
F19 0.00159 -0.00345 0.00649
F20 -0.00362 0.02098 -0.01763
F21 0.00007 0.00026 0.00233
F22 -0.00008 0.00027 0.00285
F23 -0.00926 -0.00768 -0.01109
F24 -0.00020 0.00173 0.00700
Ga1 -0.00136 0.00274 0.00643
Ga2 -0.00188 -0.00179 0.00684
Ga3 0.00011 -0.00099 -0.00669
Ga4 -0.02552 0.01551 -0.02843
Rh1 -0.00077 0.00038 0.00036
Rh2 -0.00637 -0.00027 0.00564
Rh3 -0.00843 0.03550 -0.03751
Rh4 -0.00231 -0.00259 -0.00005
Tl1 -0.00015 0.00291 -0.00032
Tl2 0.00065 -0.00221 -0.00179
Tl3 -0.00043 -0.00240 -0.00392
Tl4 0.00212 -0.00204 0.00151
Tl5 -0.00005 0.00003 0.00158
Tl6 0.00091 -0.00048 0.00534
Tl7 0.00055 -0.00019 -0.00566
Tl8 0.00131 0.00193 -0.00116

F17 moved by 0.01500 0.00001 0.00000; energy -151893.932546
F1 0.00211 -0.00508 -0.00693
F2 0.00010 -0.00553 0.00304
F3 0.00039 0.00061 -0.00019
F4 -0.00058 -0.00004 0.00044
F5 -0.00025 0.00018 0.00068
F6 0.00010 -0.00002 -0.00068
F7 0.00055 -0.00006 -0.00040
F8 0.00019 0.00038 0.00063
F9 0.01182 0.01238 -0.00983
F10 0.00351 0.00292 0.01149
F11 -0.00001 0.00025 0.00021
F12 0.00036 0.00096 0.00058
F13 -0.00826 0.00243 0.00122
F14 -0.00011 -0.00028 0.00014
F15 -0.00002 0.00036 0.00053
F16 0.00024 0.00010 -0.00055
F17 -0.04158 -0.01422 0.00559
F18 -0.00041 -0.00064 -0.00024
F19 0.00083 -0.00001 -0.00187
F20 0.00007 -0.00047 -0.00003
F21 -0.00005 0.00017 0.00012
F22 0.00011 0.00028 -0.00037
F23 0.00025 -0.00070 -0.00076
F24 -0.00033 0.00039 0.00042
Ga1 0.01276 0.00359 -0.00983
Ga2 -0.00011 -0.00059 -0.00016
Ga3 0.00024 -0.00119 0.00042
Ga4 -0.00062 -0.00020 0.00058
Rh1 0.00030 0.00141 0.00025
Rh2 -0.00010 -0.00097 -0.00057
Rh3 0.02300 0.00375 0.00565
Rh4 -0.00097 0.00016 -0.00011
Tl1 0.00001 0.00012 0.00002
Tl2 -0.00007 -0.00053 0.00009
Tl3 0.00121 0.00037 0.00076
Tl4 0.00045 -0.00005 -0.00167
Tl5 -0.00259 -0.00097 -0.00036
Tl6 -0.00093 -0.00141 0.00050
Tl7 -0.00002 0.00001 -0.00050
Tl8 -0.00162 0.00215 0.00169

F17 moved by -0.01500 -0.00001 0.00000; energy -151893.932548
F1 -0.00202 0.00452 0.00718
F2 -0.00013 0.00603 -0.00335
F3 0.00075 0.00029 -0.00053
F4 -0.00056 -0.00087 0.00027
F5 -0.00003 0.00018 0.00056
F6 0.00017 -0.00035 -0.00058
F7 -0.00043 -0.00038 -0.00058
F8 -0.00031 0.00004 0.00035
F9 -0.01147 -0.01242 0.00803
F10 -0.00368 -0.00261 -0.01009
F11 0.00010 -0.00102 -0.00015
F12 -0.00046 -0.00022 -0.00065
F13 0.00850 -0.00150 -0.00196
F14 -0.00014 -0.00063 0.00061
F15 -0.00067 -0.00044 0.00002
F16 0.00044 0.00000 0.00004
F17 0.04164 0.01556 -0.00561
F18 0.00064 -0.00025 0.00063
F19 -0.00101 0.00074 0.00176
F20 0.00006 -0.00025 0.00021
F21 -0.00051 -0.00044 0.00028
F22 0.00045 -0.00001 -0.00003
F23 0.00011 -0.00038 -0.00002
F24 -0.00003 0.00069 0.00038
Ga1 -0.01305 -0.00377 0.01033
Ga2 0.00012 0.00062 0.00016
Ga3 -0.00025 0.00121 -0.00041
Ga4 0.00063 0.00021 -0.00061
Rh1 -0.00036 -0.00061 -0.00212
Rh2 0.00018 0.00021 0.00247
Rh3 -0.02135 -0.00438 -0.00502
Rh4 -0.00093 -0.00011 -0.00103
Tl1 0.00004 0.00037 0.00011
Tl2 0.00002 0.00006 -0.00021
Tl3 -0.00085 0.00009 0.00047
Tl4 0.00140 0.00056 0.00032
Tl5 0.00203 0.00120 0.00047
Tl6 0.00147 0.00119 -0.00059
Tl7 -0.00033 -0.00043 -0.00077
Tl8 -0.00019 -0.00270 -0.00035

F17 moved by -0.00092 0.01497 0.00000; energy -151893.932033
F1 -0.00399 0.00269 0.00994
F2 -0.00535 0.01094 -0.00868
F3 0.00027 0.00161 0.00062
F4 0.00063 0.00248 -0.00076
F5 0.00008 0.00194 0.00270
F6 0.00052 0.00307 0.00132
F7 0.00057 0.00282 0.00042
F8 0.00022 0.00131 0.00045
F9 0.00916 0.00272 -0.00782
F10 0.00291 -0.00322 0.00596
F11 -0.00012 0.00280 -0.00107
F12 0.00053 0.00235 0.00110
F13 0.00020 0.00238 0.01337
F14 -0.00008 0.00193 -0.00033
F15 0.00039 -0.00469 -0.00022
F16 0.00091 -0.00164 -0.00142
F17 -0.01270 -0.11215 -0.02889
F18 -0.00004 -0.00194 -0.00067
F19 -0.00020 -0.00273 0.00010
F20 -0.00013 -0.00123 -0.00034
F21 0.00028 0.00147 0.00058
F22 -0.00023 0.00133 0.00086
F23 0.00012 -0.00113 -0.00073
F24 -0.00048 0.00010 -0.00054
Ga1 0.00386 0.02694 -0.03025
Ga2 -0.00071 -0.00598 -0.00060
Ga3 0.00210 -0.00761 -0.00334
Ga4 -0.00024 0.00390 0.00105
Rh1 -0.00058 -0.00206 -0.00359
Rh2 -0.00163 -0.00352 0.00179
Rh3 0.00659 0.07825 0.04821
Rh4 -0.00095 0.00075 0.00012
Tl1 -0.00021 -0.00062 -0.00147
Tl2 0.00008 -0.00341 -0.00024
Tl3 -0.00032 0.00051 0.00444
Tl4 0.00077 -0.00003 -0.00190
Tl5 -0.00125 -0.00271 -0.00202
Tl6 0.00068 -0.00177 0.00154
Tl7 0.00021 0.00137 -0.00083
Tl8 -0.00185 0.00279 0.00112

F17 moved by 0.00092 -0.01497 0.00000; energy -151893.932035
F1 0.00409 -0.00313 -0.00968
F2 0.00509 -0.01013 0.00809
F3 0.00087 -0.00070 -0.00134
F4 -0.00176 -0.00341 0.00147
F5 -0.00035 -0.00157 -0.00144
F6 -0.00026 -0.00344 -0.00258
F7 -0.00045 -0.00328 -0.00143
F8 -0.00035 -0.00089 0.00053
F9 -0.00890 -0.00313 0.00626
F10 -0.00297 0.00368 -0.00424
F11 0.00020 -0.00359 0.00112
F12 -0.00063 -0.00162 -0.00117
F13 0.00008 -0.00150 -0.01380
F14 -0.00018 -0.00286 0.00111
F15 -0.00106 0.00457 0.00074
F16 -0.00024 0.00175 0.00093
F17 0.01182 0.10997 0.02482
F18 0.00028 0.00105 0.00110
F19 0.00009 0.00347 -0.00030
F20 0.00025 0.00051 0.00053
F21 -0.00082 -0.00174 -0.00017
F22 0.00077 -0.00107 -0.00126
F23 0.00025 0.00005 -0.00006
F24 0.00012 0.00100 0.00134
Ga1 -0.00377 -0.02739 0.02980
Ga2 0.00072 0.00603 0.00062
Ga3 -0.00208 0.00759 0.00332
Ga4 0.00023 -0.00394 -0.00107
Rh1 0.00053 0.00285 0.00170
Rh2 0.00167 0.00284 0.00017
Rh3 -0.00424 -0.07517 -0.04326
Rh4 -0.00094 -0.00071 -0.00130
Tl1 0.00025 0.00111 0.00158
Tl2 -0.00013 0.00295 0.00012
Tl3 0.00068 -0.00016 -0.00319
Tl4 0.00108 0.00053 0.00050
Tl5 0.00069 0.00288 0.00215
Tl6 -0.00011 0.00159 -0.00164
Tl7 -0.00056 -0.00177 -0.00045
Tl8 0.00001 -0.00323 0.00035

F17 moved by -0.00151 -0.00393 0.01440; energy -151893.931464
F1 -0.00914 0.01262 0.01391
F2 0.01072 -0.02264 0.00174
F3 0.00081 0.00176 -0.00091
F4 0.00151 0.00112 -0.00274
F5 0.00020 0.00191 0.00408
F6 -0.00002 -0.00008 -0.00036
F7 0.00057 0.00067 -0.00228
F8 -0.00049 -0.00025 0.00051
F9 -0.02289 -0.01973 0.00436
F10 0.01693 0.00996 0.01947
F11 -0.00047 0.00259 -0.00214
F12 0.00009 0.00072 -0.00075
F13 -0.00014 0.01556 0.00598
F14 -0.00068 0.00012 0.00373
F15 -0.00028 -0.00004 0.00262
F16 0.00082 -0.00094 0.00212
F17 0.01242 0.00311 -0.18950
F18 -0.00019 -0.00091 0.00498
F19 -0.00112 -0.00069 0.00260
F20 -0.00034 -0.00195 0.00228
F21 0.00068 0.00135 0.00221
F22 -0.00064 0.00055 0.00127
F23 0.00032 -0.00005 0.00133
F24 -0.00007 0.00050 0.00065
Ga1 -0.00906 -0.01779 0.07717
Ga2 -0.00032 -0.00212 0.00340
Ga3 0.00220 -0.00466 -0.00445
Ga4 -0.00056 0.00234 -0.00521
Rh1 -0.00083 -0.00370 -0.00486
Rh2 -0.00366 -0.00068 0.00398
Rh3 0.00569 0.02232 0.06265
Rh4 -0.00149 -0.00041 -0.00454
Tl1 -0.00003 -0.00029 -0.00246
Tl2 0.00013 -0.00075 0.00041
Tl3 0.00039 0.00062 -0.00011
Tl4 -0.00001 -0.00091 -0.00610
Tl5 -0.00095 -0.00476 0.00434
Tl6 0.00097 0.00488 -0.00046
Tl7 0.00026 0.00045 -0.00362
Tl8 -0.00133 0.00016 0.00473

F17 moved by 0.00151 0.00393 -0.01440; energy -151893.931417
F1 0.00951 -0.01349 -0.01386
F2 -0.01110 0.02370 -0.00211
F3 0.00031 -0.00087 0.00022
F4 -0.00266 -0.00204 0.00347
F5 -0.00048 -0.00156 -0.00285
F6 0.00029 -0.00031 -0.00090
F7 -0.00043 -0.00109 0.00129
F8 0.00036 0.00068 0.00048
F9 0.02368 0.01981 -0.00596
F10 -0.01763 -0.00988 -0.01835
F11 0.00057 -0.00336 0.00222
F12 -0.00017 0.00003 0.00072
F13 0.00043 -0.01436 -0.00673
F14 0.00042 -0.00106 -0.00297
F15 -0.00037 0.00000 -0.00197
F16 -0.00014 0.00106 -0.00264
F17 -0.01441 -0.00766 0.19907
F18 0.00043 0.00001 -0.00456
F19 0.00095 0.00144 -0.00275
F20 0.00047 0.00124 -0.00211
F21 -0.00122 -0.00162 -0.00182
F22 0.00119 -0.00029 -0.00169
F23 0.00005 -0.00103 -0.00212
F24 -0.00029 0.00059 0.00013
Ga1 0.01047 0.02070 -0.08880
Ga2 0.00032 0.00213 -0.00344
Ga3 -0.00220 0.00470 0.00450
Ga4 0.00055 -0.00236 0.00523
Rh1 0.00081 0.00454 0.00301
Rh2 0.00369 -0.00013 -0.00221
Rh3 -0.00354 -0.02043 -0.05926
Rh4 -0.00040 0.00045 0.00341
Tl1 0.00008 0.00078 0.00259
Tl2 -0.00018 0.00029 -0.00050
Tl3 -0.00006 -0.00030 0.00146
Tl4 0.00187 0.00144 0.00479
Tl5 0.00038 0.00497 -0.00432
Tl6 -0.00042 -0.00514 0.00038
Tl7 -0.00060 -0.00087 0.00236
Tl8 -0.00050 -0.00069 -0.00341

F19 moved by 0.01500 0.00001 0.00000; energy -151893.932318
F1 0.00023 -0.00064 -0.00016
F2 0.00016 -0.00041 -0.00106
F3 0.00046 0.00071 -0.00068
F4 0.00201 0.00173 -0.00158
F5 -0.00011 0.00021 0.00086
F6 0.00031 0.00025 0.00041
F7 0.00022 0.00002 -0.00086
F8 -0.00025 0.00034 0.00007
F9 0.00032 -0.00008 -0.00164
F10 -0.00035 -0.00029 0.00041
F11 0.00023 -0.00070 0.00022
F12 0.00013 0.00076 -0.00037
F13 0.00009 0.00052 0.00056
F14 -0.00029 -0.00033 0.00081
F15 0.03089 -0.00166 0.00145
F16 -0.00356 -0.00267 0.00243
F17 0.00081 0.00035 -0.00121
F18 0.00012 -0.00064 -0.00029
F19 -0.07185 -0.02911 0.03355
F20 0.00097 0.00114 -0.00132
F21 -0.00004 0.00006 0.00054
F22 0.00006 0.00031 0.00036
F23 0.00117 -0.00455 -0.01444
F24 0.00317 0.01639 0.00438
Ga1 -0.00017 0.00109 0.00145
Ga2 0.00059 -0.00126 0.00113
Ga3 -0.00011 -0.00046 -0.00139
Ga4 0.03778 0.02551 -0.02661
Rh1 0.00005 0.00034 -0.00074
Rh2 -0.00364 -0.00138 0.00211
Rh3 0.00371 -0.00428 0.00279
Rh4 -0.00157 -0.00024 -0.00033
Tl1 -0.00008 0.00146 0.00050
Tl2 0.00011 -0.00216 -0.00107
Tl3 -0.00310 0.00061 0.00011
Tl4 0.00111 -0.00013 -0.00013
Tl5 0.00005 0.00019 -0.00023
Tl6 0.00008 -0.00031 0.00127
Tl7 -0.00082 0.00019 -0.00175
Tl8 0.00108 -0.00088 0.00044

F19 moved by -0.01500 -0.00001 0.00000; energy -151893.932312
F1 -0.00010 0.00008 0.00045
F2 -0.00027 0.00095 0.00073
F3 0.00067 0.00020 -0.00004
F4 -0.00309 -0.00258 0.00224
F5 -0.00016 0.00015 0.00039
F6 -0.00004 -0.00060 -0.00162
F7 -0.00009 -0.00043 -0.00013
F8 0.00012 0.00009 0.00090
F9 -0.00008 -0.00022 0.00010
F10 0.00011 0.00058 0.00111
F11 -0.00014 -0.00004 -0.00018
F12 -0.00022 0.00001 0.00031
F13 0.00016 0.00040 -0.00128
F14 0.00004 -0.00058 -0.00005
F15 -0.03203 0.00136 -0.00073
F16 0.00407 0.00292 -0.00310
F17 -0.00103 0.00053 0.00080
F18 0.00011 -0.00026 0.00065
F19 0.07332 0.03210 -0.03611
F20 -0.00082 -0.00185 0.00149
F21 -0.00050 -0.00033 -0.00013
F22 0.00049 -0.00006 -0.00074
F23 -0.00069 0.00346 0.01362
F24 -0.00341 -0.01531 -0.00359
Ga1 0.00016 -0.00105 -0.00142
Ga2 -0.00059 0.00122 -0.00110
Ga3 0.00012 0.00045 0.00134
Ga4 -0.03931 -0.02797 0.02917
Rh1 -0.00010 0.00046 -0.00112
Rh2 0.00361 0.00053 -0.00020
Rh3 -0.00163 0.00418 -0.00164
Rh4 -0.00032 0.00025 -0.00077
Tl1 0.00012 -0.00096 -0.00037
Tl2 -0.00016 0.00165 0.00093
Tl3 0.00348 -0.00018 0.00115
Tl4 0.00074 0.00064 -0.00122
Tl5 -0.00060 0.00001 0.00030
Tl6 0.00047 0.00009 -0.00133
Tl7 0.00053 -0.00058 0.00048
Tl8 -0.00296 0.00066 0.00070

F19 moved by -0.00092 0.01497 0.00000; energy -151893.932277
F1 0.00069 -0.00184 -0.00064
F2 0.00042 -0.00162 -0.00250
F3 0.00065 0.00152 -0.00047
F4 0.00258 0.00466 -0.00320
F5 0.00007 0.00103 0.00210
F6 0.00069 0.00272 0.00166
F7 -0.00048 0.00229 0.00183
F8 0.00015 0.00063 -0.00063
F9 -0.00100 -0.00218 -0.00442
F10 -0.00078 -0.00136 -0.00006
F11 0.00005 0.00180 -0.00089
F12 0.00006 0.00263 -0.00049
F13 0.00016 0.00185 0.00181
F14 -0.00025 0.00175 0.00059
F15 0.00793 -0.00781 0.00302
F16 -0.00989 0.01526 -0.01969
F17 -0.00056 -0.00269 -0.00212
F18 0.00001 -0.00130 -0.00170
F19 -0.02479 -0.07950 0.04418
F20 0.00151 0.00026 -0.00242
F21 0.00006 0.00127 0.00089
F22 0.00078 0.00322 0.00172
F23 -0.00001 -0.00778 -0.00264
F24 0.01065 0.02727 0.00650
Ga1 0.00041 0.00468 0.00388
Ga2 0.00002 -0.00554 0.00179
Ga3 -0.00099 -0.00553 -0.00378
Ga4 0.01958 0.04124 -0.02199
Rh1 -0.00066 -0.00017 -0.00069
Rh2 -0.00346 -0.00238 0.00264
Rh3 -0.00507 0.00519 0.00070
Rh4 0.00027 -0.00345 0.00278
Tl1 0.00039 -0.00001 -0.00158
Tl2 0.00076 -0.00675 -0.00268
Tl3 0.00241 -0.00185 -0.00259
Tl4 0.00108 -0.00067 0.00041
Tl5 -0.00004 -0.00002 -0.00198
Tl6 0.00005 -0.00086 0.00280
Tl7 0.00032 0.00407 0.00060
Tl8 -0.00376 0.00997 -0.00273

F19 moved by 0.00092 -0.01497 0.00000; energy -151893.932258
F1 -0.00057 0.00128 0.00093
F2 -0.00054 0.00216 0.00218
F3 0.00047 -0.00062 -0.00025
F4 -0.00370 -0.00552 0.00385
F5 -0.00034 -0.00068 -0.00085
F6 -0.00042 -0.00307 -0.00289
F7 0.00060 -0.00270 -0.00283
F8 -0.00028 -0.00022 0.00158
F9 0.00122 0.00186 0.00286
F10 0.00055 0.00166 0.00158
F11 0.00004 -0.00256 0.00093
F12 -0.00015 -0.00188 0.00043
F13 0.00011 -0.00093 -0.00255
F14 0.00000 -0.00265 0.00017
F15 -0.00841 0.00773 -0.00248
F16 0.01073 -0.01537 0.01957
F17 0.00030 0.00355 0.00175
F18 0.00023 0.00042 0.00206
F19 0.02727 0.08193 -0.04638
F20 -0.00136 -0.00092 0.00257
F21 -0.00061 -0.00154 -0.00047
F22 -0.00023 -0.00290 -0.00209
F23 0.00045 0.00661 0.00158
F24 -0.01139 -0.02680 -0.00581
Ga1 -0.00040 -0.00466 -0.00387
Ga2 0.00000 0.00553 -0.00174
Ga3 0.00097 0.00553 0.00374
Ga4 -0.02194 -0.04293 0.02451
Rh1 0.00062 0.00097 -0.00118
Rh2 0.00354 0.00158 -0.00076
Rh3 0.00684 -0.00502 0.00035
Rh4 -0.00217 0.00351 -0.00392
Tl1 -0.00034 0.00054 0.00170
Tl2 -0.00081 0.00626 0.00256
Tl3 -0.00204 0.00211 0.00382
Tl4 0.00078 0.00118 -0.00176
Tl5 -0.00051 0.00022 0.00207
Tl6 0.00050 0.00064 -0.00283
Tl7 -0.00064 -0.00446 -0.00179
Tl8 0.00164 -0.00985 0.00364

F19 moved by -0.00151 -0.00393 0.01440; energy -151893.931999
F1 -0.00047 0.00132 0.00216
F2 -0.00018 0.00177 0.00311
F3 0.00016 -0.00012 0.00139
F4 -0.00440 -0.00535 0.00542
F5 -0.00009 0.00030 -0.00081
F6 -0.00017 -0.00201 -0.00364
F7 0.00053 -0.00142 -0.00070
F8 -0.00036 0.00107 0.00367
F9 0.00032 0.00022 0.00300
F10 0.00032 0.00103 0.00275
F11 0.00013 -0.00145 0.00211
F12 0.00013 -0.00110 0.00202
F13 0.00054 -0.00119 -0.00476
F14 0.00015 -0.00169 -0.00118
F15 -0.01564 0.00474 -0.00743
F16 0.01341 -0.02240 0.01868
F17 -0.00182 0.00136 0.00293
F18 0.00004 -0.00062 0.00280
F19 0.05111 0.07302 -0.09526
F20 -0.00175 -0.00315 0.00112
F21 -0.00049 -0.00063 -0.00165
F22 0.00016 -0.00005 -0.00332
F23 -0.00912 0.00840 0.02751
F24 -0.00414 -0.01239 -0.00927
Ga1 0.00051 -0.00278 -0.00719
Ga2 -0.00054 0.00336 -0.00531
Ga3 -0.00042 0.00218 0.00576
Ga4 -0.03709 -0.04194 0.05833
Rh1 0.00067 0.00063 -0.00218
Rh2 0.00390 0.00150 -0.00157
Rh3 0.00857 0.00020 0.00568
Rh4 -0.00220 0.00489 -0.00380
Tl1 0.00021 -0.00308 -0.00022
Tl2 -0.00051 0.00366 0.00254
Tl3 0.00063 0.00114 0.00580
Tl4 0.00066 0.00120 -0.00213
Tl5 -0.00070 -0.00103 -0.00169
Tl6 0.00074 0.00085 -0.00547
Tl7 -0.00343 -0.00375 -0.00414
Tl8 0.00064 -0.00672 0.00495

F19 moved by 0.00151 0.00393 -0.01440; energy -151893.932035
F1 0.00060 -0.00189 -0.00186
F2 0.00006 -0.00123 -0.00341
F3 0.00097 0.00102 -0.00209
F4 0.00328 0.00449 -0.00475
F5 -0.00018 0.00006 0.00204
F6 0.00045 0.00168 0.00242
F7 -0.00041 0.00101 -0.00025
F8 0.00023 -0.00065 -0.00269
F9 -0.00009 -0.00051 -0.00451
F10 -0.00055 -0.00074 -0.00123
F11 -0.00004 0.00069 -0.00205
F12 -0.00022 0.00186 -0.00206
F13 -0.00030 0.00211 0.00403
F14 -0.00040 0.00078 0.00191
F15 0.01498 -0.00483 0.00786
F16 -0.01242 0.02192 -0.01878
F17 0.00165 -0.00047 -0.00335
F18 0.00020 -0.00027 -0.00243
F19 -0.04631 -0.06770 0.09031
F20 0.00190 0.00247 -0.00101
F21 -0.00007 0.00036 0.00204
F22 0.00039 0.00029 0.00292
F23 0.00916 -0.00924 -0.02758
F24 0.00384 0.01365 0.00999
Ga1 -0.00051 0.00279 0.00720
Ga2 0.00054 -0.00339 0.00530
Ga3 0.00043 -0.00217 -0.00575
Ga4 0.03219 0.03692 -0.05396
Rh1 -0.00071 0.00017 0.00032
Rh2 -0.00382 -0.00230 0.00345
Rh3 -0.00678 -0.00015 -0.00480
Rh4 0.00030 -0.00480 0.00265
Tl1 -0.00016 0.00355 0.00036
Tl2 0.00047 -0.00421 -0.00269
Tl3 -0.00026 -0.00080 -0.00458
Tl4 0.00120 -0.00069 0.00079
Tl5 0.00015 0.00126 0.00175
Tl6 -0.00019 -0.00108 0.00540
Tl7 0.00309 0.00335 0.00298
Tl8 -0.00268 0.00668 -0.00389

F21 moved by 0.01500 0.00001 0.00000; energy -151893.931501
F1 0.00002 -0.00080 -0.00099
F2 -0.00027 0.00132 0.00094
F3 0.00081 0.00031 -0.00069
F4 -0.00195 -0.00158 -0.00041
F5 0.00877 0.00838 -0.01947
F6 0.00841 0.00453 0.02074
F7 -0.00104 0.00025 -0.00094
F8 0.00052 -0.00001 0.00019
F9 -0.00012 -0.00027 -0.00045
F10 0.00137 0.00140 0.00198
F11 0.00143 -0.00147 -0.00089
F12 -0.00030 0.00069 -0.00059
F13 -0.00222 0.01369 0.00369
F14 0.03109 -0.01703 -0.00421
F15 -0.00071 0.00056 0.00003
F16 0.00066 -0.00011 0.00010
F17 0.00011 0.00101 0.00099
F18 -0.00004 -0.00095 -0.00091
F19 0.00017 0.00070 -0.00019
F20 -0.00015 0.00013 0.00007
F21 -0.17891 -0.07381 -0.00767
F22 0.00790 -0.00229 -0.00064
F23 0.00026 -0.00110 -0.00090
F24 -0.00012 0.00179 0.00069
Ga1 -0.00064 -0.00090 -0.00043
Ga2 -0.00013 0.00005 0.00124
Ga3 0.12262 0.06247 0.01374
Ga4 -0.00023 -0.00131 -0.00008
Rh1 -0.00003 0.00322 0.00291
Rh2 0.00069 -0.00286 -0.00246
Rh3 0.00043 -0.00160 -0.00167
Rh4 0.00088 0.00367 0.00360
Tl1 -0.00102 0.00135 -0.00088
Tl2 0.00265 0.00164 -0.00174
Tl3 0.00038 0.00095 -0.00066
Tl4 0.00017 -0.00097 -0.00510
Tl5 -0.00029 -0.00058 0.00088
Tl6 0.00024 0.00035 -0.00013
Tl7 -0.00042 -0.00098 -0.00011
Tl8 -0.00099 0.00015 0.00044

F21 moved by -0.01500 -0.00001 0.00000; energy -151893.931448
F1 0.00010 0.00024 0.00129
F2 0.00015 -0.00077 -0.00123
F3 0.00033 0.00060 -0.00003
F4 0.00081 0.00066 0.00111
F5 -0.00911 -0.00821 0.02108
F6 -0.00819 -0.00494 -0.02237
F7 0.00115 -0.00066 -0.00005
F8 -0.00065 0.00043 0.00079
F9 0.00035 -0.00003 -0.00107
F10 -0.00161 -0.00111 -0.00047
F11 -0.00134 0.00071 0.00095
F12 0.00021 0.00006 0.00055
F13 0.00260 -0.01273 -0.00442
F14 -0.03214 0.01669 0.00510
F15 0.00003 -0.00067 0.00049
F16 0.00001 0.00022 -0.00062
F17 -0.00035 -0.00012 -0.00135
F18 0.00029 0.00008 0.00131
F19 -0.00029 0.00001 0.00001
F20 0.00028 -0.00085 0.00009
F21 0.19051 0.08100 0.00991
F22 -0.00711 0.00243 0.00022
F23 0.00010 0.00001 0.00010
F24 -0.00025 -0.00070 0.00010
Ga1 0.00065 0.00090 0.00042
Ga2 0.00015 -0.00005 -0.00123
Ga3 -0.13437 -0.07018 -0.01543
Ga4 0.00024 0.00131 0.00008
Rh1 -0.00001 -0.00245 -0.00481
Rh2 -0.00064 0.00208 0.00432
Rh3 0.00146 0.00154 0.00278
Rh4 -0.00282 -0.00365 -0.00479
Tl1 0.00110 -0.00086 0.00100
Tl2 -0.00260 -0.00209 0.00151
Tl3 -0.00005 -0.00055 0.00193
Tl4 0.00176 0.00149 0.00373
Tl5 -0.00027 0.00079 -0.00080
Tl6 0.00031 -0.00057 0.00005
Tl7 0.00007 0.00057 -0.00114
Tl8 -0.00086 -0.00067 0.00091

F21 moved by -0.00092 0.01497 0.00000; energy -151893.932341
F1 -0.00017 -0.00016 0.00026
F2 -0.00042 0.00132 0.00057
F3 -0.00097 -0.00181 -0.00050
F4 -0.00156 -0.00149 -0.00023
F5 0.00771 0.00103 -0.01395
F6 0.00370 -0.00356 0.00652
F7 -0.00003 -0.00079 -0.00091
F8 -0.00081 0.00019 -0.00108
F9 0.00057 0.00074 -0.00024
F10 0.00125 0.00140 0.00328
F11 0.00078 -0.00155 -0.00050
F12 0.00024 -0.00094 -0.00056
F13 0.00476 0.02731 0.00861
F14 -0.00771 -0.00367 0.00091
F15 -0.00070 0.00169 0.00031
F16 0.00055 0.00157 0.00002
F17 0.00017 0.00203 0.00175
F18 0.00027 0.00079 0.00104
F19 0.00012 0.00176 -0.00019
F20 0.00026 0.00272 0.00078
F21 -0.06473 -0.07298 -0.01136
F22 -0.00250 0.00001 0.00037
F23 0.00028 0.00148 0.00043
F24 0.00017 0.00173 -0.00062
Ga1 -0.00071 -0.00213 -0.00228
Ga2 0.00018 0.00199 0.00140
Ga3 0.05698 0.04881 0.00746
Ga4 -0.00063 -0.00561 -0.00001
Rh1 0.00133 0.00450 0.00238
Rh2 0.00052 -0.00052 -0.00066
Rh3 0.00046 -0.00349 -0.00443
Rh4 0.00022 -0.00148 -0.00182
Tl1 0.00109 0.00064 0.00340
Tl2 -0.00033 0.00304 0.00207
Tl3 0.00090 -0.00189 0.00200
Tl4 0.00002 0.00139 -0.00330
Tl5 -0.00026 0.00035 0.00013
Tl6 0.00005 -0.00056 0.00042
Tl7 -0.00055 -0.00297 -0.00041
Tl8 -0.00049 -0.00086 -0.00109

F21 moved by 0.00092 -0.01497 0.00000; energy -151893.932341
F1 0.00029 -0.00040 0.00003
F2 0.00030 -0.00075 -0.00086
F3 0.00210 0.00272 -0.00020
F4 0.00044 0.00060 0.00095
F5 -0.00805 -0.00060 0.01524
F6 -0.00335 0.00330 -0.00760
F7 0.00017 0.00036 -0.00007
F8 0.00070 0.00024 0.00208
F9 -0.00035 -0.00104 -0.00128
F10 -0.00149 -0.00111 -0.00174
F11 -0.00070 0.00081 0.00057
F12 -0.00034 0.00170 0.00052
F13 -0.00475 -0.02719 -0.00961
F14 0.00751 0.00256 -0.00020
F15 0.00001 -0.00179 0.00020
F16 0.00013 -0.00147 -0.00054
F17 -0.00041 -0.00115 -0.00214
F18 -0.00003 -0.00169 -0.00067
F19 -0.00024 -0.00104 0.00001
F20 -0.00013 -0.00336 -0.00058
F21 0.06677 0.07360 0.01185
F22 0.00314 0.00027 -0.00078
F23 0.00009 -0.00256 -0.00122
F24 -0.00052 -0.00062 0.00138
Ga1 0.00071 0.00212 0.00228
Ga2 -0.00018 -0.00199 -0.00143
Ga3 -0.05950 -0.04892 -0.00774
Ga4 0.00061 0.00557 0.00002
Rh1 -0.00137 -0.00370 -0.00425
Rh2 -0.00047 -0.00033 0.00251
Rh3 0.00143 0.00346 0.00563
Rh4 -0.00209 0.00157 0.00071
Tl1 -0.00103 -0.00022 -0.00323
Tl2 0.00022 -0.00352 -0.00207
Tl3 -0.00053 0.00230 -0.00071
Tl4 0.00185 -0.00086 0.00193
Tl5 -0.00029 -0.00012 -0.00006
Tl6 0.00051 0.00035 -0.00052
Tl7 0.00021 0.00257 -0.00086
Tl8 -0.00137 0.00033 0.00244

F21 moved by -0.00151 -0.00393 0.01440; energy -151893.932411
F1 0.00005 0.00082 0.00323
F2 -0.00052 0.00190 0.00203
F3 -0.00074 -0.00154 0.00323
F4 0.00090 0.00049 0.00348
F5 -0.01359 -0.00903 0.01490
F6 0.00895 0.00699 0.01073
F7 0.00125 -0.00115 0.00220
F8 0.00077 -0.00047 0.00340
F9 0.00014 0.00000 0.00079
F10 0.00063 -0.00008 0.00552
F11 -0.00248 0.00045 0.00448
F12 -0.00028 -0.00036 0.00274
F13 0.00027 -0.00205 -0.00671
F14 -0.00248 0.00118 -0.00583
F15 -0.00102 -0.00042 -0.00190
F16 -0.00050 0.00097 -0.00314
F17 -0.00029 0.00033 0.00129
F18 -0.00007 0.00029 0.00182
F19 0.00019 0.00062 -0.00167
F20 0.00056 0.00064 -0.00265
F21 0.02960 0.01616 -0.05491
F22 -0.00029 0.00099 -0.00424
F23 0.00022 -0.00251 -0.00205
F24 -0.00032 -0.00201 -0.00140
Ga1 0.00056 -0.00234 -0.00406
Ga2 0.00025 0.00225 -0.00821
Ga3 -0.01473 -0.01124 0.01807
Ga4 0.00061 0.00118 0.00600
Rh1 -0.00019 0.00091 -0.00222
Rh2 0.00015 -0.00386 -0.00218
Rh3 0.00112 -0.00029 0.00244
Rh4 0.00016 -0.00167 0.00180
Tl1 -0.00122 0.00215 0.00039
Tl2 -0.00620 -0.00326 0.01211
Tl3 -0.00011 0.00258 0.00255
Tl4 -0.00028 0.00073 0.00352
Tl5 0.00005 0.00224 -0.00446
Tl6 0.00030 -0.00037 -0.00269
Tl7 -0.00035 0.00072 0.00073
Tl8 -0.00105 -0.00194 0.00091

F21 moved by 0.00151 0.00393 -0.01440; energy -151893.932399
F1 0.00006 -0.00138 -0.00295
F2 0.00040 -0.00133 -0.00232
F3 0.00187 0.00244 -0.00396
F4 -0.00206 -0.00142 -0.00277
F5 0.01288 0.00908 -0.01350
F6 -0.00887 -0.00750 -0.01198
F7 -0.00114 0.00074 -0.00318
F8 -0.00088 0.00089 -0.00243
F9 0.00009 -0.00030 -0.00230
F10 -0.00084 0.00040 -0.00400
F11 0.00262 -0.00124 -0.00449
F12 0.00019 0.00112 -0.00281
F13 0.00000 0.00332 0.00607
F14 0.00253 -0.00230 0.00649
F15 0.00034 0.00033 0.00243
F16 0.00117 -0.00086 0.00262
F17 0.00006 0.00058 -0.00163
F18 0.00030 -0.00119 -0.00147
F19 -0.00031 0.00010 0.00151
F20 -0.00044 -0.00137 0.00282
F21 -0.03107 -0.01692 0.05609
F22 0.00081 -0.00068 0.00385
F23 0.00015 0.00141 0.00124
F24 -0.00004 0.00312 0.00222
Ga1 -0.00057 0.00232 0.00406
Ga2 -0.00027 -0.00226 0.00824
Ga3 0.01526 0.01159 -0.01833
Ga4 -0.00061 -0.00118 -0.00602
Rh1 0.00010 -0.00005 0.00048
Rh2 -0.00011 0.00307 0.00402
Rh3 0.00077 0.00020 -0.00139
Rh4 -0.00204 0.00178 -0.00285
Tl1 0.00130 -0.00176 -0.00014
Tl2 0.00678 0.00302 -0.01343
Tl3 0.00045 -0.00217 -0.00134
Tl4 0.00225 0.00003 -0.00451
Tl5 -0.00060 -0.00206 0.00458
Tl6 0.00026 0.00017 0.00262
Tl7 -0.00001 -0.00114 -0.00197
Tl8 -0.00080 0.00143 0.00040

F23 moved by 0.01500 0.00001 0.00000; energy -151893.932557
F1 0.00011 -0.00040 0.00013
F2 0.00024 0.00010 0.00025
F3 0.00045 0.00058 -0.00084
F4 -0.00053 -0.00037 0.00037
F5 -0.00037 0.00026 0.00059
F6 0.00018 -0.00010 -0.00059
F7 0.00005 -0.00018 -0.00048
F8 0.00024 0.00000 -0.00079
F9 -0.00001 -0.00030 -0.00062
F10 -0.00023 -0.00004 0.00066
F11 0.00033 -0.00029 0.00037
F12 0.00002 0.00032 0.00009
F13 0.00021 0.00078 -0.00107
F14 -0.00004 -0.00049 0.00029
F15 0.01024 0.00210 0.01177
F16 0.00897 -0.01126 -0.00252
F17 -0.00005 0.00038 -0.00005
F18 -0.00003 -0.00077 0.00020
F19 0.00078 0.00014 -0.00951
F20 0.00345 0.01091 -0.00070
F21 -0.00019 -0.00003 0.00027
F22 0.00033 0.00049 -0.00026
F23 -0.04063 -0.00104 -0.00097
F24 -0.00075 0.00062 0.00061
Ga1 0.00007 0.00045 -0.00027
Ga2 0.00024 -0.00044 -0.00013
Ga3 -0.00027 -0.00019 0.00004
Ga4 0.01125 -0.00034 0.00001
Rh1 0.00005 0.00038 -0.00077
Rh2 0.00006 -0.00056 0.00067
Rh3 -0.00029 0.00138 -0.00035
Rh4 -0.00218 0.00108 -0.00133
Tl1 -0.00081 -0.00159 0.00034
Tl2 0.00000 -0.00035 -0.00018
Tl3 -0.00093 -0.00045 0.00063
Tl4 0.00142 -0.00011 -0.00008
Tl5 -0.00033 0.00015 0.00007
Tl6 0.00035 -0.00011 -0.00067
Tl7 0.00909 -0.00004 0.00404
Tl8 -0.00047 -0.00066 0.00075

F23 moved by -0.01500 -0.00001 0.00000; energy -151893.932556
F1 0.00001 -0.00016 0.00016
F2 -0.00035 0.00045 -0.00052
F3 0.00069 0.00034 0.00013
F4 -0.00061 -0.00053 0.00037
F5 0.00011 0.00012 0.00065
F6 0.00010 -0.00025 -0.00066
F7 0.00008 -0.00023 -0.00049
F8 -0.00036 0.00046 0.00184
F9 0.00023 -0.00001 -0.00089
F10 -0.00001 0.00033 0.00086
F11 -0.00023 -0.00045 -0.00030
F12 -0.00011 0.00045 -0.00014
F13 0.00003 0.00016 0.00029
F14 -0.00022 -0.00042 0.00045
F15 -0.01089 -0.00233 -0.01149
F16 -0.00836 0.01114 0.00186
F17 -0.00019 0.00050 -0.00032
F18 0.00027 -0.00015 0.00018
F19 -0.00109 0.00050 0.00944
F20 -0.00313 -0.01159 0.00079
F21 -0.00036 -0.00023 0.00013
F22 0.00021 -0.00022 -0.00016
F23 0.04011 -0.00012 -0.00008
F24 0.00039 0.00049 0.00020
Ga1 -0.00006 -0.00042 0.00026
Ga2 -0.00025 0.00040 0.00008
Ga3 0.00027 0.00015 -0.00003
Ga4 -0.01123 0.00065 0.00035
Rh1 -0.00010 0.00041 -0.00111
Rh2 -0.00001 -0.00025 0.00118
Rh3 0.00220 -0.00140 0.00149
Rh4 0.00027 -0.00104 0.00023
Tl1 0.00086 0.00203 -0.00020
Tl2 -0.00005 -0.00015 0.00005
Tl3 0.00128 0.00084 0.00061
Tl4 0.00045 0.00061 -0.00125
Tl5 -0.00022 0.00006 0.00000
Tl6 0.00019 -0.00010 0.00058
Tl7 -0.00854 -0.00022 -0.00511
Tl8 -0.00139 0.00018 0.00056

F23 moved by -0.00092 0.01497 0.00000; energy -151893.932027
F1 0.00004 -0.00015 0.00045
F2 0.00021 0.00005 0.00031
F3 0.00331 0.00203 0.00244
F4 -0.00080 -0.00071 0.00141
F5 0.00016 0.00169 0.00069
F6 0.00028 0.00022 -0.00159
F7 -0.00009 0.00062 0.00121
F8 0.00075 0.00026 0.00174
F9 -0.00051 -0.00113 -0.00020
F10 -0.00003 0.00006 0.00089
F11 0.00000 -0.00069 0.00102
F12 -0.00110 0.00180 0.00146
F13 -0.00025 -0.00027 -0.00163
F14 -0.00042 0.00112 0.00031
F15 0.00824 -0.00471 0.00679
F16 -0.02091 0.01789 0.00122
F17 -0.00028 -0.00015 0.00014
F18 -0.00002 -0.00086 0.00001
F19 -0.00415 -0.00705 0.00733
F20 0.01544 0.02666 -0.00411
F21 -0.00084 0.00185 -0.00138
F22 0.00152 0.00137 -0.00242
F23 0.00240 -0.10973 -0.07181
F24 -0.00008 0.00219 0.00286
Ga1 0.00042 0.00035 0.00005
Ga2 -0.00047 -0.00009 -0.00342
Ga3 -0.00078 -0.00302 0.00265
Ga4 0.00063 0.06527 0.04888
Rh1 -0.00268 -0.00045 -0.00153
Rh2 0.00041 -0.00026 0.00055
Rh3 0.00124 0.00330 0.00054
Rh4 -0.00126 -0.00479 0.00419
Tl1 -0.00084 0.00766 -0.00009
Tl2 -0.00002 -0.00175 0.00003
Tl3 0.00033 -0.00167 -0.00249
Tl4 0.00173 -0.00536 0.00162
Tl5 -0.00012 -0.00050 -0.00132
Tl6 0.00051 0.00158 -0.00107
Tl7 -0.00072 0.00638 0.00307
Tl8 -0.00123 0.00098 0.00120

F23 moved by 0.00092 -0.01497 0.00000; energy -151893.932022
F1 0.00007 -0.00037 -0.00013
F2 -0.00034 0.00052 -0.00060
F3 -0.00213 -0.00115 -0.00306
F4 -0.00032 -0.00022 -0.00070
F5 -0.00045 -0.00135 0.00052
F6 0.00000 -0.00059 0.00031
F7 0.00022 -0.00105 -0.00217
F8 -0.00085 0.00011 -0.00077
F9 0.00075 0.00087 -0.00131
F10 -0.00019 0.00025 0.00066
F11 0.00008 -0.00011 -0.00097
F12 0.00099 -0.00108 -0.00147
F13 0.00050 0.00114 0.00087
F14 0.00017 -0.00203 0.00042
F15 -0.00881 0.00472 -0.00613
F16 0.02209 -0.01817 -0.00192
F17 0.00004 0.00105 -0.00050
F18 0.00026 0.00001 0.00039
F19 0.00394 0.00781 -0.00727
F20 -0.01576 -0.02797 0.00428
F21 0.00027 -0.00211 0.00173
F22 -0.00095 -0.00109 0.00197
F23 -0.00171 0.11319 0.07648
F24 -0.00028 -0.00103 -0.00204
Ga1 -0.00042 -0.00041 -0.00010
Ga2 0.00047 0.00020 0.00337
Ga3 0.00077 0.00306 -0.00256
Ga4 -0.00091 -0.06976 -0.05472
Rh1 0.00261 0.00127 -0.00036
Rh2 -0.00036 -0.00054 0.00132
Rh3 0.00066 -0.00330 0.00056
Rh4 -0.00059 0.00484 -0.00535
Tl1 0.00081 -0.00640 0.00040
Tl2 -0.00003 0.00126 -0.00012
Tl3 0.00001 0.00203 0.00376
Tl4 0.00012 0.00580 -0.00299
Tl5 -0.00044 0.00071 0.00137
Tl6 0.00004 -0.00179 0.00104
Tl7 0.00033 -0.00682 -0.00433
Tl8 -0.00063 -0.00146 0.00014

F23 moved by -0.00151 -0.00393 0.01440; energy -151893.932346
F1 0.00014 -0.00043 0.00062
F2 0.00014 0.00047 0.00159
F3 0.00042 0.00086 0.00030
F4 -0.00280 -0.00066 0.00339
F5 -0.00006 0.00067 -0.00008
F6 0.00008 -0.00025 -0.00095
F7 0.00008 0.00043 0.00073
F8 0.00039 0.00176 0.00202
F9 -0.00069 -0.00205 0.00141
F10 -0.00010 -0.00023 0.00144
F11 0.00090 -0.00016 0.00218
F12 0.00003 0.00163 0.00045
F13 0.00060 0.00013 -0.00189
F14 -0.00010 -0.00065 -0.00062
F15 0.01430 0.00257 0.01025
F16 -0.00439 0.00437 -0.00581
F17 -0.00044 0.00026 0.00131
F18 0.00019 -0.00120 0.00023
F19 -0.01239 -0.00058 0.02411
F20 -0.00056 -0.00260 -0.00632
F21 -0.00062 0.00010 -0.00088
F22 0.00023 -0.00116 -0.00165
F23 0.00400 -0.04118 -0.08170
F24 0.00006 0.00249 0.00055
Ga1 0.00068 0.00116 -0.00262
Ga2 -0.00020 -0.00197 -0.00294
Ga3 0.00056 0.00083 0.00244
Ga4 -0.00010 0.03223 0.05561
Rh1 -0.00028 0.00024 -0.00127
Rh2 0.00143 0.00009 -0.00077
Rh3 0.00167 0.00359 -0.00150
Rh4 -0.00063 -0.00006 0.00135
Tl1 0.00040 -0.00172 0.00235
Tl2 -0.00015 -0.00066 -0.00040
Tl3 0.00019 -0.00236 -0.00018
Tl4 0.00096 0.00040 -0.00040
Tl5 -0.00028 -0.00023 -0.00133
Tl6 0.00063 0.00024 -0.00373
Tl7 -0.00237 0.00128 0.00581
Tl8 -0.00191 0.00236 -0.00312

F23 moved by 0.00151 0.00393 -0.01440; energy -151893.932346
F1 -0.00001 -0.00014 -0.00034
F2 -0.00025 0.00007 -0.00188
F3 0.00071 0.00005 -0.00104
F4 0.00164 -0.00021 -0.00266
F5 -0.00021 -0.00032 0.00133
F6 0.00020 -0.00010 -0.00027
F7 0.00004 -0.00083 -0.00171
F8 -0.00049 -0.00131 -0.00103
F9 0.00090 0.00171 -0.00292
F10 -0.00013 0.00051 0.00006
F11 -0.00079 -0.00057 -0.00211
F12 -0.00012 -0.00085 -0.00052
F13 -0.00036 0.00079 0.00116
F14 -0.00015 -0.00025 0.00137
F15 -0.01518 -0.00278 -0.00981
F16 0.00493 -0.00414 0.00535
F17 0.00020 0.00062 -0.00169
F18 0.00005 0.00030 0.00011
F19 0.01263 0.00119 -0.02498
F20 0.00076 0.00205 0.00641
F21 0.00007 -0.00036 0.00129
F22 0.00033 0.00145 0.00126
F23 -0.00348 0.04287 0.08311
F24 -0.00042 -0.00139 0.00028
Ga1 -0.00067 -0.00112 0.00265
Ga2 0.00020 0.00191 0.00296
Ga3 -0.00057 -0.00085 -0.00248
Ga4 -0.00009 -0.03500 -0.05714
Rh1 0.00023 0.00056 -0.00058
Rh2 -0.00138 -0.00090 0.00262
Rh3 0.00020 -0.00365 0.00262
Rh4 -0.00127 0.00009 -0.00245
Tl1 -0.00033 0.00210 -0.00221
Tl2 0.00011 0.00016 0.00026
Tl3 0.00015 0.00277 0.00141
Tl4 0.00090 0.00011 -0.00093
Tl5 -0.00027 0.00045 0.00143
Tl6 -0.00007 -0.00046 0.00368
Tl7 0.00192 -0.00166 -0.00708
Tl8 0.00007 -0.00290 0.00447

Ga1 moved by 0.01500 0.00001 0.00000; energy -151893.929992
F1 0.03549 -0.03844 0.00019
F2 0.03425 -0.03492 0.00050
F3 0.00141 -0.00079 -0.00031
F4 0.00029 -0.00169 0.00039
F5 0.00020 0.00268 0.00434
F6 0.00049 0.00234 0.00312
F7 -0.00137 -0.00017 -0.00142
F8 -0.00150 0.00025 -0.00043
F9 0.12937 0.06232 0.03134
F10 0.11854 0.05538 0.02924
F11 -0.00019 -0.00090 -0.00134
F12 -0.00027 -0.00016 -0.00137
F13 -0.00010 0.00141 0.00145
F14 -0.00035 0.00047 0.00217
F15 0.00008 -0.00067 0.00156
F16 0.00075 -0.00056 0.00103
F17 0.01291 0.00520 -0.00810
F18 0.01290 0.00407 -0.00703
F19 -0.00023 0.00076 0.00053
F20 -0.00010 0.00004 0.00071
F21 -0.00091 -0.00089 0.00052
F22 -0.00037 -0.00062 0.00011
F23 0.00024 -0.00012 0.00044
F24 -0.00012 0.00097 0.00122
Ga1 -0.38240 -0.05872 -0.03141
Ga2 -0.00118 -0.00018 0.00117
Ga3 0.00126 0.00069 -0.00393
Ga4 -0.00080 -0.00052 -0.00159
Rh1 -0.00166 -0.00975 -0.01400
Rh2 -0.00165 -0.01056 -0.01213
Rh3 0.00133 -0.00284 -0.00513
Rh4 -0.00057 -0.00271 -0.00613
Tl1 0.00016 0.00071 -0.00048
Tl2 0.00012 0.00022 -0.00059
Tl3 -0.00001 0.00042 -0.00038
Tl4 0.00809 0.00442 0.01153
Tl5 0.01472 0.00949 -0.00351
Tl6 0.01531 0.00942 -0.00361
Tl7 -0.00037 -0.00001 -0.00164
Tl8 0.00624 0.00396 0.01296

Ga1 moved by -0.00092 0.01497 0.00000; energy -151893.930521
F1 -0.03920 0.06313 -0.00045
F2 -0.04482 0.07066 0.00091
F3 0.00166 -0.00590 -0.00161
F4 0.00055 -0.00681 -0.00096
F5 -0.00178 -0.00686 -0.00738
F6 -0.00149 -0.00722 -0.00860
F7 -0.00084 -0.00758 0.00058
F8 -0.00096 -0.00720 0.00159
F9 0.06024 0.04434 0.01492
F10 0.05769 0.04458 0.01582
F11 -0.00054 -0.00700 -0.00019
F12 -0.00063 -0.00627 -0.00022
F13 0.00039 -0.00102 -0.00189
F14 0.00014 -0.00197 -0.00119
F15 -0.00190 0.00555 -0.00129
F16 -0.00121 0.00565 -0.00181
F17 0.00273 0.02772 -0.01186
F18 0.00299 0.02651 -0.01146
F19 0.00101 0.00507 -0.00161
F20 0.00114 0.00435 -0.00145
F21 -0.00113 -0.00227 -0.00294
F22 -0.00059 -0.00200 -0.00333
F23 0.00061 -0.00016 0.00090
F24 0.00025 0.00092 0.00168
Ga1 -0.03462 -0.31454 -0.03091
Ga2 0.00035 0.02176 0.00011
Ga3 0.00064 0.00531 0.01035
Ga4 0.00053 -0.00811 0.00098
Rh1 -0.00183 0.02289 0.02015
Rh2 -0.00194 0.02226 0.02214
Rh3 0.00153 -0.01264 -0.00112
Rh4 -0.00037 -0.01246 -0.00211
Tl1 -0.00033 0.00513 0.00122
Tl2 -0.00037 0.00464 0.00111
Tl3 0.00016 -0.00081 -0.00297
Tl4 0.00193 0.00000 0.01070
Tl5 -0.00021 0.01618 -0.00774
Tl6 0.00036 0.01597 -0.00784
Tl7 -0.00018 -0.00124 -0.00425
Tl8 0.00006 -0.00058 0.01200

Ga1 moved by -0.00151 -0.00393 0.01440; energy -151893.930846
F1 0.00006 -0.00061 0.01677
F2 0.00043 -0.00079 0.01635
F3 -0.00256 -0.00207 0.00460
F4 -0.00371 -0.00296 0.00532
F5 0.00016 -0.00161 -0.00281
F6 0.00044 -0.00194 -0.00400
F7 0.00044 0.00158 0.00164
F8 0.00032 0.00199 0.00261
F9 0.00163 -0.00360 0.01716
F10 0.00272 -0.00261 0.01910
F11 0.00116 -0.00233 0.00491
F12 0.00107 -0.00156 0.00486
F13 0.00149 -0.00589 -0.01178
F14 0.00123 -0.00682 -0.01101
F15 -0.00143 0.00212 -0.00509
F16 -0.00076 0.00223 -0.00562
F17 -0.01275 -0.03824 0.08348
F18 -0.01109 -0.03606 0.07227
F19 0.00105 0.00287 -0.00577
F20 0.00118 0.00218 -0.00560
F21 -0.00038 -0.00171 -0.00373
F22 0.00017 -0.00144 -0.00412
F23 -0.00019 -0.00064 -0.00348
F24 -0.00056 0.00045 -0.00268
Ga1 0.02359 0.05780 -0.26163
Ga2 0.00022 0.00077 -0.00979
Ga3 -0.00266 0.00811 0.00983
Ga4 0.00142 -0.00542 0.01454
Rh1 0.00036 0.00679 -0.00587
Rh2 0.00043 0.00591 -0.00419
Rh3 0.00173 0.01866 0.03189
Rh4 -0.00013 0.01866 0.03041
Tl1 -0.00003 0.00101 0.00259
Tl2 -0.00008 0.00051 0.00246
Tl3 -0.00141 -0.00594 0.00941
Tl4 0.00368 0.00412 0.00108
Tl5 -0.00394 -0.00526 -0.00729
Tl6 -0.00336 -0.00557 -0.00725
Tl7 -0.00175 -0.00632 0.00812
Tl8 0.00184 0.00362 0.00231

Ga2 moved by 0.01500 0.00001 0.00000; energy -151893.930686
F1 0.00004 -0.00036 -0.00062
F2 -0.00009 0.00018 -0.00093
F3 0.03333 -0.01707 0.01009
F4 0.03277 -0.01961 0.01198
F5 -0.00032 0.00045 0.00175
F6 -0.00005 0.00009 0.00051
F7 0.01622 0.01299 0.01519
F8 0.01658 0.01391 0.01676
F9 0.00020 0.00008 -0.00036
F10 -0.00005 0.00036 0.00119
F11 0.08207 0.01538 -0.03266
F12 0.08998 0.01969 -0.03742
F13 -0.00020 0.00093 -0.00033
F14 -0.00046 0.00001 0.00042
F15 0.00080 -0.00314 0.00146
F16 0.00148 -0.00305 0.00096
F17 -0.00024 -0.00029 -0.00074
F18 0.00001 -0.00117 -0.00036
F19 0.00052 0.00040 -0.00057
F20 0.00065 -0.00031 -0.00040
F21 -0.00041 0.00004 0.00050
F22 0.00013 0.00031 0.00011
F23 0.00043 -0.00100 -0.00070
F24 0.00006 0.00009 0.00008
Ga1 -0.00118 0.00029 0.00019
Ga2 -0.28985 -0.04796 0.00949
Ga3 0.00120 -0.00104 -0.00172
Ga4 -0.00186 0.00154 0.00070
Rh1 -0.01703 0.00953 -0.00470
Rh2 -0.01688 0.00875 -0.00285
Rh3 0.00220 0.00149 -0.00002
Rh4 0.00030 0.00155 -0.00117
Tl1 0.00616 -0.00007 0.00328
Tl2 0.00606 -0.00056 0.00320
Tl3 -0.00035 0.00114 0.00189
Tl4 0.00185 -0.00017 0.00004
Tl5 0.01806 0.00347 0.00190
Tl6 0.01861 0.00303 0.00178
Tl7 -0.00073 0.00076 0.00067
Tl8 -0.00001 -0.00068 0.00139

Ga2 moved by -0.00092 0.01497 0.00000; energy -151893.930476
F1 0.00108 -0.00628 0.00140
F2 0.00097 -0.00571 0.00105
F3 -0.03426 0.04883 -0.01772
F4 -0.03225 0.04420 -0.01375
F5 0.00015 0.00381 0.00444
F6 0.00042 0.00343 0.00319
F7 0.01131 0.06972 0.06114
F8 0.01003 0.06765 0.05725
F9 -0.00169 -0.00708 -0.00138
F10 -0.00191 -0.00677 0.00015
F11 0.02541 0.02491 -0.01038
F12 0.02558 0.02524 -0.01054
F13 -0.00008 0.00387 0.00214
F14 -0.00033 0.00297 0.00290
F15 0.00105 -0.00664 0.00031
F16 0.00173 -0.00654 -0.00020
F17 -0.00071 -0.00556 -0.00409
F18 -0.00048 -0.00644 -0.00369
F19 -0.00133 -0.00525 0.00179
F20 -0.00121 -0.00597 0.00198
F21 -0.00022 0.00185 0.00308
F22 0.00033 0.00211 0.00267
F23 -0.00025 -0.00069 -0.00249
F24 -0.00062 0.00041 -0.00169
Ga1 -0.00011 0.02173 0.00671
Ga2 -0.02974 -0.32033 -0.04502
Ga3 0.00076 -0.00701 -0.00753
Ga4 -0.00069 0.01055 -0.00035
Rh1 0.01591 0.01629 -0.02283
Rh2 0.01586 0.01550 -0.02072
Rh3 0.00011 0.00511 0.00005
Rh4 -0.00178 0.00518 -0.00109
Tl1 0.00228 -0.01035 -0.00445
Tl2 0.00221 -0.01082 -0.00468
Tl3 -0.00210 0.00635 0.00958
Tl4 -0.00022 0.00274 -0.00405
Tl5 -0.00062 0.01047 0.00564
Tl6 -0.00002 0.01031 0.00551
Tl7 -0.00246 0.00598 0.00835
Tl8 -0.00209 0.00224 -0.00268

Ga2 moved by -0.00151 -0.00393 0.01440; energy -151893.930350
F1 0.00040 0.00193 0.00580
F2 0.00028 0.00250 0.00554
F3 0.02429 -0.02637 0.03191
F4 0.02537 -0.03018 0.03412
F5 0.00001 0.00242 -0.00570
F6 0.00029 0.00211 -0.00696
F7 0.00862 0.04296 0.07211
F8 0.00751 0.03991 0.07043
F9 -0.00038 0.00004 0.00439
F10 -0.00061 0.00035 0.00589
F11 -0.05615 -0.01673 0.04298
F12 -0.05234 -0.01471 0.04197
F13 0.00002 -0.00173 -0.00735
F14 -0.00024 -0.00266 -0.00661
F15 -0.00230 0.00190 -0.00695
F16 -0.00161 0.00200 -0.00745
F17 -0.00011 0.00152 0.00415
F18 0.00013 0.00061 0.00450
F19 0.00127 0.00359 -0.00524
F20 0.00139 0.00287 -0.00506
F21 0.00090 0.00076 -0.00830
F22 0.00147 0.00103 -0.00870
F23 0.00017 -0.00372 -0.00367
F24 -0.00020 -0.00264 -0.00286
Ga1 0.00129 -0.00556 -0.01140
Ga2 0.05049 0.04677 -0.33058
Ga3 -0.00115 -0.00032 0.01926
Ga4 0.00108 -0.00088 0.01327
Rh1 -0.01084 -0.02626 0.01261
Rh2 -0.01085 -0.02736 0.01449
Rh3 0.00162 -0.00273 0.00540
Rh4 -0.00028 -0.00266 0.00426
Tl1 0.00445 0.00199 0.01742
Tl2 0.00445 0.00152 0.01732
Tl3 -0.00283 0.00511 0.01117
Tl4 0.00168 -0.00277 0.00156
Tl5 0.00276 0.00202 -0.01826
Tl6 0.00334 0.00194 -0.01828
Tl7 -0.00320 0.00470 0.00995
Tl8 -0.00021 -0.00329 0.00288

Ga3 moved by 0.01500 0.00001 0.00000; energy -151893.930013
F1 -0.00020 0.00024 0.00090
F2 -0.00032 0.00078 0.00057
F3 0.00071 0.00057 -0.00023
F4 -0.00040 -0.00032 0.00048
F5 0.00880 0.00170 0.00006
F6 0.00905 0.00107 -0.00018
F7 -0.00021 -0.00023 -0.00086
F8 -0.00036 0.00020 0.00011
F9 -0.00064 -0.00070 -0.00122
F10 -0.00089 -0.00042 0.00030
F11 -0.00054 -0.00083 0.00153
F12 -0.00061 -0.00009 0.00148
F13 0.03325 -0.03433 -0.00161
F14 0.03261 -0.03307 -0.00043
F15 -0.00047 0.00043 0.00026
F16 0.00020 0.00056 -0.00027
F17 0.00012 0.00254 0.00269
F18 0.00037 0.00167 0.00309
F19 -0.00018 -0.00063 -0.00081
F20 -0.00005 -0.00134 -0.00065
F21 0.13408 0.07008 0.01696
F22 0.12291 0.06273 0.01483
F23 -0.00009 -0.00132 -0.00004
F24 -0.00045 -0.00027 0.00073
Ga1 0.00126 0.00072 -0.00245
Ga2 0.00120 0.00083 -0.00085
Ga3 -0.37968 -0.05994 -0.01221
Ga4 0.00200 0.00167 0.00070
Rh1 0.00060 -0.00101 -0.00324
Rh2 0.00064 -0.00173 -0.00122
Rh3 -0.00216 -0.00728 -0.01024
Rh4 -0.00408 -0.00727 -0.01142
Tl1 0.01764 -0.00014 -0.00796
Tl2 0.01760 -0.00051 -0.00831
Tl3 -0.00199 -0.00101 0.00206
Tl4 0.00750 0.00430 0.00828
Tl5 -0.00054 0.00011 -0.00056
Tl6 0.00001 -0.00012 -0.00063
Tl7 -0.00233 -0.00139 0.00078
Tl8 0.00563 0.00374 0.00959

Ga3 moved by -0.00092 0.01497 0.00000; energy -151893.930481
F1 0.00096 -0.00154 -0.00133
F2 0.00085 -0.00102 -0.00166
F3 0.00376 0.00510 -0.00052
F4 0.00262 0.00419 0.00019
F5 0.00137 0.02330 -0.01421
F6 0.00167 0.02252 -0.01510
F7 0.00048 0.00142 0.00205
F8 0.00037 0.00182 0.00302
F9 -0.00148 -0.00240 -0.00431
F10 -0.00171 -0.00211 -0.00279
F11 -0.00084 0.00428 0.00013
F12 -0.00093 0.00504 0.00010
F13 -0.04124 0.07178 0.00161
F14 -0.04681 0.07925 0.00422
F15 -0.00022 -0.00629 -0.00040
F16 0.00047 -0.00616 -0.00092
F17 -0.00134 -0.00736 -0.00745
F18 -0.00108 -0.00824 -0.00707
F19 -0.00050 -0.00514 0.00066
F20 -0.00039 -0.00585 0.00082
F21 0.05903 0.04874 0.00883
F22 0.05729 0.04898 0.00818
F23 0.00003 -0.00356 -0.00040
F24 -0.00034 -0.00245 0.00040
Ga1 0.00061 0.00531 0.01012
Ga2 -0.00111 -0.00713 -0.00232
Ga3 -0.03595 -0.32003 -0.00307
Ga4 -0.00059 0.01492 -0.00093
Rh1 -0.00313 -0.01033 -0.00115
Rh2 -0.00308 -0.01099 0.00087
Rh3 0.00316 0.02267 0.02254
Rh4 0.00118 0.02290 0.02147
Tl1 0.00118 -0.00466 -0.01450
Tl2 0.00110 -0.00528 -0.01457
Tl3 0.00229 0.01228 -0.00442
Tl4 0.00074 0.00200 0.00824
Tl5 0.00010 0.00045 -0.00010
Tl6 0.00065 0.00024 -0.00017
Tl7 0.00193 0.01181 -0.00563
Tl8 -0.00110 0.00154 0.00961

Ga3 moved by -0.00151 -0.00393 0.01440; energy -151893.930519
F1 0.00136 -0.00656 -0.00983
F2 0.00124 -0.00603 -0.01011
F3 0.00073 0.00139 -0.00589
F4 -0.00039 0.00051 -0.00520
F5 -0.00299 -0.03705 0.10455
F6 -0.00282 -0.03493 0.09060
F7 -0.00017 0.00191 -0.00617
F8 -0.00029 0.00234 -0.00520
F9 0.00014 -0.00086 -0.00451
F10 -0.00009 -0.00056 -0.00298
F11 0.00056 0.00109 -0.00613
F12 0.00047 0.00183 -0.00618
F13 0.00106 -0.00207 0.01698
F14 0.00126 -0.00375 0.01765
F15 0.00180 -0.00153 0.00651
F16 0.00250 -0.00141 0.00600
F17 0.00056 -0.00095 -0.00394
F18 0.00081 -0.00181 -0.00352
F19 -0.00124 -0.00179 0.00442
F20 -0.00112 -0.00248 0.00459
F21 -0.01707 -0.01283 0.01809
F22 -0.01540 -0.01190 0.01753
F23 0.00029 0.00285 0.00272
F24 -0.00008 0.00393 0.00349
Ga1 -0.00408 0.00825 0.00972
Ga2 -0.00149 -0.00556 0.01780
Ga3 0.04191 0.08724 -0.29711
Ga4 -0.00178 0.00001 -0.01206
Rh1 0.00139 0.01857 0.02856
Rh2 0.00140 0.01774 0.03012
Rh3 -0.00157 0.00477 -0.00509
Rh4 -0.00346 0.00472 -0.00640
Tl1 -0.00414 -0.00821 0.00425
Tl2 -0.00412 -0.00864 0.00423
Tl3 0.00078 -0.00618 -0.00268
Tl4 0.00220 0.00395 -0.00248
Tl5 0.00026 -0.00130 0.00638
Tl6 0.00081 -0.00153 0.00630
Tl7 0.00044 -0.00660 -0.00400
Tl8 0.00035 0.00345 -0.00101

Ga4 moved by 0.01500 0.00001 0.00000; energy -151893.930396
F1 0.00020 -0.00071 -0.00063
F2 0.00008 -0.00015 -0.00094
F3 0.00000 -0.00012 0.00000
F4 -0.00113 -0.00100 0.00069
F5 -0.00031 0.00042 0.00127
F6 -0.00003 0.00008 0.00003
F7 0.00021 0.00038 0.00010
F8 0.00011 0.00078 0.00102
F9 0.00030 0.00001 -0.00078
F10 0.00007 0.00031 0.00075
F11 -0.00033 0.00191 -0.00156
F12 -0.00043 0.00266 -0.00160
F13 -0.00060 0.00117 0.00045
F14 -0.00085 0.00027 0.00117
F15 0.07800 -0.02875 0.02572
F16 0.08710 -0.03304 0.02936
F17 -0.00074 0.00016 -0.00090
F18 -0.00051 -0.00071 -0.00053
F19 0.03914 0.02468 -0.02697
F20 0.03795 0.02172 -0.02447
F21 -0.00052 -0.00078 0.00063
F22 0.00005 -0.00050 0.00024
F23 0.01139 0.00055 0.00078
F24 0.01109 0.00240 0.00235
Ga1 -0.00080 0.00048 0.00152
Ga2 -0.00186 -0.00080 0.00071
Ga3 0.00200 -0.00046 -0.00177
Ga4 -0.32854 0.00712 -0.01870
Rh1 -0.00102 0.00025 -0.00108
Rh2 -0.00097 -0.00054 0.00077
Rh3 0.01455 -0.01161 0.01005
Rh4 0.01280 -0.01158 0.00895
Tl1 0.00003 0.00042 0.00003
Tl2 -0.00003 -0.00003 -0.00006
Tl3 0.02627 0.00726 0.00168
Tl4 -0.00362 0.00594 -0.00522
Tl5 -0.00003 -0.00022 0.00006
Tl6 0.00053 -0.00044 -0.00003
Tl7 0.02590 0.00711 0.00072
Tl8 -0.00546 0.00538 -0.00383

Ga4 moved by -0.00092 0.01497 0.00000; energy -151893.930456
F1 -0.00123 0.00281 0.00209
F2 -0.00135 0.00336 0.00179
F3 -0.00170 -0.00444 -0.00027
F4 -0.00283 -0.00533 0.00044
F5 -0.00101 -0.00410 -0.00208
F6 -0.00073 -0.00446 -0.00329
F7 -0.00022 -0.00414 -0.00398
F8 -0.00035 -0.00371 -0.00300
F9 0.00185 0.00327 0.00168
F10 0.00161 0.00356 0.00319
F11 0.00011 -0.00579 0.00004
F12 0.00002 -0.00504 -0.00002
F13 0.00134 -0.00395 -0.00156
F14 0.00108 -0.00486 -0.00083
F15 -0.03921 0.03295 -0.01309
F16 -0.03689 0.03313 -0.01288
F17 -0.00029 0.00437 0.00335
F18 -0.00005 0.00347 0.00372
F19 0.02530 0.04335 -0.02590
F20 0.02329 0.04124 -0.02343
F21 -0.00156 -0.00575 -0.00029
F22 -0.00102 -0.00551 -0.00069
F23 -0.00088 0.06896 0.05561
F24 -0.00152 0.06583 0.05086
Ga1 -0.00047 -0.00817 -0.00801
Ga2 0.00165 0.01070 0.00211
Ga3 0.00154 0.01506 0.00440
Ga4 0.02737 -0.31937 -0.02779
Rh1 0.00364 0.00321 -0.00179
Rh2 0.00370 0.00242 0.00007
Rh3 0.00178 0.00810 -0.00897
Rh4 -0.00004 0.00826 -0.01010
Tl1 -0.00159 0.01461 0.00704
Tl2 -0.00163 0.01410 0.00685
Tl3 0.00383 -0.00823 0.00982
Tl4 -0.00131 0.01014 -0.01042
Tl5 -0.00156 -0.00035 0.00301
Tl6 -0.00100 -0.00057 0.00292
Tl7 0.00346 -0.00880 0.00856
Tl8 -0.00314 0.00966 -0.00915

Ga4 moved by -0.00151 -0.00393 0.01440; energy -151893.930540
F1 0.00038 -0.00273 -0.00558
F2 0.00026 -0.00219 -0.00589
F3 0.00384 0.00383 -0.00732
F4 0.00271 0.00292 -0.00663
F5 0.00000 0.00081 0.00494
F6 0.00027 0.00045 0.00370
F7 -0.00024 -0.00108 -0.00502
F8 -0.00037 -0.00065 -0.00402
F9 -0.00016 0.00004 -0.00711
F10 -0.00039 0.00035 -0.00559
F11 -0.00043 0.00156 -0.00533
F12 -0.00051 0.00231 -0.00537
F13 -0.00041 0.00290 0.00627
F14 -0.00066 0.00199 0.00703
F15 0.03058 -0.01749 0.02889
F16 0.03220 -0.01759 0.02808
F17 0.00057 0.00049 -0.00591
F18 0.00081 -0.00038 -0.00552
F19 -0.03534 -0.03505 0.05409
F20 -0.03995 -0.04061 0.05844
F21 0.00002 0.00140 0.00627
F22 0.00057 0.00166 0.00587
F23 -0.00088 0.03267 0.05610
F24 -0.00144 0.03120 0.05549
Ga1 -0.00131 0.00294 0.01654
Ga2 0.00046 -0.00300 0.01262
Ga3 0.00003 -0.00475 -0.01317
Ga4 0.01325 0.05519 -0.30584
Rh1 -0.00359 -0.00165 0.00310
Rh2 -0.00354 -0.00244 0.00496
Rh3 -0.00401 -0.01135 0.00577
Rh4 -0.00587 -0.01126 0.00455
Tl1 -0.00016 0.00568 -0.00094
Tl2 -0.00021 0.00524 -0.00104
Tl3 0.00369 0.01153 -0.00575
Tl4 0.00472 -0.01231 0.00938
Tl5 -0.00080 0.00058 0.01024
Tl6 -0.00024 0.00038 0.01018
Tl7 0.00330 0.01112 -0.00717
Tl8 0.00288 -0.01271 0.01068

Rh1 moved by 0.01500 0.00001 0.00000; energy -151893.931238
F1 0.02311 -0.00297 0.00070
F2 0.00005 0.00031 -0.00024
F3 0.03559 0.00543 -0.00770
F4 0.00020 -0.00013 0.00000
F5 0.02125 0.00855 0.00722
F6 0.00013 0.00001 -0.00015
F7 0.00202 -0.00074 0.00207
F8 0.00163 -0.00303 -0.00025
F9 -0.00049 -0.00024 -0.00100
F10 0.00148 0.00260 0.00079
F11 -0.00138 -0.00370 0.00249
F12 0.01453 -0.00427 0.00031
F13 0.00005 -0.00005 -0.00159
F14 -0.00036 0.00289 0.00314
F15 0.00010 -0.00087 0.00085
F16 -0.00471 -0.00619 0.00415
F17 0.00020 -0.00009 -0.00114
F18 -0.00002 -0.00210 -0.00409
F19 0.00002 -0.00029 0.00047
F20 -0.00348 -0.00399 0.00264
F21 -0.00029 0.00121 0.00041
F22 0.00092 0.00067 0.00015
F23 0.00026 -0.00317 -0.00137
F24 -0.00014 0.00093 0.00196
Ga1 -0.00160 -0.00198 -0.00027
Ga2 -0.01689 0.01478 -0.00896
Ga3 0.00061 -0.00311 0.00071
Ga4 -0.00105 0.00361 -0.00282
Rh1 -0.21674 -0.01680 0.00358
Rh2 -0.00027 0.00018 0.00054
Rh3 0.00116 0.00076 0.00047
Rh4 0.04276 -0.01944 0.01466
Tl1 0.00417 0.00160 0.00405
Tl2 -0.00005 -0.00029 -0.00143
Tl3 0.00053 -0.00015 -0.00178
Tl4 0.09111 0.02759 -0.01873
Tl5 0.00549 -0.00010 -0.00091
Tl6 0.00116 0.00063 0.00012
Tl7 -0.00003 0.00213 0.00039
Tl8 -0.00099 -0.00015 0.00055

Rh1 moved by -0.01500 -0.00001 0.00000; energy -151893.931255
F1 -0.02323 0.00206 -0.00081
F2 -0.00017 0.00025 -0.00005
F3 -0.03637 -0.00592 0.00840
F4 -0.00134 -0.00076 0.00070
F5 -0.02149 -0.00816 -0.00589
F6 0.00015 -0.00036 -0.00110
F7 -0.00192 0.00032 -0.00309
F8 -0.00176 0.00350 0.00125
F9 0.00074 -0.00002 -0.00051
F10 -0.00167 -0.00227 0.00081
F11 0.00149 0.00298 -0.00246
F12 -0.01440 0.00452 -0.00008
F13 0.00022 0.00095 0.00083
F14 0.00008 -0.00385 -0.00241
F15 -0.00079 0.00078 -0.00035
F16 0.00553 0.00613 -0.00454
F17 -0.00046 0.00099 0.00080
F18 0.00025 0.00123 0.00451
F19 -0.00014 0.00099 -0.00063
F20 0.00377 0.00347 -0.00261
F21 -0.00027 -0.00150 -0.00003
F22 -0.00042 -0.00041 -0.00056
F23 0.00011 0.00211 0.00059
F24 -0.00021 0.00015 -0.00119
Ga1 0.00170 0.00199 0.00033
Ga2 0.01703 -0.01498 0.00910
Ga3 -0.00063 0.00305 -0.00064
Ga4 0.00094 -0.00363 0.00285
Rh1 0.21341 0.01578 -0.00403
Rh2 0.00032 -0.00099 0.00133
Rh3 0.00073 -0.00081 0.00066
Rh4 -0.04411 0.02073 -0.01671
Tl1 -0.00409 -0.00114 -0.00399
Tl2 0.00001 -0.00020 0.00131
Tl3 -0.00016 0.00056 0.00305
Tl4 -0.08498 -0.02410 0.01521
Tl5 -0.00608 0.00033 0.00105
Tl6 -0.00062 -0.00087 -0.00020
Tl7 -0.00030 -0.00253 -0.00165
Tl8 -0.00086 -0.00036 0.00080

Rh1 moved by -0.00092 0.01497 0.00000; energy -151893.930590
F1 -0.00385 0.06180 0.05404
F2 0.00130 -0.00258 -0.00119
F3 0.00881 0.02105 -0.00312
F4 -0.00081 -0.00320 0.00312
F5 0.00406 0.07478 0.04028
F6 0.00030 0.00005 -0.00114
F7 -0.00012 0.00279 0.00408
F8 -0.00244 -0.00456 0.00008
F9 -0.00200 -0.00490 -0.00247
F10 0.00418 0.00053 -0.00032
F11 -0.00064 -0.00190 0.00207
F12 -0.00656 0.02524 -0.00342
F13 0.00124 -0.00228 -0.00409
F14 0.00035 0.00197 0.00284
F15 -0.00003 -0.00077 0.00007
F16 -0.00213 -0.00508 -0.00253
F17 0.00086 -0.00192 -0.00496
F18 -0.00047 -0.00356 -0.00074
F19 -0.00012 -0.00017 -0.00006
F20 -0.00068 -0.00217 0.00123
F21 0.00255 0.00408 0.00217
F22 -0.00223 -0.00013 -0.00416
F23 0.00016 -0.00126 -0.00075
F24 -0.00034 0.00064 0.00082
Ga1 -0.01006 0.02218 0.01168
Ga2 0.01003 0.01548 -0.02179
Ga3 -0.00141 -0.01062 0.01575
Ga4 -0.00006 0.00260 -0.00118
Rh1 -0.00199 -0.30345 -0.04714
Rh2 0.00062 0.00152 0.00078
Rh3 0.00147 0.00226 0.00302
Rh4 -0.03631 0.07812 -0.03795
Tl1 0.00174 0.00172 0.00382
Tl2 -0.00028 -0.00099 -0.00111
Tl3 0.00042 -0.00006 -0.00003
Tl4 0.03129 0.03379 -0.01110
Tl5 0.00320 -0.01068 0.00098
Tl6 0.00068 0.00498 -0.00087
Tl7 -0.00013 0.00384 0.00069
Tl8 -0.00060 0.00089 0.00261

Rh1 moved by 0.00092 -0.01497 0.00000; energy -151893.930571
F1 0.00421 -0.06071 -0.04970
F2 -0.00141 0.00311 0.00088
F3 -0.00865 -0.02088 0.00304
F4 -0.00031 0.00231 -0.00241
F5 -0.00510 -0.07803 -0.04367
F6 -0.00002 -0.00040 -0.00009
F7 0.00027 -0.00319 -0.00506
F8 0.00237 0.00501 0.00091
F9 0.00222 0.00459 0.00093
F10 -0.00435 -0.00024 0.00184
F11 0.00072 0.00113 -0.00199
F12 0.00734 -0.02641 0.00454
F13 -0.00099 0.00319 0.00331
F14 -0.00057 -0.00289 -0.00214
F15 -0.00066 0.00066 0.00044
F16 0.00263 0.00536 0.00174
F17 -0.00112 0.00280 0.00458
F18 0.00069 0.00268 0.00119
F19 0.00000 0.00090 -0.00014
F20 0.00078 0.00145 -0.00108
F21 -0.00310 -0.00430 -0.00173
F22 0.00278 0.00043 0.00374
F23 0.00020 0.00013 -0.00006
F24 -0.00003 0.00043 -0.00005
Ga1 0.01001 -0.02196 -0.01143
Ga2 -0.01029 -0.01561 0.02197
Ga3 0.00138 0.01049 -0.01576
Ga4 0.00012 -0.00257 0.00123
Rh1 0.00367 0.30581 0.04666
Rh2 -0.00058 -0.00233 0.00109
Rh3 0.00043 -0.00230 -0.00186
Rh4 0.03288 -0.07539 0.03415
Tl1 -0.00169 -0.00118 -0.00368
Tl2 0.00024 0.00050 0.00099
Tl3 -0.00007 0.00049 0.00131
Tl4 -0.02874 -0.03310 0.00956
Tl5 -0.00364 0.01086 -0.00080
Tl6 -0.00013 -0.00518 0.00077
Tl7 -0.00022 -0.00424 -0.00197
Tl8 -0.00126 -0.00140 -0.00124

Rh1 moved by -0.00151 -0.00393 0.01440; energy -151893.930521
F1 -0.00037 0.03969 0.09701
F2 0.00019 -0.00007 -0.00022
F3 -0.01505 -0.00751 0.02121
F4 -0.00077 0.00217 -0.00149
F5 0.00122 0.02247 0.05765
F6 0.00018 -0.00037 -0.00356
F7 -0.00044 0.00138 -0.00686
F8 0.00102 0.00436 0.00459
F9 -0.00111 -0.00447 -0.00146
F10 0.00386 0.00039 0.00643
F11 0.00116 0.00345 -0.00204
F12 0.00418 -0.01753 0.01995
F13 0.00110 -0.00234 -0.00376
F14 0.00063 -0.00151 -0.00378
F15 -0.00090 0.00032 -0.00107
F16 0.00357 -0.00148 -0.00571
F17 0.00071 -0.00134 -0.00329
F18 -0.00115 0.00128 0.00408
F19 0.00013 0.00082 -0.00132
F20 0.00179 0.00228 -0.00246
F21 0.00268 0.00200 -0.00042
F22 -0.00241 -0.00157 -0.00311
F23 0.00034 -0.00059 -0.00066
F24 -0.00039 0.00008 -0.00172
Ga1 -0.00973 0.01397 -0.00395
Ga2 -0.00435 -0.02711 0.01426
Ga3 -0.00183 0.00279 0.02470
Ga4 0.00000 -0.00193 0.00442
Rh1 0.02997 0.03628 -0.31107
Rh2 -0.00048 -0.00115 0.00271
Rh3 0.00124 0.00139 0.00342
Rh4 0.02524 -0.04818 0.06061
Tl1 0.00035 0.00368 -0.00630
Tl2 0.00042 -0.00118 0.00476
Tl3 -0.00055 0.00038 0.00492
Tl4 -0.04458 -0.02229 0.02897
Tl5 0.00396 0.00285 0.00444
Tl6 0.00055 -0.00202 -0.00167
Tl7 0.00001 0.00022 -0.00114
Tl8 -0.00039 0.00040 0.00295

Rh1 moved by 0.00151 0.00393 -0.01440; energy -151893.930560
F1 0.00031 -0.03607 -0.09217
F2 -0.00031 0.00064 -0.00008
F3 0.01447 0.00741 -0.02080
F4 -0.00036 -0.00307 0.00221
F5 -0.00176 -0.02474 -0.05849
F6 0.00010 0.00001 0.00234
F7 0.00057 -0.00179 0.00584
F8 -0.00115 -0.00394 -0.00364
F9 0.00136 0.00419 -0.00007
F10 -0.00410 -0.00006 -0.00489
F11 -0.00107 -0.00423 0.00211
F12 -0.00365 0.01675 -0.01919
F13 -0.00084 0.00325 0.00301
F14 -0.00092 0.00057 0.00451
F15 0.00022 -0.00042 0.00160
F16 -0.00300 0.00177 0.00519
F17 -0.00096 0.00225 0.00296
F18 0.00143 -0.00212 -0.00369
F19 -0.00025 -0.00010 0.00115
F20 -0.00165 -0.00295 0.00262
F21 -0.00324 -0.00233 0.00072
F22 0.00294 0.00186 0.00272
F23 0.00002 -0.00047 -0.00011
F24 0.00003 0.00100 0.00253
Ga1 0.00972 -0.01404 0.00404
Ga2 0.00425 0.02683 -0.01411
Ga3 0.00185 -0.00295 -0.02496
Ga4 0.00001 0.00193 -0.00445
Rh1 -0.02876 -0.03741 0.30689
Rh2 0.00052 0.00034 -0.00085
Rh3 0.00065 -0.00146 -0.00230
Rh4 -0.02840 0.05077 -0.06329
Tl1 -0.00027 -0.00326 0.00641
Tl2 -0.00046 0.00070 -0.00491
Tl3 0.00089 0.00003 -0.00367
Tl4 0.04813 0.02344 -0.03062
Tl5 -0.00449 -0.00260 -0.00441
Tl6 0.00000 0.00181 0.00160
Tl7 -0.00035 -0.00063 -0.00014
Tl8 -0.00147 -0.00092 -0.00161

Rh3 moved by 0.01500 0.00001 0.00000; energy -151893.931199
F1 0.00047 -0.00113 -0.00090
F2 -0.00016 0.00152 -0.00005
F3 0.00059 0.00022 -0.00028
F4 -0.00248 0.00035 0.00020
F5 0.00019 -0.00079 -0.00085
F6 0.00033 -0.00038 -0.00105
F7 -0.00024 -0.00017 -0.00059
F8 -0.00007 0.00018 0.00012
F9 -0.00039 -0.00039 -0.00388
F10 0.00000 -0.00014 0.00099
F11 -0.00464 -0.00274 0.00170
F12 -0.00006 0.00044 -0.00015
F13 0.02259 -0.00523 0.00254
F14 -0.00003 -0.00029 0.00047
F15 0.00972 -0.00864 0.00836
F16 0.00141 -0.00093 0.00101
F17 0.02215 0.00734 0.00888
F18 0.00010 -0.00045 -0.00038
F19 0.00237 -0.00561 0.00672
F20 -0.00056 0.00081 -0.00094
F21 -0.00078 -0.00063 0.00018
F22 0.00213 0.00142 0.00151
F23 -0.00106 -0.00032 0.00029
F24 -0.00140 0.00014 0.00049
Ga1 0.00036 0.00056 0.00105
Ga2 0.00127 -0.00075 0.00062
Ga3 -0.00308 0.00198 -0.00238
Ga4 0.01360 0.00165 -0.00318
Rh1 0.00019 0.00094 -0.00046
Rh2 0.04356 -0.03162 0.02418
Rh3 -0.22354 0.01482 -0.02112
Rh4 -0.00117 0.00017 -0.00052
Tl1 0.00029 0.00041 -0.00011
Tl2 -0.00018 -0.00064 -0.00011
Tl3 -0.00204 -0.00131 -0.00045
Tl4 0.00106 0.00017 -0.00034
Tl5 -0.00044 0.00058 0.00034
Tl6 -0.00018 -0.00079 -0.00002
Tl7 -0.00238 -0.00021 0.00050
Tl8 0.12250 0.02951 -0.02241

Rh3 moved by -0.01500 -0.00001 0.00000; energy -151893.931204
F1 -0.00033 0.00057 0.00118
F2 0.00001 -0.00099 -0.00025
F3 0.00053 0.00067 -0.00042
F4 0.00141 -0.00121 0.00045
F5 -0.00048 0.00116 0.00212
F6 -0.00008 0.00003 -0.00018
F7 0.00036 -0.00025 -0.00039
F8 -0.00006 0.00024 0.00087
F9 0.00060 0.00009 0.00231
F10 -0.00025 0.00044 0.00051
F11 0.00475 0.00196 -0.00163
F12 -0.00003 0.00031 0.00010
F13 -0.02247 0.00593 -0.00355
F14 -0.00023 -0.00062 0.00028
F15 -0.01026 0.00815 -0.00752
F16 -0.00074 0.00106 -0.00155
F17 -0.02219 -0.00629 -0.00907
F18 0.00014 -0.00044 0.00076
F19 -0.00297 0.00598 -0.00666
F20 0.00069 -0.00155 0.00114
F21 0.00024 0.00039 0.00021
F22 -0.00156 -0.00112 -0.00186
F23 0.00143 -0.00075 -0.00110
F24 0.00105 0.00097 0.00029
Ga1 -0.00041 -0.00064 -0.00102
Ga2 -0.00124 0.00076 -0.00063
Ga3 0.00316 -0.00199 0.00242
Ga4 -0.01373 -0.00180 0.00332
Rh1 -0.00024 -0.00013 -0.00141
Rh2 -0.04335 0.03222 -0.02329
Rh3 0.21879 -0.01809 0.02466
Rh4 -0.00071 -0.00012 -0.00061
Tl1 -0.00026 0.00009 0.00023
Tl2 0.00012 0.00016 -0.00001
Tl3 0.00241 0.00170 0.00170
Tl4 0.00079 0.00035 -0.00101
Tl5 -0.00010 -0.00035 -0.00027
Tl6 0.00072 0.00058 -0.00007
Tl7 0.00205 -0.00019 -0.00174
Tl8 -0.11760 -0.02726 0.02169

Rh3 moved by -0.00092 0.01497 0.00000; energy -151893.930738
F1 0.00158 -0.00212 -0.00318
F2 -0.00037 0.00303 0.00262
F3 0.00039 -0.00103 -0.00083
F4 -0.00248 -0.00217 0.00227
F5 0.00002 -0.00250 -0.00388
F6 -0.00085 -0.00343 -0.00191
F7 0.00012 -0.00310 -0.00228
F8 -0.00074 0.00051 0.00179
F9 0.00364 0.00416 0.00156
F10 -0.00268 -0.00008 -0.00293
F11 -0.00102 -0.00795 0.00027
F12 -0.00028 -0.00130 -0.00059
F13 0.00071 0.05587 0.04181
F14 0.00037 -0.00403 0.00000
F15 -0.01199 0.04345 -0.02374
F16 0.00127 -0.00041 0.00235
F17 0.00234 0.07532 0.04056
F18 0.00026 0.00030 0.00000
F19 -0.00459 0.00537 0.00069
F20 -0.00014 -0.00392 0.00422
F21 -0.00181 -0.00367 -0.00120
F22 0.00383 -0.00124 -0.00208
F23 0.00163 0.00284 0.00441
F24 0.00094 -0.00421 -0.00089
Ga1 -0.00278 -0.01282 0.01556
Ga2 0.00141 0.00530 -0.00125
Ga3 -0.00708 0.02229 0.01053
Ga4 -0.01234 0.00734 -0.01077
Rh1 0.00075 0.00270 0.00124
Rh2 -0.02348 0.07851 -0.03476
Rh3 0.03142 -0.28099 -0.03602
Rh4 -0.00079 0.00161 -0.00136
Tl1 0.00110 -0.00047 0.00392
Tl2 -0.00010 0.00462 0.00002
Tl3 0.00253 0.01234 0.00107
Tl4 0.00100 0.00198 0.00036
Tl5 0.00053 0.00305 0.00173
Tl6 -0.00070 -0.00080 -0.00268
Tl7 0.00066 -0.00602 -0.00475
Tl8 0.01776 0.01167 -0.00188

Rh3 moved by 0.00092 -0.01497 0.00000; energy -151893.930730
F1 -0.00145 0.00156 0.00345
F2 0.00027 -0.00249 -0.00295
F3 0.00075 0.00194 0.00011
F4 0.00127 0.00123 -0.00154
F5 -0.00031 0.00287 0.00514
F6 0.00111 0.00314 0.00071
F7 0.00000 0.00267 0.00131
F8 0.00062 -0.00011 -0.00082
F9 -0.00342 -0.00441 -0.00303
F10 0.00244 0.00039 0.00444
F11 0.00100 0.00739 -0.00043
F12 0.00018 0.00204 0.00054
F13 -0.00012 -0.05304 -0.03891
F14 -0.00061 0.00311 0.00073
F15 0.01266 -0.04633 0.02686
F16 -0.00056 0.00050 -0.00285
F17 -0.00301 -0.07775 -0.04564
F18 -0.00001 -0.00118 0.00039
F19 0.00419 -0.00503 -0.00062
F20 0.00026 0.00321 -0.00403
F21 0.00126 0.00341 0.00158
F22 -0.00324 0.00152 0.00167
F23 -0.00129 -0.00391 -0.00518
F24 -0.00132 0.00525 0.00165
Ga1 0.00278 0.01268 -0.01559
Ga2 -0.00147 -0.00527 0.00127
Ga3 0.00707 -0.02214 -0.01030
Ga4 0.01251 -0.00737 0.01070
Rh1 -0.00080 -0.00189 -0.00310
Rh2 0.02209 -0.07646 0.03411
Rh3 -0.02902 0.28315 0.03759
Rh4 -0.00110 -0.00155 0.00022
Tl1 -0.00106 0.00097 -0.00379
Tl2 0.00006 -0.00511 -0.00016
Tl3 -0.00220 -0.01201 0.00018
Tl4 0.00086 -0.00146 -0.00171
Tl5 -0.00108 -0.00282 -0.00164
Tl6 0.00126 0.00061 0.00259
Tl7 -0.00105 0.00560 0.00353
Tl8 -0.01951 -0.01290 0.00349

Rh3 moved by -0.00151 -0.00393 0.01440; energy -151893.930803
F1 0.00159 -0.00301 -0.00360
F2 0.00053 -0.00019 -0.00336
F3 0.00082 0.00081 -0.00240
F4 0.00182 0.00167 -0.00096
F5 0.00032 -0.00202 -0.00263
F6 -0.00027 0.00180 0.00338
F7 -0.00030 0.00033 0.00050
F8 0.00047 -0.00087 -0.00347
F9 0.00247 0.00350 0.00143
F10 -0.00208 -0.00208 -0.00306
F11 0.00094 0.00361 -0.00792
F12 -0.00018 0.00083 -0.00161
F13 0.00906 0.02803 0.07901
F14 0.00014 -0.00110 0.00060
F15 0.01170 -0.03513 0.03886
F16 -0.00050 0.00267 -0.00098
F17 0.00161 0.02244 0.05980
F18 0.00053 0.00008 -0.00343
F19 0.00272 -0.00020 0.00465
F20 0.00040 0.00367 -0.00319
F21 -0.00194 -0.00411 0.00089
F22 0.00315 -0.00061 0.00258
F23 -0.00094 -0.00151 -0.00388
F24 -0.00110 0.00636 0.00377
Ga1 -0.00469 0.00131 0.02576
Ga2 -0.00112 -0.00182 0.00488
Ga3 -0.00819 0.01442 -0.00363
Ga4 0.01086 -0.01072 0.00697
Rh1 -0.00034 0.00208 0.00193
Rh2 0.01547 -0.04951 0.06071
Rh3 -0.00388 0.03536 -0.27721
Rh4 -0.00091 -0.00116 0.00124
Tl1 0.00092 0.00185 0.00363
Tl2 0.00080 -0.00248 -0.00379
Tl3 -0.00111 -0.00475 -0.00644
Tl4 0.00168 0.00033 0.00220
Tl5 0.00097 0.00250 0.00057
Tl6 0.00073 -0.00176 0.00454
Tl7 -0.00342 -0.00135 0.00956
Tl8 -0.03874 -0.00928 0.01412

Rh3 moved by 0.00151 0.00393 -0.01440; energy -151893.930798
F1 -0.00146 0.00245 0.00388
F2 -0.00068 0.00075 0.00302
F3 0.00032 0.00010 0.00169
F4 -0.00303 -0.00257 0.00167
F5 -0.00060 0.00240 0.00391
F6 0.00056 -0.00213 -0.00465
F7 0.00043 -0.00076 -0.00147
F8 -0.00058 0.00127 0.00443
F9 -0.00221 -0.00385 -0.00310
F10 0.00184 0.00240 0.00458
F11 -0.00096 -0.00409 0.00791
F12 0.00008 -0.00008 0.00157
F13 -0.00826 -0.02370 -0.07607
F14 -0.00039 0.00019 0.00013
F15 -0.01104 0.03219 -0.03643
F16 0.00120 -0.00257 0.00048
F17 -0.00207 -0.02443 -0.06263
F18 -0.00029 -0.00095 0.00381
F19 -0.00321 0.00059 -0.00453
F20 -0.00028 -0.00439 0.00337
F21 0.00140 0.00385 -0.00051
F22 -0.00262 0.00090 -0.00298
F23 0.00130 0.00045 0.00313
F24 0.00071 -0.00530 -0.00300
Ga1 0.00473 -0.00149 -0.02598
Ga2 0.00106 0.00184 -0.00489
Ga3 0.00818 -0.01449 0.00374
Ga4 -0.01072 0.01075 -0.00695
Rh1 0.00029 -0.00128 -0.00380
Rh2 -0.01654 0.05113 -0.06047
Rh3 0.00459 -0.03512 0.27645
Rh4 -0.00098 0.00121 -0.00237
Tl1 -0.00089 -0.00136 -0.00353
Tl2 -0.00084 0.00202 0.00368
Tl3 0.00143 0.00511 0.00770
Tl4 0.00017 0.00019 -0.00355
Tl5 -0.00151 -0.00229 -0.00049
Tl6 -0.00017 0.00157 -0.00463
Tl7 0.00303 0.00095 -0.01078
Tl8 0.03801 0.00857 -0.01232

Tl1 moved by 0.01500 0.00001 0.00000; energy -151893.932612
F1 -0.00001 -0.00033 0.00014
F2 0.00015 0.00046 -0.00008
F3 0.00175 0.00054 0.00282
F4 -0.00124 -0.00048 -0.00023
F5 0.00580 -0.00113 0.00004
F6 -0.00067 -0.00037 -0.00039
F7 -0.00040 -0.00021 -0.00034
F8 0.00039 -0.00053 -0.00060
F9 -0.00007 -0.00034 -0.00031
F10 0.00003 0.00016 0.00104
F11 0.00102 0.00000 -0.00098
F12 -0.00230 0.00027 0.00000
F13 -0.00177 0.00051 -0.00126
F14 -0.00064 -0.00208 0.00002
F15 -0.00021 -0.00002 0.00047
F16 -0.00019 0.00017 -0.00097
F17 -0.00013 0.00021 -0.00031
F18 0.00007 -0.00035 0.00036
F19 -0.00015 0.00071 0.00018
F20 0.00018 0.00042 -0.00019
F21 -0.00138 0.00085 -0.00094
F22 0.00300 0.00008 -0.00688
F23 -0.00065 -0.00150 -0.00039
F24 -0.00016 0.00054 0.00027
Ga1 0.00014 -0.00032 -0.00012
Ga2 0.00608 0.00262 0.00603
Ga3 0.01758 0.00230 -0.00210
Ga4 0.00000 -0.00154 -0.00058
Rh1 0.00409 0.00248 0.00048
Rh2 -0.00001 -0.00067 0.00131
Rh3 0.00122 0.00107 0.00183
Rh4 -0.00109 -0.00004 0.00024
Tl1 -0.03310 -0.00182 0.00642
Tl2 -0.00078 0.00017 0.00032
Tl3 0.00021 0.00023 0.00072
Tl4 -0.00104 -0.00248 -0.00162
Tl5 -0.00113 -0.00013 -0.00025
Tl6 -0.00173 0.00090 -0.00140
Tl7 0.00893 0.00046 -0.00193
Tl8 -0.00181 -0.00083 -0.00077

Tl1 moved by -0.01500 -0.00001 0.00000; energy -151893.932614
F1 0.00014 -0.00027 0.00010
F2 -0.00026 0.00009 -0.00021
F3 -0.00053 0.00044 -0.00337
F4 0.00010 -0.00041 0.00094
F5 -0.00590 0.00161 0.00114
F6 0.00095 0.00002 -0.00085
F7 0.00053 -0.00021 -0.00065
F8 -0.00032 0.00087 0.00171
F9 0.00028 0.00001 -0.00121
F10 -0.00026 0.00013 0.00048
F11 -0.00092 -0.00075 0.00104
F12 0.00217 0.00049 0.00000
F13 0.00197 0.00043 0.00050
F14 0.00040 0.00114 0.00076
F15 -0.00050 -0.00009 0.00005
F16 0.00092 -0.00010 0.00047
F17 -0.00011 0.00067 -0.00007
F18 0.00017 -0.00056 -0.00001
F19 0.00005 0.00000 -0.00037
F20 -0.00009 -0.00117 0.00037
F21 0.00074 -0.00114 0.00136
F22 -0.00224 0.00031 0.00615
F23 0.00101 0.00025 -0.00049
F24 -0.00021 0.00054 0.00053
Ga1 -0.00014 0.00036 0.00015
Ga2 -0.00614 -0.00262 -0.00594
Ga3 -0.01766 -0.00217 0.00161
Ga4 0.00000 0.00168 0.00068
Rh1 -0.00417 -0.00147 -0.00212
Rh2 0.00005 -0.00014 0.00055
Rh3 0.00067 -0.00113 -0.00071
Rh4 -0.00079 0.00013 -0.00139
Tl1 0.03271 0.00206 -0.00594
Tl2 0.00074 -0.00067 -0.00044
Tl3 0.00014 0.00018 0.00054
Tl4 0.00294 0.00294 0.00026
Tl5 0.00059 0.00034 0.00034
Tl6 0.00232 -0.00107 0.00126
Tl7 -0.00933 -0.00106 0.00061
Tl8 -0.00003 0.00032 0.00215

Tl1 moved by -0.00092 0.01497 0.00000; energy -151893.932556
F1 0.00057 -0.00237 -0.00187
F2 0.00069 -0.00100 0.00051
F3 0.00064 0.00491 0.00018
F4 -0.00078 0.00070 0.00204
F5 -0.00013 0.00202 0.00031
F6 0.00050 0.00093 0.00179
F7 0.00027 0.00042 -0.00138
F8 -0.00097 0.00552 0.00340
F9 -0.00102 -0.00262 -0.00027
F10 -0.00094 -0.00134 -0.00091
F11 0.00015 0.00183 0.00141
F12 0.00068 0.00327 -0.00050
F13 -0.00058 0.00450 0.00047
F14 0.00000 -0.00144 0.00161
F15 -0.00187 -0.00153 -0.00307
F16 0.00249 -0.00591 0.00039
F17 -0.00024 -0.00041 -0.00099
F18 -0.00017 -0.00365 -0.00127
F19 0.00114 0.00012 -0.00345
F20 -0.00184 -0.00700 0.00218
F21 0.00088 0.00035 0.00252
F22 0.00198 0.00352 -0.00194
F23 -0.00151 0.00596 -0.00083
F24 -0.00028 -0.00096 -0.00044
Ga1 0.00046 0.00493 0.00219
Ga2 -0.00069 -0.01073 -0.00150
Ga3 -0.00146 -0.00521 -0.01000
Ga4 0.00019 0.01437 0.00956
Rh1 0.00105 0.00180 0.00316
Rh2 -0.00002 -0.00113 -0.00027
Rh3 0.00108 -0.00078 0.00198
Rh4 -0.00134 0.00486 -0.00168
Tl1 0.00011 -0.04064 0.00182
Tl2 0.00044 -0.00013 -0.00324
Tl3 0.00037 0.00240 0.00127
Tl4 -0.00027 0.01439 0.00126
Tl5 -0.00062 0.00033 0.00228
Tl6 0.00313 0.00509 -0.00909
Tl7 -0.00110 0.00610 0.00156
Tl8 -0.00102 -0.00147 0.00081

Tl1 moved by 0.00092 -0.01497 0.00000; energy -151893.932544
F1 -0.00046 0.00182 0.00217
F2 -0.00081 0.00155 -0.00081
F3 0.00059 -0.00397 -0.00076
F4 -0.00035 -0.00162 -0.00134
F5 -0.00010 -0.00162 0.00092
F6 -0.00022 -0.00127 -0.00306
F7 -0.00014 -0.00084 0.00042
F8 0.00093 -0.00520 -0.00236
F9 0.00125 0.00232 -0.00126
F10 0.00071 0.00164 0.00242
F11 -0.00007 -0.00260 -0.00137
F12 -0.00078 -0.00252 0.00047
F13 0.00083 -0.00362 -0.00125
F14 -0.00026 0.00057 -0.00086
F15 0.00122 0.00143 0.00364
F16 -0.00185 0.00605 -0.00091
F17 0.00000 0.00130 0.00061
F18 0.00041 0.00277 0.00164
F19 -0.00129 0.00057 0.00334
F20 0.00198 0.00634 -0.00202
F21 -0.00145 -0.00051 -0.00220
F22 -0.00141 -0.00329 0.00154
F23 0.00201 -0.00799 -0.00025
F24 -0.00008 0.00206 0.00125
Ga1 -0.00045 -0.00494 -0.00218
Ga2 0.00068 0.01080 0.00144
Ga3 0.00136 0.00504 0.01007
Ga4 -0.00019 -0.01457 -0.00976
Rh1 -0.00118 -0.00104 -0.00502
Rh2 0.00006 0.00033 0.00215
Rh3 0.00080 0.00077 -0.00085
Rh4 -0.00055 -0.00483 0.00055
Tl1 -0.00011 0.04203 -0.00169
Tl2 -0.00048 -0.00037 0.00312
Tl3 -0.00002 -0.00202 -0.00003
Tl4 0.00207 -0.01350 -0.00253
Tl5 0.00007 -0.00013 -0.00221
Tl6 -0.00263 -0.00539 0.00921
Tl7 0.00076 -0.00654 -0.00283
Tl8 -0.00083 0.00099 0.00056

Tl1 moved by -0.00151 -0.00393 0.01440; energy -151893.932564
F1 -0.00009 -0.00017 0.00081
F2 -0.00045 -0.00002 -0.00319
F3 -0.00100 -0.00175 0.00171
F4 0.00022 0.00198 -0.00481
F5 -0.00030 0.00092 0.00888
F6 0.00099 0.00093 -0.00602
F7 -0.00061 -0.00089 -0.00500
F8 0.00004 0.00144 0.00055
F9 0.00100 0.00179 -0.00425
F10 -0.00012 -0.00008 0.00077
F11 0.00065 0.00192 -0.00486
F12 0.00052 -0.00252 -0.00013
F13 0.00091 -0.00364 -0.00253
F14 -0.00061 0.00605 0.00314
F15 -0.00082 -0.00053 0.00115
F16 0.00130 -0.00069 0.00088
F17 -0.00013 -0.00077 -0.00288
F18 0.00034 0.00022 0.00099
F19 0.00006 -0.00116 0.00008
F20 -0.00041 -0.00129 0.00137
F21 -0.00136 0.00280 0.00067
F22 -0.00174 0.00123 0.01345
F23 0.00100 -0.00252 0.00188
F24 -0.00027 0.00099 0.00029
Ga1 -0.00065 -0.00018 0.00218
Ga2 0.00261 -0.00167 0.01626
Ga3 -0.00936 -0.01330 0.00241
Ga4 -0.00006 0.00311 -0.00154
Rh1 0.00306 0.00365 -0.00711
Rh2 -0.00128 -0.00128 0.00560
Rh3 0.00072 0.00373 0.00463
Rh4 -0.00087 -0.00114 -0.00407
Tl1 0.00932 0.01328 -0.03621
Tl2 0.00031 -0.00334 0.00644
Tl3 0.00004 0.00000 0.00168
Tl4 0.00056 -0.00123 -0.00641
Tl5 -0.00090 0.00300 0.00382
Tl6 -0.00268 -0.01090 0.00882
Tl7 -0.00023 -0.00009 -0.00782
Tl8 0.00028 0.00213 0.00837

Tl1 moved by 0.00151 0.00393 -0.01440; energy -151893.932559
F1 0.00020 -0.00036 -0.00048
F2 0.00033 0.00059 0.00292
F3 0.00222 0.00271 -0.00222
F4 -0.00136 -0.00287 0.00553
F5 0.00001 -0.00049 -0.00775
F6 -0.00072 -0.00130 0.00482
F7 0.00074 0.00045 0.00401
F8 -0.00001 -0.00109 0.00062
F9 -0.00077 -0.00208 0.00276
F10 -0.00010 0.00038 0.00078
F11 -0.00057 -0.00266 0.00490
F12 -0.00070 0.00328 0.00025
F13 -0.00074 0.00457 0.00167
F14 0.00035 -0.00704 -0.00245
F15 0.00012 0.00044 -0.00069
F16 -0.00062 0.00075 -0.00144
F17 -0.00011 0.00167 0.00253
F18 -0.00011 -0.00111 -0.00058
F19 -0.00017 0.00191 -0.00030
F20 0.00053 0.00055 -0.00122
F21 0.00081 -0.00300 -0.00040
F22 0.00289 -0.00080 -0.01523
F23 -0.00064 0.00136 -0.00276
F24 -0.00009 0.00007 0.00047
Ga1 0.00065 0.00015 -0.00224
Ga2 -0.00256 0.00168 -0.01621
Ga3 0.00960 0.01345 -0.00224
Ga4 0.00007 -0.00303 0.00172
Rh1 -0.00310 -0.00284 0.00514
Rh2 0.00132 0.00046 -0.00376
Rh3 0.00118 -0.00382 -0.00349
Rh4 -0.00101 0.00122 0.00296
Tl1 -0.01014 -0.01295 0.03735
Tl2 -0.00036 0.00290 -0.00660
Tl3 0.00031 0.00043 -0.00039
Tl4 0.00130 0.00166 0.00508
Tl5 0.00034 -0.00275 -0.00374
Tl6 0.00318 0.01045 -0.00882
Tl7 -0.00011 -0.00025 0.00659
Tl8 -0.00215 -0.00269 -0.00710

Tl3 moved by 0.01500 0.00001 0.00000; energy -151893.932526
F1 -0.00040 0.00003 0.00069
F2 -0.00007 0.00037 0.00010
F3 0.00101 -0.00006 0.00045
F4 -0.00087 0.00029 0.00007
F5 0.00003 -0.00015 0.00069
F6 -0.00011 -0.00100 -0.00122
F7 0.00199 -0.00014 -0.00314
F8 -0.00006 0.00016 0.00064
F9 0.00006 -0.00016 -0.00058
F10 0.00028 0.00053 0.00086
F11 0.00088 -0.00050 0.00017
F12 -0.00094 -0.00053 0.00078
F13 0.00032 0.00014 -0.00072
F14 0.00070 -0.00152 0.00090
F15 0.00412 0.00523 0.00283
F16 -0.00089 0.00009 -0.00122
F17 0.00091 0.00004 0.00002
F18 0.00027 -0.00005 0.00076
F19 -0.00339 0.00233 0.00060
F20 -0.00056 0.00009 -0.00330
F21 -0.00004 0.00060 0.00013
F22 0.00002 -0.00027 -0.00052
F23 -0.00092 -0.00046 -0.00048
F24 0.00919 0.00062 -0.00084
Ga1 -0.00019 -0.00003 -0.00165
Ga2 -0.00054 -0.00229 -0.00380
Ga3 -0.00217 0.00202 0.00093
Ga4 0.02607 0.00556 0.00812
Rh1 0.00032 0.00067 -0.00157
Rh2 0.00016 -0.00033 0.00116
Rh3 -0.00127 0.00219 -0.00039
Rh4 -0.00316 0.00072 -0.00398
Tl1 0.00006 0.00045 -0.00002
Tl2 0.00910 -0.00077 0.00068
Tl3 -0.04483 -0.01192 -0.00353
Tl4 0.00171 -0.00042 0.00000
Tl5 0.00526 0.00061 0.00576
Tl6 0.00025 -0.00017 -0.00025
Tl7 -0.00200 -0.00123 -0.00048
Tl8 -0.00030 -0.00072 0.00132

Tl3 moved by -0.01500 -0.00001 0.00000; energy -151893.932527
F1 0.00051 -0.00058 -0.00042
F2 -0.00005 0.00019 -0.00040
F3 0.00010 0.00097 -0.00117
F4 -0.00024 -0.00121 0.00066
F5 -0.00030 0.00050 0.00055
F6 0.00038 0.00059 -0.00003
F7 -0.00181 -0.00039 0.00194
F8 -0.00006 0.00026 0.00034
F9 0.00018 -0.00012 -0.00094
F10 -0.00052 -0.00025 0.00066
F11 -0.00081 -0.00027 -0.00012
F12 0.00087 0.00128 -0.00086
F13 -0.00007 0.00077 -0.00002
F14 -0.00096 0.00058 -0.00010
F15 -0.00463 -0.00513 -0.00219
F16 0.00144 0.00006 0.00072
F17 -0.00115 0.00091 -0.00042
F18 -0.00003 -0.00084 -0.00039
F19 0.00319 -0.00171 -0.00075
F20 0.00079 -0.00078 0.00340
F21 -0.00048 -0.00086 0.00027
F22 0.00051 0.00053 0.00011
F23 0.00130 -0.00065 -0.00033
F24 -0.00845 0.00058 0.00178
Ga1 0.00019 0.00001 0.00170
Ga2 0.00055 0.00234 0.00386
Ga3 0.00215 -0.00195 -0.00096
Ga4 -0.02611 -0.00497 -0.00750
Rh1 -0.00037 0.00014 -0.00029
Rh2 -0.00011 -0.00045 0.00073
Rh3 0.00318 -0.00229 0.00149
Rh4 0.00127 -0.00071 0.00282
Tl1 -0.00001 0.00005 0.00015
Tl2 -0.00916 -0.00005 -0.00091
Tl3 0.04398 0.01188 0.00441
Tl4 0.00016 0.00092 -0.00131
Tl5 -0.00579 -0.00039 -0.00588
Tl6 0.00031 -0.00005 0.00018
Tl7 0.00166 0.00083 -0.00078
Tl8 -0.00157 0.00023 0.00001

Tl3 moved by -0.00092 0.01497 0.00000; energy -151893.932597
F1 -0.00107 0.00148 0.00059
F2 0.00013 -0.00015 0.00014
F3 0.00012 0.00049 -0.00197
F4 -0.00161 -0.00383 0.00039
F5 -0.00016 -0.00100 0.00158
F6 -0.00028 -0.00452 -0.00248
F7 -0.00108 -0.00114 -0.00110
F8 0.00013 -0.00130 -0.00125
F9 -0.00042 -0.00041 0.00036
F10 0.00137 0.00220 0.00138
F11 -0.00038 -0.00421 -0.00055
F12 0.00066 -0.00022 -0.00184
F13 0.00093 -0.00290 -0.00178
F14 0.00088 0.00170 0.00103
F15 0.00582 0.01339 0.00736
F16 -0.00089 0.00335 0.00067
F17 -0.00004 0.00092 0.00033
F18 0.00033 0.00112 0.00130
F19 0.00052 -0.00165 0.00039
F20 0.00048 0.00392 -0.00217
F21 0.00045 -0.00224 0.00218
F22 -0.00048 -0.00266 -0.00007
F23 -0.00040 -0.00243 -0.00365
F24 -0.00067 0.00717 0.00384
Ga1 0.00022 -0.00104 -0.00657
Ga2 0.00099 0.00641 0.00713
Ga3 -0.00107 0.01182 -0.00349
Ga4 0.00561 -0.00858 0.00985
Rh1 -0.00039 0.00009 -0.00082
Rh2 0.00235 0.00378 0.00272
Rh3 -0.00043 0.01199 -0.00137
Rh4 -0.00082 -0.00581 -0.00316
Tl1 0.00004 0.00245 0.00046
Tl2 0.00015 0.00617 0.00178
Tl3 -0.00920 -0.03605 -0.01499
Tl4 0.00121 -0.00099 -0.00147
Tl5 -0.00139 -0.00420 0.00060
Tl6 0.00024 0.00103 0.00045
Tl7 -0.00110 0.00262 0.00475
Tl8 -0.00072 0.00325 -0.00059

Tl3 moved by 0.00092 -0.01497 0.00000; energy -151893.932595
F1 0.00117 -0.00201 -0.00031
F2 -0.00025 0.00073 -0.00040
F3 0.00102 0.00040 0.00124
F4 0.00047 0.00289 0.00033
F5 -0.00011 0.00135 -0.00037
F6 0.00055 0.00409 0.00122
F7 0.00125 0.00063 -0.00003
F8 -0.00026 0.00170 0.00222
F9 0.00065 0.00013 -0.00187
F10 -0.00158 -0.00187 0.00015
F11 0.00047 0.00341 0.00063
F12 -0.00076 0.00094 0.00176
F13 -0.00068 0.00380 0.00100
F14 -0.00117 -0.00279 -0.00014
F15 -0.00599 -0.01253 -0.00631
F16 0.00157 -0.00322 -0.00113
F17 -0.00018 0.00018 -0.00083
F18 -0.00009 -0.00200 -0.00092
F19 -0.00068 0.00251 -0.00055
F20 -0.00036 -0.00460 0.00238
F21 -0.00103 0.00196 -0.00180
F22 0.00104 0.00293 -0.00035
F23 0.00076 0.00136 0.00284
F24 0.00024 -0.00605 -0.00300
Ga1 -0.00021 0.00098 0.00649
Ga2 -0.00096 -0.00632 -0.00713
Ga3 0.00107 -0.01188 0.00363
Ga4 -0.00553 0.00822 -0.00983
Rh1 0.00035 0.00072 -0.00103
Rh2 -0.00228 -0.00459 -0.00091
Rh3 0.00231 -0.01190 0.00248
Rh4 -0.00107 0.00591 0.00200
Tl1 0.00000 -0.00195 -0.00031
Tl2 -0.00024 -0.00661 -0.00193
Tl3 0.00907 0.03557 0.01562
Tl4 0.00064 0.00152 0.00013
Tl5 0.00087 0.00440 -0.00041
Tl6 0.00031 -0.00124 -0.00054
Tl7 0.00073 -0.00303 -0.00596
Tl8 -0.00113 -0.00375 0.00192

Tl3 moved by -0.00151 -0.00393 0.01440; energy -151893.932625
F1 0.00053 -0.00116 -0.00427
F2 -0.00060 0.00132 -0.00097
F3 0.00170 0.00204 -0.00518
F4 0.00041 -0.00262 0.00009
F5 -0.00030 0.00077 0.00023
F6 0.00002 -0.00053 0.00216
F7 -0.00321 -0.00203 0.00133
F8 -0.00005 -0.00065 -0.00171
F9 0.00096 0.00112 -0.00203
F10 -0.00039 0.00091 -0.00298
F11 -0.00143 -0.00313 -0.00099
F12 0.00060 0.00153 -0.00446
F13 -0.00020 0.00189 0.00211
F14 -0.00247 -0.00298 0.00404
F15 0.00055 -0.00037 0.00405
F16 -0.00215 0.00217 0.00560
F17 -0.00011 0.00412 -0.00020
F18 0.00017 -0.00109 -0.00321
F19 -0.00034 -0.00241 0.00401
F20 -0.00104 -0.00046 -0.00225
F21 -0.00174 0.00156 0.00185
F22 0.00100 0.00117 0.00128
F23 0.00049 -0.00306 -0.00113
F24 0.00334 0.00264 0.00761
Ga1 -0.00100 -0.00322 0.00960
Ga2 0.00103 0.00724 0.01161
Ga3 0.00191 -0.00814 -0.00371
Ga4 -0.00345 0.01052 -0.00760
Rh1 -0.00229 -0.00034 0.00295
Rh2 0.00038 -0.00017 0.00042
Rh3 0.00054 -0.00309 -0.00585
Rh4 0.00037 -0.00244 0.00979
Tl1 0.00010 0.00027 0.00118
Tl2 -0.00236 0.00020 -0.00741
Tl3 0.00412 -0.00391 -0.03386
Tl4 0.00102 -0.00125 0.00303
Tl5 0.00474 -0.00062 0.01152
Tl6 0.00029 0.00025 0.00212
Tl7 0.00043 0.00435 0.00200
Tl8 -0.00155 -0.00041 -0.00077

Tl3 moved by 0.00151 0.00393 -0.01440; energy -151893.932609
F1 -0.00043 0.00061 0.00456
F2 0.00049 -0.00079 0.00066
F3 -0.00055 -0.00112 0.00447
F4 -0.00154 0.00175 0.00060
F5 0.00003 -0.00040 0.00103
F6 0.00025 0.00015 -0.00338
F7 0.00354 0.00139 -0.00269
F8 -0.00008 0.00109 0.00269
F9 -0.00074 -0.00143 0.00049
F10 0.00018 -0.00061 0.00449
F11 0.00154 0.00241 0.00102
F12 -0.00071 -0.00077 0.00439
F13 0.00045 -0.00097 -0.00285
F14 0.00209 0.00178 -0.00301
F15 -0.00121 0.00034 -0.00349
F16 0.00261 -0.00188 -0.00562
F17 -0.00011 -0.00314 -0.00030
F18 0.00006 0.00018 0.00356
F19 0.00020 0.00320 -0.00416
F20 0.00117 -0.00029 0.00253
F21 0.00118 -0.00182 -0.00142
F22 -0.00045 -0.00089 -0.00166
F23 -0.00010 0.00197 0.00038
F24 -0.00364 -0.00155 -0.00681
Ga1 0.00100 0.00330 -0.00962
Ga2 -0.00104 -0.00735 -0.01166
Ga3 -0.00188 0.00805 0.00363
Ga4 0.00325 -0.01047 0.00721
Rh1 0.00223 0.00113 -0.00482
Rh2 -0.00034 -0.00064 0.00148
Rh3 0.00137 0.00297 0.00708
Rh4 -0.00224 0.00248 -0.01078
Tl1 -0.00005 0.00020 -0.00107
Tl2 0.00231 -0.00059 0.00731
Tl3 -0.00341 0.00446 0.03503
Tl4 0.00082 0.00176 -0.00437
Tl5 -0.00547 0.00082 -0.01158
Tl6 0.00026 -0.00047 -0.00219
Tl7 -0.00076 -0.00473 -0.00330
Tl8 -0.00030 -0.00012 0.00215

Tl4 moved by 0.01500 0.00001 0.00000; energy -151893.931262
F1 -0.00017 0.00128 0.00000
F2 0.00018 -0.00103 -0.00099
F3 -0.00133 0.00327 -0.00173
F4 -0.00062 -0.00032 0.00016
F5 -0.00006 0.00005 0.00014
F6 -0.00033 -0.00027 -0.00122
F7 0.00005 -0.00019 -0.00094
F8 -0.00002 0.00057 0.00102
F9 -0.00024 -0.00004 -0.00077
F10 0.00038 0.00189 0.00282
F11 0.00026 0.00012 -0.00037
F12 -0.00021 0.00252 -0.00112
F13 0.00011 -0.00061 -0.00087
F14 -0.00001 0.00140 0.00026
F15 -0.00108 0.00094 -0.00080
F16 0.00156 0.00195 -0.00187
F17 -0.00059 0.00026 -0.00126
F18 -0.00060 -0.00141 -0.00058
F19 0.00013 0.00051 -0.00030
F20 0.00212 -0.00279 0.00121
F21 -0.00111 -0.00112 -0.00148
F22 0.00022 0.00058 -0.00021
F23 0.00067 0.00028 -0.00009
F24 0.00028 0.00027 -0.00067
Ga1 0.00713 0.00146 0.00408
Ga2 0.00090 -0.00111 0.00056
Ga3 0.00660 0.00019 0.00203
Ga4 -0.00458 -0.00252 0.00281
Rh1 0.08590 0.03439 -0.02923
Rh2 -0.00005 -0.00008 0.00158
Rh3 0.00108 0.00005 0.00139
Rh4 0.12250 0.02757 -0.02201
Tl1 -0.00198 -0.00102 -0.00088
Tl2 -0.00092 -0.00039 0.00108
Tl3 0.00096 0.00054 0.00090
Tl4 -0.21433 -0.06613 0.04711
Tl5 -0.00236 -0.00088 0.00071
Tl6 0.00009 -0.00005 -0.00034
Tl7 0.00047 0.00005 -0.00115
Tl8 -0.00099 -0.00017 0.00101

Tl4 moved by -0.01500 -0.00001 0.00000; energy -151893.931247
F1 0.00031 -0.00185 0.00030
F2 -0.00029 0.00159 0.00070
F3 0.00239 -0.00246 0.00112
F4 -0.00051 -0.00058 0.00054
F5 -0.00021 0.00032 0.00111
F6 0.00060 -0.00008 -0.00002
F7 0.00008 -0.00023 -0.00005
F8 -0.00009 -0.00014 -0.00003
F9 0.00045 -0.00027 -0.00076
F10 -0.00054 -0.00156 -0.00125
F11 -0.00017 -0.00088 0.00042
F12 0.00011 -0.00169 0.00103
F13 0.00013 0.00152 0.00013
F14 -0.00026 -0.00230 0.00047
F15 0.00039 -0.00103 0.00130
F16 -0.00084 -0.00192 0.00141
F17 0.00036 0.00063 0.00089
F18 0.00083 0.00054 0.00096
F19 -0.00025 0.00020 0.00013
F20 -0.00192 0.00235 -0.00125
F21 0.00048 0.00082 0.00186
F22 0.00035 -0.00029 -0.00018
F23 -0.00030 -0.00138 -0.00071
F24 -0.00064 0.00082 0.00144
Ga1 -0.00720 -0.00141 -0.00395
Ga2 -0.00094 0.00109 -0.00056
Ga3 -0.00653 -0.00026 -0.00213
Ga4 0.00449 0.00248 -0.00276
Rh1 -0.09017 -0.03670 0.02964
Rh2 0.00009 -0.00073 0.00028
Rh3 0.00081 -0.00011 -0.00025
Rh4 -0.11759 -0.02464 0.01868
Tl1 0.00200 0.00156 0.00101
Tl2 0.00086 -0.00009 -0.00119
Tl3 -0.00059 -0.00013 0.00035
Tl4 0.21367 0.06667 -0.04850
Tl5 0.00184 0.00112 -0.00065
Tl6 0.00047 -0.00017 0.00025
Tl7 -0.00081 -0.00044 -0.00011
Tl8 -0.00086 -0.00035 0.00034

Tl4 moved by -0.00092 0.01497 0.00000; energy -151893.932269
F1 -0.00224 0.00065 0.00184
F2 0.00033 -0.00114 -0.00136
F3 0.00710 -0.00159 -0.00134
F4 -0.00034 -0.00113 0.00037
F5 0.00129 0.00085 -0.00089
F6 -0.00027 -0.00065 -0.00277
F7 0.00008 0.00028 0.00070
F8 0.00051 -0.00161 0.00075
F9 0.00005 -0.00105 -0.00168
F10 -0.00030 0.00384 0.00416
F11 -0.00041 -0.00136 0.00015
F12 0.00049 0.00043 0.00072
F13 0.00014 -0.00193 -0.00185
F14 -0.00299 0.00021 0.00157
F15 0.00109 -0.00219 0.00231
F16 -0.00055 0.00141 -0.00209
F17 -0.00039 0.00016 -0.00143
F18 0.00260 0.00282 0.00183
F19 -0.00046 -0.00060 0.00062
F20 -0.00098 0.01010 -0.00468
F21 -0.00147 0.00096 0.00079
F22 0.00068 -0.00047 -0.00205
F23 -0.00021 -0.00619 -0.00181
F24 -0.00063 0.00176 0.00349
Ga1 0.00371 -0.00018 0.00418
Ga2 -0.00048 0.00255 -0.00254
Ga3 0.00359 0.00204 0.00468
Ga4 0.00594 0.01044 -0.00988
Rh1 0.01987 0.03322 -0.01055
Rh2 0.00013 0.00073 0.00191
Rh3 0.00085 0.00168 0.00103
Rh4 0.02011 0.01208 -0.00171
Tl1 -0.00252 0.01392 0.00206
Tl2 -0.00054 -0.00150 0.00197
Tl3 -0.00054 -0.00113 -0.00138
Tl4 -0.05167 -0.08219 0.01263
Tl5 -0.00045 -0.00204 -0.00238
Tl6 0.00038 0.00288 0.00069
Tl7 -0.00069 0.00325 0.00014
Tl8 -0.00083 0.00066 0.00181

Tl4 moved by 0.00092 -0.01497 0.00000; energy -151893.932263
F1 0.00239 -0.00118 -0.00151
F2 -0.00046 0.00173 0.00107
F3 -0.00608 0.00240 0.00073
F4 -0.00079 0.00022 0.00032
F5 -0.00161 -0.00057 0.00210
F6 0.00055 0.00028 0.00153
F7 0.00004 -0.00071 -0.00168
F8 -0.00065 0.00203 0.00021
F9 0.00020 0.00078 0.00016
F10 0.00015 -0.00353 -0.00253
F11 0.00049 0.00059 -0.00011
F12 -0.00056 0.00026 -0.00076
F13 0.00012 0.00284 0.00112
F14 0.00276 -0.00116 -0.00089
F15 -0.00177 0.00208 -0.00177
F16 0.00120 -0.00123 0.00152
F17 0.00016 0.00074 0.00110
F18 -0.00232 -0.00361 -0.00138
F19 0.00033 0.00131 -0.00077
F20 0.00083 -0.00994 0.00420
F21 0.00088 -0.00126 -0.00045
F22 -0.00015 0.00072 0.00168
F23 0.00057 0.00511 0.00105
F24 0.00026 -0.00066 -0.00268
Ga1 -0.00376 0.00007 -0.00422
Ga2 0.00048 -0.00252 0.00257
Ga3 -0.00362 -0.00196 -0.00470
Ga4 -0.00590 -0.01037 0.00971
Rh1 -0.02078 -0.03247 0.00889
Rh2 -0.00009 -0.00154 -0.00004
Rh3 0.00104 -0.00174 0.00008
Rh4 -0.02169 -0.01277 0.00077
Tl1 0.00266 -0.01379 -0.00201
Tl2 0.00050 0.00102 -0.00208
Tl3 0.00089 0.00151 0.00263
Tl4 0.05433 0.08293 -0.01365
Tl5 -0.00009 0.00232 0.00243
Tl6 0.00017 -0.00310 -0.00074
Tl7 0.00034 -0.00366 -0.00141
Tl8 -0.00102 -0.00118 -0.00048

Tl4 moved by -0.00151 -0.00393 0.01440; energy -151893.932056
F1 -0.00474 0.00015 0.00235
F2 0.00084 -0.00414 -0.00247
F3 -0.00714 0.00038 -0.00104
F4 -0.00090 -0.00024 -0.00069
F5 0.00076 0.00105 0.00374
F6 -0.00075 -0.00151 -0.00400
F7 0.00039 0.00057 -0.00263
F8 -0.00017 0.00125 0.00163
F9 -0.00005 -0.00261 -0.00202
F10 -0.00310 0.00347 0.01028
F11 0.00042 0.00092 -0.00099
F12 -0.00066 -0.00030 0.00071
F13 0.00035 -0.00255 -0.00168
F14 -0.00355 0.00140 0.00477
F15 -0.00198 0.00242 -0.00194
F16 0.00160 -0.00210 0.00183
F17 -0.00095 -0.00068 -0.00562
F18 0.00053 -0.00072 0.00421
F19 0.00054 0.00166 -0.00137
F20 -0.00013 -0.00542 0.00445
F21 -0.00412 -0.00315 0.00288
F22 -0.00005 -0.00146 0.00004
F23 0.00079 0.00308 0.00087
F24 -0.00003 0.00075 -0.00393
Ga1 0.01001 0.01158 0.00450
Ga2 0.00070 -0.00373 0.00199
Ga3 0.00682 0.00854 0.00021
Ga4 -0.00535 -0.01204 0.00919
Rh1 -0.03271 -0.02361 0.03022
Rh2 -0.00012 0.00111 0.00337
Rh3 0.00128 0.00054 0.00354
Rh4 -0.04092 -0.01021 0.01235
Tl1 0.00002 -0.00144 -0.00571
Tl2 -0.00118 0.00013 0.00685
Tl3 0.00090 -0.00021 0.00470
Tl4 0.08585 0.04505 -0.08964
Tl5 -0.00332 -0.00750 0.00947
Tl6 0.00025 0.00129 -0.00103
Tl7 0.00051 -0.00230 -0.00248
Tl8 -0.00063 0.00061 0.00308

Tl4 moved by 0.00151 0.00393 -0.01440; energy -151893.932085
F1 0.00477 -0.00063 -0.00191
F2 -0.00096 0.00466 0.00218
F3 0.00811 0.00041 0.00046
F4 -0.00023 -0.00066 0.00142
F5 -0.00100 -0.00071 -0.00260
F6 0.00103 0.00116 0.00276
F7 -0.00025 -0.00097 0.00167
F8 0.00005 -0.00083 -0.00063
F9 0.00028 0.00230 0.00051
F10 0.00306 -0.00287 -0.00797
F11 -0.00033 -0.00166 0.00106
F12 0.00058 0.00099 -0.00070
F13 -0.00010 0.00347 0.00091
F14 0.00337 -0.00243 -0.00419
F15 0.00130 -0.00253 0.00244
F16 -0.00095 0.00228 -0.00244
F17 0.00070 0.00156 0.00522
F18 -0.00031 -0.00013 -0.00370
F19 -0.00067 -0.00095 0.00118
F20 0.00011 0.00538 -0.00474
F21 0.00355 0.00275 -0.00281
F22 0.00060 0.00174 -0.00047
F23 -0.00043 -0.00420 -0.00169
F24 -0.00034 0.00030 0.00473
Ga1 -0.00985 -0.01144 -0.00456
Ga2 -0.00070 0.00373 -0.00206
Ga3 -0.00690 -0.00858 -0.00012
Ga4 0.00536 0.01219 -0.00917
Rh1 0.03098 0.02377 -0.03196
Rh2 0.00016 -0.00191 -0.00151
Rh3 0.00061 -0.00058 -0.00239
Rh4 0.04029 0.01016 -0.01293
Tl1 0.00001 0.00200 0.00585
Tl2 0.00114 -0.00064 -0.00701
Tl3 -0.00056 0.00063 -0.00342
Tl4 -0.08345 -0.04461 0.08743
Tl5 0.00273 0.00759 -0.00925
Tl6 0.00030 -0.00150 0.00091
Tl7 -0.00086 0.00190 0.00124
Tl8 -0.00123 -0.00112 -0.00173

Tl5 moved by 0.01500 0.00001 0.00000; energy -151893.932615
F1 0.00306 -0.00334 0.00226
F2 0.00008 -0.00154 -0.00076
F3 -0.00272 0.00193 -0.00159
F4 -0.00104 -0.00229 0.00086
F5 -0.00025 -0.00079 -0.00048
F6 0.00018 -0.00054 -0.00083
F7 0.00121 0.00045 -0.00239
F8 -0.00116 0.00078 0.00062
F9 0.00008 0.00097 -0.00040
F10 -0.00187 0.00211 -0.00062
F11 -0.00078 0.00049 -0.00065
F12 0.00002 0.00335 0.00097
F13 0.00032 0.00004 -0.00083
F14 -0.00005 -0.00036 0.00024
F15 -0.00074 0.00022 0.00006
F16 0.00025 0.00096 -0.00067
F17 -0.00241 -0.00068 -0.00143
F18 -0.00107 -0.00013 0.00087
F19 0.00027 0.00062 -0.00042
F20 -0.00014 -0.00060 0.00050
F21 -0.00029 -0.00013 0.00055
F22 0.00024 -0.00010 -0.00024
F23 0.00013 -0.00038 -0.00036
F24 -0.00009 0.00078 0.00087
Ga1 0.01494 0.00110 -0.00198
Ga2 0.01832 0.00060 0.00520
Ga3 -0.00026 0.00036 0.00062
Ga4 0.00025 -0.00128 -0.00089
Rh1 0.00578 0.00416 0.00499
Rh2 0.00091 0.00005 0.00144
Rh3 0.00077 0.00077 0.00207
Rh4 -0.00140 -0.00097 -0.00043
Tl1 -0.00084 -0.00016 -0.00079
Tl2 -0.00201 0.00254 -0.00258
Tl3 0.00567 -0.00058 0.00642
Tl4 -0.00118 -0.00005 -0.00411
Tl5 -0.03220 -0.00835 -0.00594
Tl6 -0.00065 0.00039 -0.00016
Tl7 -0.00021 -0.00025 -0.00064
Tl8 -0.00112 -0.00018 0.00065

Tl5 moved by -0.01500 -0.00001 0.00000; energy -151893.932619
F1 -0.00338 0.00306 -0.00222
F2 -0.00020 0.00212 0.00047
F3 0.00403 -0.00112 0.00074
F4 -0.00010 0.00145 -0.00016
F5 -0.00002 0.00116 0.00174
F6 0.00009 0.00018 -0.00041
F7 -0.00158 -0.00103 0.00148
F8 0.00103 -0.00034 0.00037
F9 0.00012 -0.00128 -0.00114
F10 0.00177 -0.00162 0.00200
F11 0.00096 -0.00126 0.00068
F12 -0.00025 -0.00274 -0.00109
F13 -0.00007 0.00088 0.00008
F14 -0.00020 -0.00056 0.00051
F15 0.00005 -0.00031 0.00046
F16 0.00044 -0.00086 0.00016
F17 0.00221 0.00155 0.00105
F18 0.00133 -0.00076 -0.00050
F19 -0.00039 0.00011 0.00027
F20 0.00026 -0.00012 -0.00031
F21 -0.00027 -0.00015 -0.00013
F22 0.00031 0.00037 -0.00015
F23 0.00023 -0.00070 -0.00042
F24 -0.00026 0.00030 -0.00001
Ga1 -0.01509 -0.00092 0.00193
Ga2 -0.01835 -0.00103 -0.00545
Ga3 0.00027 -0.00036 -0.00063
Ga4 -0.00025 0.00125 0.00084
Rh1 -0.00580 -0.00340 -0.00707
Rh2 -0.00087 -0.00088 0.00043
Rh3 0.00112 -0.00082 -0.00092
Rh4 -0.00050 0.00104 -0.00072
Tl1 0.00088 0.00064 0.00090
Tl2 0.00204 -0.00299 0.00246
Tl3 -0.00537 0.00101 -0.00493
Tl4 0.00303 0.00057 0.00282
Tl5 0.03244 0.00870 0.00675
Tl6 0.00121 -0.00061 0.00008
Tl7 -0.00014 -0.00017 -0.00063
Tl8 -0.00073 -0.00036 0.00069

Tl5 moved by -0.00092 0.01497 0.00000; energy -151893.932563
F1 -0.00596 0.00580 0.00083
F2 0.00135 -0.00498 -0.00182
F3 0.00013 0.00634 -0.00204
F4 -0.00111 -0.00508 0.00220
F5 0.00012 0.00204 0.00194
F6 -0.00004 -0.00171 -0.00057
F7 0.00138 0.00219 0.00156
F8 -0.00119 -0.00272 -0.00225
F9 -0.00022 -0.00539 -0.00071
F10 0.00260 0.01474 -0.00880
F11 0.00128 -0.00529 0.00091
F12 -0.00087 0.00579 0.00040
F13 0.00025 -0.00053 -0.00144
F14 -0.00009 0.00048 0.00189
F15 0.00023 0.00020 0.00047
F16 0.00012 -0.00009 0.00012
F17 -0.00106 -0.00233 -0.00609
F18 -0.00110 -0.00222 0.00476
F19 0.00001 0.00025 -0.00128
F20 -0.00013 -0.00111 0.00085
F21 -0.00096 0.00006 0.00241
F22 0.00074 -0.00028 -0.00054
F23 0.00023 -0.00115 -0.00090
F24 -0.00019 0.00222 0.00124
Ga1 0.00857 0.01663 0.00001
Ga2 0.00213 0.01059 0.00497
Ga3 0.00001 0.00034 -0.00142
Ga4 -0.00035 -0.00045 0.00034
Rh1 -0.00059 -0.01060 -0.00143
Rh2 0.00071 0.00469 0.00041
Rh3 0.00142 0.00288 0.00383
Rh4 -0.00161 -0.00067 -0.00260
Tl1 -0.00015 0.00049 0.00312
Tl2 0.00105 0.00488 -0.00938
Tl3 0.00031 -0.00403 -0.00163
Tl4 0.00005 -0.00198 -0.00905
Tl5 -0.00683 -0.04024 0.01648
Tl6 0.00083 0.00657 0.00022
Tl7 -0.00023 0.00092 0.00003
Tl8 -0.00086 0.00274 0.00297

Tl5 moved by 0.00092 -0.01497 0.00000; energy -151893.932562
F1 0.00584 -0.00623 -0.00070
F2 -0.00147 0.00550 0.00151
F3 0.00108 -0.00548 0.00124
F4 -0.00001 0.00418 -0.00151
F5 -0.00040 -0.00169 -0.00070
F6 0.00031 0.00133 -0.00069
F7 -0.00136 -0.00277 -0.00259
F8 0.00106 0.00314 0.00326
F9 0.00048 0.00506 -0.00081
F10 -0.00238 -0.01360 0.00958
F11 -0.00121 0.00441 -0.00089
F12 0.00065 -0.00525 -0.00071
F13 0.00000 0.00143 0.00069
F14 -0.00017 -0.00141 -0.00112
F15 -0.00092 -0.00025 0.00005
F16 0.00056 0.00021 -0.00061
F17 0.00082 0.00327 0.00567
F18 0.00134 0.00134 -0.00434
F19 -0.00013 0.00051 0.00110
F20 0.00025 0.00039 -0.00065
F21 0.00041 -0.00033 -0.00199
F22 -0.00019 0.00054 0.00014
F23 0.00013 0.00007 0.00013
F24 -0.00017 -0.00113 -0.00036
Ga1 -0.00844 -0.01656 -0.00004
Ga2 -0.00209 -0.01049 -0.00496
Ga3 -0.00001 -0.00030 0.00142
Ga4 0.00034 0.00036 -0.00042
Rh1 0.00054 0.01143 -0.00042
Rh2 -0.00066 -0.00551 0.00150
Rh3 0.00047 -0.00295 -0.00267
Rh4 -0.00030 0.00071 0.00143
Tl1 0.00020 0.00001 -0.00302
Tl2 -0.00115 -0.00538 0.00941
Tl3 0.00000 0.00441 0.00279
Tl4 0.00179 0.00247 0.00765
Tl5 0.00616 0.03998 -0.01515
Tl6 -0.00028 -0.00681 -0.00033
Tl7 -0.00012 -0.00135 -0.00132
Tl8 -0.00099 -0.00324 -0.00158

Tl5 moved by -0.00151 -0.00393 0.01440; energy -151893.932423
F1 0.00883 -0.00594 0.00478
F2 -0.00077 0.00414 0.00291
F3 -0.00029 -0.00177 0.00782
F4 -0.00072 0.00103 0.00275
F5 -0.00039 -0.00129 -0.00284
F6 0.00060 0.00164 -0.00171
F7 0.00106 0.00347 0.00600
F8 -0.00016 -0.00138 0.00121
F9 0.00037 0.00183 0.00164
F10 -0.00397 -0.01608 0.01526
F11 -0.00069 0.00236 0.00344
F12 0.00187 0.00447 0.00976
F13 0.00010 0.00023 -0.00180
F14 -0.00003 -0.00152 -0.00412
F15 -0.00041 -0.00219 -0.00188
F16 -0.00101 0.00191 -0.00532
F17 0.00000 -0.00071 0.00525
F18 0.00110 0.00155 -0.00104
F19 -0.00037 -0.00162 -0.00202
F20 0.00139 0.00264 -0.00471
F21 0.00072 -0.00004 -0.00482
F22 0.00007 0.00072 -0.00265
F23 0.00021 -0.00170 -0.00200
F24 -0.00080 -0.00098 -0.00390
Ga1 -0.00735 -0.01219 -0.00948
Ga2 -0.00090 0.00267 -0.01850
Ga3 -0.00055 -0.00031 0.00654
Ga4 0.00008 0.00316 0.01104
Rh1 -0.00149 0.00362 0.00307
Rh2 -0.00011 -0.00257 -0.00083
Rh3 0.00114 0.00076 0.00053
Rh4 -0.00070 -0.00221 0.00385
Tl1 -0.00012 0.00237 0.00370
Tl2 -0.00138 -0.01093 0.00901
Tl3 0.00517 0.00225 0.01298
Tl4 0.00205 -0.00137 0.01066
Tl5 -0.00112 0.02604 -0.05356
Tl6 0.00012 -0.00165 -0.00176
Tl7 -0.00036 -0.00002 0.00146
Tl8 -0.00121 -0.00039 -0.00075

Tl5 moved by 0.00151 0.00393 -0.01440; energy -151893.932416
F1 -0.00906 0.00559 -0.00461
F2 0.00064 -0.00358 -0.00320
F3 0.00172 0.00255 -0.00885
F4 -0.00040 -0.00196 -0.00200
F5 0.00012 0.00165 0.00407
F6 -0.00032 -0.00197 0.00047
F7 -0.00099 -0.00393 -0.00688
F8 0.00002 0.00178 -0.00026
F9 -0.00014 -0.00211 -0.00316
F10 0.00423 0.01754 -0.01435
F11 0.00079 -0.00317 -0.00336
F12 -0.00218 -0.00397 -0.01001
F13 0.00015 0.00070 0.00106
F14 -0.00023 0.00061 0.00486
F15 -0.00025 0.00205 0.00240
F16 0.00167 -0.00181 0.00477
F17 -0.00024 0.00162 -0.00559
F18 -0.00086 -0.00243 0.00138
F19 0.00024 0.00230 0.00185
F20 -0.00125 -0.00336 0.00487
F21 -0.00126 -0.00021 0.00520
F22 0.00048 -0.00044 0.00224
F23 0.00016 0.00060 0.00119
F24 0.00041 0.00206 0.00473
Ga1 0.00745 0.01216 0.00953
Ga2 0.00097 -0.00254 0.01852
Ga3 0.00054 0.00027 -0.00653
Ga4 -0.00008 -0.00306 -0.01095
Rh1 0.00143 -0.00287 -0.00487
Rh2 0.00015 0.00178 0.00267
Rh3 0.00076 -0.00081 0.00057
Rh4 -0.00120 0.00226 -0.00497
Tl1 0.00016 -0.00189 -0.00356
Tl2 0.00127 0.01017 -0.00903
Tl3 -0.00464 -0.00182 -0.01157
Tl4 -0.00020 0.00193 -0.01214
Tl5 0.00016 -0.02662 0.05447
Tl6 0.00043 0.00146 0.00168
Tl7 0.00001 -0.00037 -0.00270
Tl8 -0.00066 -0.00014 0.00207
```

The force constants are Φ(iα, jβ) = −ΔF(jβ)/Δu(iα), with the forces at rest taken off. In the first cell the force on F1 changes by -0.08217 eV/Å along its shift, so its spring that way is 0.08217/0.015 = 5.478 eV/Å² from this one sense. The two senses are averaged, and symmetry supplies the other atoms.

An exact Φ is symmetric, and each row sums to zero over the atoms, since moving the whole crystal costs nothing. The raw one is asymmetric by 0.00064 eV/Å² in root mean square and 0.022 at most, and its sums miss zero by up to 0.00039. Both faults were taken out. That repair, weighted by the masses and applied to a mode's eigenvector, measures the mode's noise, which is taken as no less than the root-mean-square asymmetry divided by the mode's mean mass, weighted by the squared displacements. For the lowest mode its size is 1.35e-05 eV/Å²/amu, which is worth 521.47 × √1.35e-05 = 1.9 cm⁻¹. A mode whose frequency is under its own noise can't be told from zero.

Each site's own block of Φ gives the springs that hold it when all other atoms stand still, and the frequencies at which it would rattle alone:

| Site | Atoms | Principal springs (eV/Å²) | Lone frequencies (cm⁻¹) |
| --- | --- | --- | --- |
| F1 | 2 | 2.74 7.42 16.74 | 198 326 489 |
| F3 | 2 | 3.52 5.29 9.14 | 225 275 362 |
| F5 | 2 | 2.90 7.06 15.93 | 204 318 477 |
| F7 | 2 | 2.31 3.11 13.74 | 182 211 443 |
| F9 | 2 | 2.72 4.19 15.48 | 197 245 471 |
| F11 | 2 | 3.42 4.16 11.73 | 221 244 410 |
| F13 | 2 | 2.77 6.69 15.78 | 199 309 475 |
| F15 | 2 | 3.47 4.84 14.65 | 223 263 458 |
| F17 | 2 | 2.53 7.27 14.39 | 190 323 454 |
| F19 | 2 | 2.21 3.16 10.32 | 178 213 384 |
| F21 | 2 | 2.39 4.18 15.10 | 185 245 465 |
| F23 | 2 | 2.31 2.69 12.22 | 182 196 418 |
| Ga1 | 1 | 17.64 19.40 28.69 | 262 275 335 |
| Ga2 | 1 | 16.35 22.14 26.13 | 253 294 319 |
| Ga3 | 1 | 19.05 20.73 27.94 | 273 284 330 |
| Ga4 | 1 | 19.13 22.16 23.81 | 273 294 305 |
| Rh1 | 2 | 14.06 18.34 24.63 | 193 220 255 |
| Rh3 | 2 | 13.66 17.83 22.11 | 190 217 242 |
| Tl1 | 2 | 1.90 2.58 2.96 | 50 59 63 |
| Tl3 | 2 | 1.39 2.61 4.11 | 43 59 74 |
| Tl4 | 2 | 3.81 4.64 17.12 | 71 79 151 |
| Tl5 | 2 | 1.37 2.79 4.22 | 43 61 75 |

### The modes

Dividing Φ by the square roots of the two masses gives the dynamical matrix, whose eigenvalues are the squared frequencies. Three are the crystal's rigid translations, which leaves 117 optical modes. The matrix was first split by the point group's representations, so that each mode has a label however close two frequencies lie. By symmetry the optical modes are 54Ag, allowed in Raman spectra alone; 63Au, allowed in infrared spectra alone.

For the highest mode the eigenvalue is 1.2142 eV/Å²/amu, and 521.47 × √1.2142 = 574.6 cm⁻¹. These are transverse frequencies, without the field of a long polar wave. The number of atoms that take part is the inverse of the sum of the squares of their shares of the kinetic energy.

| Mode | cm⁻¹ | THz | Symmetry | Allowed in | Atoms taking part | Kinetic energy and motion |
| --- | --- | --- | --- | --- | --- | --- |
| 1 | 24.3 | 0.73 | Au | infrared | 6.7 | Tl 84% |
| 2 | 24.5 | 0.74 | Ag | Raman | 3.5 | Tl 95% |
| 3 | 27.7 | 0.83 | Au | infrared | 11.4 | Tl 74% |
| 4 | 34.0 | 1.02 | Au | infrared | 7.7 | Tl 89% |
| 5 | 34.3 | 1.03 | Ag | Raman | 10.7 | Tl 72%, F 27% |
| 6 | 37.5 | 1.12 | Ag | Raman | 6.7 | Tl 90% |
| 7 | 40.4 | 1.21 | Ag | Raman | 7.8 | Tl 82% |
| 8 | 40.4 | 1.21 | Au | infrared | 8.4 | Tl 72% |
| 9 | 41.4 | 1.24 | Au | infrared | 7.8 | Tl 75% |
| 10 | 44.5 | 1.33 | Au | infrared | 9.8 | Tl 77% |
| 11 | 44.6 | 1.34 | Ag | Raman | 9.7 | Tl 77% |
| 12 | 47.2 | 1.42 | Ag | Raman | 6.7 | Tl 87% |
| 13 | 52.5 | 1.57 | Au | infrared | 13.5 | Tl 66% |
| 14 | 54.2 | 1.63 | Ag | Raman | 7.5 | Tl 91% |
| 15 | 56.2 | 1.69 | Ag | Raman | 7.6 | Tl 90% |
| 16 | 57.5 | 1.72 | Au | infrared | 6.9 | Tl 84% |
| 17 | 60.1 | 1.80 | Au | infrared | 9.0 | Tl 80% |
| 18 | 62.4 | 1.87 | Ag | Raman | 6.6 | Tl 92% |
| 19 | 66.5 | 1.99 | Ag | Raman | 12.0 | Tl 77%, F 20% |
| 20 | 70.1 | 2.10 | Au | infrared | 16.0 | Tl 48%, F 30%, Ga 16% |
| 21 | 75.1 | 2.25 | Ag | Raman | 6.3 | Tl 89% |
| 22 | 76.7 | 2.30 | Au | infrared | 19.5 | F 42%, Tl 32%, Ga 22% |
| 23 | 77.7 | 2.33 | Ag | Raman | 8.3 | Tl 70%, F 22% |
| 24 | 80.0 | 2.40 | Ag | Raman | 6.3 | Tl 76%, F 20% |
| 25 | 81.7 | 2.45 | Au | infrared | 13.6 | Tl 42%, F 35%, Ga 16% |
| 26 | 91.2 | 2.74 | Au | infrared | 17.4 | F 39%, Tl 32%, Ga 22% |
| 27 | 93.1 | 2.79 | Au | infrared | 17.8 | F 43%, Ga 28%, Tl 21% |
| 28 | 97.5 | 2.92 | Ag | Raman | 13.0 | F 66%, Tl 17%, Rh 17% |
| 29 | 98.0 | 2.94 | Au | infrared | 20.2 | F 49%, Ga 25%, Tl 22% |
| 30 | 106.0 | 3.18 | Au | infrared | 13.3 | F 53%, Tl 23%, Ga 21% |
| 31 | 106.1 | 3.18 | Ag | Raman | 7.8 | F 81% |
| 32 | 110.2 | 3.30 | Au | infrared | 14.2 | F 59%, Ga 31% |
| 33 | 116.3 | 3.49 | Ag | Raman | 11.5 | F 68%, Rh 27% |
| 34 | 118.2 | 3.54 | Au | infrared | 18.5 | F 51%, Ga 32% |
| 35 | 122.9 | 3.68 | Ag | Raman | 16.3 | F 80% |
| 36 | 124.4 | 3.73 | Ag | Raman | 20.9 | F 69%, Rh 23% |
| 37 | 124.7 | 3.74 | Au | infrared | 15.8 | F 44%, Ga 37%, Tl 16% |
| 38 | 127.5 | 3.82 | Au | infrared | 18.0 | F 51%, Ga 32% |
| 39 | 131.7 | 3.95 | Ag | Raman | 20.2 | F 66%, Rh 29% |
| 40 | 140.2 | 4.20 | Ag | Raman | 16.4 | F 74%, Rh 23% |
| 41 | 140.5 | 4.21 | Au | infrared | 19.8 | F 56%, Rh 22%, Ga 15% |
| 42 | 141.5 | 4.24 | Ag | Raman | 13.7 | F 64%, Rh 31% |
| 43 | 153.2 | 4.59 | Ag | Raman | 17.1 | F 77%, Rh 20% |
| 44 | 155.4 | 4.66 | Au | infrared | 12.1 | Rh 48%, F 48% |
| 45 | 163.4 | 4.90 | Au | infrared | 12.2 | F 60%, Ga 27% |
| 46 | 166.2 | 4.98 | Au | infrared | 15.9 | F 76%, Rh 15% |
| 47 | 168.1 | 5.04 | Ag | Raman | 7.0 | F 87% |
| 48 | 172.4 | 5.17 | Ag | Raman | 18.3 | F 69%, Rh 19% |
| 49 | 174.2 | 5.22 | Au | infrared | 12.5 | F 71%, Rh 15% |
| 50 | 177.0 | 5.31 | Au | infrared | 16.5 | F 65%, Rh 27% |
| 51 | 187.0 | 5.61 | Au | infrared | 15.5 | F 84% |
| 52 | 189.4 | 5.68 | Ag | Raman | 11.9 | F 77%, Rh 20% |
| 53 | 191.5 | 5.74 | Au | infrared | 22.1 | F 74% |
| 54 | 194.1 | 5.82 | Au | infrared | 9.4 | F 84% |
| 55 | 202.8 | 6.08 | Au | infrared | 15.4 | F 40%, Rh 34% |
| 56 | 208.0 | 6.24 | Ag | Raman | 7.3 | Rh 66%, F 29% |
| 57 | 208.9 | 6.26 | Au | infrared | 6.7 | F 93% |
| 58 | 210.5 | 6.31 | Au | infrared | 22.8 | F 57%, Rh 20%, Ga 18% |
| 59 | 217.6 | 6.52 | Au | infrared | 17.8 | F 44%, Rh 25%, Ga 17% |
| 60 | 222.9 | 6.68 | Ag | Raman | 10.2 | Rh 42%, F 37%, Tl 21% |
| 61 | 224.5 | 6.73 | Au | infrared | 12.2 | F 62%, Ga 32% |
| 62 | 227.6 | 6.82 | Au | infrared | 20.5 | F 72% |
| 63 | 228.7 | 6.86 | Ag | Raman | 11.5 | F 82%, Rh 17% |
| 64 | 233.4 | 7.00 | Au | infrared | 14.6 | F 53%, Rh 27%, Ga 18% |
| 65 | 234.6 | 7.03 | Ag | Raman | 13.8 | F 85% |
| 66 | 240.6 | 7.21 | Ag | Raman | 9.8 | Rh 60%, F 36% |
| 67 | 243.5 | 7.30 | Ag | Raman | 4.7 | F 99% |
| 68 | 246.6 | 7.39 | Au | infrared | 18.8 | F 66%, Ga 26% |
| 69 | 248.8 | 7.46 | Au | infrared | 16.6 | F 69%, Ga 20% |
| 70 | 255.6 | 7.66 | Ag | Raman | 13.3 | F 95% |
| 71 | 257.0 | 7.70 | Ag | Raman | 5.4 | F 98% |
| 72 | 258.4 | 7.75 | Au | infrared | 19.5 | F 58%, Ga 26%, Rh 16% |
| 73 | 260.6 | 7.81 | Au | infrared | 12.4 | F 63%, Ga 32% |
| 74 | 264.5 | 7.93 | Au | infrared | 14.7 | F 67%, Ga 30% |
| 75 | 267.0 | 8.01 | Ag | Raman | 13.6 | F 93% |
| 76 | 268.4 | 8.05 | Au | infrared | 11.5 | F 41%, Ga 30%, Rh 27% |
| 77 | 270.1 | 8.10 | Ag | Raman | 6.2 | F 96% |
| 78 | 275.8 | 8.27 | Au | infrared | 13.0 | F 65%, Ga 31% |
| 79 | 276.2 | 8.28 | Ag | Raman | 8.9 | F 98% |
| 80 | 283.8 | 8.51 | Au | infrared | 14.1 | F 67%, Ga 32% |
| 81 | 295.4 | 8.86 | Au | infrared | 14.9 | F 73%, Ga 23% |
| 82 | 297.0 | 8.90 | Ag | Raman | 5.8 | F 96% |
| 83 | 304.6 | 9.13 | Au | infrared | 11.3 | F 66%, Ga 24% |
| 84 | 310.8 | 9.32 | Au | infrared | 14.6 | F 65%, Ga 23% |
| 85 | 313.8 | 9.41 | Ag | Raman | 16.1 | F 93% |
| 86 | 315.4 | 9.46 | Ag | Raman | 8.6 | F 92% |
| 87 | 321.6 | 9.64 | Ag | Raman | 6.6 | F 94% |
| 88 | 327.5 | 9.82 | Ag | Raman | 3.6 | F 97%; stretches Ga–F |
| 89 | 336.4 | 10.09 | Ag | Raman | 7.9 | F 97%; stretches Ga–F |
| 90 | 342.8 | 10.28 | Ag | Raman | 13.5 | F 92% |
| 91 | 360.9 | 10.82 | Au | infrared | 7.6 | F 72%, Ga 23% |
| 92 | 362.7 | 10.87 | Ag | Raman | 18.5 | F 93% |
| 93 | 367.9 | 11.03 | Au | infrared | 8.8 | F 75% |
| 94 | 372.3 | 11.16 | Ag | Raman | 6.1 | F 99%; stretches Ga–F |
| 95 | 379.9 | 11.39 | Au | infrared | 7.6 | F 70% |
| 96 | 390.6 | 11.71 | Ag | Raman | 5.8 | F 97%; stretches Ga–F |
| 97 | 392.1 | 11.76 | Au | infrared | 12.7 | F 58%, Ga 30%; stretches Ga–F |
| 98 | 399.7 | 11.98 | Au | infrared | 3.9 | F 77%, Ga 22%; stretches Ga–F |
| 99 | 425.4 | 12.75 | Ag | Raman | 9.5 | F 90% |
| 100 | 434.1 | 13.02 | Au | infrared | 3.8 | F 77%, Ga 22%; stretches Ga–F |
| 101 | 438.2 | 13.14 | Ag | Raman | 8.0 | F 95%; stretches Ga–F |
| 102 | 448.8 | 13.45 | Ag | Raman | 8.3 | F 88% |
| 103 | 459.2 | 13.77 | Ag | Raman | 8.2 | F 98%; stretches Ga–F |
| 104 | 466.4 | 13.98 | Au | infrared | 5.4 | F 77%, Ga 22%; stretches Ga–F |
| 105 | 468.0 | 14.03 | Au | infrared | 9.7 | F 83%; stretches Ga–F |
| 106 | 476.8 | 14.29 | Au | infrared | 3.9 | F 73%, Ga 27%; stretches Ga–F |
| 107 | 494.8 | 14.83 | Au | infrared | 6.4 | F 84%; stretches Ga–F |
| 108 | 502.4 | 15.06 | Au | infrared | 10.3 | F 84%; stretches Ga–F |
| 109 | 512.9 | 15.38 | Au | infrared | 8.6 | F 87%; stretches Ga–F |
| 110 | 514.7 | 15.43 | Ag | Raman | 5.2 | F 100%; stretches Ga–F |
| 111 | 515.7 | 15.46 | Au | infrared | 5.6 | F 75%, Ga 24%; stretches Ga–F |
| 112 | 536.5 | 16.08 | Ag | Raman | 5.6 | F 99%; stretches Ga–F |
| 113 | 537.5 | 16.11 | Au | infrared | 9.6 | F 79%, Ga 20%; stretches Ga–F |
| 114 | 541.3 | 16.23 | Au | infrared | 11.1 | F 78%, Ga 21%; stretches Ga–F |
| 115 | 551.6 | 16.54 | Au | infrared | 6.0 | F 72%, Ga 28%; stretches Ga–F |
| 116 | 567.6 | 17.02 | Ag | Raman | 6.3 | F 98%; stretches Ga–F |
| 117 | 574.6 | 17.23 | Ag | Raman | 6.1 | F 96%; stretches Ga–F |

The eigenvectors of the lowest and highest modes follow, weighted by mass and of unit length, with one partner of any degenerate set:

| Atom | 24 cm⁻¹ (Au) | 25 cm⁻¹ (Ag) | 28 cm⁻¹ (Au) | 568 cm⁻¹ (Ag) | 575 cm⁻¹ (Ag) |
| --- | --- | --- | --- | --- | --- |
| F1 | -0.006 0.012 -0.037 | -0.002 0.003 -0.010 | -0.004 -0.042 0.018 | -0.015 0.047 0.023 | -0.147 0.366 0.240 |
| F2 | -0.006 0.012 -0.037 | 0.002 -0.003 0.010 | -0.004 -0.042 0.018 | 0.015 -0.047 -0.023 | 0.147 -0.366 -0.240 |
| F3 | -0.009 0.031 0.012 | 0.001 -0.011 -0.018 | 0.007 -0.035 -0.017 | -0.006 -0.006 0.000 | -0.003 0.000 0.011 |
| F4 | -0.009 0.031 0.012 | -0.001 0.011 0.018 | 0.007 -0.035 -0.017 | 0.006 0.006 0.000 | 0.003 0.000 -0.011 |
| F5 | -0.025 -0.028 -0.007 | -0.021 -0.001 -0.003 | -0.068 0.016 -0.018 | -0.010 -0.069 -0.413 | -0.004 0.010 0.022 |
| F6 | -0.025 -0.028 -0.007 | 0.021 0.001 0.003 | -0.068 0.016 -0.018 | 0.010 0.069 0.413 | 0.004 -0.010 -0.022 |
| F7 | 0.015 0.041 0.015 | 0.007 0.020 -0.020 | 0.005 -0.030 -0.021 | 0.002 0.002 0.009 | 0.000 0.005 -0.005 |
| F8 | 0.015 0.041 0.015 | -0.007 -0.020 0.020 | 0.005 -0.030 -0.021 | -0.002 -0.002 -0.009 | 0.000 -0.005 0.005 |
| F9 | -0.011 0.015 -0.050 | -0.003 0.000 0.001 | 0.001 -0.046 0.009 | -0.020 -0.013 -0.010 | -0.304 -0.217 -0.104 |
| F10 | -0.011 0.015 -0.050 | 0.003 0.000 -0.001 | 0.001 -0.046 0.009 | 0.020 0.013 0.010 | 0.304 0.217 0.104 |
| F11 | 0.005 0.053 0.026 | 0.002 0.022 0.020 | 0.003 -0.017 -0.031 | -0.003 0.005 -0.004 | 0.001 0.002 -0.010 |
| F12 | 0.005 0.053 0.026 | -0.002 -0.022 -0.020 | 0.003 -0.017 -0.031 | 0.003 -0.005 0.004 | -0.001 -0.002 0.010 |
| F13 | -0.038 -0.051 -0.010 | -0.030 -0.020 0.024 | -0.079 0.023 -0.003 | -0.128 0.340 0.195 | 0.009 -0.025 -0.021 |
| F14 | -0.038 -0.051 -0.010 | 0.030 0.020 -0.024 | -0.079 0.023 -0.003 | 0.128 -0.340 -0.195 | -0.009 0.025 0.021 |
| F15 | 0.021 0.001 -0.038 | -0.005 0.025 0.038 | 0.066 0.045 0.001 | 0.015 -0.020 0.013 | 0.009 -0.007 0.007 |
| F16 | 0.021 0.001 -0.038 | 0.005 -0.025 -0.038 | 0.066 0.045 0.001 | -0.015 0.020 -0.013 | -0.009 0.007 -0.007 |
| F17 | -0.012 -0.004 -0.049 | 0.012 0.003 0.005 | -0.009 -0.020 0.024 | -0.004 -0.006 -0.042 | 0.021 -0.042 -0.336 |
| F18 | -0.012 -0.004 -0.049 | -0.012 -0.003 -0.005 | -0.009 -0.020 0.024 | 0.004 0.006 0.042 | -0.021 0.042 0.336 |
| F19 | 0.027 0.021 -0.066 | -0.014 -0.053 -0.065 | 0.069 0.077 -0.016 | -0.007 -0.013 0.014 | -0.004 -0.009 0.004 |
| F20 | 0.027 0.021 -0.066 | 0.014 0.053 0.065 | 0.069 0.077 -0.016 | 0.007 0.013 -0.014 | 0.004 0.009 -0.004 |
| F21 | -0.031 -0.035 -0.021 | 0.016 -0.031 0.021 | -0.086 0.044 -0.017 | -0.325 -0.178 -0.046 | 0.034 0.018 0.004 |
| F22 | -0.031 -0.035 -0.021 | -0.016 0.031 -0.021 | -0.086 0.044 -0.017 | 0.325 0.178 0.046 | -0.034 -0.018 -0.004 |
| F23 | 0.057 0.021 -0.050 | 0.079 0.022 -0.027 | 0.098 0.066 -0.013 | 0.000 -0.004 -0.005 | 0.000 -0.007 -0.003 |
| F24 | 0.057 0.021 -0.050 | -0.079 -0.022 0.027 | 0.098 0.066 -0.013 | 0.000 0.004 0.005 | 0.000 0.007 0.003 |
| Ga1 | -0.022 0.025 -0.085 | 0.000 0.000 0.000 | -0.005 -0.085 0.041 | 0.000 0.000 0.000 | 0.000 0.000 0.000 |
| Ga2 | 0.004 0.093 0.024 | 0.000 0.000 0.000 | 0.044 -0.083 -0.029 | 0.000 0.000 0.000 | 0.000 0.000 0.000 |
| Ga3 | -0.047 -0.095 -0.021 | 0.000 0.000 0.000 | -0.149 0.045 -0.031 | 0.000 0.000 0.000 | 0.000 0.000 0.000 |
| Ga4 | 0.074 0.053 -0.100 | 0.000 0.000 0.000 | 0.154 0.128 -0.024 | 0.000 0.000 0.000 | 0.000 0.000 0.000 |
| Rh1 | -0.061 -0.014 -0.049 | -0.006 -0.005 -0.019 | -0.105 -0.012 -0.008 | 0.009 0.039 0.053 | 0.005 -0.066 -0.089 |
| Rh2 | -0.061 -0.014 -0.049 | 0.006 0.005 0.019 | -0.105 -0.012 -0.008 | -0.009 -0.039 -0.053 | -0.005 0.066 0.089 |
| Rh3 | -0.067 -0.057 -0.073 | -0.008 0.006 0.027 | -0.111 0.007 0.026 | 0.004 -0.040 -0.053 | 0.005 0.041 0.056 |
| Rh4 | -0.067 -0.057 -0.073 | 0.008 -0.006 -0.027 | -0.111 0.007 0.026 | -0.004 0.040 0.053 | -0.005 -0.041 -0.056 |
| Tl1 | 0.015 -0.051 -0.056 | -0.035 -0.106 -0.170 | -0.156 0.093 0.029 | -0.002 -0.003 0.009 | 0.000 0.002 -0.003 |
| Tl2 | 0.015 -0.051 -0.056 | 0.035 0.106 0.170 | -0.156 0.093 0.029 | 0.002 0.003 -0.009 | 0.000 -0.002 0.003 |
| Tl3 | 0.225 -0.318 0.200 | -0.193 0.426 -0.391 | 0.289 0.036 0.114 | 0.000 0.004 -0.002 | -0.001 -0.003 0.003 |
| Tl4 | -0.123 -0.002 -0.139 | 0.012 -0.023 -0.022 | -0.236 0.155 -0.065 | 0.000 0.001 0.004 | -0.002 -0.004 -0.009 |
| Tl5 | -0.027 0.375 0.219 | -0.062 -0.134 -0.200 | 0.242 -0.307 -0.053 | 0.000 0.001 -0.001 | 0.000 -0.013 0.007 |
| Tl6 | -0.027 0.375 0.219 | 0.062 0.134 0.200 | 0.242 -0.307 -0.053 | 0.000 -0.001 0.001 | 0.000 0.013 -0.007 |
| Tl7 | 0.225 -0.318 0.200 | 0.193 -0.426 0.391 | 0.289 0.036 0.114 | 0.000 -0.004 0.002 | 0.001 0.003 -0.003 |
| Tl8 | -0.123 -0.002 -0.139 | -0.012 0.023 0.022 | -0.236 0.155 -0.065 | 0.000 -0.001 -0.004 | 0.002 0.004 0.009 |

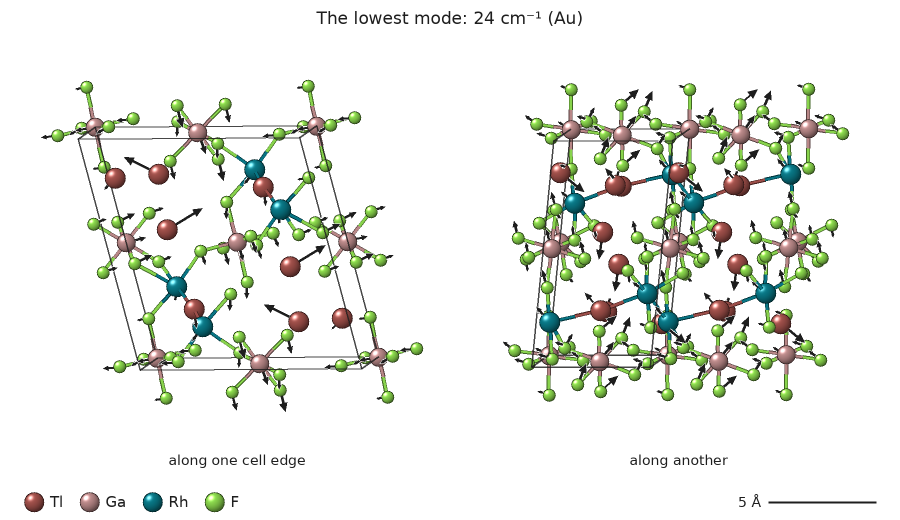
The lowest mode of polymorph S1 of Tl2GaRhF6, at 24 cm⁻¹ (Au). Its kinetic energy and motion: Tl 84%. The arrows give the atoms' displacements, much enlarged and seen along two edges of the cell. Those under 15% of the largest are left out.

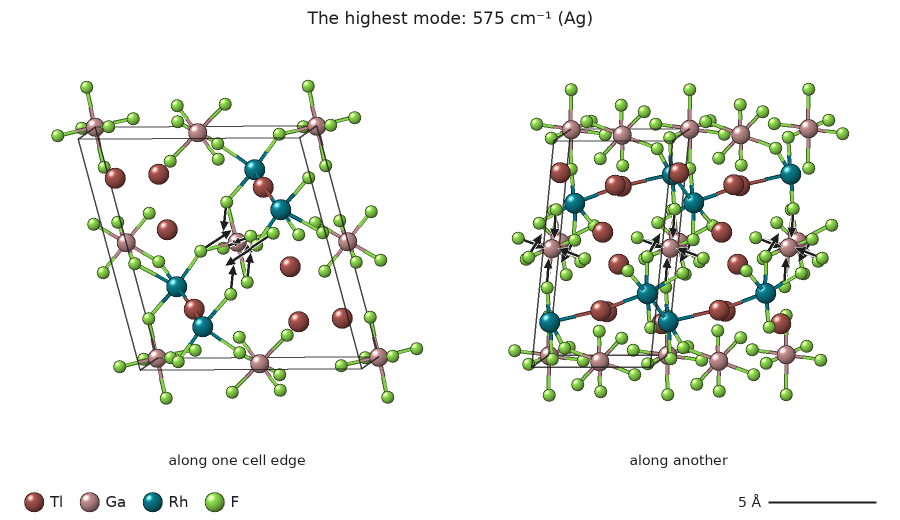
The highest mode of polymorph S1 of Tl2GaRhF6, at 575 cm⁻¹ (Ag). Its kinetic energy and motion: F 96%; stretches Ga–F. The arrows give the atoms' displacements, much enlarged and seen along two edges of the cell. Those under 15% of the largest are left out.

### Convergence and error bars

To test the settings, a mode was frozen in, by 0.03 Å for the atom that moves most, in both senses. The table has its normal coordinate Q in Å √amu, and the returned forces projected on it, in eV/(Å √amu). The frequency is 521.47 times the root of (F₋ − F₊)/2Q.

| Mode | k-mesh | Cutoff (eV) | Q | F₊ | F₋ | cm⁻¹ |
| --- | --- | --- | --- | --- | --- | --- |
| 70 cm⁻¹ (Au) | 5×3×3 | 500 | 0.79517 | -0.014394 | 0.014394 | 70.16 |
| 70 cm⁻¹ (Au) | 8×5×4 | 500 | 0.79517 | -0.014395 | 0.014395 | 70.16 |
| 70 cm⁻¹ (Au) | 5×3×3 | 650 | 0.79517 | -0.014390 | 0.014390 | 70.15 |
| 575 cm⁻¹ (Ag) | 5×3×3 | 500 | 0.28334 | -0.353385 | 0.335880 | 575.11 |
| 575 cm⁻¹ (Ag) | 8×5×4 | 500 | 0.28334 | -0.353379 | 0.335886 | 575.11 |
| 575 cm⁻¹ (Ag) | 5×3×3 | 650 | 0.28334 | -0.352511 | 0.337022 | 575.22 |

So the mode at 70 cm⁻¹ (Au) moves by 0.00 for the finer mesh, 0.01 for the higher cutoff, 0.04 for freezing the mode in place of single atoms and 0.05 for the noise in the force constants, which add in quadrature to ±0.1 cm⁻¹.

So the mode at 575 cm⁻¹ (Ag) moves by 0.00 for the finer mesh, 0.11 for the higher cutoff, 0.50 for freezing the mode in place of single atoms and 0.03 for the noise in the force constants, which add in quadrature to ±0.6 cm⁻¹.

The error bars are numerical, and rounded up. They leave out the functional's own error, which is usually the larger, and all effects of temperature.

### Against the learned potential

The search for structures calculated the same modes in its learned interatomic potential, which is neither PET-MAD nor PET-OMat, and returned the frequencies in the last column.

| Place | DFT (cm⁻¹) | Potential (cm⁻¹) |
| --- | --- | --- |
| 1 | 24 | 25 |
| 2 | 25 | 26 |
| 3 | 28 | 28 |
| 4 | 34 | 33 |
| 5 | 34 | 35 |
| 6 | 37 | 38 |
| 7 | 40 | 41 |
| 8 | 40 | 41 |
| 9 | 41 | 43 |
| 10 | 45 | 45 |
| 11 | 45 | 45 |
| 12 | 47 | 46 |
| 13 | 53 | 52 |
| 14 | 54 | 54 |
| 15 | 56 | 56 |
| 16 | 57 | 57 |
| 17 | 60 | 61 |
| 18 | 62 | 62 |
| 19 | 66 | 66 |
| 20 | 70 | 69 |
| 21 | 75 | 74 |
| 22 | 77 | 77 |
| 23 | 78 | 77 |
| 24 | 80 | 81 |
| 25 | 82 | 81 |
| 26 | 91 | 91 |
| 27 | 93 | 92 |
| 28 | 97 | 96 |
| 29 | 98 | 99 |
| 30 | 106 | 104 |
| 31 | 106 | 105 |
| 32 | 110 | 109 |
| 33 | 116 | 116 |
| 34 | 118 | 119 |
| 35 | 123 | 124 |
| 36 | 124 | 125 |
| 37 | 125 | 127 |
| 38 | 127 | 130 |
| 39 | 132 | 133 |
| 40 | 140 | 140 |
| 41 | 140 | 142 |
| 42 | 142 | 143 |
| 43 | 153 | 152 |
| 44 | 155 | 161 |
| 45 | 163 | 163 |
| 46 | 166 | 165 |
| 47 | 168 | 168 |
| 48 | 172 | 172 |
| 49 | 174 | 175 |
| 50 | 177 | 180 |
| 51 | 187 | 185 |
| 52 | 189 | 187 |
| 53 | 191 | 193 |
| 54 | 194 | 198 |
| 55 | 203 | 203 |
| 56 | 208 | 205 |
| 57 | 209 | 213 |
| 58 | 211 | 213 |
| 59 | 218 | 218 |
| 60 | 223 | 219 |
| 61 | 225 | 230 |
| 62 | 228 | 231 |
| 63 | 229 | 234 |
| 64 | 233 | 239 |
| 65 | 235 | 240 |
| 66 | 241 | 241 |
| 67 | 244 | 253 |
| 68 | 247 | 255 |
| 69 | 249 | 256 |
| 70 | 256 | 261 |
| 71 | 257 | 264 |
| 72 | 258 | 264 |
| 73 | 261 | 270 |
| 74 | 265 | 273 |
| 75 | 267 | 274 |
| 76 | 268 | 276 |
| 77 | 270 | 278 |
| 78 | 276 | 284 |
| 79 | 276 | 288 |
| 80 | 284 | 293 |
| 81 | 295 | 301 |
| 82 | 297 | 304 |
| 83 | 305 | 309 |
| 84 | 311 | 314 |
| 85 | 314 | 319 |
| 86 | 315 | 321 |
| 87 | 322 | 326 |
| 88 | 327 | 332 |
| 89 | 336 | 340 |
| 90 | 343 | 349 |
| 91 | 361 | 366 |
| 92 | 363 | 368 |
| 93 | 368 | 374 |
| 94 | 372 | 378 |
| 95 | 380 | 385 |
| 96 | 391 | 393 |
| 97 | 392 | 399 |
| 98 | 400 | 404 |
| 99 | 425 | 436 |
| 100 | 434 | 439 |
| 101 | 438 | 447 |
| 102 | 449 | 462 |
| 103 | 459 | 464 |
| 104 | 466 | 470 |
| 105 | 468 | 479 |
| 106 | 477 | 482 |
| 107 | 495 | 495 |
| 108 | 502 | 511 |
| 109 | 513 | 522 |
| 110 | 515 | 527 |
| 111 | 516 | 529 |
| 112 | 537 | 539 |
| 113 | 538 | 547 |
| 114 | 541 | 549 |
| 115 | 552 | 556 |
| 116 | 568 | 584 |
| 117 | 575 | 589 |

Paired in order of frequency, the learned potential's 117 optical modes differ from DFT's by 5 cm⁻¹ in root mean square, and by 16 at most. Above 100 cm⁻¹ the potential is 1.5% higher at the median. Its lowest is 25 cm⁻¹ and its highest 589. Each method is on its own relaxed cell.

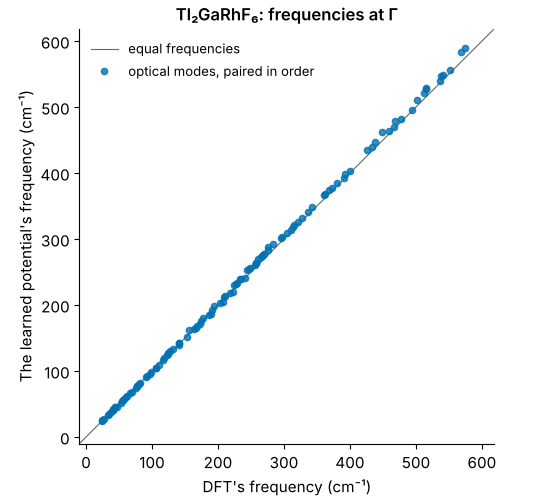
The optical frequencies at Γ of polymorph S1 of Tl2GaRhF6, in the learned potential against DFT, paired in order of frequency and not by symmetry. An imaginary frequency is drawn as negative.

```
Our DFT code, r²SCAN+rVV10, a relaxation of the cell and the atoms: 40 atoms (P-1 at rest), 5×3×3 k-points, 500 eV, 7 s on one NVIDIA H100 GPU
Our DFT code, r²SCAN+rVV10, the forces and stress at rest: 40 atoms (P-1 at rest), 5×3×3 k-points, 500 eV, 4 s on one NVIDIA H100 GPU
Our DFT code, r²SCAN+rVV10, the forces of a displaced cell: 40 atoms (P-1 at rest), 5×3×3 k-points, 500 eV, 4 s (median of 120 runs) on one NVIDIA H100 GPU
Our DFT code, r²SCAN+rVV10, the forces of a frozen mode: 40 atoms (P-1 at rest), 5×3×3 k-points, 500 eV, 4 s (median of 4 runs) on one NVIDIA H100 GPU
Our DFT code, r²SCAN+rVV10, the forces of a frozen mode: 40 atoms (P-1 at rest), 8×5×4 k-points, 500 eV, 7 s (median of 4 runs) on one NVIDIA H100 GPU
Our DFT code, r²SCAN+rVV10, the forces of a frozen mode: 40 atoms (P-1 at rest), 5×3×3 k-points, 650 eV, 4 s (median of 4 runs) on one NVIDIA H100 GPU
```

### Limits

Only Γ was calculated, so these modes say nothing of distortions that enlarge the cell. They are harmonic, at 0 K.

## The vibrations under pressure: polymorph S1 of Tl2GaRhF6

The modes are from r²SCAN+rVV10, in our DFT code.

Pressure shortens bonds and usually raises their frequencies, and a mode that falls instead may point to a coming distortion. The elastic constants and the atoms' shifts under strain, from strained cells, gave the cell and the atoms for a small pressure of each sign. Each of those cells then had its force constants calculated as the relaxed one had, by displacements of 0.015 Å in r²SCAN+rVV10, in our DFT code.

### The squeezed cell

Its vectors, as rows in Å, are:

```
 5.5108   0.0046   0.0005
-0.6326  10.3153  -0.0007
-1.1128  -2.9117  10.7098
```

It returned this stress in GPa, positive in tension:

```
-0.6290  -0.0008   0.0013
-0.0008  -0.6273   0.0025
 0.0013   0.0025  -0.6268
```

So its pressure is +0.6276 GPa from the relaxed cell's 0.0001, at a volume -1.20% from it. The largest force left on an atom is 2.6 meV/Å. Its displaced cells returned these forces in eV/Å, with the shifts in Å:

```
at rest
F1 -0.00046 -0.00007 -0.00033
F2 0.00046 0.00007 0.00033
F3 0.00083 0.00056 0.00013
F4 -0.00083 -0.00056 -0.00013
F5 -0.00058 0.00110 0.00032
F6 0.00058 -0.00110 -0.00032
F7 0.00017 -0.00082 -0.00151
F8 -0.00017 0.00082 0.00151
F9 -0.00121 -0.00109 -0.00203
F10 0.00121 0.00109 0.00203
F11 0.00038 0.00036 -0.00067
F12 -0.00038 -0.00036 0.00067
F13 0.00015 0.00056 -0.00145
F14 -0.00015 -0.00056 0.00145
F15 0.00073 -0.00042 0.00059
F16 -0.00073 0.00042 -0.00059
F17 0.00013 0.00111 -0.00086
F18 -0.00013 -0.00111 0.00086
F19 -0.00133 -0.00120 0.00078
F20 0.00133 0.00120 -0.00078
F21 -0.00095 -0.00014 -0.00003
F22 0.00095 0.00014 0.00003
F23 0.00042 -0.00161 -0.00140
F24 -0.00042 0.00161 0.00140
Ga1 0.00000 0.00000 0.00000
Ga2 0.00000 0.00000 0.00000
Ga3 0.00000 0.00000 0.00000
Ga4 0.00000 0.00000 0.00000
Rh1 -0.00137 0.00083 -0.00118
Rh2 0.00137 -0.00083 0.00118
Rh3 0.00166 0.00103 0.00024
Rh4 -0.00166 -0.00103 -0.00024
Tl1 0.00120 -0.00025 -0.00018
Tl2 -0.00120 0.00025 0.00018
Tl3 0.00109 0.00128 0.00114
Tl4 0.00163 0.00036 -0.00126
Tl5 -0.00027 0.00051 -0.00013
Tl6 0.00027 -0.00051 0.00013
Tl7 -0.00109 -0.00128 -0.00114
Tl8 -0.00163 -0.00036 0.00126

F1 moved by 0.01500 0.00001 0.00000
F1 -0.08390 0.05434 -0.00260
F2 0.00126 -0.00206 -0.00060
F3 0.00223 0.00389 0.00152
F4 -0.00094 -0.00118 -0.00010
F5 -0.00984 0.00145 -0.00095
F6 0.00042 -0.00178 -0.00094
F7 0.00102 -0.00045 -0.00212
F8 -0.00027 0.00043 0.00157
F9 -0.00616 -0.00015 -0.00192
F10 0.03161 -0.00040 0.00556
F11 0.00077 -0.00118 -0.00091
F12 -0.00048 -0.00006 0.00051
F13 0.00021 -0.00035 -0.00217
F14 -0.00034 -0.00074 0.00167
F15 0.00070 0.00051 0.00054
F16 -0.00116 0.00131 -0.00103
F17 0.00239 -0.00281 -0.01164
F18 -0.00008 -0.00626 0.01065
F19 -0.00116 -0.00055 0.00042
F20 0.00155 0.00167 -0.00070
F21 -0.00099 -0.00038 -0.00006
F22 0.00076 -0.00024 -0.00056
F23 0.00047 -0.00163 -0.00132
F24 -0.00009 0.00192 0.00175
Ga1 0.03487 -0.03982 -0.00678
Ga2 -0.00004 0.00101 0.00072
Ga3 -0.00025 0.00091 0.00147
Ga4 0.00013 -0.00131 -0.00007
Rh1 0.02181 -0.00159 0.00068
Rh2 0.00148 0.00053 0.00182
Rh3 0.00208 0.00257 0.00229
Rh4 -0.00175 -0.00126 0.00027
Tl1 0.00110 0.00026 -0.00022
Tl2 -0.00098 0.00107 -0.00002
Tl3 0.00061 0.00008 0.00124
Tl4 0.00144 -0.00201 -0.00699
Tl5 0.00360 -0.00566 0.00856
Tl6 0.00041 0.00093 -0.00021
Tl7 -0.00110 -0.00109 -0.00167
Tl8 -0.00139 0.00008 0.00236

F1 moved by -0.01500 -0.00001 0.00000
F1 0.08421 -0.05798 0.00044
F2 -0.00031 0.00219 0.00125
F3 -0.00062 -0.00288 -0.00131
F4 -0.00071 0.00004 -0.00016
F5 0.00861 0.00075 0.00162
F6 0.00074 -0.00042 0.00032
F7 -0.00066 -0.00119 -0.00091
F8 -0.00007 0.00121 0.00143
F9 0.00365 -0.00218 -0.00220
F10 -0.02983 0.00286 -0.00159
F11 -0.00001 0.00186 -0.00044
F12 -0.00028 -0.00066 0.00078
F13 0.00009 0.00148 -0.00071
F14 0.00003 -0.00036 0.00127
F15 0.00076 -0.00133 0.00067
F16 -0.00029 -0.00050 -0.00011
F17 -0.00211 0.00508 0.01001
F18 -0.00010 0.00403 -0.00894
F19 -0.00150 -0.00184 0.00115
F20 0.00110 0.00071 -0.00083
F21 -0.00093 0.00009 0.00004
F22 0.00115 0.00051 0.00062
F23 0.00037 -0.00160 -0.00148
F24 -0.00074 0.00132 0.00108
Ga1 -0.03606 0.04302 0.00748
Ga2 0.00001 -0.00098 -0.00068
Ga3 0.00026 -0.00090 -0.00155
Ga4 -0.00014 0.00130 0.00002
Rh1 -0.02428 0.00370 -0.00232
Rh2 0.00127 -0.00218 0.00054
Rh3 0.00124 -0.00051 -0.00182
Rh4 -0.00153 -0.00080 -0.00081
Tl1 0.00130 -0.00076 -0.00014
Tl2 -0.00140 -0.00055 0.00034
Tl3 0.00155 0.00245 0.00100
Tl4 0.00184 0.00274 0.00448
Tl5 -0.00382 0.00648 -0.00856
Tl6 0.00015 -0.00193 0.00048
Tl7 -0.00107 -0.00147 -0.00062
Tl8 -0.00186 -0.00079 0.00017

F1 moved by -0.00092 0.01497 0.00000
F1 0.06370 -0.18487 -0.07956
F2 -0.00170 0.00327 0.00166
F3 0.00152 0.00355 0.00178
F4 -0.00087 0.00169 -0.00058
F5 0.00187 0.00334 0.01728
F6 0.00083 0.00030 0.00150
F7 -0.00046 0.00302 -0.00363
F8 0.00030 0.00269 0.00120
F9 0.01177 0.03268 0.01017
F10 -0.01498 -0.00471 -0.00212
F11 0.00071 0.00263 -0.00081
F12 -0.00060 0.00064 -0.00062
F13 -0.00025 0.00308 0.00111
F14 -0.00016 -0.00015 0.00257
F15 0.00106 -0.00210 0.00127
F16 0.00051 -0.00209 0.00157
F17 -0.00499 0.00383 0.01376
F18 -0.00578 0.00967 -0.02182
F19 -0.00172 -0.00284 0.00201
F20 0.00060 -0.00078 0.00018
F21 -0.00147 -0.00002 0.00107
F22 0.00200 0.00126 0.00215
F23 0.00030 -0.00151 -0.00154
F24 -0.00063 0.00136 0.00150
Ga1 -0.04355 0.07313 0.01467
Ga2 -0.00007 -0.00607 0.00056
Ga3 0.00052 -0.00132 -0.00683
Ga4 -0.00044 0.00316 -0.00177
Rh1 -0.00527 0.06191 0.05399
Rh2 0.00141 -0.00372 0.00003
Rh3 0.00076 -0.00090 -0.00328
Rh4 -0.00036 0.00168 0.00009
Tl1 0.00120 -0.00240 -0.00067
Tl2 -0.00101 -0.00112 -0.00046
Tl3 0.00141 0.00311 0.00074
Tl4 0.00323 0.00154 -0.00006
Tl5 -0.00389 0.00676 -0.00554
Tl6 -0.00155 -0.00599 0.00263
Tl7 -0.00100 -0.00175 -0.00012
Tl8 -0.00297 -0.00195 -0.00407

F1 moved by 0.00092 -0.01497 0.00000
F1 -0.05911 0.17852 0.08044
F2 0.00264 -0.00319 -0.00101
F3 0.00004 -0.00250 -0.00158
F4 -0.00078 -0.00280 0.00032
F5 -0.00310 -0.00114 -0.01701
F6 0.00034 -0.00248 -0.00213
F7 0.00078 -0.00475 0.00071
F8 -0.00064 -0.00103 0.00181
F9 -0.01373 -0.03381 -0.01380
F10 0.01732 0.00674 0.00615
F11 0.00005 -0.00189 -0.00053
F12 -0.00014 -0.00137 0.00193
F13 0.00056 -0.00196 -0.00401
F14 -0.00014 -0.00095 0.00034
F15 0.00040 0.00126 -0.00007
F16 -0.00195 0.00289 -0.00274
F17 0.00519 -0.00167 -0.01532
F18 0.00534 -0.01155 0.02303
F19 -0.00095 0.00042 -0.00044
F20 0.00206 0.00316 -0.00173
F21 -0.00044 -0.00024 -0.00111
F22 -0.00010 -0.00098 -0.00211
F23 0.00054 -0.00173 -0.00127
F24 -0.00021 0.00186 0.00131
Ga1 0.03786 -0.06595 -0.01288
Ga2 0.00008 0.00604 -0.00054
Ga3 -0.00053 0.00127 0.00682
Ga4 0.00043 -0.00313 0.00175
Rh1 0.00258 -0.06202 -0.05958
Rh2 0.00135 0.00205 0.00233
Rh3 0.00255 0.00298 0.00377
Rh4 -0.00297 -0.00368 -0.00055
Tl1 0.00119 0.00189 0.00031
Tl2 -0.00139 0.00161 0.00081
Tl3 0.00076 -0.00056 0.00154
Tl4 0.00001 -0.00078 -0.00244
Tl5 0.00351 -0.00586 0.00543
Tl6 0.00207 0.00493 -0.00234
Tl7 -0.00118 -0.00080 -0.00215
Tl8 -0.00030 0.00123 0.00653

F1 moved by -0.00150 -0.00392 0.01440
F1 -0.00825 -0.03391 -0.11929
F2 0.00006 0.00067 -0.00062
F3 0.00189 -0.00066 -0.00573
F4 -0.00030 -0.00084 -0.00091
F5 0.00043 0.01346 0.00619
F6 0.00053 -0.00104 0.00137
F7 0.00060 -0.00621 -0.00023
F8 -0.00018 0.00075 0.00012
F9 0.00080 0.00506 -0.00577
F10 -0.00061 0.00229 -0.00397
F11 0.00032 -0.00111 -0.00160
F12 -0.00073 0.00090 -0.00354
F13 -0.00014 0.00243 0.00136
F14 -0.00025 0.00030 0.00512
F15 0.00125 -0.00038 0.00212
F16 0.00015 -0.00150 0.00247
F17 -0.00587 0.01004 0.01248
F18 0.00423 -0.01098 0.00569
F19 -0.00155 -0.00162 0.00229
F20 0.00058 -0.00068 0.00155
F21 -0.00190 -0.00009 0.00273
F22 0.00173 0.00062 0.00205
F23 0.00043 -0.00134 -0.00080
F24 -0.00002 0.00214 0.00327
Ga1 0.00672 -0.01305 0.01371
Ga2 -0.00075 0.00271 0.00584
Ga3 0.00059 -0.00112 -0.00866
Ga4 -0.00066 0.00112 -0.00497
Rh1 -0.00219 0.03440 0.09192
Rh2 0.00127 -0.00119 0.00110
Rh3 0.00081 -0.00187 -0.00381
Rh4 -0.00184 0.00090 -0.00295
Tl1 0.00127 -0.00171 0.00005
Tl2 -0.00121 0.00118 -0.00254
Tl3 0.00158 0.00136 -0.00310
Tl4 0.00115 0.00188 0.00151
Tl5 0.00285 0.00009 0.00573
Tl6 0.00018 -0.00085 0.00216
Tl7 -0.00087 -0.00093 -0.00209
Tl8 -0.00211 -0.00121 -0.00023

F1 moved by 0.00150 0.00392 -0.01440
F1 0.00713 0.03821 0.12299
F2 0.00089 -0.00058 0.00126
F3 -0.00024 0.00186 0.00602
F4 -0.00135 -0.00031 0.00066
F5 -0.00164 -0.01160 -0.00561
F6 0.00064 -0.00116 -0.00201
F7 -0.00026 0.00443 -0.00273
F8 -0.00017 0.00089 0.00289
F9 -0.00333 -0.00756 0.00157
F10 0.00323 -0.00011 0.00803
F11 0.00043 0.00182 0.00025
F12 -0.00002 -0.00165 0.00490
F13 0.00044 -0.00132 -0.00427
F14 -0.00006 -0.00140 -0.00223
F15 0.00021 -0.00044 -0.00093
F16 -0.00161 0.00234 -0.00364
F17 0.00597 -0.00761 -0.01402
F18 -0.00465 0.00904 -0.00403
F19 -0.00111 -0.00078 -0.00073
F20 0.00208 0.00308 -0.00310
F21 0.00000 -0.00018 -0.00278
F22 0.00016 -0.00035 -0.00201
F23 0.00041 -0.00189 -0.00200
F24 -0.00082 0.00109 -0.00046
Ga1 -0.00636 0.01246 -0.01364
Ga2 0.00076 -0.00266 -0.00581
Ga3 -0.00058 0.00112 0.00874
Ga4 0.00066 -0.00112 0.00496
Rh1 -0.00067 -0.03616 -0.09855
Rh2 0.00148 -0.00046 0.00127
Rh3 0.00250 0.00393 0.00427
Rh4 -0.00147 -0.00304 0.00235
Tl1 0.00114 0.00123 -0.00042
Tl2 -0.00119 -0.00067 0.00289
Tl3 0.00060 0.00118 0.00535
Tl4 0.00218 -0.00123 -0.00421
Tl5 -0.00333 0.00082 -0.00592
Tl6 0.00038 -0.00012 -0.00191
Tl7 -0.00131 -0.00161 -0.00019
Tl8 -0.00114 0.00050 0.00279

F3 moved by 0.01500 0.00001 0.00000
F1 0.00096 0.00077 0.00115
F2 0.00035 0.00002 0.00085
F3 -0.09799 0.02407 -0.01248
F4 -0.00099 -0.00162 0.00089
F5 -0.00027 0.00002 -0.00013
F6 0.00056 -0.00141 -0.00059
F7 0.00463 0.00106 0.01081
F8 -0.00264 -0.00685 -0.00143
F9 -0.00091 -0.00115 -0.00137
F10 0.00135 -0.00049 0.00376
F11 -0.00137 0.00509 -0.00401
F12 0.02788 -0.00499 0.00069
F13 0.00073 0.00047 -0.00093
F14 0.00017 -0.00253 -0.00081
F15 0.00059 0.00000 -0.00009
F16 -0.00009 0.00098 -0.00094
F17 -0.00007 0.00078 -0.00070
F18 -0.00013 0.00012 0.00337
F19 -0.00143 -0.00112 0.00036
F20 0.00405 0.00457 -0.00366
F21 -0.00072 -0.00170 -0.00181
F22 -0.00042 -0.00094 0.00114
F23 0.00031 0.00113 -0.00082
F24 -0.00040 0.00138 -0.00101
Ga1 0.00084 0.00117 -0.00289
Ga2 0.03394 -0.03338 0.02231
Ga3 0.00014 0.00323 0.00105
Ga4 -0.00057 -0.00233 0.00279
Rh1 0.03637 0.01300 -0.01081
Rh2 0.00216 -0.00104 0.00099
Rh3 0.00169 0.00085 0.00046
Rh4 -0.00377 -0.00295 0.00152
Tl1 0.00234 -0.00004 -0.00153
Tl2 -0.00186 -0.00001 0.00085
Tl3 0.00155 0.00085 0.00225
Tl4 -0.00017 0.00681 -0.00772
Tl5 -0.00350 -0.00023 -0.00176
Tl6 -0.00019 -0.00109 -0.00026
Tl7 -0.00142 -0.00235 -0.00043
Tl8 -0.00168 -0.00013 0.00096

F3 moved by -0.01500 -0.00001 0.00000
F1 -0.00189 -0.00090 -0.00182
F2 0.00058 0.00013 -0.00019
F3 0.09629 -0.02221 0.01243
F4 -0.00069 0.00052 -0.00117
F5 -0.00091 0.00215 0.00081
F6 0.00061 -0.00078 -0.00005
F7 -0.00440 -0.00274 -0.01382
F8 0.00220 0.00869 0.00452
F9 -0.00150 -0.00103 -0.00268
F10 0.00108 0.00268 0.00031
F11 0.00227 -0.00425 0.00257
F12 -0.02797 0.00391 0.00073
F13 -0.00043 0.00065 -0.00197
F14 -0.00047 0.00139 0.00369
F15 0.00086 -0.00081 0.00127
F16 -0.00135 -0.00016 -0.00023
F17 0.00034 0.00145 -0.00103
F18 -0.00014 -0.00231 -0.00162
F19 -0.00122 -0.00127 0.00120
F20 -0.00137 -0.00210 0.00205
F21 -0.00119 0.00139 0.00173
F22 0.00234 0.00122 -0.00110
F23 0.00053 -0.00435 -0.00198
F24 -0.00044 0.00185 0.00383
Ga1 -0.00085 -0.00115 0.00289
Ga2 -0.03308 0.03128 -0.02084
Ga3 -0.00014 -0.00320 -0.00106
Ga4 0.00055 0.00229 -0.00278
Rh1 -0.03714 -0.01005 0.00726
Rh2 0.00060 -0.00065 0.00139
Rh3 0.00162 0.00121 0.00002
Rh4 0.00053 0.00084 -0.00198
Tl1 0.00000 -0.00046 0.00112
Tl2 -0.00053 0.00052 -0.00047
Tl3 0.00061 0.00171 0.00005
Tl4 0.00343 -0.00597 0.00512
Tl5 0.00288 0.00129 0.00159
Tl6 0.00072 0.00005 0.00051
Tl7 -0.00075 -0.00022 -0.00188
Tl8 -0.00157 -0.00060 0.00156

F3 moved by -0.00092 0.01497 0.00000
F1 0.00291 0.00316 -0.00050
F2 -0.00014 0.00228 0.00057
F3 0.02812 -0.10156 0.03109
F4 -0.00189 0.00136 -0.00306
F5 -0.00180 -0.00234 -0.00005
F6 0.00041 -0.00159 -0.00156
F7 -0.00446 -0.00775 -0.01033
F8 -0.00559 0.02964 0.01232
F9 -0.00035 0.00117 -0.00173
F10 0.00108 0.00487 0.00481
F11 0.00715 0.01309 -0.01425
F12 -0.01406 -0.00665 0.00368
F13 0.00053 -0.00018 -0.00115
F14 0.00005 -0.00317 -0.00126
F15 -0.00028 0.00155 0.00015
F16 0.00008 0.00216 -0.00098
F17 0.00030 0.00228 0.00083
F18 0.00030 0.00179 0.00317
F19 -0.00107 -0.00012 0.00053
F20 0.00342 0.00630 -0.00414
F21 -0.00113 -0.00234 -0.00265
F22 -0.00007 -0.00089 0.00055
F23 0.00053 -0.00021 -0.00059
F24 -0.00034 0.00138 0.00130
Ga1 -0.00131 -0.00650 -0.00428
Ga2 -0.02003 0.04650 -0.01948
Ga3 0.00012 0.00444 0.00215
Ga4 -0.00053 -0.00479 0.00197
Rh1 0.00268 0.02182 -0.00243
Rh2 0.00169 -0.00357 0.00321
Rh3 0.00140 -0.00045 0.00016
Rh4 -0.00087 -0.00260 0.00154
Tl1 0.00125 0.00428 -0.00099
Tl2 -0.00122 0.00146 0.00300
Tl3 0.00053 0.00134 0.00269
Tl4 0.00460 -0.00193 -0.00110
Tl5 0.00133 0.00656 -0.00039
Tl6 -0.00154 -0.00523 0.00019
Tl7 -0.00031 -0.00449 -0.00432
Tl8 -0.00149 -0.00106 0.00131

F3 moved by 0.00092 -0.01497 0.00000
F1 -0.00367 -0.00321 -0.00016
F2 0.00107 -0.00214 0.00011
F3 -0.03021 0.10676 -0.03372
F4 0.00023 -0.00245 0.00281
F5 0.00060 0.00451 0.00069
F6 0.00076 -0.00060 0.00093
F7 0.00474 0.00617 0.00720
F8 0.00552 -0.02899 -0.00963
F9 -0.00206 -0.00336 -0.00231
F10 0.00129 -0.00253 -0.00072
F11 -0.00655 -0.01258 0.01322
F12 0.01335 0.00603 -0.00235
F13 -0.00023 0.00131 -0.00174
F14 -0.00035 0.00205 0.00415
F15 0.00175 -0.00239 0.00103
F16 -0.00154 -0.00133 -0.00021
F17 -0.00003 -0.00007 -0.00255
F18 -0.00057 -0.00402 -0.00146
F19 -0.00160 -0.00229 0.00103
F20 -0.00077 -0.00390 0.00257
F21 -0.00079 0.00206 0.00259
F22 0.00197 0.00117 -0.00049
F23 0.00030 -0.00301 -0.00221
F24 -0.00050 0.00184 0.00150
Ga1 0.00127 0.00649 0.00426
Ga2 0.02320 -0.05030 0.02278
Ga3 -0.00011 -0.00444 -0.00216
Ga4 0.00053 0.00480 -0.00196
Rh1 -0.00506 -0.01964 -0.00018
Rh2 0.00105 0.00192 -0.00087
Rh3 0.00192 0.00252 0.00032
Rh4 -0.00236 0.00059 -0.00202
Tl1 0.00112 -0.00480 0.00055
Tl2 -0.00117 -0.00098 -0.00264
Tl3 0.00164 0.00123 -0.00039
Tl4 -0.00127 0.00254 -0.00140
Tl5 -0.00190 -0.00550 0.00012
Tl6 0.00211 0.00422 0.00006
Tl7 -0.00188 0.00196 0.00208
Tl8 -0.00177 0.00034 0.00119

F3 moved by -0.00150 -0.00392 0.01440
F1 -0.00019 0.00068 -0.00573
F2 0.00066 -0.00093 -0.00069
F3 -0.00915 0.05672 -0.07888
F4 0.00046 -0.00369 0.00077
F5 -0.00086 0.00045 0.00243
F6 0.00056 -0.00155 0.00213
F7 0.01200 -0.00032 0.02078
F8 0.00046 -0.00553 -0.00795
F9 -0.00148 -0.00125 -0.00315
F10 0.00062 0.00114 -0.00279
F11 -0.00711 -0.01849 0.01190
F12 0.00533 0.00415 -0.00782
F13 0.00056 0.00199 0.00136
F14 -0.00043 0.00142 0.00567
F15 0.00202 -0.00122 0.00302
F16 -0.00168 0.00026 0.00170
F17 0.00030 0.00184 -0.00163
F18 -0.00018 -0.00306 -0.00343
F19 -0.00170 -0.00162 0.00261
F20 -0.00148 -0.00412 0.00445
F21 -0.00122 0.00045 0.00445
F22 0.00062 -0.00010 0.00273
F23 -0.00006 0.00039 -0.00029
F24 -0.00045 0.00272 0.00510
Ga1 0.00030 0.00028 0.00616
Ga2 0.01427 -0.02572 0.03447
Ga3 0.00004 -0.00163 -0.00631
Ga4 0.00054 0.00159 -0.00793
Rh1 -0.01438 -0.00936 0.01913
Rh2 0.00080 0.00257 -0.00050
Rh3 0.00180 0.00097 -0.00196
Rh4 -0.00150 0.00149 -0.00183
Tl1 0.00421 -0.00062 0.00291
Tl2 -0.00167 0.00158 -0.00547
Tl3 0.00198 -0.00019 -0.00468
Tl4 -0.00020 -0.00088 -0.00165
Tl5 -0.00170 -0.00243 0.00827
Tl6 0.00128 0.00255 0.00319
Tl7 -0.00155 -0.00034 -0.00071
Tl8 -0.00184 -0.00019 0.00018

F3 moved by 0.00150 0.00392 -0.01440
F1 -0.00085 -0.00086 0.00508
F2 0.00026 0.00107 0.00134
F3 0.00758 -0.05322 0.07769
F4 -0.00212 0.00259 -0.00107
F5 -0.00022 0.00178 -0.00187
F6 0.00060 -0.00064 -0.00276
F7 -0.01131 -0.00131 -0.02333
F8 -0.00084 0.00743 0.01099
F9 -0.00093 -0.00094 -0.00091
F10 0.00182 0.00102 0.00685
F11 0.00770 0.01878 -0.01297
F12 -0.00630 -0.00486 0.00913
F13 -0.00027 -0.00087 -0.00426
F14 0.00013 -0.00255 -0.00278
F15 -0.00056 0.00040 -0.00183
F16 0.00023 0.00056 -0.00287
F17 -0.00003 0.00038 -0.00011
F18 -0.00009 0.00085 0.00517
F19 -0.00096 -0.00078 -0.00105
F20 0.00415 0.00654 -0.00603
F21 -0.00068 -0.00072 -0.00449
F22 0.00127 0.00037 -0.00266
F23 0.00090 -0.00363 -0.00251
F24 -0.00039 0.00051 -0.00229
Ga1 -0.00029 -0.00026 -0.00615
Ga2 -0.01195 0.02259 -0.03275
Ga3 -0.00003 0.00164 0.00630
Ga4 -0.00055 -0.00160 0.00793
Rh1 0.01279 0.01183 -0.02246
Rh2 0.00192 -0.00421 0.00286
Rh3 0.00152 0.00110 0.00244
Rh4 -0.00171 -0.00357 0.00131
Tl1 -0.00195 0.00002 -0.00348
Tl2 -0.00073 -0.00108 0.00582
Tl3 0.00020 0.00274 0.00695
Tl4 0.00352 0.00166 -0.00080
Tl5 0.00094 0.00359 -0.00828
Tl6 -0.00074 -0.00359 -0.00291
Tl7 -0.00061 -0.00222 -0.00160
Tl8 -0.00141 -0.00053 0.00233

F5 moved by 0.01500 0.00001 0.00000
F1 -0.00972 0.00186 0.00031
F2 0.00030 0.00030 0.00033
F3 0.00114 -0.00061 -0.00044
F4 -0.00085 -0.00074 -0.00019
F5 -0.04713 -0.01096 -0.00513
F6 0.00018 -0.00141 -0.00026
F7 0.00016 -0.00098 -0.00150
F8 0.00076 0.00052 0.00193
F9 -0.00077 -0.00050 -0.00189
F10 0.00117 0.00128 0.00208
F11 0.00041 0.00018 -0.00081
F12 0.00056 -0.00050 0.00049
F13 0.00050 -0.00310 -0.00609
F14 0.00025 -0.00722 0.00447
F15 0.00068 -0.00025 0.00066
F16 -0.00079 0.00138 -0.00054
F17 0.00002 0.00132 -0.00045
F18 -0.00016 -0.00070 0.00080
F19 -0.00130 -0.00099 0.00088
F20 0.00151 0.00177 -0.00094
F21 0.00794 0.00835 -0.01054
F22 0.00933 0.00417 0.01117
F23 0.00018 -0.00139 -0.00130
F24 -0.00038 0.00175 0.00138
Ga1 0.00034 -0.00161 -0.00010
Ga2 -0.00026 0.00028 0.00015
Ga3 0.00854 0.00204 -0.00144
Ga4 -0.00017 -0.00087 -0.00009
Rh1 0.01975 0.00682 0.00446
Rh2 0.00137 -0.00067 0.00125
Rh3 0.00201 0.00121 0.00078
Rh4 -0.00143 -0.00199 -0.00094
Tl1 0.00835 0.00007 0.00040
Tl2 -0.00200 0.00058 0.00104
Tl3 0.00126 0.00127 0.00098
Tl4 0.00176 0.00181 0.00013
Tl5 -0.00038 0.00076 -0.00036
Tl6 0.00034 -0.00067 0.00057
Tl7 -0.00139 -0.00175 -0.00141
Tl8 -0.00209 -0.00079 0.00015

F5 moved by -0.01500 -0.00001 0.00000
F1 0.00874 -0.00200 -0.00100
F2 0.00063 -0.00018 0.00034
F3 0.00050 0.00176 0.00081
F4 -0.00080 -0.00039 -0.00005
F5 0.04625 0.01388 0.00572
F6 0.00098 -0.00078 -0.00035
F7 0.00018 -0.00066 -0.00149
F8 -0.00107 0.00112 0.00113
F9 -0.00166 -0.00172 -0.00216
F10 0.00124 0.00091 0.00197
F11 0.00034 0.00055 -0.00051
F12 -0.00133 -0.00019 0.00090
F13 -0.00026 0.00429 0.00322
F14 -0.00047 0.00604 -0.00158
F15 0.00078 -0.00059 0.00051
F16 -0.00066 -0.00060 -0.00064
F17 0.00025 0.00089 -0.00128
F18 -0.00011 -0.00154 0.00091
F19 -0.00136 -0.00141 0.00067
F20 0.00114 0.00060 -0.00062
F21 -0.00985 -0.00848 0.01026
F22 -0.00743 -0.00390 -0.01140
F23 0.00066 -0.00191 -0.00154
F24 -0.00046 0.00147 0.00142
Ga1 -0.00035 0.00167 0.00012
Ga2 0.00025 -0.00030 -0.00021
Ga3 -0.00862 -0.00229 0.00207
Ga4 0.00017 0.00093 0.00012
Rh1 -0.02264 -0.00564 -0.00715
Rh2 0.00139 -0.00100 0.00109
Rh3 0.00129 0.00086 -0.00032
Rh4 -0.00186 -0.00002 0.00049
Tl1 -0.00602 -0.00076 -0.00068
Tl2 -0.00040 -0.00008 -0.00071
Tl3 0.00092 0.00130 0.00130
Tl4 0.00152 -0.00106 -0.00262
Tl5 -0.00016 0.00024 0.00010
Tl6 0.00021 -0.00031 -0.00034
Tl7 -0.00078 -0.00078 -0.00084
Tl8 -0.00116 0.00008 0.00236

F5 moved by -0.00092 0.01497 0.00000
F1 0.00046 0.00206 0.01348
F2 -0.00021 0.00140 0.00070
F3 -0.00027 -0.00286 -0.00161
F4 -0.00114 -0.00107 -0.00076
F5 -0.01046 -0.11014 -0.02909
F6 0.00029 -0.00222 -0.00064
F7 0.00006 -0.00182 -0.00187
F8 0.00012 0.00170 -0.00202
F9 -0.00025 0.00111 -0.00138
F10 0.00099 0.00172 0.00307
F11 0.00065 -0.00061 -0.00130
F12 -0.00061 -0.00406 -0.00151
F13 -0.00344 0.00628 0.01065
F14 -0.00446 0.00852 -0.00653
F15 0.00034 0.00081 0.00174
F16 -0.00067 0.00506 -0.00105
F17 0.00014 0.00284 0.00137
F18 0.00005 0.00219 0.00186
F19 -0.00131 -0.00039 0.00115
F20 0.00178 0.00412 -0.00186
F21 0.00690 0.00078 -0.00763
F22 0.00515 -0.00323 0.00650
F23 0.00048 -0.00018 -0.00048
F24 -0.00034 0.00202 0.00146
Ga1 0.00249 -0.00681 -0.00340
Ga2 0.00032 0.00362 0.00336
Ga3 0.00091 0.02246 -0.03129
Ga4 0.00026 -0.00422 -0.00052
Rh1 0.00625 0.07943 0.04759
Rh2 0.00157 -0.00060 0.00108
Rh3 0.00062 -0.00166 -0.00289
Rh4 -0.00191 -0.00429 0.00095
Tl1 -0.00064 0.00157 0.00085
Tl2 -0.00136 0.00133 0.00158
Tl3 0.00075 0.00006 0.00141
Tl4 0.00147 0.00098 -0.00026
Tl5 -0.00128 0.00228 -0.00128
Tl6 -0.00008 -0.00207 0.00157
Tl7 -0.00191 -0.00533 -0.00280
Tl8 -0.00169 -0.00078 -0.00021

F5 moved by 0.00092 -0.01497 0.00000
F1 -0.00136 -0.00223 -0.01380
F2 0.00113 -0.00126 -0.00002
F3 0.00190 0.00397 0.00182
F4 -0.00051 -0.00006 0.00052
F5 0.00845 0.10926 0.02569
F6 0.00087 0.00003 0.00006
F7 0.00028 0.00016 -0.00113
F8 -0.00049 -0.00008 0.00509
F9 -0.00216 -0.00329 -0.00266
F10 0.00141 0.00046 0.00097
F11 0.00011 0.00134 -0.00003
F12 -0.00013 0.00332 0.00284
F13 0.00378 -0.00509 -0.01368
F14 0.00403 -0.00944 0.00917
F15 0.00113 -0.00164 -0.00058
F16 -0.00082 -0.00428 -0.00017
F17 0.00013 -0.00061 -0.00308
F18 -0.00032 -0.00442 -0.00014
F19 -0.00135 -0.00200 0.00040
F20 0.00089 -0.00174 0.00029
F21 -0.00882 -0.00116 0.00756
F22 -0.00307 0.00365 -0.00632
F23 0.00036 -0.00302 -0.00233
F24 -0.00050 0.00119 0.00134
Ga1 -0.00245 0.00675 0.00337
Ga2 -0.00031 -0.00363 -0.00340
Ga3 -0.00087 -0.02301 0.03128
Ga4 -0.00025 0.00423 0.00054
Rh1 -0.00831 -0.07442 -0.04611
Rh2 0.00118 -0.00107 0.00125
Rh3 0.00269 0.00371 0.00336
Rh4 -0.00140 0.00236 -0.00134
Tl1 0.00307 -0.00208 -0.00115
Tl2 -0.00103 -0.00082 -0.00127
Tl3 0.00142 0.00250 0.00087
Tl4 0.00181 -0.00019 -0.00216
Tl5 0.00071 -0.00124 0.00100
Tl6 0.00062 0.00105 -0.00133
Tl7 -0.00025 0.00275 0.00056
Tl8 -0.00157 0.00004 0.00268

F5 moved by -0.00150 -0.00392 0.01440
F1 -0.00088 0.01572 0.00629
F2 0.00005 0.00140 0.00232
F3 0.00059 0.00125 0.00272
F4 -0.00100 -0.00162 0.00213
F5 0.00198 0.00220 -0.21209
F6 0.00075 -0.00110 0.00383
F7 0.00042 -0.00141 0.00055
F8 -0.00146 -0.00158 0.00383
F9 -0.00039 0.00061 0.00007
F10 0.00069 0.00131 0.00313
F11 -0.00014 -0.00071 0.00133
F12 0.00057 -0.00093 0.00520
F13 -0.00634 0.01526 0.01249
F14 0.00776 -0.02128 0.00353
F15 0.00043 0.00015 -0.00090
F16 -0.00205 0.00263 -0.00286
F17 0.00021 0.00260 0.00250
F18 -0.00021 -0.00014 0.00140
F19 -0.00111 -0.00002 -0.00034
F20 0.00222 0.00263 -0.00281
F21 -0.02306 -0.01638 0.01083
F22 0.01943 0.00854 0.01279
F23 0.00039 -0.00200 -0.00237
F24 -0.00041 0.00058 0.00081
Ga1 0.00287 -0.00542 -0.00411
Ga2 0.00102 0.00268 -0.00610
Ga3 -0.00134 -0.01985 0.09715
Ga4 0.00058 -0.00131 0.00388
Rh1 0.00099 0.02250 0.05791
Rh2 0.00177 -0.00136 -0.00181
Rh3 0.00038 -0.00267 -0.00353
Rh4 -0.00207 -0.00140 0.00294
Tl1 0.00032 -0.00110 0.00760
Tl2 -0.00086 0.00224 -0.00503
Tl3 0.00124 0.00258 0.00094
Tl4 0.00117 -0.00151 0.00099
Tl5 -0.00108 0.00121 -0.00309
Tl6 0.00016 -0.00003 -0.00141
Tl7 -0.00143 -0.00195 0.00162
Tl8 -0.00213 -0.00229 -0.00231

F5 moved by 0.00150 0.00392 -0.01440
F1 -0.00005 -0.01554 -0.00690
F2 0.00088 -0.00127 -0.00168
F3 0.00100 -0.00005 -0.00232
F4 -0.00065 0.00049 -0.00240
F5 -0.00343 -0.00478 0.22407
F6 0.00041 -0.00110 -0.00442
F7 -0.00009 -0.00023 -0.00357
F8 0.00107 0.00315 -0.00078
F9 -0.00202 -0.00278 -0.00413
F10 0.00172 0.00088 0.00090
F11 0.00090 0.00144 -0.00268
F12 -0.00125 0.00022 -0.00369
F13 0.00685 -0.01455 -0.01571
F14 -0.00829 0.02063 -0.00071
F15 0.00104 -0.00099 0.00211
F16 0.00061 -0.00180 0.00171
F17 0.00005 -0.00040 -0.00425
F18 -0.00005 -0.00208 0.00030
F19 -0.00156 -0.00240 0.00192
F20 0.00044 -0.00023 0.00127
F21 0.02180 0.01653 -0.01118
F22 -0.01799 -0.00848 -0.01297
F23 0.00045 -0.00122 -0.00041
F24 -0.00043 0.00267 0.00201
Ga1 -0.00287 0.00543 0.00418
Ga2 -0.00101 -0.00268 0.00610
Ga3 0.00126 0.02231 -0.10986
Ga4 -0.00059 0.00131 -0.00394
Rh1 -0.00346 -0.01907 -0.05839
Rh2 0.00098 -0.00030 0.00418
Rh3 0.00295 0.00478 0.00405
Rh4 -0.00126 -0.00070 -0.00349
Tl1 0.00205 0.00062 -0.00799
Tl2 -0.00154 -0.00176 0.00543
Tl3 0.00094 -0.00005 0.00133
Tl4 0.00209 0.00219 -0.00357
Tl5 0.00054 -0.00021 0.00284
Tl6 0.00039 -0.00098 0.00170
Tl7 -0.00075 -0.00061 -0.00393
Tl8 -0.00113 0.00159 0.00484

F7 moved by 0.01500 0.00001 0.00000
F1 0.00037 -0.00064 0.00004
F2 0.00037 0.00054 0.00044
F3 0.00540 -0.00381 0.01153
F4 -0.00331 -0.00613 -0.00127
F5 -0.00059 0.00098 0.00056
F6 0.00150 -0.00073 -0.00145
F7 -0.04444 -0.01742 -0.01175
F8 -0.00082 0.00105 0.00220
F9 -0.00123 -0.00086 -0.00228
F10 0.00241 0.00459 -0.00080
F11 0.01483 0.01735 0.00280
F12 0.00325 -0.00216 -0.01172
F13 0.00022 0.00024 -0.00142
F14 0.00028 0.00025 0.00191
F15 -0.00028 -0.00139 0.00013
F16 0.00013 0.00030 -0.00211
F17 0.00069 0.00176 -0.00010
F18 0.00012 -0.00081 0.00052
F19 -0.00119 -0.00175 0.00117
F20 0.00116 0.00140 -0.00106
F21 -0.00204 -0.00029 0.00107
F22 0.00155 -0.00060 0.00078
F23 0.00040 -0.00177 -0.00142
F24 -0.00005 0.00240 0.00208
Ga1 -0.00148 -0.00102 0.00004
Ga2 0.01633 0.01205 0.01360
Ga3 -0.00030 0.00038 -0.00020
Ga4 0.00015 -0.00023 -0.00037
Rh1 0.00059 0.00075 -0.00151
Rh2 0.00305 -0.00323 0.00189
Rh3 0.00136 0.00108 -0.00022
Rh4 -0.00166 -0.00171 0.00014
Tl1 0.00072 -0.00008 -0.00089
Tl2 -0.00078 -0.00084 0.00024
Tl3 0.00306 0.00010 -0.00293
Tl4 0.00162 0.00040 -0.00089
Tl5 0.00206 0.00240 0.00146
Tl6 -0.00078 -0.00170 -0.00039
Tl7 -0.00108 -0.00107 -0.00108
Tl8 -0.00159 0.00022 0.00130

F7 moved by -0.01500 -0.00001 0.00000
F1 -0.00132 0.00050 -0.00072
F2 0.00056 -0.00039 0.00022
F3 -0.00364 0.00487 -0.01133
F4 0.00153 0.00524 0.00098
F5 -0.00058 0.00120 0.00008
F6 -0.00033 -0.00146 0.00080
F7 0.04406 0.01561 0.00871
F8 0.00049 0.00061 0.00084
F9 -0.00118 -0.00131 -0.00177
F10 0.00005 -0.00231 0.00478
F11 -0.01421 -0.01697 -0.00428
F12 -0.00416 0.00134 0.01298
F13 0.00008 0.00088 -0.00147
F14 -0.00057 -0.00137 0.00100
F15 0.00174 0.00058 0.00106
F16 -0.00158 0.00053 0.00092
F17 -0.00041 0.00049 -0.00161
F18 -0.00038 -0.00140 0.00120
F19 -0.00147 -0.00064 0.00040
F20 0.00151 0.00100 -0.00050
F21 0.00011 0.00000 -0.00110
F22 0.00036 0.00086 -0.00071
F23 0.00044 -0.00145 -0.00137
F24 -0.00075 0.00084 0.00074
Ga1 0.00143 0.00097 -0.00004
Ga2 -0.01594 -0.01188 -0.01347
Ga3 0.00030 -0.00037 0.00020
Ga4 -0.00016 0.00021 0.00036
Rh1 -0.00333 0.00095 -0.00088
Rh2 -0.00036 0.00152 0.00048
Rh3 0.00195 0.00097 0.00069
Rh4 -0.00166 -0.00036 -0.00063
Tl1 0.00167 -0.00041 0.00051
Tl2 -0.00149 0.00126 0.00024
Tl3 -0.00088 0.00251 0.00533
Tl4 0.00164 0.00032 -0.00160
Tl5 -0.00212 -0.00116 -0.00170
Tl6 0.00135 0.00066 0.00065
Tl7 -0.00109 -0.00150 -0.00121
Tl8 -0.00166 -0.00095 0.00122

F7 moved by -0.00092 0.01497 0.00000
F1 -0.00013 0.00393 -0.00484
F2 0.00008 0.00187 0.00070
F3 0.00250 -0.00605 -0.00164
F4 -0.00832 0.02814 0.00017
F5 -0.00074 0.00010 -0.00060
F6 0.00022 -0.00025 -0.00248
F7 -0.01301 -0.10404 -0.07923
F8 0.00010 0.00075 0.00386
F9 -0.00046 0.00119 -0.00169
F10 0.00156 0.00365 0.00053
F11 0.01726 0.01131 0.00164
F12 -0.00796 -0.00650 0.00994
F13 0.00008 0.00053 -0.00171
F14 -0.00052 -0.00287 0.00157
F15 0.00080 0.00267 0.00037
F16 -0.00194 0.00213 0.00272
F17 0.00026 0.00421 0.00092
F18 0.00003 0.00001 0.00071
F19 -0.00108 0.00134 0.00019
F20 0.00146 0.00162 0.00026
F21 -0.00042 -0.00069 -0.00118
F22 0.00068 0.00015 -0.00077
F23 0.00044 -0.00077 -0.00052
F24 -0.00075 0.00164 0.00293
Ga1 0.00017 -0.00742 -0.00009
Ga2 0.01200 0.06787 0.06062
Ga3 0.00001 0.00164 0.00266
Ga4 0.00060 -0.00391 -0.00188
Rh1 -0.00200 0.00386 0.00123
Rh2 -0.00191 -0.00569 0.00375
Rh3 0.00166 -0.00185 0.00000
Rh4 -0.00168 -0.00069 -0.00134
Tl1 0.00122 0.00038 -0.00070
Tl2 -0.00190 0.00568 0.00296
Tl3 0.00100 0.00057 -0.00029
Tl4 0.00165 0.00087 -0.00033
Tl5 0.00055 0.00304 0.00438
Tl6 0.00090 -0.00336 -0.00222
Tl7 -0.00113 -0.00279 -0.00247
Tl8 -0.00127 -0.00224 0.00189

F7 moved by 0.00092 -0.01497 0.00000
F1 -0.00077 -0.00396 0.00406
F2 0.00084 -0.00174 -0.00005
F3 -0.00076 0.00711 0.00206
F4 0.00695 -0.03023 -0.00056
F5 -0.00042 0.00208 0.00123
F6 0.00093 -0.00196 0.00188
F7 0.01437 0.10586 0.08118
F8 -0.00043 0.00095 -0.00083
F9 -0.00195 -0.00337 -0.00236
F10 0.00083 -0.00149 0.00353
F11 -0.01678 -0.01065 -0.00304
F12 0.00713 0.00586 -0.00849
F13 0.00022 0.00060 -0.00117
F14 0.00021 0.00174 0.00134
F15 0.00065 -0.00351 0.00081
F16 0.00048 -0.00129 -0.00389
F17 -0.00001 -0.00196 -0.00263
F18 -0.00030 -0.00223 0.00100
F19 -0.00158 -0.00374 0.00138
F20 0.00120 0.00078 -0.00182
F21 -0.00149 0.00041 0.00113
F22 0.00122 0.00013 0.00083
F23 0.00040 -0.00245 -0.00228
F24 -0.00009 0.00160 -0.00011
Ga1 -0.00015 0.00739 0.00013
Ga2 -0.01318 -0.07046 -0.06569
Ga3 -0.00001 -0.00164 -0.00267
Ga4 -0.00059 0.00390 0.00186
Rh1 -0.00072 -0.00214 -0.00359
Rh2 0.00471 0.00405 -0.00143
Rh3 0.00165 0.00391 0.00046
Rh4 -0.00164 -0.00137 0.00085
Tl1 0.00117 -0.00089 0.00032
Tl2 -0.00040 -0.00523 -0.00252
Tl3 0.00121 0.00197 0.00256
Tl4 0.00160 -0.00014 -0.00218
Tl5 -0.00111 -0.00196 -0.00462
Tl6 -0.00037 0.00232 0.00251
Tl7 -0.00104 0.00023 0.00018
Tl8 -0.00200 0.00152 0.00061

F7 moved by -0.00150 -0.00392 0.01440
F1 -0.00122 -0.00311 0.00139
F2 0.00064 -0.00075 -0.00125
F3 0.01154 -0.00489 0.02028
F4 -0.00145 0.00298 -0.00705
F5 -0.00054 0.00101 0.00249
F6 0.00095 -0.00481 0.00183
F7 -0.00046 -0.04759 -0.11271
F8 0.00049 0.00313 0.00257
F9 -0.00128 -0.00140 -0.00332
F10 0.00138 0.00039 0.00206
F11 0.00423 0.00420 -0.00738
F12 -0.01761 0.00206 0.02262
F13 0.00043 0.00011 -0.00058
F14 0.00008 -0.00045 0.00507
F15 0.00233 0.00298 0.00235
F16 -0.00171 0.00068 0.00522
F17 0.00011 0.00110 -0.00298
F18 -0.00006 -0.00145 0.00098
F19 -0.00174 0.00044 0.00121
F20 0.00088 -0.00006 0.00186
F21 -0.00134 -0.00040 0.00268
F22 0.00066 -0.00134 0.00264
F23 0.00041 -0.00015 0.00006
F24 -0.00184 0.00259 0.00256
Ga1 -0.00079 0.00309 0.00233
Ga2 0.00976 0.03699 0.06916
Ga3 -0.00038 0.00200 -0.00577
Ga4 0.00042 -0.00236 -0.00489
Rh1 0.00100 0.00459 -0.00670
Rh2 0.00135 0.00018 0.00438
Rh3 0.00157 0.00003 0.00088
Rh4 -0.00199 0.00019 -0.00373
Tl1 0.00140 -0.00131 -0.00478
Tl2 -0.00197 0.00156 0.00043
Tl3 -0.00210 0.00143 0.00456
Tl4 0.00118 0.00139 -0.00348
Tl5 -0.00259 0.00150 0.00531
Tl6 0.00037 -0.00230 0.00081
Tl7 -0.00093 -0.00260 -0.00350
Tl8 -0.00119 0.00037 0.00239

F7 moved by 0.00150 0.00392 -0.01440
F1 0.00030 0.00306 -0.00207
F2 0.00029 0.00088 0.00190
F3 -0.01022 0.00608 -0.02042
F4 -0.00026 -0.00384 0.00677
F5 -0.00062 0.00118 -0.00185
F6 0.00021 0.00251 -0.00241
F7 0.00166 0.04922 0.11291
F8 -0.00083 -0.00146 0.00050
F9 -0.00114 -0.00079 -0.00073
F10 0.00102 0.00176 0.00203
F11 -0.00328 -0.00327 0.00606
F12 0.01729 -0.00301 -0.02179
F13 -0.00013 0.00099 -0.00232
F14 -0.00037 -0.00067 -0.00215
F15 -0.00084 -0.00375 -0.00116
F16 0.00022 0.00017 -0.00634
F17 0.00016 0.00111 0.00122
F18 -0.00021 -0.00077 0.00077
F19 -0.00093 -0.00280 0.00035
F20 0.00178 0.00245 -0.00340
F21 -0.00056 0.00013 -0.00273
F22 0.00125 0.00160 -0.00258
F23 0.00042 -0.00306 -0.00285
F24 0.00098 0.00065 0.00027
Ga1 0.00081 -0.00307 -0.00234
Ga2 -0.01078 -0.04075 -0.07205
Ga3 0.00037 -0.00198 0.00574
Ga4 -0.00040 0.00232 0.00485
Rh1 -0.00375 -0.00295 0.00434
Rh2 0.00137 -0.00187 -0.00194
Rh3 0.00174 0.00202 -0.00037
Rh4 -0.00133 -0.00226 0.00322
Tl1 0.00099 0.00083 0.00442
Tl2 -0.00037 -0.00109 0.00005
Tl3 0.00410 0.00130 -0.00199
Tl4 0.00207 -0.00067 0.00094
Tl5 0.00211 -0.00042 -0.00561
Tl6 0.00018 0.00126 -0.00058
Tl7 -0.00124 0.00003 0.00119
Tl8 -0.00205 -0.00108 0.00015

F9 moved by 0.01500 0.00001 0.00000
F1 -0.00532 0.01248 0.00474
F2 0.03089 -0.01399 -0.00236
F3 0.00112 0.00144 0.00011
F4 -0.00068 -0.00066 -0.00077
F5 -0.00014 0.00209 0.00148
F6 0.00055 -0.00130 -0.00090
F7 0.00015 -0.00008 -0.00138
F8 0.00099 0.00126 0.00194
F9 -0.16841 -0.08070 -0.03499
F10 0.00583 0.00004 0.00135
F11 0.00078 0.00043 0.00037
F12 -0.00096 0.00163 0.00074
F13 0.00019 -0.00002 -0.00253
F14 -0.00027 0.00098 0.00247
F15 0.00071 -0.00087 0.00030
F16 -0.00053 -0.00064 -0.00042
F17 0.01182 0.01071 -0.02079
F18 0.00343 0.00189 0.02009
F19 -0.00113 -0.00228 0.00070
F20 0.00109 0.00052 -0.00052
F21 -0.00119 0.00032 0.00010
F22 0.00245 0.00160 0.00140
F23 0.00029 -0.00224 -0.00242
F24 -0.00053 0.00170 0.00144
Ga1 0.11998 0.06329 0.03263
Ga2 0.00010 -0.00176 -0.00096
Ga3 -0.00075 -0.00166 -0.00053
Ga4 0.00017 0.00175 0.00019
Rh1 -0.00198 -0.00129 -0.00316
Rh2 0.00301 0.00354 0.00671
Rh3 0.00120 0.00450 0.00344
Rh4 -0.00155 -0.00356 -0.00295
Tl1 0.00104 -0.00141 0.00036
Tl2 -0.00105 -0.00060 -0.00003
Tl3 0.00103 0.00074 0.00186
Tl4 0.00130 0.00024 -0.00149
Tl5 -0.00028 0.00020 0.00005
Tl6 -0.00147 0.00197 -0.00361
Tl7 -0.00068 0.00022 -0.00100
Tl8 -0.00120 -0.00045 -0.00165

F9 moved by -0.01500 -0.00001 0.00000
F1 0.00451 -0.01251 -0.00534
F2 -0.03057 0.01462 0.00303
F3 0.00053 -0.00031 0.00015
F4 -0.00095 -0.00048 0.00050
F5 -0.00103 0.00011 -0.00084
F6 0.00062 -0.00087 0.00030
F7 0.00019 -0.00157 -0.00163
F8 -0.00137 0.00038 0.00107
F9 0.17703 0.08564 0.03456
F10 -0.00326 0.00209 0.00267
F11 -0.00003 0.00029 -0.00172
F12 0.00020 -0.00235 0.00059
F13 0.00011 0.00115 -0.00036
F14 -0.00003 -0.00210 0.00043
F15 0.00076 0.00002 0.00090
F16 -0.00093 0.00147 -0.00076
F17 -0.01172 -0.00877 0.01948
F18 -0.00364 -0.00412 -0.01862
F19 -0.00153 -0.00011 0.00086
F20 0.00157 0.00188 -0.00104
F21 -0.00072 -0.00059 -0.00015
F22 -0.00055 -0.00133 -0.00135
F23 0.00055 -0.00099 -0.00038
F24 -0.00031 0.00153 0.00137
Ga1 -0.13069 -0.07059 -0.03638
Ga2 -0.00009 0.00176 0.00097
Ga3 0.00076 0.00166 0.00051
Ga4 -0.00018 -0.00175 -0.00019
Rh1 -0.00076 0.00294 0.00077
Rh2 -0.00028 -0.00524 -0.00437
Rh3 0.00212 -0.00246 -0.00302
Rh4 -0.00176 0.00151 0.00247
Tl1 0.00135 0.00092 -0.00072
Tl2 -0.00135 0.00109 0.00039
Tl3 0.00114 0.00182 0.00041
Tl4 0.00196 0.00048 -0.00102
Tl5 -0.00025 0.00082 -0.00031
Tl6 0.00208 -0.00299 0.00390
Tl7 -0.00149 -0.00277 -0.00129
Tl8 -0.00201 -0.00027 0.00414

F9 moved by -0.00092 0.01497 0.00000
F1 0.00073 0.03201 0.01486
F2 -0.00297 -0.00497 -0.00002
F3 0.00075 0.00278 0.00058
F4 -0.00245 0.00311 0.00080
F5 0.00000 0.00327 0.00267
F6 0.00077 -0.00045 0.00012
F7 0.00039 0.00142 -0.00118
F8 0.00322 0.00359 0.00189
F9 -0.07238 -0.09030 -0.01694
F10 -0.00007 0.00188 0.00319
F11 0.00057 0.00185 0.00107
F12 -0.00048 0.00314 0.00098
F13 0.00009 0.00044 -0.00229
F14 -0.00026 0.00086 0.00245
F15 0.00094 -0.00169 0.00012
F16 -0.00037 -0.00167 -0.00037
F17 0.01168 0.00422 -0.01754
F18 0.00236 -0.00467 0.00941
F19 -0.00126 -0.00319 0.00061
F20 0.00089 -0.00030 -0.00035
F21 -0.00106 0.00074 0.00033
F22 0.00212 0.00140 0.00022
F23 0.00027 -0.00258 -0.00366
F24 -0.00060 0.00149 0.00095
Ga1 0.04972 0.04314 0.01377
Ga2 0.00028 -0.00678 -0.00164
Ga3 -0.00051 -0.00222 -0.00133
Ga4 0.00014 0.00337 0.00118
Rh1 -0.00143 -0.00371 -0.00686
Rh2 0.00372 -0.00050 0.00162
Rh3 0.00150 0.00503 0.00501
Rh4 -0.00195 -0.00111 -0.00249
Tl1 0.00106 -0.00272 0.00106
Tl2 -0.00119 -0.00123 -0.00043
Tl3 0.00107 0.00104 0.00237
Tl4 0.00175 -0.00058 -0.00409
Tl5 0.00090 -0.00470 0.00068
Tl6 0.00253 0.01436 -0.01375
Tl7 -0.00071 0.00069 0.00025
Tl8 0.00024 0.00356 0.00675

F9 moved by 0.00092 -0.01497 0.00000
F1 -0.00185 -0.03308 -0.01596
F2 0.00402 0.00492 0.00065
F3 0.00091 -0.00164 -0.00032
F4 0.00073 -0.00411 -0.00103
F5 -0.00116 -0.00109 -0.00207
F6 0.00040 -0.00176 -0.00078
F7 -0.00005 -0.00307 -0.00182
F8 -0.00351 -0.00192 0.00114
F9 0.07219 0.08849 0.01437
F10 0.00253 0.00035 0.00087
F11 0.00017 -0.00115 -0.00239
F12 -0.00027 -0.00384 0.00036
F13 0.00022 0.00067 -0.00063
F14 -0.00005 -0.00197 0.00045
F15 0.00051 0.00087 0.00105
F16 -0.00110 0.00249 -0.00082
F17 -0.01153 -0.00194 0.01589
F18 -0.00255 0.00254 -0.00745
F19 -0.00139 0.00080 0.00094
F20 0.00177 0.00270 -0.00122
F21 -0.00085 -0.00101 -0.00039
F22 -0.00021 -0.00114 -0.00021
F23 0.00057 -0.00067 0.00081
F24 -0.00024 0.00173 0.00185
Ga1 -0.05224 -0.04335 -0.01449
Ga2 -0.00027 0.00676 0.00161
Ga3 0.00051 0.00222 0.00137
Ga4 -0.00014 -0.00335 -0.00115
Rh1 -0.00133 0.00538 0.00458
Rh2 -0.00093 -0.00110 0.00077
Rh3 0.00183 -0.00297 -0.00454
Rh4 -0.00136 -0.00101 0.00198
Tl1 0.00133 0.00220 -0.00137
Tl2 -0.00121 0.00173 0.00079
Tl3 0.00110 0.00150 -0.00008
Tl4 0.00150 0.00128 0.00157
Tl5 -0.00147 0.00571 -0.00095
Tl6 -0.00165 -0.01466 0.01333
Tl7 -0.00145 -0.00322 -0.00252
Tl8 -0.00346 -0.00432 -0.00420

F9 moved by -0.00150 -0.00392 0.01440
F1 -0.00012 0.00170 -0.00538
F2 0.00140 -0.00086 -0.00596
F3 0.00144 0.00022 -0.00096
F4 0.00124 0.00125 -0.00420
F5 -0.00065 0.00105 0.00186
F6 0.00059 -0.00023 0.00102
F7 -0.00013 -0.00118 -0.00284
F8 -0.00383 -0.00155 0.00066
F9 0.00382 0.01398 -0.06489
F10 0.00039 0.00210 -0.00075
F11 -0.00098 0.00089 -0.00521
F12 0.00004 -0.00236 -0.00074
F13 -0.00042 0.00190 0.00216
F14 -0.00049 0.00109 0.00378
F15 0.00104 -0.00136 0.00295
F16 -0.00017 0.00042 0.00115
F17 -0.01279 -0.00807 0.00773
F18 0.00912 0.00479 0.01826
F19 -0.00230 -0.00422 0.00356
F20 0.00112 0.00086 0.00084
F21 -0.00060 0.00010 0.00165
F22 0.00174 0.00222 0.00562
F23 0.00062 -0.00072 0.00172
F24 -0.00046 0.00179 0.00225
Ga1 0.00257 -0.00195 0.01837
Ga2 0.00025 0.00140 0.00572
Ga3 -0.00026 -0.00271 -0.00445
Ga4 -0.00007 0.00127 -0.00621
Rh1 -0.00152 0.00058 -0.00067
Rh2 0.00060 -0.00229 0.00601
Rh3 -0.00130 0.00184 0.00140
Rh4 -0.00139 -0.00426 -0.00413
Tl1 0.00169 0.00106 -0.00396
Tl2 -0.00092 -0.00094 -0.00006
Tl3 0.00127 0.00246 -0.00023
Tl4 0.00163 -0.00028 -0.00204
Tl5 -0.00020 0.00194 0.00222
Tl6 -0.00115 -0.01334 0.01648
Tl7 -0.00113 -0.00138 -0.00519
Tl8 0.00032 0.00279 0.01244

F9 moved by 0.00150 0.00392 -0.01440
F1 -0.00083 -0.00146 0.00488
F2 -0.00019 0.00078 0.00657
F3 0.00021 0.00094 0.00122
F4 -0.00287 -0.00240 0.00393
F5 -0.00050 0.00117 -0.00119
F6 0.00057 -0.00196 -0.00167
F7 0.00047 -0.00045 -0.00017
F8 0.00355 0.00321 0.00236
F9 -0.00730 -0.01778 0.06013
F10 0.00202 0.00011 0.00481
F11 0.00176 -0.00013 0.00390
F12 -0.00080 0.00167 0.00209
F13 0.00071 -0.00078 -0.00505
F14 0.00019 -0.00220 -0.00088
F15 0.00042 0.00052 -0.00176
F16 -0.00129 0.00039 -0.00233
F17 0.01272 0.01003 -0.00949
F18 -0.00967 -0.00717 -0.01674
F19 -0.00038 0.00180 -0.00200
F20 0.00153 0.00153 -0.00240
F21 -0.00131 -0.00036 -0.00169
F22 0.00019 -0.00192 -0.00553
F23 0.00022 -0.00252 -0.00453
F24 -0.00038 0.00144 0.00055
Ga1 -0.00177 0.00237 -0.01805
Ga2 -0.00027 -0.00143 -0.00575
Ga3 0.00025 0.00267 0.00443
Ga4 0.00008 -0.00123 0.00621
Rh1 -0.00123 0.00103 -0.00176
Rh2 0.00212 0.00070 -0.00358
Rh3 0.00456 0.00030 -0.00075
Rh4 -0.00194 0.00220 0.00363
Tl1 0.00070 -0.00158 0.00361
Tl2 -0.00147 0.00141 0.00043
Tl3 0.00090 0.00010 0.00252
Tl4 0.00163 0.00099 -0.00051
Tl5 -0.00034 -0.00097 -0.00246
Tl6 0.00204 0.01330 -0.01676
Tl7 -0.00103 -0.00115 0.00290
Tl8 -0.00325 -0.00315 -0.00911

F11 moved by 0.01500 0.00001 0.00000
F1 -0.00008 0.00029 -0.00025
F2 0.00037 -0.00016 -0.00010
F3 -0.00104 0.00729 -0.00593
F4 0.02744 -0.01284 0.00565
F5 -0.00055 0.00136 -0.00015
F6 0.00152 -0.00129 0.00067
F7 0.01478 0.01734 0.00890
F8 0.00350 -0.00655 -0.01838
F9 -0.00080 -0.00087 -0.00334
F10 0.00063 0.00096 0.00236
F11 -0.15146 -0.02878 0.04518
F12 0.00485 -0.00115 0.00123
F13 -0.00008 0.00116 -0.00093
F14 -0.00026 -0.00084 0.00123
F15 0.00248 -0.00126 0.00139
F16 -0.00103 0.00060 -0.00034
F17 0.00006 0.00094 -0.00143
F18 0.00030 -0.00050 0.00120
F19 -0.00111 -0.00117 0.00086
F20 0.00151 0.00131 -0.00055
F21 0.00046 0.00068 -0.00241
F22 0.00069 0.00044 -0.00021
F23 0.00071 -0.00163 -0.00053
F24 -0.00036 0.00054 0.00118
Ga1 -0.00019 -0.00057 0.00097
Ga2 0.09210 0.03345 -0.04276
Ga3 -0.00058 -0.00094 0.00026
Ga4 -0.00038 0.00006 -0.00046
Rh1 -0.00280 0.00010 -0.00038
Rh2 0.01620 -0.00790 0.00576
Rh3 -0.00322 -0.00029 0.00039
Rh4 -0.00168 -0.00125 -0.00043
Tl1 0.00216 -0.00009 0.00063
Tl2 -0.00332 0.00084 0.00060
Tl3 0.00196 0.00093 -0.00045
Tl4 0.00184 -0.00008 -0.00094
Tl5 -0.00114 0.00163 -0.00068
Tl6 0.00027 -0.00132 0.00180
Tl7 -0.00199 -0.00061 -0.00031
Tl8 -0.00178 0.00015 0.00068

F11 moved by -0.01500 -0.00001 0.00000
F1 -0.00085 -0.00042 -0.00041
F2 0.00056 0.00030 0.00079
F3 0.00261 -0.00623 0.00624
F4 -0.02841 0.01122 -0.00573
F5 -0.00061 0.00082 0.00078
F6 -0.00037 -0.00092 -0.00132
F7 -0.01425 -0.01856 -0.01170
F8 -0.00392 0.00813 0.02117
F9 -0.00162 -0.00132 -0.00070
F10 0.00179 0.00123 0.00169
F11 0.14346 0.02631 -0.04195
F12 -0.00574 0.00048 0.00005
F13 0.00038 -0.00007 -0.00200
F14 -0.00004 -0.00028 0.00167
F15 -0.00105 0.00051 -0.00026
F16 -0.00043 0.00024 -0.00085
F17 0.00020 0.00130 -0.00027
F18 -0.00057 -0.00172 0.00053
F19 -0.00155 -0.00123 0.00070
F20 0.00115 0.00109 -0.00101
F21 -0.00240 -0.00098 0.00239
F22 0.00122 -0.00017 0.00026
F23 0.00012 -0.00160 -0.00230
F24 -0.00048 0.00272 0.00163
Ga1 0.00020 0.00056 -0.00100
Ga2 -0.08395 -0.02977 0.03789
Ga3 0.00058 0.00098 -0.00024
Ga4 0.00041 -0.00009 0.00048
Rh1 0.00008 0.00155 -0.00198
Rh2 -0.01324 0.00596 -0.00329
Rh3 0.00646 0.00227 0.00016
Rh4 -0.00163 -0.00083 -0.00005
Tl1 0.00023 -0.00041 -0.00099
Tl2 0.00091 -0.00036 -0.00030
Tl3 0.00022 0.00161 0.00273
Tl4 0.00141 0.00080 -0.00158
Tl5 0.00055 -0.00063 0.00043
Tl6 0.00019 0.00029 -0.00152
Tl7 -0.00019 -0.00194 -0.00195
Tl8 -0.00145 -0.00083 0.00180

F11 moved by -0.00092 0.01497 0.00000
F1 -0.00202 0.00209 -0.00144
F2 0.00076 0.00112 0.00200
F3 0.00565 0.01334 -0.01494
F4 -0.00702 -0.00634 0.00190
F5 -0.00077 0.00009 -0.00106
F6 0.00036 -0.00475 -0.00203
F7 0.01653 0.01012 0.00683
F8 -0.00218 -0.00494 0.00358
F9 -0.00115 0.00042 -0.00101
F10 0.00323 0.00473 0.00108
F11 -0.01865 -0.06441 0.01783
F12 -0.00153 -0.00065 -0.00195
F13 0.00066 -0.00229 -0.00435
F14 0.00001 -0.00149 0.00116
F15 -0.00240 0.00915 -0.00494
F16 -0.00128 0.00251 -0.00057
F17 0.00080 0.00441 0.00327
F18 0.00045 0.00090 0.00181
F19 -0.00168 0.00096 0.00022
F20 0.00171 0.00349 -0.00170
F21 -0.00212 -0.00143 0.00055
F22 0.00130 -0.00120 -0.00106
F23 0.00048 -0.00192 -0.00134
F24 -0.00050 0.00309 0.00310
Ga1 -0.00048 -0.00663 -0.00392
Ga2 0.01312 0.02397 -0.00537
Ga3 -0.00043 0.00472 0.00271
Ga4 0.00235 -0.00529 0.00089
Rh1 -0.00460 -0.00082 0.00195
Rh2 -0.00402 0.02577 -0.01085
Rh3 -0.00050 -0.00674 0.00183
Rh4 -0.00162 -0.00268 -0.00020
Tl1 0.00150 0.00202 0.00284
Tl2 -0.00120 0.00308 -0.00200
Tl3 0.00093 -0.00251 -0.00277
Tl4 0.00213 -0.00058 -0.00010
Tl5 0.00060 -0.00418 0.00159
Tl6 0.00300 0.00494 0.00587
Tl7 -0.00191 -0.00193 -0.00022
Tl8 0.00052 -0.00013 0.00084

F11 moved by 0.00092 -0.01497 0.00000
F1 0.00107 -0.00221 0.00075
F2 0.00015 -0.00095 -0.00132
F3 -0.00388 -0.01207 0.01496
F4 0.00526 0.00541 -0.00225
F5 -0.00039 0.00210 0.00170
F6 0.00078 0.00262 0.00134
F7 -0.01593 -0.01175 -0.00978
F8 0.00176 0.00674 -0.00033
F9 -0.00124 -0.00256 -0.00307
F10 -0.00080 -0.00251 0.00294
F11 0.01808 0.06661 -0.01974
F12 0.00074 -0.00013 0.00329
F13 -0.00037 0.00343 0.00149
F14 -0.00031 0.00036 0.00173
F15 0.00390 -0.01012 0.00622
F16 -0.00017 -0.00168 -0.00061
F17 -0.00053 -0.00219 -0.00504
F18 -0.00072 -0.00311 -0.00009
F19 -0.00097 -0.00335 0.00135
F20 0.00095 -0.00110 0.00015
F21 0.00023 0.00116 -0.00063
F22 0.00060 0.00149 0.00112
F23 0.00036 -0.00130 -0.00145
F24 -0.00033 0.00010 -0.00030
Ga1 0.00047 0.00657 0.00395
Ga2 -0.01251 -0.02409 0.00508
Ga3 0.00043 -0.00476 -0.00270
Ga4 -0.00238 0.00531 -0.00092
Rh1 0.00183 0.00250 -0.00430
Rh2 0.00752 -0.02916 0.01424
Rh3 0.00391 0.00888 -0.00125
Rh4 -0.00169 0.00061 -0.00027
Tl1 0.00089 -0.00250 -0.00324
Tl2 -0.00120 -0.00259 0.00241
Tl3 0.00125 0.00509 0.00505
Tl4 0.00112 0.00131 -0.00239
Tl5 -0.00114 0.00531 -0.00180
Tl6 -0.00265 -0.00619 -0.00589
Tl7 -0.00024 -0.00064 -0.00211
Tl8 -0.00383 -0.00063 0.00171

F11 moved by -0.00150 -0.00392 0.01440
F1 -0.00032 -0.00082 -0.00103
F2 0.00026 -0.00141 -0.00465
F3 -0.00330 -0.01674 0.01307
F4 -0.00259 0.00533 -0.00906
F5 -0.00068 0.00071 0.00256
F6 0.00036 -0.00225 0.00393
F7 -0.00244 -0.00338 -0.01061
F8 -0.01175 0.01119 0.02619
F9 -0.00026 0.00022 -0.00613
F10 0.00081 0.00046 0.00091
F11 0.06175 0.04121 -0.08751
F12 -0.00015 -0.00270 0.00087
F13 -0.00033 0.00228 0.00248
F14 -0.00028 0.00081 0.00368
F15 0.00321 -0.00688 0.00848
F16 0.00006 0.00033 0.00110
F17 0.00014 -0.00080 -0.00435
F18 0.00030 -0.00052 0.00021
F19 -0.00106 -0.00264 0.00279
F20 0.00087 0.00010 0.00136
F21 -0.00175 -0.00048 0.00449
F22 0.00038 -0.00011 0.00295
F23 0.00069 -0.00054 0.00096
F24 -0.00029 0.00281 0.00188
Ga1 -0.00111 0.00153 0.00571
Ga2 -0.04577 -0.02152 0.04118
Ga3 0.00165 -0.00092 -0.00673
Ga4 -0.00212 0.00130 -0.00582
Rh1 0.00201 0.00346 -0.00335
Rh2 0.00197 -0.01257 0.02371
Rh3 0.00453 0.00351 -0.00801
Rh4 -0.00177 -0.00113 -0.00202
Tl1 0.00003 0.00042 -0.00577
Tl2 -0.00129 -0.00095 0.00084
Tl3 0.00117 0.00175 0.00121
Tl4 0.00107 0.00078 -0.00267
Tl5 -0.00105 0.00254 0.00311
Tl6 0.00028 -0.00164 0.00815
Tl7 0.00006 -0.00286 -0.00640
Tl8 -0.00327 0.00013 0.00227

F11 moved by 0.00150 0.00392 -0.01440
F1 -0.00059 0.00069 0.00039
F2 0.00065 0.00154 0.00525
F3 0.00507 0.01829 -0.01308
F4 0.00072 -0.00633 0.00872
F5 -0.00049 0.00148 -0.00191
F6 0.00085 -0.00001 -0.00443
F7 0.00261 0.00157 0.00752
F8 0.01181 -0.00984 -0.02373
F9 -0.00215 -0.00240 0.00206
F10 0.00159 0.00171 0.00316
F11 -0.06554 -0.04066 0.08722
F12 -0.00066 0.00196 0.00051
F13 0.00063 -0.00115 -0.00535
F14 -0.00002 -0.00192 -0.00077
F15 -0.00173 0.00598 -0.00722
F16 -0.00152 0.00050 -0.00229
F17 0.00013 0.00299 0.00260
F18 -0.00057 -0.00170 0.00153
F19 -0.00159 0.00023 -0.00123
F20 0.00179 0.00230 -0.00291
F21 -0.00017 0.00020 -0.00449
F22 0.00152 0.00038 -0.00289
F23 0.00016 -0.00268 -0.00375
F24 -0.00054 0.00043 0.00092
Ga1 0.00112 -0.00152 -0.00568
Ga2 0.04990 0.02287 -0.04229
Ga3 -0.00162 0.00092 0.00670
Ga4 0.00210 -0.00129 0.00580
Rh1 -0.00479 -0.00180 0.00099
Rh2 0.00116 0.00999 -0.02055
Rh3 -0.00111 -0.00153 0.00837
Rh4 -0.00154 -0.00094 0.00153
Tl1 0.00238 -0.00091 0.00540
Tl2 -0.00119 0.00147 -0.00034
Tl3 0.00101 0.00082 0.00111
Tl4 0.00218 -0.00007 0.00014
Tl5 0.00052 -0.00147 -0.00341
Tl6 0.00020 0.00045 -0.00798
Tl7 -0.00224 0.00031 0.00411
Tl8 -0.00003 -0.00087 0.00027

F13 moved by 0.01500 0.00001 0.00000
F1 -0.00040 -0.00047 -0.00073
F2 0.00028 0.00005 0.00022
F3 0.00141 0.00098 0.00074
F4 -0.00051 -0.00036 -0.00032
F5 -0.00019 -0.00249 -0.00747
F6 0.00098 -0.00531 0.00691
F7 0.00024 -0.00089 -0.00122
F8 0.00026 0.00048 0.00170
F9 -0.00118 -0.00116 -0.00263
F10 0.00109 0.00098 0.00163
F11 0.00015 0.00086 -0.00105
F12 -0.00049 -0.00021 0.00057
F13 -0.07674 0.05080 -0.00149
F14 -0.00008 -0.00222 0.00094
F15 0.00080 -0.00170 -0.00026
F16 -0.00044 0.00028 -0.00033
F17 -0.00832 0.00065 -0.00210
F18 -0.00012 -0.00103 0.00031
F19 -0.00144 -0.00120 0.00123
F20 0.00116 0.00107 -0.00055
F21 -0.00336 0.00450 0.00111
F22 0.03270 -0.00527 -0.00069
F23 0.00051 -0.00203 -0.00093
F24 -0.00033 0.00133 0.00135
Ga1 -0.00020 0.00023 0.00137
Ga2 -0.00033 -0.00017 -0.00023
Ga3 0.03327 -0.04228 -0.00678
Ga4 -0.00071 0.00123 -0.00032
Rh1 -0.00146 0.00193 0.00009
Rh2 0.00124 -0.00032 0.00211
Rh3 0.02450 0.00367 0.01319
Rh4 -0.00155 -0.00057 0.00016
Tl1 -0.00055 -0.00106 0.00024
Tl2 -0.00172 0.00034 -0.00033
Tl3 0.00128 0.00210 0.00106
Tl4 0.00161 0.00035 -0.00102
Tl5 -0.00008 0.00065 -0.00010
Tl6 0.00035 -0.00046 0.00024
Tl7 -0.00024 0.00000 -0.00342
Tl8 -0.00140 -0.00331 -0.00317

F13 moved by -0.01500 -0.00001 0.00000
F1 -0.00053 0.00034 0.00007
F2 0.00064 0.00009 0.00046
F3 0.00025 0.00015 -0.00047
F4 -0.00115 -0.00079 0.00008
F5 -0.00094 0.00469 0.00812
F6 0.00025 0.00313 -0.00755
F7 0.00010 -0.00076 -0.00179
F8 -0.00059 0.00116 0.00132
F9 -0.00125 -0.00104 -0.00143
F10 0.00133 0.00121 0.00242
F11 0.00061 -0.00014 -0.00027
F12 -0.00027 -0.00052 0.00078
F13 0.07789 -0.05273 -0.00243
F14 -0.00020 0.00110 0.00196
F15 0.00064 0.00084 0.00142
F16 -0.00101 0.00055 -0.00085
F17 0.00857 0.00155 0.00037
F18 -0.00015 -0.00119 0.00142
F19 -0.00124 -0.00121 0.00032
F20 0.00150 0.00132 -0.00101
F21 0.00134 -0.00482 -0.00119
F22 -0.03158 0.00596 0.00083
F23 0.00035 -0.00123 -0.00185
F24 -0.00051 0.00190 0.00145
Ga1 0.00021 -0.00023 -0.00141
Ga2 0.00033 0.00018 0.00021
Ga3 -0.03367 0.04467 0.00727
Ga4 0.00070 -0.00118 0.00032
Rh1 -0.00130 -0.00027 -0.00244
Rh2 0.00154 -0.00134 0.00021
Rh3 -0.02091 -0.00126 -0.01216
Rh4 -0.00176 -0.00150 -0.00064
Tl1 0.00297 0.00055 -0.00066
Tl2 -0.00066 0.00014 0.00069
Tl3 0.00089 0.00045 0.00123
Tl4 0.00165 0.00036 -0.00148
Tl5 -0.00047 0.00037 -0.00017
Tl6 0.00020 -0.00056 0.00001
Tl7 -0.00192 -0.00254 0.00111
Tl8 -0.00185 0.00259 0.00573

F13 moved by -0.00092 0.01497 0.00000
F1 -0.00138 0.00243 0.00222
F2 0.00028 0.00046 0.00131
F3 0.00069 -0.00022 0.00136
F4 -0.00280 -0.00331 0.00100
F5 -0.00435 0.00677 0.01752
F6 -0.00616 0.00787 -0.02113
F7 -0.00015 -0.00088 -0.00203
F8 0.00061 -0.00140 0.00109
F9 -0.00179 -0.00123 -0.00069
F10 0.00274 0.00261 0.00433
F11 0.00101 -0.00250 0.00044
F12 -0.00065 -0.00132 0.00181
F13 0.05952 -0.18218 -0.07279
F14 -0.00181 0.00360 0.00270
F15 0.00067 0.00317 0.00124
F16 -0.00077 0.00270 -0.00062
F17 0.00278 0.00321 0.01530
F18 0.00003 0.00132 0.00216
F19 -0.00129 0.00016 -0.00061
F20 0.00148 0.00343 -0.00145
F21 0.01261 0.02813 0.00637
F22 -0.01790 -0.00382 -0.00107
F23 0.00073 -0.00226 -0.00191
F24 -0.00045 0.00318 0.00160
Ga1 0.00097 -0.00147 -0.00692
Ga2 0.00051 0.00350 -0.00126
Ga3 -0.03970 0.08215 0.01523
Ga4 0.00074 -0.00445 0.00142
Rh1 -0.00188 -0.00196 -0.00493
Rh2 0.00470 0.00166 0.00102
Rh3 -0.00500 0.05475 0.04022
Rh4 -0.00153 -0.00465 -0.00189
Tl1 0.00132 0.00387 -0.00341
Tl2 -0.00279 -0.00080 0.00664
Tl3 0.00077 -0.00218 0.00172
Tl4 0.00056 -0.00210 -0.00526
Tl5 -0.00072 -0.00052 -0.00069
Tl6 0.00036 0.00042 -0.00070
Tl7 -0.00210 0.00121 -0.00334
Tl8 0.00016 0.00066 0.00399

F13 moved by 0.00092 -0.01497 0.00000
F1 0.00046 -0.00256 -0.00288
F2 0.00064 -0.00032 -0.00064
F3 0.00094 0.00133 -0.00111
F4 0.00115 0.00217 -0.00126
F5 0.00309 -0.00459 -0.01661
F6 0.00714 -0.00980 0.02004
F7 0.00049 -0.00077 -0.00099
F8 -0.00096 0.00307 0.00193
F9 -0.00061 -0.00093 -0.00334
F10 -0.00034 -0.00042 -0.00028
F11 -0.00025 0.00320 -0.00177
F12 -0.00010 0.00059 -0.00047
F13 -0.05372 0.17603 0.07095
F14 0.00152 -0.00477 0.00019
F15 0.00082 -0.00421 -0.00015
F16 -0.00069 -0.00185 -0.00057
F17 -0.00256 -0.00095 -0.01738
F18 -0.00030 -0.00355 -0.00042
F19 -0.00135 -0.00253 0.00216
F20 0.00118 -0.00102 -0.00011
F21 -0.01405 -0.02752 -0.00620
F22 0.01971 0.00388 0.00110
F23 0.00012 -0.00097 -0.00089
F24 -0.00038 0.00005 0.00120
Ga1 -0.00098 0.00142 0.00690
Ga2 -0.00050 -0.00349 0.00126
Ga3 0.03429 -0.07361 -0.01329
Ga4 -0.00077 0.00442 -0.00140
Rh1 -0.00087 0.00362 0.00257
Rh2 -0.00195 -0.00323 0.00139
Rh3 0.00820 -0.05460 -0.04252
Rh4 -0.00178 0.00258 0.00141
Tl1 0.00110 -0.00436 0.00311
Tl2 0.00037 0.00130 -0.00625
Tl3 0.00141 0.00473 0.00057
Tl4 0.00268 0.00282 0.00271
Tl5 0.00017 0.00155 0.00043
Tl6 0.00018 -0.00144 0.00094
Tl7 -0.00009 -0.00390 0.00119
Tl8 -0.00341 -0.00136 -0.00151

F13 moved by -0.00150 -0.00392 0.01440
F1 -0.00093 0.00174 0.00245
F2 0.00071 0.00106 0.00408
F3 0.00130 0.00104 0.00269
F4 -0.00251 -0.00262 0.00287
F5 -0.00420 0.01160 0.01360
F6 0.00511 -0.01016 0.00462
F7 0.00027 -0.00106 -0.00059
F8 0.00002 0.00160 0.00531
F9 -0.00209 -0.00190 0.00097
F10 0.00179 0.00173 0.00417
F11 0.00076 -0.00172 0.00232
F12 -0.00050 -0.00041 0.00251
F13 -0.00498 -0.02584 -0.10690
F14 -0.00020 -0.00031 -0.00016
F15 -0.00042 0.00010 -0.00398
F16 -0.00203 -0.00127 -0.00342
F17 0.00217 0.01374 0.00510
F18 -0.00041 -0.00257 0.00378
F19 -0.00038 0.00063 -0.00270
F20 0.00173 0.00084 -0.00209
F21 -0.00038 0.00086 -0.00535
F22 -0.00206 0.00202 -0.00622
F23 -0.00036 -0.00261 -0.00330
F24 -0.00050 0.00114 0.00030
Ga1 0.00155 -0.00095 -0.00998
Ga2 -0.00005 0.00147 -0.00609
Ga3 0.00458 -0.01215 0.01488
Ga4 0.00067 -0.00006 0.00626
Rh1 -0.00242 -0.00214 -0.00478
Rh2 0.00316 0.00095 -0.00224
Rh3 0.00387 0.02480 0.07577
Rh4 -0.00162 -0.00041 0.00035
Tl1 0.00068 -0.00049 -0.00117
Tl2 -0.00110 0.00175 0.00160
Tl3 0.00081 0.00076 0.00311
Tl4 0.00144 -0.00045 -0.00197
Tl5 -0.00064 -0.00031 -0.00181
Tl6 0.00009 0.00069 -0.00390
Tl7 -0.00058 -0.00203 0.00399
Tl8 -0.00234 0.00096 0.00593

F13 moved by 0.00150 0.00392 -0.01440
F1 0.00001 -0.00188 -0.00311
F2 0.00020 -0.00091 -0.00341
F3 0.00036 0.00010 -0.00242
F4 0.00085 0.00148 -0.00310
F5 0.00291 -0.00913 -0.01276
F6 -0.00410 0.00822 -0.00531
F7 0.00007 -0.00059 -0.00241
F8 -0.00035 0.00007 -0.00226
F9 -0.00031 -0.00028 -0.00500
F10 0.00061 0.00045 -0.00013
F11 0.00000 0.00245 -0.00362
F12 -0.00025 -0.00031 -0.00117
F13 0.00566 0.03074 0.10712
F14 -0.00008 -0.00087 0.00302
F15 0.00190 -0.00092 0.00519
F16 0.00055 0.00206 0.00219
F17 -0.00193 -0.01182 -0.00688
F18 0.00014 0.00031 -0.00203
F19 -0.00229 -0.00301 0.00426
F20 0.00093 0.00154 0.00051
F21 -0.00166 -0.00145 0.00522
F22 0.00423 -0.00179 0.00621
F23 0.00118 -0.00060 0.00048
F24 -0.00034 0.00206 0.00249
Ga1 -0.00155 0.00094 0.01001
Ga2 0.00004 -0.00147 0.00604
Ga3 -0.00435 0.01165 -0.01474
Ga4 -0.00066 0.00007 -0.00621
Rh1 -0.00034 0.00380 0.00241
Rh2 -0.00041 -0.00266 0.00450
Rh3 -0.00105 -0.02552 -0.07862
Rh4 -0.00170 -0.00162 -0.00079
Tl1 0.00174 -0.00001 0.00093
Tl2 -0.00129 -0.00122 -0.00130
Tl3 0.00136 0.00182 -0.00083
Tl4 0.00183 0.00119 -0.00049
Tl5 0.00010 0.00134 0.00154
Tl6 0.00045 -0.00171 0.00413
Tl7 -0.00163 -0.00073 -0.00606
Tl8 -0.00081 -0.00180 -0.00359

F15 moved by 0.01500 0.00001 0.00000
F1 -0.00049 0.00026 0.00030
F2 0.00003 0.00127 0.00154
F3 0.00069 -0.00046 0.00118
F4 -0.00020 0.00029 -0.00083
F5 -0.00063 0.00069 -0.00012
F6 0.00052 -0.00103 -0.00170
F7 -0.00084 -0.00081 0.00004
F8 0.00068 -0.00033 0.00028
F9 -0.00123 -0.00088 -0.00165
F10 0.00141 0.00147 0.00273
F11 0.00214 -0.00270 0.00128
F12 -0.00067 -0.00094 0.00131
F13 0.00023 0.00048 -0.00267
F14 0.00013 -0.00058 0.00013
F15 -0.15593 0.05706 -0.05534
F16 0.00487 0.00087 -0.00114
F17 0.00046 0.00190 -0.00062
F18 -0.00024 -0.00055 0.00152
F19 0.03057 0.00921 -0.00940
F20 -0.00251 -0.00949 0.00961
F21 -0.00132 -0.00052 -0.00090
F22 0.00128 0.00038 -0.00076
F23 0.01107 0.00790 0.01790
F24 0.00859 -0.01991 -0.00856
Ga1 0.00042 -0.00153 -0.00154
Ga2 0.00117 0.00148 -0.00155
Ga3 -0.00013 0.00009 0.00230
Ga4 0.09098 -0.03640 0.03621
Rh1 -0.00095 0.00119 -0.00163
Rh2 -0.00377 -0.00343 0.00326
Rh3 0.01147 -0.01136 0.01040
Rh4 -0.00048 -0.00008 -0.00072
Tl1 0.00136 -0.00179 -0.00109
Tl2 -0.00179 0.00242 0.00174
Tl3 0.00540 0.00758 0.00425
Tl4 0.00088 0.00176 -0.00268
Tl5 -0.00068 0.00107 -0.00009
Tl6 0.00017 -0.00074 -0.00139
Tl7 -0.00223 -0.00264 -0.00415
Tl8 -0.00044 -0.00120 0.00253

F15 moved by -0.01500 -0.00001 0.00000
F1 -0.00043 -0.00039 -0.00096
F2 0.00090 -0.00113 -0.00086
F3 0.00096 0.00159 -0.00092
F4 -0.00146 -0.00141 0.00057
F5 -0.00053 0.00150 0.00075
F6 0.00065 -0.00117 0.00105
F7 0.00118 -0.00084 -0.00306
F8 -0.00103 0.00198 0.00274
F9 -0.00119 -0.00131 -0.00241
F10 0.00101 0.00072 0.00132
F11 -0.00140 0.00337 -0.00257
F12 -0.00008 0.00021 0.00003
F13 0.00007 0.00061 -0.00024
F14 -0.00043 -0.00054 0.00277
F15 0.14849 -0.05352 0.05241
F16 -0.00646 -0.00012 0.00003
F17 -0.00020 0.00034 -0.00110
F18 -0.00003 -0.00167 0.00021
F19 -0.03272 -0.01129 0.01062
F20 0.00503 0.01189 -0.01117
F21 -0.00059 0.00024 0.00084
F22 0.00063 -0.00010 0.00080
F23 -0.01011 -0.01093 -0.02030
F24 -0.00935 0.02273 0.01116
Ga1 -0.00041 0.00153 0.00152
Ga2 -0.00115 -0.00147 0.00154
Ga3 0.00012 -0.00008 -0.00228
Ga4 -0.08233 0.03200 -0.03192
Rh1 -0.00180 0.00048 -0.00073
Rh2 0.00667 0.00188 -0.00097
Rh3 -0.00838 0.01355 -0.01004
Rh4 -0.00284 -0.00198 0.00023
Tl1 0.00104 0.00128 0.00073
Tl2 -0.00061 -0.00190 -0.00137
Tl3 -0.00328 -0.00515 -0.00202
Tl4 0.00238 -0.00105 0.00017
Tl5 0.00013 -0.00005 -0.00017
Tl6 0.00037 -0.00028 0.00163
Tl7 0.00000 0.00010 0.00193
Tl8 -0.00283 0.00041 0.00004

F15 moved by -0.00092 0.01497 0.00000
F1 0.00046 -0.00171 -0.00069
F2 0.00140 -0.00245 -0.00233
F3 0.00124 0.00262 -0.00021
F4 -0.00031 0.00116 0.00030
F5 -0.00041 0.00235 0.00129
F6 0.00157 0.00363 0.00348
F7 -0.00075 0.00221 0.00261
F8 -0.00033 0.00259 0.00226
F9 -0.00165 -0.00241 -0.00343
F10 0.00015 -0.00107 0.00130
F11 -0.00063 0.01019 -0.00500
F12 -0.00018 0.00177 0.00112
F13 -0.00115 0.00424 -0.00001
F14 -0.00030 0.00171 0.00041
F15 0.06498 -0.11646 0.04908
F16 -0.00061 -0.00072 -0.00292
F17 0.00054 -0.00359 -0.00205
F18 -0.00007 -0.00284 -0.00067
F19 -0.00489 -0.00966 0.00410
F20 -0.00124 0.01688 -0.02056
F21 -0.00034 0.00165 0.00018
F22 0.00077 0.00164 0.00143
F23 0.00205 -0.00672 -0.00072
F24 -0.01211 0.02019 0.01002
Ga1 -0.00064 0.00566 0.00379
Ga2 -0.00321 -0.00690 -0.00007
Ga3 0.00050 -0.00619 -0.00323
Ga4 -0.03613 0.03276 -0.01499
Rh1 -0.00222 0.00004 -0.00104
Rh2 -0.00452 -0.00638 -0.00302
Rh3 -0.00857 0.04921 -0.02673
Rh4 -0.00279 -0.00164 0.00229
Tl1 0.00125 -0.00166 -0.00100
Tl2 -0.00097 -0.00591 -0.00240
Tl3 0.00599 0.01412 0.00473
Tl4 0.00265 -0.00181 0.00096
Tl5 0.00003 0.00076 -0.00226
Tl6 0.00120 -0.00055 0.00223
Tl7 -0.00110 0.00210 0.00230
Tl8 0.00034 0.00118 -0.00056

F15 moved by 0.00092 -0.01497 0.00000
F1 -0.00139 0.00158 0.00002
F2 -0.00047 0.00257 0.00295
F3 0.00042 -0.00149 0.00044
F4 -0.00136 -0.00230 -0.00057
F5 -0.00076 -0.00018 -0.00065
F6 -0.00040 -0.00582 -0.00407
F7 0.00110 -0.00385 -0.00564
F8 0.00000 -0.00096 0.00069
F9 -0.00077 0.00023 -0.00062
F10 0.00228 0.00327 0.00274
F11 0.00137 -0.00935 0.00359
F12 -0.00058 -0.00250 0.00019
F13 0.00140 -0.00299 -0.00291
F14 0.00000 -0.00283 0.00250
F15 -0.06412 0.11470 -0.04598
F16 -0.00090 0.00160 0.00172
F17 -0.00024 0.00574 0.00039
F18 -0.00020 0.00063 0.00238
F19 0.00200 0.00712 -0.00241
F20 0.00402 -0.01467 0.01941
F21 -0.00156 -0.00193 -0.00020
F22 0.00113 -0.00138 -0.00134
F23 -0.00133 0.00333 -0.00229
F24 0.01169 -0.01734 -0.00741
Ga1 0.00063 -0.00564 -0.00379
Ga2 0.00318 0.00690 0.00015
Ga3 -0.00049 0.00622 0.00316
Ga4 0.03825 -0.03299 0.01583
Rh1 -0.00054 0.00162 -0.00130
Rh2 0.00712 0.00474 0.00518
Rh3 0.01081 -0.04461 0.02498
Rh4 -0.00052 -0.00047 -0.00275
Tl1 0.00114 0.00122 0.00066
Tl2 -0.00140 0.00641 0.00273
Tl3 -0.00428 -0.01245 -0.00294
Tl4 0.00060 0.00253 -0.00346
Tl5 -0.00057 0.00024 0.00203
Tl6 -0.00064 -0.00046 -0.00190
Tl7 -0.00110 -0.00464 -0.00447
Tl8 -0.00354 -0.00179 0.00298

F15 moved by -0.00150 -0.00392 0.01440
F1 -0.00076 0.00096 0.00138
F2 -0.00017 0.00261 0.00444
F3 0.00008 -0.00031 0.00233
F4 -0.00138 -0.00150 0.00199
F5 -0.00054 0.00194 -0.00108
F6 0.00038 -0.00274 -0.00353
F7 0.00007 -0.00184 -0.00109
F8 -0.00169 0.00360 0.00793
F9 -0.00138 -0.00125 0.00050
F10 0.00162 0.00183 0.00396
F11 0.00123 -0.00710 0.00669
F12 -0.00015 -0.00081 0.00221
F13 -0.00031 0.00020 -0.00617
F14 0.00010 -0.00115 -0.00091
F15 -0.05023 0.06477 -0.09076
F16 -0.00204 -0.00161 -0.00122
F17 0.00018 0.00187 0.00148
F18 -0.00042 -0.00186 0.00322
F19 -0.00301 0.00247 -0.00561
F20 0.00531 -0.02085 0.01770
F21 -0.00129 -0.00051 -0.00221
F22 0.00130 0.00002 -0.00307
F23 0.01001 0.00576 0.00937
F24 -0.00055 0.00069 -0.00514
Ga1 0.00136 -0.00270 -0.00640
Ga2 0.00189 0.00172 -0.00699
Ga3 -0.00010 0.00091 0.00679
Ga4 0.02830 -0.01602 0.02856
Rh1 -0.00064 0.00086 -0.00252
Rh2 0.00756 -0.00081 -0.00367
Rh3 0.01070 -0.03392 0.03781
Rh4 -0.00016 0.00161 -0.00075
Tl1 0.00138 -0.00292 0.00020
Tl2 -0.00191 0.00218 0.00192
Tl3 0.00177 0.00416 0.00572
Tl4 0.00040 0.00268 -0.00347
Tl5 -0.00051 0.00060 -0.00176
Tl6 -0.00035 -0.00010 -0.00533
Tl7 -0.00213 -0.00097 0.00446
Tl8 -0.00390 -0.00250 0.00301

F15 moved by 0.00150 0.00392 -0.01440
F1 -0.00016 -0.00110 -0.00204
F2 0.00111 -0.00252 -0.00380
F3 0.00157 0.00145 -0.00206
F4 -0.00027 0.00038 -0.00222
F5 -0.00062 0.00026 0.00171
F6 0.00079 0.00059 0.00292
F7 0.00026 0.00022 -0.00187
F8 0.00134 -0.00192 -0.00487
F9 -0.00104 -0.00095 -0.00454
F10 0.00078 0.00033 0.00010
F11 -0.00048 0.00794 -0.00809
F12 -0.00060 0.00010 -0.00086
F13 0.00066 0.00084 0.00330
F14 -0.00041 0.00004 0.00379
F15 0.05172 -0.06796 0.09267
F16 0.00047 0.00243 0.00000
F17 0.00006 0.00038 -0.00325
F18 0.00016 -0.00037 -0.00150
F19 0.00023 -0.00500 0.00731
F20 -0.00243 0.02267 -0.01884
F21 -0.00062 0.00024 0.00215
F22 0.00061 0.00027 0.00313
F23 -0.00900 -0.00890 -0.01213
F24 -0.00041 0.00279 0.00807
Ga1 -0.00137 0.00274 0.00639
Ga2 -0.00193 -0.00178 0.00697
Ga3 0.00009 -0.00092 -0.00679
Ga4 -0.02695 0.01566 -0.02856
Rh1 -0.00211 0.00079 0.00016
Rh2 -0.00500 -0.00071 0.00603
Rh3 -0.00847 0.03850 -0.03912
Rh4 -0.00313 -0.00368 0.00030
Tl1 0.00102 0.00242 -0.00054
Tl2 -0.00048 -0.00175 -0.00159
Tl3 0.00043 -0.00157 -0.00342
Tl4 0.00284 -0.00195 0.00095
Tl5 -0.00004 0.00042 0.00146
Tl6 0.00091 -0.00091 0.00560
Tl7 -0.00024 -0.00138 -0.00631
Tl8 0.00072 0.00189 -0.00059

F17 moved by 0.01500 0.00001 0.00000
F1 0.00177 -0.00503 -0.00763
F2 0.00052 -0.00552 0.00343
F3 0.00063 0.00072 0.00032
F4 -0.00082 -0.00013 -0.00005
F5 -0.00070 0.00109 0.00039
F6 0.00055 -0.00092 -0.00036
F7 0.00072 -0.00066 -0.00143
F8 0.00008 0.00100 0.00165
F9 0.01063 0.01139 -0.01087
F10 0.00477 0.00377 0.01284
F11 0.00031 0.00102 -0.00049
F12 0.00006 0.00025 0.00133
F13 -0.00830 0.00273 0.00041
F14 -0.00013 -0.00039 0.00121
F15 0.00106 0.00000 0.00082
F16 -0.00084 0.00047 -0.00089
F17 -0.04164 -0.01427 0.00539
F18 -0.00065 -0.00129 0.00041
F19 -0.00041 -0.00164 -0.00110
F20 0.00134 0.00109 -0.00090
F21 -0.00071 0.00018 -0.00011
F22 0.00079 0.00029 -0.00014
F23 0.00049 -0.00177 -0.00177
F24 -0.00058 0.00146 0.00140
Ga1 0.01276 0.00383 -0.01050
Ga2 -0.00011 -0.00063 -0.00018
Ga3 0.00026 -0.00120 0.00043
Ga4 -0.00061 -0.00021 0.00061
Rh1 -0.00104 0.00187 0.00002
Rh2 0.00124 -0.00144 -0.00037
Rh3 0.02386 0.00505 0.00537
Rh4 -0.00168 -0.00089 0.00023
Tl1 0.00119 -0.00038 -0.00024
Tl2 -0.00125 -0.00006 0.00035
Tl3 0.00208 0.00144 0.00127
Tl4 0.00115 0.00005 -0.00226
Tl5 -0.00258 -0.00046 -0.00055
Tl6 -0.00091 -0.00182 0.00071
Tl7 -0.00093 -0.00105 -0.00101
Tl8 -0.00235 0.00206 0.00228

F17 moved by -0.01500 -0.00001 0.00000
F1 -0.00273 0.00489 0.00692
F2 0.00050 0.00559 -0.00278
F3 0.00103 0.00041 -0.00007
F4 -0.00083 -0.00101 -0.00020
F5 -0.00046 0.00110 0.00024
F6 0.00061 -0.00129 -0.00029
F7 -0.00039 -0.00100 -0.00158
F8 -0.00042 0.00064 0.00136
F9 -0.01290 -0.01332 0.00655
F10 -0.00230 -0.00158 -0.00892
F11 0.00045 -0.00031 -0.00084
F12 -0.00082 -0.00098 0.00000
F13 0.00860 -0.00159 -0.00330
F14 -0.00017 -0.00073 0.00168
F15 0.00040 -0.00082 0.00040
F16 -0.00062 0.00036 -0.00029
F17 0.04223 0.01694 -0.00674
F18 0.00038 -0.00093 0.00133
F19 -0.00230 -0.00075 0.00274
F20 0.00132 0.00131 -0.00066
F21 -0.00120 -0.00046 0.00006
F22 0.00113 -0.00001 0.00020
F23 0.00035 -0.00145 -0.00102
F24 -0.00026 0.00175 0.00141
Ga1 -0.01306 -0.00401 0.01098
Ga2 0.00011 0.00065 0.00018
Ga3 -0.00028 0.00123 -0.00042
Ga4 0.00062 0.00022 -0.00065
Rh1 -0.00172 -0.00022 -0.00238
Rh2 0.00155 -0.00018 0.00275
Rh3 -0.02079 -0.00356 -0.00539
Rh4 -0.00164 -0.00118 -0.00072
Tl1 0.00121 -0.00012 -0.00011
Tl2 -0.00115 0.00057 0.00001
Tl3 0.00010 0.00117 0.00098
Tl4 0.00210 0.00067 -0.00025
Tl5 0.00202 0.00149 0.00032
Tl6 0.00144 0.00080 -0.00045
Tl7 -0.00124 -0.00150 -0.00127
Tl8 -0.00086 -0.00280 0.00023

F17 moved by -0.00092 0.01497 0.00000
F1 -0.00455 0.00281 0.00954
F2 -0.00475 0.01083 -0.00815
F3 0.00051 0.00171 0.00115
F4 0.00038 0.00238 -0.00123
F5 -0.00036 0.00284 0.00238
F6 0.00100 0.00221 0.00163
F7 0.00076 0.00227 -0.00061
F8 0.00011 0.00195 0.00148
F9 0.00781 0.00177 -0.00891
F10 0.00408 -0.00241 0.00706
F11 0.00020 0.00359 -0.00178
F12 0.00020 0.00163 0.00185
F13 0.00023 0.00246 0.01240
F14 -0.00008 0.00186 0.00066
F15 0.00150 -0.00507 0.00019
F16 -0.00017 -0.00129 -0.00174
F17 -0.01311 -0.11203 -0.02980
F18 -0.00028 -0.00260 -0.00003
F19 -0.00148 -0.00430 0.00094
F20 0.00114 0.00033 -0.00118
F21 -0.00041 0.00146 0.00033
F22 0.00044 0.00136 0.00108
F23 0.00036 -0.00218 -0.00172
F24 -0.00070 0.00115 0.00047
Ga1 0.00414 0.02703 -0.03061
Ga2 -0.00073 -0.00605 -0.00067
Ga3 0.00209 -0.00764 -0.00329
Ga4 -0.00026 0.00392 0.00102
Rh1 -0.00194 -0.00157 -0.00384
Rh2 -0.00029 -0.00398 0.00207
Rh3 0.00764 0.07961 0.04829
Rh4 -0.00166 -0.00028 0.00048
Tl1 0.00098 -0.00115 -0.00173
Tl2 -0.00106 -0.00298 0.00000
Tl3 0.00057 0.00167 0.00487
Tl4 0.00147 0.00009 -0.00247
Tl5 -0.00121 -0.00217 -0.00221
Tl6 0.00070 -0.00218 0.00175
Tl7 -0.00069 0.00029 -0.00139
Tl8 -0.00259 0.00265 0.00172

F17 moved by 0.00092 -0.01497 0.00000
F1 0.00361 -0.00282 -0.01024
F2 0.00554 -0.01044 0.00852
F3 0.00115 -0.00058 -0.00091
F4 -0.00204 -0.00353 0.00098
F5 -0.00080 -0.00064 -0.00172
F6 0.00016 -0.00442 -0.00228
F7 -0.00044 -0.00396 -0.00242
F8 -0.00045 -0.00030 0.00153
F9 -0.01019 -0.00407 0.00481
F10 -0.00149 0.00476 -0.00280
F11 0.00055 -0.00290 0.00044
F12 -0.00097 -0.00237 -0.00053
F13 0.00010 -0.00138 -0.01497
F14 -0.00023 -0.00300 0.00228
F15 -0.00003 0.00421 0.00101
F16 -0.00130 0.00213 0.00058
F17 0.01272 0.11119 0.02439
F18 0.00001 0.00038 0.00181
F19 -0.00118 0.00193 0.00059
F20 0.00152 0.00206 -0.00036
F21 -0.00149 -0.00174 -0.00037
F22 0.00145 -0.00109 -0.00104
F23 0.00048 -0.00104 -0.00108
F24 -0.00014 0.00209 0.00234
Ga1 -0.00404 -0.02747 0.03014
Ga2 0.00074 0.00610 0.00070
Ga3 -0.00207 0.00762 0.00327
Ga4 0.00025 -0.00396 -0.00104
Rh1 -0.00081 0.00321 0.00146
Rh2 0.00304 0.00244 0.00038
Rh3 -0.00387 -0.07442 -0.04399
Rh4 -0.00166 -0.00180 -0.00100
Tl1 0.00141 0.00065 0.00136
Tl2 -0.00133 0.00350 0.00037
Tl3 0.00162 0.00082 -0.00260
Tl4 0.00177 0.00062 -0.00009
Tl5 0.00066 0.00314 0.00200
Tl6 -0.00014 0.00120 -0.00150
Tl7 -0.00148 -0.00284 -0.00091
Tl8 -0.00065 -0.00329 0.00091

F17 moved by -0.00150 -0.00392 0.01440
F1 -0.00993 0.01296 0.01359
F2 0.01110 -0.02281 0.00224
F3 0.00109 0.00188 -0.00045
F4 0.00124 0.00098 -0.00325
F5 -0.00023 0.00280 0.00377
F6 0.00042 -0.00104 -0.00003
F7 0.00068 0.00010 -0.00330
F8 -0.00060 0.00035 0.00153
F9 -0.02397 -0.02037 0.00265
F10 0.01840 0.01086 0.02121
F11 -0.00013 0.00339 -0.00284
F12 -0.00026 -0.00003 -0.00008
F13 -0.00007 0.01560 0.00488
F14 -0.00071 -0.00002 0.00487
F15 0.00073 -0.00038 0.00281
F16 -0.00024 -0.00057 0.00178
F17 0.01333 0.00366 -0.19185
F18 -0.00048 -0.00161 0.00565
F19 -0.00244 -0.00224 0.00359
F20 0.00090 -0.00040 0.00140
F21 0.00001 0.00133 0.00203
F22 0.00004 0.00056 0.00151
F23 0.00055 -0.00111 0.00034
F24 -0.00033 0.00160 0.00164
Ga1 -0.00968 -0.01841 0.07791
Ga2 -0.00034 -0.00213 0.00344
Ga3 0.00218 -0.00460 -0.00449
Ga4 -0.00051 0.00235 -0.00525
Rh1 -0.00220 -0.00323 -0.00509
Rh2 -0.00225 -0.00114 0.00418
Rh3 0.00641 0.02403 0.06302
Rh4 -0.00220 -0.00145 -0.00420
Tl1 0.00115 -0.00079 -0.00272
Tl2 -0.00103 -0.00029 0.00065
Tl3 0.00131 0.00157 0.00045
Tl4 0.00068 -0.00086 -0.00680
Tl5 -0.00091 -0.00443 0.00435
Tl6 0.00089 0.00447 -0.00037
Tl7 -0.00065 -0.00062 -0.00417
Tl8 -0.00196 0.00003 0.00541

F17 moved by 0.00150 0.00392 -0.01440
F1 0.00926 -0.01341 -0.01451
F2 -0.01043 0.02345 -0.00165
F3 0.00056 -0.00076 0.00073
F4 -0.00291 -0.00212 0.00301
F5 -0.00094 -0.00062 -0.00315
F6 0.00074 -0.00118 -0.00063
F7 -0.00033 -0.00173 0.00028
F8 0.00026 0.00130 0.00149
F9 0.02211 0.01855 -0.00677
F10 -0.01648 -0.00890 -0.01758
F11 0.00089 -0.00268 0.00153
F12 -0.00049 -0.00070 0.00144
F13 0.00041 -0.01419 -0.00778
F14 0.00040 -0.00113 -0.00196
F15 0.00075 -0.00038 -0.00150
F16 -0.00123 0.00141 -0.00297
F17 -0.01491 -0.00700 0.20009
F18 0.00021 -0.00061 -0.00388
F19 -0.00027 -0.00014 -0.00199
F20 0.00177 0.00281 -0.00297
F21 -0.00191 -0.00161 -0.00209
F22 0.00186 -0.00029 -0.00148
F23 0.00029 -0.00211 -0.00314
F24 -0.00051 0.00164 0.00115
Ga1 0.01120 0.02142 -0.08957
Ga2 0.00034 0.00214 -0.00348
Ga3 -0.00218 0.00464 0.00454
Ga4 0.00050 -0.00237 0.00528
Rh1 -0.00053 0.00493 0.00275
Rh2 0.00499 -0.00053 -0.00192
Rh3 -0.00284 -0.01999 -0.06026
Rh4 -0.00111 -0.00062 0.00372
Tl1 0.00124 0.00030 0.00236
Tl2 -0.00137 0.00081 -0.00026
Tl3 0.00085 0.00089 0.00191
Tl4 0.00258 0.00159 0.00433
Tl5 0.00034 0.00544 -0.00467
Tl6 -0.00034 -0.00553 0.00063
Tl7 -0.00152 -0.00194 0.00190
Tl8 -0.00127 -0.00076 -0.00293

F19 moved by 0.01500 0.00001 0.00000
F1 -0.00029 -0.00045 -0.00065
F2 0.00069 -0.00066 -0.00064
F3 0.00072 0.00083 -0.00020
F4 0.00191 0.00173 -0.00219
F5 -0.00055 0.00112 0.00057
F6 0.00077 -0.00063 0.00077
F7 0.00031 -0.00056 -0.00184
F8 -0.00034 0.00095 0.00105
F9 -0.00101 -0.00102 -0.00300
F10 0.00097 0.00064 0.00166
F11 0.00060 0.00003 -0.00047
F12 -0.00020 0.00004 0.00031
F13 0.00005 0.00058 -0.00045
F14 -0.00032 -0.00042 0.00189
F15 0.03216 -0.00204 0.00189
F16 -0.00459 -0.00237 0.00218
F17 0.00109 0.00101 -0.00193
F18 -0.00012 -0.00130 0.00035
F19 -0.07375 -0.03011 0.03398
F20 0.00225 0.00271 -0.00221
F21 -0.00072 0.00007 0.00033
F22 0.00075 0.00031 0.00062
F23 0.00143 -0.00560 -0.01534
F24 0.00286 0.01750 0.00532
Ga1 -0.00016 0.00115 0.00150
Ga2 0.00062 -0.00134 0.00118
Ga3 -0.00011 -0.00045 -0.00145
Ga4 0.03693 0.02508 -0.02633
Rh1 -0.00130 0.00076 -0.00098
Rh2 -0.00252 -0.00189 0.00249
Rh3 0.00554 -0.00290 0.00218
Rh4 -0.00230 -0.00131 0.00001
Tl1 0.00109 0.00097 0.00027
Tl2 -0.00104 -0.00175 -0.00088
Tl3 -0.00203 0.00154 0.00055
Tl4 0.00182 -0.00003 -0.00070
Tl5 0.00006 0.00060 -0.00042
Tl6 0.00008 -0.00073 0.00152
Tl7 -0.00169 -0.00085 -0.00209
Tl8 0.00034 -0.00121 0.00114

F19 moved by -0.01500 -0.00001 0.00000
F1 -0.00063 0.00030 -0.00002
F2 0.00024 0.00077 0.00127
F3 0.00093 0.00031 0.00045
F4 -0.00351 -0.00280 0.00188
F5 -0.00061 0.00107 0.00008
F6 0.00040 -0.00154 -0.00137
F7 0.00003 -0.00108 -0.00117
F8 0.00000 0.00071 0.00195
F9 -0.00140 -0.00117 -0.00107
F10 0.00144 0.00154 0.00238
F11 0.00016 0.00071 -0.00088
F12 -0.00056 -0.00075 0.00102
F13 0.00025 0.00054 -0.00243
F14 0.00002 -0.00070 0.00102
F15 -0.03114 0.00100 -0.00049
F16 0.00296 0.00334 -0.00351
F17 -0.00080 0.00120 0.00017
F18 -0.00014 -0.00093 0.00136
F19 0.07256 0.02991 -0.03473
F20 0.00044 -0.00030 0.00064
F21 -0.00118 -0.00034 -0.00038
F22 0.00115 -0.00005 -0.00055
F23 -0.00048 0.00237 0.01251
F24 -0.00357 -0.01427 -0.00252
Ga1 0.00015 -0.00112 -0.00147
Ga2 -0.00061 0.00130 -0.00115
Ga3 0.00012 0.00045 0.00140
Ga4 -0.03842 -0.02750 0.02886
Rh1 -0.00146 0.00090 -0.00138
Rh2 0.00518 0.00018 -0.00010
Rh3 -0.00198 0.00496 -0.00172
Rh4 -0.00101 -0.00080 -0.00047
Tl1 0.00130 -0.00145 -0.00062
Tl2 -0.00136 0.00221 0.00122
Tl3 0.00425 0.00103 0.00172
Tl4 0.00144 0.00074 -0.00181
Tl5 -0.00061 0.00041 0.00014
Tl6 0.00047 -0.00029 -0.00123
Tl7 -0.00042 -0.00168 -0.00019
Tl8 -0.00361 0.00081 0.00115

F19 moved by -0.00092 0.01497 0.00000
F1 0.00017 -0.00163 -0.00112
F2 0.00093 -0.00183 -0.00205
F3 0.00090 0.00164 0.00001
F4 0.00234 0.00462 -0.00379
F5 -0.00038 0.00191 0.00179
F6 0.00115 0.00184 0.00198
F7 -0.00039 0.00167 0.00081
F8 0.00004 0.00124 0.00035
F9 -0.00231 -0.00317 -0.00579
F10 0.00055 -0.00042 0.00121
F11 0.00039 0.00254 -0.00159
F12 -0.00028 0.00191 0.00018
F13 0.00017 0.00191 0.00075
F14 -0.00027 0.00165 0.00166
F15 0.00913 -0.00807 0.00337
F16 -0.01111 0.01560 -0.02018
F17 -0.00038 -0.00204 -0.00279
F18 -0.00024 -0.00197 -0.00102
F19 -0.02544 -0.08231 0.04632
F20 0.00279 0.00189 -0.00331
F21 -0.00064 0.00126 0.00068
F22 0.00148 0.00328 0.00196
F23 0.00024 -0.00877 -0.00371
F24 0.01038 0.02871 0.00747
Ga1 0.00043 0.00470 0.00387
Ga2 0.00005 -0.00557 0.00187
Ga3 -0.00100 -0.00549 -0.00379
Ga4 0.01930 0.04064 -0.02192
Rh1 -0.00200 0.00027 -0.00090
Rh2 -0.00207 -0.00282 0.00303
Rh3 -0.00407 0.00687 0.00006
Rh4 -0.00048 -0.00452 0.00312
Tl1 0.00156 -0.00050 -0.00179
Tl2 -0.00037 -0.00637 -0.00256
Tl3 0.00327 -0.00096 -0.00214
Tl4 0.00179 -0.00057 -0.00016
Tl5 -0.00004 0.00039 -0.00221
Tl6 0.00005 -0.00126 0.00304
Tl7 -0.00059 0.00298 0.00013
Tl8 -0.00505 0.01074 -0.00283

F19 moved by 0.00092 -0.01497 0.00000
F1 -0.00110 0.00150 0.00045
F2 -0.00001 0.00195 0.00269
F3 0.00075 -0.00051 0.00024
F4 -0.00398 -0.00571 0.00347
F5 -0.00079 0.00027 -0.00114
F6 0.00001 -0.00403 -0.00260
F7 0.00073 -0.00331 -0.00384
F8 -0.00038 0.00039 0.00263
F9 -0.00012 0.00096 0.00169
F10 0.00187 0.00261 0.00284
F11 0.00036 -0.00182 0.00024
F12 -0.00047 -0.00264 0.00115
F13 0.00015 -0.00079 -0.00364
F14 -0.00003 -0.00276 0.00126
F15 -0.00748 0.00727 -0.00216
F16 0.00980 -0.01498 0.01941
F17 0.00062 0.00423 0.00107
F18 -0.00003 -0.00024 0.00274
F19 0.02538 0.08157 -0.04676
F20 -0.00011 0.00057 0.00172
F21 -0.00127 -0.00154 -0.00072
F22 0.00044 -0.00295 -0.00188
F23 0.00067 0.00547 0.00064
F24 -0.01159 -0.02612 -0.00476
Ga1 -0.00042 -0.00467 -0.00387
Ga2 -0.00003 0.00556 -0.00182
Ga3 0.00098 0.00549 0.00375
Ga4 -0.02163 -0.04232 0.02445
Rh1 -0.00075 0.00139 -0.00145
Rh2 0.00486 0.00117 -0.00066
Rh3 0.00727 -0.00456 0.00032
Rh4 -0.00285 0.00245 -0.00360
Tl1 0.00084 0.00005 0.00143
Tl2 -0.00203 0.00685 0.00291
Tl3 -0.00107 0.00338 0.00440
Tl4 0.00147 0.00128 -0.00235
Tl5 -0.00051 0.00061 0.00196
Tl6 0.00049 0.00023 -0.00273
Tl7 -0.00156 -0.00551 -0.00235
Tl8 0.00150 -0.01080 0.00487

F19 moved by -0.00150 -0.00392 0.01440
F1 -0.00100 0.00154 0.00170
F2 0.00037 0.00156 0.00364
F3 0.00042 -0.00001 0.00191
F4 -0.00470 -0.00555 0.00507
F5 -0.00054 0.00125 -0.00112
F6 0.00026 -0.00295 -0.00337
F7 0.00066 -0.00205 -0.00174
F8 -0.00047 0.00168 0.00472
F9 -0.00102 -0.00072 0.00180
F10 0.00165 0.00197 0.00404
F11 0.00043 -0.00071 0.00142
F12 -0.00020 -0.00188 0.00276
F13 0.00059 -0.00110 -0.00592
F14 0.00012 -0.00179 -0.00011
F15 -0.01471 0.00431 -0.00708
F16 0.01259 -0.02217 0.01872
F17 -0.00165 0.00200 0.00235
F18 -0.00022 -0.00127 0.00348
F19 0.04922 0.07281 -0.09549
F20 -0.00051 -0.00163 0.00034
F21 -0.00115 -0.00063 -0.00191
F22 0.00082 0.00000 -0.00311
F23 -0.00876 0.00730 0.02641
F24 -0.00439 -0.01165 -0.00831
Ga1 0.00050 -0.00278 -0.00721
Ga2 -0.00054 0.00341 -0.00539
Ga3 -0.00044 0.00215 0.00581
Ga4 -0.03670 -0.04160 0.05818
Rh1 -0.00070 0.00108 -0.00246
Rh2 0.00523 0.00115 -0.00147
Rh3 0.00902 0.00082 0.00591
Rh4 -0.00288 0.00385 -0.00353
Tl1 0.00139 -0.00356 -0.00051
Tl2 -0.00172 0.00426 0.00289
Tl3 0.00149 0.00240 0.00639
Tl4 0.00134 0.00130 -0.00274
Tl5 -0.00071 -0.00064 -0.00190
Tl6 0.00074 0.00047 -0.00540
Tl7 -0.00429 -0.00494 -0.00471
Tl8 0.00046 -0.00769 0.00591

F19 moved by 0.00150 0.00392 -0.01440
F1 0.00008 -0.00168 -0.00236
F2 0.00055 -0.00144 -0.00298
F3 0.00124 0.00114 -0.00165
F4 0.00306 0.00446 -0.00536
F5 -0.00063 0.00094 0.00174
F6 0.00091 0.00078 0.00275
F7 -0.00033 0.00042 -0.00124
F8 0.00014 -0.00003 -0.00172
F9 -0.00139 -0.00147 -0.00584
F10 0.00076 0.00021 0.00001
F11 0.00033 0.00143 -0.00275
F12 -0.00055 0.00115 -0.00142
F13 -0.00031 0.00222 0.00304
F14 -0.00042 0.00067 0.00299
F15 0.01618 -0.00513 0.00818
F16 -0.01373 0.02240 -0.01947
F17 0.00200 0.00023 -0.00413
F18 -0.00004 -0.00095 -0.00175
F19 -0.04698 -0.07062 0.09224
F20 0.00320 0.00407 -0.00197
F21 -0.00076 0.00035 0.00185
F22 0.00109 0.00025 0.00316
F23 0.00928 -0.01028 -0.02849
F24 0.00362 0.01505 0.01103
Ga1 -0.00050 0.00279 0.00722
Ga2 0.00054 -0.00344 0.00538
Ga3 0.00045 -0.00215 -0.00581
Ga4 0.03183 0.03657 -0.05375
Rh1 -0.00204 0.00058 0.00011
Rh2 -0.00244 -0.00280 0.00384
Rh3 -0.00579 0.00137 -0.00569
Rh4 -0.00045 -0.00588 0.00303
Tl1 0.00100 0.00305 0.00016
Tl2 -0.00067 -0.00383 -0.00256
Tl3 0.00071 0.00009 -0.00414
Tl4 0.00192 -0.00058 0.00024
Tl5 0.00017 0.00167 0.00161
Tl6 -0.00019 -0.00149 0.00567
Tl7 0.00211 0.00238 0.00252
Tl8 -0.00392 0.00748 -0.00369

F21 moved by 0.01500 0.00001 0.00000
F1 -0.00049 -0.00058 -0.00146
F2 0.00026 0.00110 0.00141
F3 0.00106 0.00041 -0.00017
F4 -0.00221 -0.00168 -0.00092
F5 0.00828 0.00942 -0.01966
F6 0.00893 0.00351 0.02112
F7 -0.00091 -0.00035 -0.00190
F8 0.00042 0.00059 0.00119
F9 -0.00144 -0.00121 -0.00171
F10 0.00270 0.00235 0.00333
F11 0.00181 -0.00073 -0.00163
F12 -0.00064 -0.00004 0.00014
F13 -0.00214 0.01381 0.00258
F14 0.03160 -0.01714 -0.00301
F15 0.00036 0.00017 0.00036
F16 -0.00041 0.00026 -0.00024
F17 0.00038 0.00167 0.00032
F18 -0.00030 -0.00162 -0.00024
F19 -0.00110 -0.00087 0.00069
F20 0.00113 0.00171 -0.00081
F21 -0.18112 -0.07449 -0.00844
F22 0.00878 -0.00250 -0.00048
F23 0.00050 -0.00217 -0.00191
F24 -0.00034 0.00283 0.00165
Ga1 -0.00065 -0.00089 -0.00044
Ga2 -0.00015 0.00002 0.00120
Ga3 0.12336 0.06333 0.01410
Ga4 -0.00023 -0.00130 -0.00005
Rh1 -0.00139 0.00358 0.00261
Rh2 0.00201 -0.00328 -0.00218
Rh3 0.00111 -0.00052 -0.00197
Rh4 0.00023 0.00255 0.00385
Tl1 0.00021 0.00080 -0.00108
Tl2 0.00135 0.00219 -0.00157
Tl3 0.00130 0.00209 -0.00019
Tl4 0.00080 -0.00078 -0.00562
Tl5 -0.00028 -0.00017 0.00069
Tl6 0.00024 -0.00006 0.00003
Tl7 -0.00134 -0.00209 -0.00059
Tl8 -0.00167 0.00006 0.00100

F21 moved by -0.01500 -0.00001 0.00000
F1 -0.00043 0.00045 0.00081
F2 0.00066 -0.00097 -0.00075
F3 0.00059 0.00072 0.00042
F4 0.00055 0.00054 0.00065
F5 -0.00951 -0.00742 0.02066
F6 -0.00783 -0.00575 -0.02213
F7 0.00124 -0.00129 -0.00112
F8 -0.00076 0.00106 0.00181
F9 -0.00097 -0.00097 -0.00234
F10 -0.00029 -0.00017 0.00071
F11 -0.00105 0.00146 0.00030
F12 -0.00011 -0.00070 0.00121
F13 0.00257 -0.01265 -0.00546
F14 -0.03270 0.01661 0.00604
F15 0.00110 -0.00101 0.00082
F16 -0.00106 0.00058 -0.00094
F17 -0.00011 0.00055 -0.00204
F18 0.00004 -0.00059 0.00198
F19 -0.00156 -0.00153 0.00087
F20 0.00153 0.00068 -0.00077
F21 0.19140 0.08173 0.01026
F22 -0.00663 0.00264 0.00050
F23 0.00034 -0.00105 -0.00089
F24 -0.00051 0.00040 0.00115
Ga1 0.00066 0.00089 0.00042
Ga2 0.00016 -0.00002 -0.00120
Ga3 -0.13512 -0.07109 -0.01583
Ga4 0.00025 0.00130 0.00006
Rh1 -0.00135 -0.00196 -0.00501
Rh2 0.00074 0.00164 0.00454
Rh3 0.00221 0.00258 0.00243
Rh4 -0.00359 -0.00465 -0.00438
Tl1 0.00222 -0.00129 0.00072
Tl2 -0.00366 -0.00166 0.00181
Tl3 0.00085 0.00046 0.00248
Tl4 0.00252 0.00150 0.00308
Tl5 -0.00027 0.00119 -0.00095
Tl6 0.00030 -0.00096 0.00023
Tl7 -0.00084 -0.00047 -0.00168
Tl8 -0.00158 -0.00078 0.00151

F21 moved by -0.00092 0.01497 0.00000
F1 -0.00069 0.00006 -0.00021
F2 0.00010 0.00111 0.00103
F3 -0.00073 -0.00172 -0.00002
F4 -0.00181 -0.00159 -0.00073
F5 0.00724 0.00210 -0.01425
F6 0.00413 -0.00452 0.00684
F7 0.00009 -0.00142 -0.00192
F8 -0.00093 0.00080 -0.00008
F9 -0.00074 -0.00018 -0.00152
F10 0.00258 0.00237 0.00463
F11 0.00112 -0.00081 -0.00121
F12 -0.00006 -0.00171 0.00012
F13 0.00481 0.02746 0.00750
F14 -0.00769 -0.00382 0.00197
F15 0.00037 0.00132 0.00065
F16 -0.00051 0.00195 -0.00030
F17 0.00044 0.00269 0.00106
F18 0.00002 0.00015 0.00172
F19 -0.00114 0.00020 0.00068
F20 0.00152 0.00433 -0.00003
F21 -0.06605 -0.07382 -0.01204
F22 -0.00203 0.00015 0.00063
F23 0.00052 0.00042 -0.00057
F24 -0.00007 0.00283 0.00031
Ga1 -0.00073 -0.00213 -0.00227
Ga2 0.00018 0.00200 0.00141
Ga3 0.05788 0.04927 0.00770
Ga4 -0.00063 -0.00569 -0.00001
Rh1 -0.00003 0.00489 0.00210
Rh2 0.00186 -0.00097 -0.00041
Rh3 0.00111 -0.00241 -0.00471
Rh4 -0.00048 -0.00258 -0.00148
Tl1 0.00220 0.00031 0.00314
Tl2 -0.00157 0.00353 0.00240
Tl3 0.00184 -0.00081 0.00259
Tl4 0.00080 0.00154 -0.00384
Tl5 -0.00026 0.00075 -0.00005
Tl6 0.00004 -0.00100 0.00061
Tl7 -0.00148 -0.00410 -0.00090
Tl8 -0.00119 -0.00096 -0.00055

F21 moved by 0.00092 -0.01497 0.00000
F1 -0.00023 -0.00020 -0.00045
F2 0.00083 -0.00096 -0.00036
F3 0.00238 0.00285 0.00030
F4 0.00017 0.00047 0.00048
F5 -0.00847 0.00016 0.01494
F6 -0.00290 0.00243 -0.00731
F7 0.00025 -0.00024 -0.00108
F8 0.00060 0.00085 0.00311
F9 -0.00167 -0.00200 -0.00253
F10 -0.00016 -0.00019 -0.00056
F11 -0.00037 0.00155 -0.00011
F12 -0.00070 0.00098 0.00122
F13 -0.00475 -0.02714 -0.01065
F14 0.00744 0.00250 0.00089
F15 0.00109 -0.00215 0.00052
F16 -0.00095 -0.00112 -0.00088
F17 -0.00017 -0.00048 -0.00281
F18 -0.00029 -0.00238 0.00000
F19 -0.00151 -0.00259 0.00088
F20 0.00114 -0.00186 -0.00150
F21 0.06677 0.07444 0.01208
F22 0.00404 0.00014 -0.00058
F23 0.00032 -0.00364 -0.00223
F24 -0.00076 0.00043 0.00245
Ga1 0.00073 0.00213 0.00228
Ga2 -0.00018 -0.00200 -0.00143
Ga3 -0.06044 -0.04939 -0.00799
Ga4 0.00061 0.00565 0.00002
Rh1 -0.00271 -0.00324 -0.00447
Rh2 0.00088 -0.00074 0.00274
Rh3 0.00221 0.00450 0.00527
Rh4 -0.00281 0.00054 0.00101
Tl1 0.00021 -0.00087 -0.00344
Tl2 -0.00089 -0.00303 -0.00192
Tl3 0.00036 0.00336 -0.00027
Tl4 0.00247 -0.00081 0.00130
Tl5 -0.00028 0.00028 -0.00022
Tl6 0.00050 -0.00002 -0.00036
Tl7 -0.00069 0.00155 -0.00139
Tl8 -0.00208 0.00023 0.00307

F21 moved by -0.00150 -0.00392 0.01440
F1 -0.00045 0.00101 0.00280
F2 0.00001 0.00169 0.00255
F3 -0.00049 -0.00144 0.00378
F4 0.00065 0.00038 0.00307
F5 -0.01386 -0.00821 0.01435
F6 0.00942 0.00603 0.01119
F7 0.00135 -0.00177 0.00118
F8 0.00068 0.00013 0.00444
F9 -0.00118 -0.00096 -0.00041
F10 0.00201 0.00091 0.00698
F11 -0.00226 0.00121 0.00393
F12 -0.00066 -0.00111 0.00347
F13 0.00028 -0.00181 -0.00774
F14 -0.00247 0.00103 -0.00480
F15 0.00004 -0.00080 -0.00162
F16 -0.00158 0.00132 -0.00354
F17 -0.00005 0.00097 0.00065
F18 -0.00032 -0.00038 0.00250
F19 -0.00106 -0.00091 -0.00083
F20 0.00186 0.00220 -0.00354
F21 0.02854 0.01588 -0.05592
F22 0.00038 0.00101 -0.00403
F23 0.00045 -0.00360 -0.00309
F24 -0.00058 -0.00092 -0.00036
Ga1 0.00054 -0.00234 -0.00413
Ga2 0.00029 0.00230 -0.00830
Ga3 -0.01468 -0.01120 0.01787
Ga4 0.00062 0.00119 0.00608
Rh1 -0.00152 0.00145 -0.00230
Rh2 0.00150 -0.00427 -0.00191
Rh3 0.00182 0.00076 0.00209
Rh4 -0.00063 -0.00273 0.00221
Tl1 -0.00001 0.00154 0.00025
Tl2 -0.00732 -0.00281 0.01237
Tl3 0.00079 0.00370 0.00309
Tl4 0.00059 0.00104 0.00324
Tl5 0.00004 0.00266 -0.00473
Tl6 0.00029 -0.00074 -0.00258
Tl7 -0.00127 -0.00030 0.00027
Tl8 -0.00175 -0.00209 0.00147

F21 moved by 0.00150 0.00392 -0.01440
F1 -0.00048 -0.00114 -0.00347
F2 0.00091 -0.00155 -0.00188
F3 0.00214 0.00257 -0.00354
F4 -0.00233 -0.00154 -0.00334
F5 0.01227 0.01009 -0.01357
F6 -0.00845 -0.00838 -0.01183
F7 -0.00102 0.00013 -0.00419
F8 -0.00101 0.00151 -0.00144
F9 -0.00123 -0.00122 -0.00363
F10 0.00043 0.00130 -0.00293
F11 0.00307 -0.00052 -0.00532
F12 -0.00010 0.00039 -0.00215
F13 0.00004 0.00330 0.00495
F14 0.00247 -0.00236 0.00761
F15 0.00143 -0.00002 0.00282
F16 0.00011 -0.00048 0.00235
F17 0.00033 0.00127 -0.00235
F18 0.00005 -0.00185 -0.00080
F19 -0.00160 -0.00149 0.00240
F20 0.00079 0.00017 0.00197
F21 -0.03140 -0.01665 0.05664
F22 0.00150 -0.00069 0.00409
F23 0.00039 0.00036 0.00027
F24 -0.00025 0.00416 0.00319
Ga1 -0.00055 0.00232 0.00413
Ga2 -0.00031 -0.00231 0.00834
Ga3 0.01524 0.01155 -0.01812
Ga4 -0.00061 -0.00119 -0.00611
Rh1 -0.00127 0.00027 0.00007
Rh2 0.00124 0.00262 0.00424
Rh3 0.00148 0.00127 -0.00169
Rh4 -0.00268 0.00072 -0.00260
Tl1 0.00245 -0.00215 -0.00047
Tl2 0.00554 0.00355 -0.01321
Tl3 0.00137 -0.00114 -0.00087
Tl4 0.00278 -0.00007 -0.00538
Tl5 -0.00058 -0.00168 0.00450
Tl6 0.00026 -0.00026 0.00285
Tl7 -0.00092 -0.00226 -0.00253
Tl8 -0.00150 0.00138 0.00099

F23 moved by 0.01500 0.00001 0.00000
F1 -0.00041 -0.00019 -0.00035
F2 0.00080 -0.00013 0.00074
F3 0.00072 0.00069 -0.00035
F4 -0.00081 -0.00048 -0.00012
F5 -0.00082 0.00116 0.00028
F6 0.00062 -0.00101 -0.00028
F7 0.00015 -0.00080 -0.00150
F8 0.00018 0.00054 0.00003
F9 -0.00134 -0.00126 -0.00187
F10 0.00110 0.00090 0.00192
F11 0.00068 0.00045 -0.00033
F12 -0.00032 -0.00043 0.00079
F13 0.00022 0.00089 -0.00218
F14 -0.00006 -0.00059 0.00136
F15 0.01134 0.00186 0.01212
F16 0.00820 -0.01106 -0.00290
F17 0.00020 0.00104 -0.00073
F18 -0.00029 -0.00141 0.00087
F19 -0.00047 -0.00140 -0.00849
F20 0.00465 0.01244 -0.00162
F21 -0.00087 -0.00003 0.00004
F22 0.00104 0.00049 -0.00005
F23 -0.04151 -0.00178 -0.00178
F24 -0.00098 0.00169 0.00161
Ga1 0.00007 0.00046 -0.00025
Ga2 0.00025 -0.00040 -0.00009
Ga3 -0.00027 -0.00016 0.00005
Ga4 0.01089 -0.00040 -0.00001
Rh1 -0.00131 0.00080 -0.00100
Rh2 0.00141 -0.00099 0.00091
Rh3 0.00040 0.00243 -0.00070
Rh4 -0.00291 0.00002 -0.00102
Tl1 0.00014 -0.00221 0.00008
Tl2 -0.00117 0.00014 0.00006
Tl3 0.00000 0.00062 0.00115
Tl4 0.00211 -0.00001 -0.00066
Tl5 -0.00032 0.00056 -0.00010
Tl6 0.00036 -0.00050 -0.00058
Tl7 0.00954 -0.00116 0.00366
Tl8 -0.00118 -0.00076 0.00132

F23 moved by -0.01500 -0.00001 0.00000
F1 -0.00051 0.00005 -0.00031
F2 0.00015 0.00025 -0.00006
F3 0.00094 0.00046 0.00061
F4 -0.00085 -0.00065 -0.00011
F5 -0.00033 0.00106 0.00036
F6 0.00054 -0.00118 -0.00035
F7 0.00019 -0.00084 -0.00150
F8 -0.00052 0.00116 0.00305
F9 -0.00108 -0.00094 -0.00217
F10 0.00131 0.00127 0.00213
F11 0.00009 0.00029 -0.00098
F12 -0.00043 -0.00028 0.00055
F13 0.00007 0.00026 -0.00076
F14 -0.00024 -0.00053 0.00153
F15 -0.00985 -0.00282 -0.01117
F16 -0.00972 0.01165 0.00156
F17 0.00006 0.00117 -0.00099
F18 0.00002 -0.00084 0.00087
F19 -0.00237 -0.00108 0.01016
F20 -0.00179 -0.01001 -0.00002
F21 -0.00103 -0.00024 -0.00009
F22 0.00086 -0.00021 0.00008
F23 0.04145 -0.00152 -0.00130
F24 0.00014 0.00156 0.00121
Ga1 -0.00006 -0.00043 0.00024
Ga2 -0.00026 0.00036 0.00005
Ga3 0.00028 0.00013 -0.00003
Ga4 -0.01087 0.00073 0.00038
Rh1 -0.00145 0.00084 -0.00136
Rh2 0.00134 -0.00067 0.00143
Rh3 0.00293 -0.00033 0.00118
Rh4 -0.00041 -0.00210 0.00057
Tl1 0.00226 0.00167 -0.00041
Tl2 -0.00122 0.00034 0.00029
Tl3 0.00218 0.00192 0.00111
Tl4 0.00115 0.00071 -0.00184
Tl5 -0.00022 0.00046 -0.00017
Tl6 0.00017 -0.00051 0.00085
Tl7 -0.01082 -0.00125 -0.00574
Tl8 -0.00209 0.00007 0.00115

F23 moved by -0.00092 0.01497 0.00000
F1 -0.00049 0.00007 -0.00001
F2 0.00074 -0.00014 0.00082
F3 0.00359 0.00211 0.00300
F4 -0.00106 -0.00083 0.00093
F5 -0.00031 0.00251 0.00031
F6 0.00072 -0.00068 -0.00129
F7 0.00001 0.00000 0.00023
F8 0.00060 0.00088 0.00270
F9 -0.00182 -0.00206 -0.00143
F10 0.00131 0.00100 0.00220
F11 0.00034 0.00003 0.00034
F12 -0.00148 0.00105 0.00219
F13 -0.00026 -0.00015 -0.00268
F14 -0.00044 0.00099 0.00135
F15 0.00953 -0.00495 0.00733
F16 -0.02232 0.01838 0.00090
F17 -0.00003 0.00054 -0.00051
F18 -0.00027 -0.00155 0.00071
F19 -0.00541 -0.00853 0.00818
F20 0.01675 0.02859 -0.00526
F21 -0.00153 0.00185 -0.00164
F22 0.00217 0.00140 -0.00216
F23 0.00308 -0.11316 -0.07442
F24 -0.00032 0.00328 0.00386
Ga1 0.00042 0.00031 -0.00001
Ga2 -0.00046 -0.00003 -0.00343
Ga3 -0.00077 -0.00299 0.00269
Ga4 0.00052 0.06628 0.05005
Rh1 -0.00406 0.00013 -0.00169
Rh2 0.00175 -0.00069 0.00077
Rh3 0.00199 0.00438 0.00018
Rh4 -0.00214 -0.00589 0.00461
Tl1 0.00039 0.00798 -0.00020
Tl2 -0.00120 -0.00124 0.00028
Tl3 0.00124 -0.00068 -0.00200
Tl4 0.00243 -0.00533 0.00109
Tl5 -0.00011 -0.00006 -0.00153
Tl6 0.00048 0.00117 -0.00087
Tl7 -0.00165 0.00515 0.00262
Tl8 -0.00194 0.00087 0.00176

F23 moved by 0.00092 -0.01497 0.00000
F1 -0.00045 -0.00017 -0.00063
F2 0.00018 0.00030 -0.00015
F3 -0.00190 -0.00101 -0.00266
F4 -0.00059 -0.00033 -0.00119
F5 -0.00086 -0.00034 0.00029
F6 0.00044 -0.00152 0.00062
F7 0.00033 -0.00166 -0.00322
F8 -0.00091 0.00071 0.00030
F9 -0.00059 -0.00010 -0.00261
F10 0.00112 0.00120 0.00188
F11 0.00041 0.00066 -0.00168
F12 0.00070 -0.00181 -0.00081
F13 0.00055 0.00123 -0.00023
F14 0.00014 -0.00211 0.00152
F15 -0.00797 0.00423 -0.00601
F16 0.02137 -0.01794 -0.00226
F17 0.00029 0.00169 -0.00119
F18 0.00000 -0.00063 0.00104
F19 0.00266 0.00617 -0.00640
F20 -0.01453 -0.02680 0.00369
F21 -0.00040 -0.00212 0.00153
F22 -0.00024 -0.00111 0.00217
F23 -0.00193 0.11454 0.07715
F24 -0.00052 0.00002 -0.00103
Ga1 -0.00042 -0.00038 -0.00004
Ga2 0.00046 0.00013 0.00338
Ga3 0.00076 0.00303 -0.00260
Ga4 -0.00078 -0.07086 -0.05597
Rh1 0.00129 0.00155 -0.00069
Rh2 0.00101 -0.00096 0.00159
Rh3 0.00133 -0.00227 0.00027
Rh4 -0.00115 0.00381 -0.00511
Tl1 0.00193 -0.00767 0.00004
Tl2 -0.00120 0.00174 0.00011
Tl3 0.00092 0.00319 0.00429
Tl4 0.00082 0.00597 -0.00362
Tl5 -0.00043 0.00108 0.00123
Tl6 0.00006 -0.00218 0.00117
Tl7 -0.00058 -0.00774 -0.00490
Tl8 -0.00132 -0.00156 0.00074

F23 moved by -0.00150 -0.00392 0.01440
F1 -0.00038 -0.00022 0.00015
F2 0.00067 0.00025 0.00208
F3 0.00068 0.00096 0.00082
F4 -0.00311 -0.00073 0.00300
F5 -0.00051 0.00161 -0.00040
F6 0.00052 -0.00116 -0.00065
F7 0.00019 -0.00019 -0.00027
F8 0.00024 0.00236 0.00299
F9 -0.00202 -0.00305 0.00023
F10 0.00123 0.00071 0.00273
F11 0.00121 0.00055 0.00151
F12 -0.00032 0.00090 0.00115
F13 0.00069 0.00025 -0.00301
F14 -0.00013 -0.00077 0.00044
F15 0.01545 0.00234 0.01063
F16 -0.00560 0.00485 -0.00618
F17 -0.00020 0.00093 0.00065
F18 -0.00008 -0.00186 0.00089
F19 -0.01358 -0.00222 0.02488
F20 0.00067 -0.00115 -0.00718
F21 -0.00131 0.00010 -0.00114
F22 0.00087 -0.00123 -0.00142
F23 0.00448 -0.04332 -0.08287
F24 -0.00019 0.00355 0.00157
Ga1 0.00071 0.00118 -0.00262
Ga2 -0.00017 -0.00198 -0.00296
Ga3 0.00059 0.00085 0.00251
Ga4 -0.00014 0.03294 0.05582
Rh1 -0.00165 0.00069 -0.00152
Rh2 0.00277 -0.00032 -0.00056
Rh3 0.00247 0.00467 -0.00185
Rh4 -0.00133 -0.00115 0.00170
Tl1 0.00161 -0.00202 0.00202
Tl2 -0.00133 -0.00016 -0.00018
Tl3 0.00110 -0.00130 0.00030
Tl4 0.00165 0.00047 -0.00097
Tl5 -0.00028 0.00018 -0.00155
Tl6 0.00054 -0.00009 -0.00337
Tl7 -0.00338 0.00029 0.00525
Tl8 -0.00264 0.00227 -0.00261

F23 moved by 0.00150 0.00392 -0.01440
F1 -0.00054 0.00007 -0.00083
F2 0.00026 -0.00013 -0.00142
F3 0.00097 0.00018 -0.00059
F4 0.00142 -0.00037 -0.00323
F5 -0.00065 0.00058 0.00105
F6 0.00065 -0.00103 0.00003
F7 0.00015 -0.00145 -0.00274
F8 -0.00056 -0.00067 0.00003
F9 -0.00042 0.00082 -0.00427
F10 0.00119 0.00147 0.00131
F11 -0.00044 0.00020 -0.00283
F12 -0.00043 -0.00160 0.00016
F13 -0.00039 0.00088 0.00013
F14 -0.00017 -0.00035 0.00247
F15 -0.01419 -0.00329 -0.00952
F16 0.00400 -0.00389 0.00506
F17 0.00046 0.00127 -0.00238
F18 -0.00018 -0.00037 0.00080
F19 0.01127 -0.00028 -0.02401
F20 0.00207 0.00371 0.00553
F21 -0.00060 -0.00037 0.00110
F22 0.00105 0.00153 0.00148
F23 -0.00349 0.04288 0.08225
F24 -0.00065 -0.00031 0.00127
Ga1 -0.00070 -0.00113 0.00266
Ga2 0.00017 0.00191 0.00299
Ga3 -0.00060 -0.00087 -0.00255
Ga4 -0.00005 -0.03572 -0.05734
Rh1 -0.00111 0.00096 -0.00082
Rh2 -0.00002 -0.00134 0.00291
Rh3 0.00081 -0.00260 0.00232
Rh4 -0.00200 -0.00094 -0.00215
Tl1 0.00082 0.00142 -0.00236
Tl2 -0.00106 0.00064 0.00051
Tl3 0.00108 0.00386 0.00195
Tl4 0.00162 0.00024 -0.00151
Tl5 -0.00026 0.00084 0.00130
Tl6 0.00001 -0.00093 0.00368
Tl7 0.00111 -0.00281 -0.00755
Tl8 -0.00061 -0.00301 0.00513

Ga1 moved by 0.01500 0.00001 0.00000
F1 0.03556 -0.04006 -0.00061
F2 0.03536 -0.03692 0.00066
F3 0.00166 -0.00069 0.00019
F4 0.00003 -0.00181 -0.00008
F5 -0.00025 0.00358 0.00400
F6 0.00093 0.00140 0.00339
F7 -0.00128 -0.00076 -0.00247
F8 -0.00163 0.00089 0.00054
F9 0.12950 0.06141 0.03115
F10 0.12118 0.05637 0.03147
F11 0.00017 -0.00012 -0.00199
F12 -0.00057 -0.00087 -0.00063
F13 -0.00006 0.00153 0.00042
F14 -0.00036 0.00039 0.00329
F15 0.00115 -0.00102 0.00190
F16 -0.00032 -0.00019 0.00071
F17 0.01318 0.00614 -0.00938
F18 0.01264 0.00367 -0.00698
F19 -0.00149 -0.00078 0.00140
F20 0.00118 0.00162 -0.00016
F21 -0.00160 -0.00090 0.00027
F22 0.00029 -0.00063 0.00032
F23 0.00048 -0.00119 -0.00054
F24 -0.00036 0.00204 0.00225
Ga1 -0.38678 -0.05604 -0.03176
Ga2 -0.00125 -0.00026 0.00116
Ga3 0.00127 0.00070 -0.00390
Ga4 -0.00082 -0.00055 -0.00161
Rh1 -0.00301 -0.00927 -0.01422
Rh2 -0.00030 -0.01094 -0.01187
Rh3 0.00203 -0.00194 -0.00562
Rh4 -0.00130 -0.00393 -0.00598
Tl1 0.00134 0.00024 -0.00071
Tl2 -0.00106 0.00073 -0.00034
Tl3 0.00091 0.00151 0.00011
Tl4 0.00884 0.00470 0.01129
Tl5 0.01491 0.00992 -0.00380
Tl6 0.01550 0.00905 -0.00356
Tl7 -0.00127 -0.00106 -0.00217
Tl8 0.00559 0.00404 0.01389

Ga1 moved by -0.00092 0.01497 0.00000
F1 -0.04128 0.06573 -0.00051
F2 -0.04598 0.07299 0.00182
F3 0.00193 -0.00578 -0.00119
F4 0.00029 -0.00692 -0.00151
F5 -0.00224 -0.00593 -0.00760
F6 -0.00106 -0.00813 -0.00822
F7 -0.00073 -0.00828 -0.00040
F8 -0.00107 -0.00667 0.00264
F9 0.05893 0.04265 0.01392
F10 0.05910 0.04483 0.01736
F11 -0.00016 -0.00623 -0.00088
F12 -0.00093 -0.00698 0.00048
F13 0.00039 -0.00091 -0.00289
F14 0.00010 -0.00207 -0.00003
F15 -0.00083 0.00518 -0.00096
F16 -0.00229 0.00600 -0.00215
F17 0.00322 0.02846 -0.01313
F18 0.00298 0.02592 -0.01142
F19 -0.00019 0.00353 -0.00074
F20 0.00247 0.00593 -0.00231
F21 -0.00180 -0.00227 -0.00315
F22 0.00010 -0.00200 -0.00309
F23 0.00086 -0.00126 -0.00010
F24 0.00002 0.00196 0.00269
Ga1 -0.03171 -0.31853 -0.03076
Ga2 0.00032 0.02191 0.00022
Ga3 0.00064 0.00530 0.01021
Ga4 0.00054 -0.00810 0.00097
Rh1 -0.00319 0.02321 0.01996
Rh2 -0.00061 0.02172 0.02243
Rh3 0.00211 -0.01161 -0.00159
Rh4 -0.00121 -0.01356 -0.00193
Tl1 0.00079 0.00475 0.00102
Tl2 -0.00160 0.00524 0.00140
Tl3 0.00108 0.00034 -0.00250
Tl4 0.00269 0.00014 0.01032
Tl5 -0.00029 0.01668 -0.00831
Tl6 0.00027 0.01566 -0.00806
Tl7 -0.00108 -0.00224 -0.00480
Tl8 -0.00058 -0.00064 0.01278

Ga1 moved by -0.00150 -0.00392 0.01440
F1 -0.00029 -0.00054 0.01601
F2 0.00114 -0.00116 0.01655
F3 -0.00233 -0.00191 0.00517
F4 -0.00399 -0.00303 0.00492
F5 -0.00029 -0.00063 -0.00311
F6 0.00088 -0.00280 -0.00370
F7 0.00061 0.00102 0.00063
F8 0.00027 0.00266 0.00363
F9 0.00127 -0.00406 0.01594
F10 0.00501 -0.00119 0.02043
F11 0.00149 -0.00159 0.00432
F12 0.00074 -0.00230 0.00565
F13 0.00146 -0.00573 -0.01294
F14 0.00114 -0.00685 -0.01001
F15 -0.00038 0.00175 -0.00473
F16 -0.00184 0.00258 -0.00592
F17 -0.01325 -0.03805 0.08366
F18 -0.01200 -0.03710 0.07377
F19 -0.00019 0.00132 -0.00492
F20 0.00247 0.00373 -0.00648
F21 -0.00106 -0.00170 -0.00402
F22 0.00085 -0.00143 -0.00396
F23 0.00006 -0.00175 -0.00451
F24 -0.00078 0.00148 -0.00170
Ga1 0.02278 0.05840 -0.26265
Ga2 0.00027 0.00066 -0.01000
Ga3 -0.00263 0.00804 0.00992
Ga4 0.00138 -0.00542 0.01470
Rh1 -0.00105 0.00726 -0.00628
Rh2 0.00173 0.00552 -0.00411
Rh3 0.00259 0.01946 0.03154
Rh4 -0.00069 0.01734 0.03071
Tl1 0.00111 0.00054 0.00240
Tl2 -0.00128 0.00102 0.00274
Tl3 -0.00050 -0.00487 0.01000
Tl4 0.00444 0.00438 0.00064
Tl5 -0.00413 -0.00510 -0.00770
Tl6 -0.00355 -0.00622 -0.00730
Tl7 -0.00266 -0.00739 0.00769
Tl8 0.00120 0.00368 0.00302

Ga2 moved by 0.01500 0.00001 0.00000
F1 -0.00048 -0.00014 -0.00113
F2 0.00043 -0.00002 -0.00048
F3 0.03403 -0.01812 0.01131
F4 0.03297 -0.02095 0.01228
F5 -0.00084 0.00140 0.00143
F6 0.00032 -0.00080 0.00080
F7 0.01605 0.01258 0.01432
F8 0.01621 0.01473 0.01791
F9 -0.00110 -0.00081 -0.00168
F10 0.00129 0.00136 0.00240
F11 0.08435 0.01687 -0.03405
F12 0.09172 0.01973 -0.03750
F13 -0.00018 0.00105 -0.00139
F14 -0.00048 -0.00007 0.00151
F15 0.00189 -0.00355 0.00184
F16 0.00043 -0.00272 0.00067
F17 0.00002 0.00036 -0.00144
F18 -0.00024 -0.00185 0.00030
F19 -0.00072 -0.00113 0.00031
F20 0.00195 0.00127 -0.00126
F21 -0.00111 0.00004 0.00031
F22 0.00079 0.00031 0.00037
F23 0.00068 -0.00206 -0.00167
F24 -0.00016 0.00117 0.00113
Ga1 -0.00125 0.00026 0.00022
Ga2 -0.29423 -0.04739 0.00984
Ga3 0.00124 -0.00106 -0.00173
Ga4 -0.00189 0.00152 0.00064
Rh1 -0.01847 0.01026 -0.00519
Rh2 -0.01562 0.00862 -0.00285
Rh3 0.00289 0.00250 -0.00032
Rh4 -0.00043 0.00044 -0.00081
Tl1 0.00753 -0.00056 0.00299
Tl2 0.00508 -0.00007 0.00339
Tl3 0.00052 0.00219 0.00239
Tl4 0.00259 -0.00013 -0.00048
Tl5 0.01802 0.00359 0.00162
Tl6 0.01856 0.00235 0.00184
Tl7 -0.00169 -0.00034 0.00015
Tl8 -0.00067 -0.00084 0.00204

Ga2 moved by -0.00092 0.01497 0.00000
F1 0.00053 -0.00607 0.00101
F2 0.00147 -0.00591 0.00162
F3 -0.03516 0.05006 -0.01812
F4 -0.03361 0.04517 -0.01507
F5 -0.00028 0.00473 0.00406
F6 0.00088 0.00251 0.00342
F7 0.01166 0.06949 0.06062
F8 0.01015 0.06862 0.05872
F9 -0.00298 -0.00800 -0.00263
F10 -0.00055 -0.00580 0.00143
F11 0.02635 0.02543 -0.01117
F12 0.02584 0.02426 -0.00994
F13 -0.00001 0.00401 0.00100
F14 -0.00031 0.00290 0.00391
F15 0.00214 -0.00703 0.00064
F16 0.00068 -0.00620 -0.00054
F17 -0.00049 -0.00496 -0.00479
F18 -0.00076 -0.00717 -0.00304
F19 -0.00267 -0.00684 0.00270
F20 -0.00002 -0.00445 0.00115
F21 -0.00093 0.00185 0.00290
F22 0.00099 0.00212 0.00294
F23 0.00003 -0.00170 -0.00347
F24 -0.00081 0.00155 -0.00067
Ga1 -0.00020 0.02188 0.00659
Ga2 -0.02889 -0.32332 -0.04378
Ga3 0.00076 -0.00701 -0.00745
Ga4 -0.00072 0.01059 -0.00040
Rh1 0.01454 0.01680 -0.02336
Rh2 0.01720 0.01516 -0.02076
Rh3 0.00094 0.00616 -0.00021
Rh4 -0.00238 0.00411 -0.00069
Tl1 0.00347 -0.01099 -0.00495
Tl2 0.00105 -0.01049 -0.00469
Tl3 -0.00129 0.00736 0.01030
Tl4 0.00044 0.00295 -0.00472
Tl5 -0.00068 0.01105 0.00567
Tl6 -0.00008 0.01009 0.00588
Tl7 -0.00347 0.00484 0.00805
Tl8 -0.00284 0.00225 -0.00219

Ga2 moved by -0.00150 -0.00392 0.01440
F1 -0.00005 0.00208 0.00544
F2 0.00087 0.00221 0.00615
F3 0.02554 -0.02719 0.03294
F4 0.02615 -0.03125 0.03417
F5 -0.00046 0.00335 -0.00598
F6 0.00071 0.00121 -0.00663
F7 0.00890 0.04282 0.07104
F8 0.00757 0.04099 0.07140
F9 -0.00169 -0.00095 0.00330
F10 0.00073 0.00125 0.00733
F11 -0.05728 -0.01628 0.04240
F12 -0.05409 -0.01575 0.04279
F13 0.00002 -0.00161 -0.00851
F14 -0.00028 -0.00275 -0.00562
F15 -0.00126 0.00149 -0.00676
F16 -0.00271 0.00231 -0.00793
F17 0.00014 0.00212 0.00349
F18 -0.00013 -0.00012 0.00520
F19 0.00007 0.00211 -0.00444
F20 0.00273 0.00450 -0.00600
F21 0.00020 0.00075 -0.00864
F22 0.00212 0.00104 -0.00859
F23 0.00043 -0.00482 -0.00471
F24 -0.00041 -0.00159 -0.00189
Ga1 0.00131 -0.00547 -0.01155
Ga2 0.05100 0.04844 -0.33327
Ga3 -0.00109 -0.00037 0.01940
Ga4 0.00108 -0.00085 0.01349
Rh1 -0.01221 -0.02611 0.01256
Rh2 -0.00951 -0.02807 0.01493
Rh3 0.00225 -0.00163 0.00511
Rh4 -0.00107 -0.00368 0.00462
Tl1 0.00562 0.00153 0.01745
Tl2 0.00328 0.00205 0.01783
Tl3 -0.00199 0.00627 0.01202
Tl4 0.00239 -0.00279 0.00104
Tl5 0.00282 0.00272 -0.01861
Tl6 0.00338 0.00183 -0.01828
Tl7 -0.00419 0.00372 0.00977
Tl8 -0.00090 -0.00351 0.00353

Ga3 moved by 0.01500 0.00001 0.00000
F1 -0.00072 0.00045 0.00041
F2 0.00021 0.00056 0.00103
F3 0.00096 0.00068 0.00021
F4 -0.00067 -0.00043 -0.00004
F5 0.00801 0.00267 -0.00028
F6 0.00916 0.00020 0.00010
F7 -0.00012 -0.00084 -0.00192
F8 -0.00048 0.00082 0.00108
F9 -0.00196 -0.00165 -0.00253
F10 0.00044 0.00052 0.00152
F11 -0.00022 -0.00009 0.00085
F12 -0.00095 -0.00083 0.00218
F13 0.03381 -0.03542 -0.00303
F14 0.03311 -0.03433 0.00031
F15 0.00061 0.00006 0.00062
F16 -0.00086 0.00090 -0.00058
F17 0.00039 0.00320 0.00198
F18 0.00014 0.00100 0.00374
F19 -0.00145 -0.00221 0.00004
F20 0.00122 0.00020 -0.00153
F21 0.13416 0.07104 0.01698
F22 0.12432 0.06363 0.01527
F23 0.00015 -0.00238 -0.00101
F24 -0.00069 0.00081 0.00177
Ga1 0.00127 0.00072 -0.00240
Ga2 0.00124 0.00083 -0.00078
Ga3 -0.38142 -0.05900 -0.01255
Ga4 0.00200 0.00169 0.00066
Rh1 -0.00081 -0.00063 -0.00347
Rh2 0.00194 -0.00221 -0.00095
Rh3 -0.00163 -0.00613 -0.01049
Rh4 -0.00498 -0.00824 -0.01102
Tl1 0.01899 -0.00083 -0.00798
Tl2 0.01661 -0.00022 -0.00786
Tl3 -0.00117 0.00002 0.00263
Tl4 0.00827 0.00435 0.00770
Tl5 -0.00055 0.00051 -0.00071
Tl6 0.00000 -0.00053 -0.00043
Tl7 -0.00333 -0.00251 0.00033
Tl8 0.00501 0.00358 0.01016

Ga3 moved by -0.00092 0.01497 0.00000
F1 0.00045 -0.00132 -0.00176
F2 0.00139 -0.00122 -0.00114
F3 0.00402 0.00520 0.00002
F4 0.00236 0.00406 -0.00024
F5 0.00103 0.02410 -0.01528
F6 0.00222 0.02147 -0.01559
F7 0.00055 0.00085 0.00109
F8 0.00022 0.00248 0.00409
F9 -0.00281 -0.00338 -0.00560
F10 -0.00039 -0.00119 -0.00155
F11 -0.00055 0.00506 -0.00055
F12 -0.00131 0.00435 0.00080
F13 -0.04272 0.07367 0.00125
F14 -0.04843 0.08104 0.00604
F15 0.00083 -0.00666 -0.00013
F16 -0.00063 -0.00580 -0.00132
F17 -0.00110 -0.00673 -0.00806
F18 -0.00135 -0.00894 -0.00633
F19 -0.00177 -0.00666 0.00152
F20 0.00089 -0.00425 -0.00006
F21 0.05925 0.04920 0.00878
F22 0.05883 0.04944 0.00857
F23 0.00029 -0.00460 -0.00138
F24 -0.00055 -0.00135 0.00144
Ga1 0.00062 0.00530 0.01003
Ga2 -0.00113 -0.00713 -0.00237
Ga3 -0.03494 -0.32494 -0.00262
Ga4 -0.00061 0.01508 -0.00089
Rh1 -0.00449 -0.00992 -0.00135
Rh2 -0.00174 -0.01144 0.00116
Rh3 0.00402 0.02376 0.02199
Rh4 0.00062 0.02187 0.02158
Tl1 0.00237 -0.00538 -0.01493
Tl2 -0.00006 -0.00502 -0.01451
Tl3 0.00326 0.01369 -0.00426
Tl4 0.00138 0.00204 0.00793
Tl5 0.00011 0.00091 -0.00031
Tl6 0.00066 -0.00010 -0.00004
Tl7 0.00107 0.01108 -0.00649
Tl8 -0.00186 0.00138 0.01046

Ga3 moved by -0.00150 -0.00392 0.01440
F1 0.00078 -0.00626 -0.01035
F2 0.00171 -0.00615 -0.00968
F3 0.00098 0.00146 -0.00547
F4 -0.00066 0.00035 -0.00574
F5 -0.00362 -0.03654 0.10589
F6 -0.00255 -0.03617 0.09245
F7 -0.00009 0.00129 -0.00721
F8 -0.00043 0.00294 -0.00421
F9 -0.00120 -0.00176 -0.00589
F10 0.00121 0.00043 -0.00183
F11 0.00093 0.00181 -0.00685
F12 0.00017 0.00107 -0.00552
F13 0.00118 -0.00192 0.01553
F14 0.00134 -0.00383 0.01833
F15 0.00291 -0.00178 0.00700
F16 0.00146 -0.00094 0.00582
F17 0.00083 -0.00023 -0.00466
F18 0.00057 -0.00242 -0.00289
F19 -0.00257 -0.00337 0.00533
F20 0.00009 -0.00096 0.00377
F21 -0.01756 -0.01273 0.01769
F22 -0.01452 -0.01178 0.01760
F23 0.00052 0.00180 0.00178
F24 -0.00032 0.00502 0.00456
Ga1 -0.00406 0.00813 0.00980
Ga2 -0.00150 -0.00550 0.01796
Ga3 0.04131 0.08857 -0.29971
Ga4 -0.00179 -0.00006 -0.01230
Rh1 0.00009 0.01877 0.02821
Rh2 0.00280 0.01709 0.03026
Rh3 -0.00081 0.00585 -0.00536
Rh4 -0.00414 0.00368 -0.00603
Tl1 -0.00279 -0.00877 0.00425
Tl2 -0.00512 -0.00822 0.00471
Tl3 0.00171 -0.00551 -0.00226
Tl4 0.00288 0.00417 -0.00299
Tl5 0.00028 -0.00094 0.00635
Tl6 0.00082 -0.00197 0.00662
Tl7 -0.00046 -0.00808 -0.00460
Tl8 -0.00038 0.00346 -0.00036

Ga4 moved by 0.01500 0.00001 0.00000
F1 -0.00033 -0.00049 -0.00111
F2 0.00060 -0.00036 -0.00046
F3 0.00026 -0.00002 0.00050
F4 -0.00139 -0.00112 0.00022
F5 -0.00076 0.00133 0.00097
F6 0.00041 -0.00084 0.00034
F7 0.00031 -0.00021 -0.00087
F8 0.00000 0.00141 0.00208
F9 -0.00103 -0.00094 -0.00205
F10 0.00138 0.00125 0.00201
F11 -0.00002 0.00270 -0.00227
F12 -0.00078 0.00198 -0.00093
F13 -0.00056 0.00127 -0.00063
F14 -0.00085 0.00016 0.00225
F15 0.08300 -0.03017 0.02758
F16 0.09030 -0.03380 0.03069
F17 -0.00048 0.00081 -0.00153
F18 -0.00075 -0.00139 0.00019
F19 0.03698 0.02274 -0.02591
F20 0.03838 0.02294 -0.02519
F21 -0.00120 -0.00078 0.00041
F22 0.00072 -0.00050 0.00048
F23 0.01127 -0.00063 -0.00031
F24 0.01049 0.00338 0.00329
Ga1 -0.00082 0.00048 0.00148
Ga2 -0.00189 -0.00083 0.00070
Ga3 0.00200 -0.00048 -0.00179
Ga4 -0.33476 0.01023 -0.02202
Rh1 -0.00239 0.00069 -0.00134
Rh2 0.00037 -0.00097 0.00101
Rh3 0.01561 -0.01055 0.00982
Rh4 0.01243 -0.01265 0.00938
Tl1 0.00123 -0.00010 -0.00021
Tl2 -0.00118 0.00044 0.00017
Tl3 0.02710 0.00834 0.00204
Tl4 -0.00290 0.00604 -0.00579
Tl5 -0.00004 0.00017 -0.00014
Tl6 0.00052 -0.00086 0.00011
Tl7 0.02489 0.00605 0.00007
Tl8 -0.00613 0.00528 -0.00324

Ga4 moved by -0.00092 0.01497 0.00000
F1 -0.00178 0.00303 0.00158
F2 -0.00085 0.00316 0.00224
F3 -0.00144 -0.00434 0.00018
F4 -0.00309 -0.00546 -0.00007
F5 -0.00146 -0.00320 -0.00235
F6 -0.00030 -0.00539 -0.00296
F7 -0.00006 -0.00478 -0.00506
F8 -0.00040 -0.00313 -0.00206
F9 0.00052 0.00237 0.00040
F10 0.00293 0.00455 0.00445
F11 0.00048 -0.00507 -0.00066
F12 -0.00027 -0.00580 0.00068
F13 0.00140 -0.00385 -0.00262
F14 0.00109 -0.00497 0.00026
F15 -0.03946 0.03226 -0.01318
F16 -0.03934 0.03323 -0.01367
F17 -0.00005 0.00506 0.00268
F18 -0.00032 0.00283 0.00440
F19 0.02363 0.04119 -0.02496
F20 0.02418 0.04220 -0.02423
F21 -0.00223 -0.00584 -0.00052
F22 -0.00033 -0.00559 -0.00046
F23 -0.00074 0.06898 0.05562
F24 -0.00183 0.06792 0.05279
Ga1 -0.00049 -0.00817 -0.00800
Ga2 0.00162 0.01074 0.00213
Ga3 0.00155 0.01521 0.00435
Ga4 0.03084 -0.32084 -0.02925
Rh1 0.00228 0.00360 -0.00211
Rh2 0.00504 0.00196 0.00024
Rh3 0.00281 0.00914 -0.00934
Rh4 -0.00044 0.00718 -0.00982
Tl1 -0.00052 0.01430 0.00698
Tl2 -0.00292 0.01477 0.00728
Tl3 0.00466 -0.00671 0.01058
Tl4 -0.00068 0.01038 -0.01117
Tl5 -0.00158 -0.00006 0.00292
Tl6 -0.00104 -0.00108 0.00317
Tl7 0.00247 -0.00943 0.00831
Tl8 -0.00391 0.00969 -0.00874

Ga4 moved by -0.00150 -0.00392 0.01440
F1 -0.00018 -0.00252 -0.00616
F2 0.00076 -0.00240 -0.00551
F3 0.00416 0.00397 -0.00701
F4 0.00251 0.00283 -0.00728
F5 -0.00043 0.00168 0.00469
F6 0.00073 -0.00052 0.00406
F7 -0.00014 -0.00168 -0.00605
F8 -0.00048 -0.00003 -0.00303
F9 -0.00150 -0.00089 -0.00854
F10 0.00092 0.00131 -0.00449
F11 -0.00006 0.00236 -0.00612
F12 -0.00081 0.00163 -0.00477
F13 -0.00040 0.00296 0.00533
F14 -0.00070 0.00185 0.00824
F15 0.03320 -0.01800 0.02937
F16 0.03267 -0.01736 0.02786
F17 0.00085 0.00114 -0.00664
F18 0.00059 -0.00107 -0.00490
F19 -0.03610 -0.03627 0.05476
F20 -0.03816 -0.03873 0.05743
F21 -0.00064 0.00141 0.00614
F22 0.00126 0.00168 0.00619
F23 -0.00064 0.03257 0.05536
F24 -0.00167 0.03322 0.05678
Ga1 -0.00133 0.00292 0.01669
Ga2 0.00041 -0.00305 0.01282
Ga3 0.00000 -0.00474 -0.01339
Ga4 0.00978 0.05341 -0.30736
Rh1 -0.00491 -0.00128 0.00301
Rh2 -0.00216 -0.00293 0.00536
Rh3 -0.00378 -0.01039 0.00551
Rh4 -0.00707 -0.01241 0.00495
Tl1 0.00101 0.00515 -0.00114
Tl2 -0.00140 0.00569 -0.00075
Tl3 0.00457 0.01270 -0.00519
Tl4 0.00554 -0.01235 0.00898
Tl5 -0.00080 0.00097 0.01035
Tl6 -0.00025 -0.00003 0.01063
Tl7 0.00235 0.01014 -0.00763
Tl8 0.00230 -0.01294 0.01144

Rh1 moved by 0.01500 0.00001 0.00000
F1 0.02245 -0.00272 0.00042
F2 0.00057 0.00010 0.00024
F3 0.03661 0.00601 -0.00782
F4 -0.00005 -0.00019 -0.00053
F5 0.02062 0.00977 0.00726
F6 0.00057 -0.00090 0.00015
F7 0.00212 -0.00134 0.00102
F8 0.00153 -0.00237 0.00081
F9 -0.00181 -0.00116 -0.00226
F10 0.00287 0.00354 0.00211
F11 -0.00105 -0.00293 0.00181
F12 0.01445 -0.00547 0.00144
F13 0.00008 0.00004 -0.00269
F14 -0.00032 0.00274 0.00419
F15 0.00115 -0.00122 0.00117
F16 -0.00588 -0.00582 0.00380
F17 0.00046 0.00057 -0.00183
F18 -0.00029 -0.00278 -0.00336
F19 -0.00125 -0.00183 0.00132
F20 -0.00243 -0.00241 0.00173
F21 -0.00098 0.00119 0.00019
F22 0.00156 0.00066 0.00036
F23 0.00050 -0.00428 -0.00240
F24 -0.00038 0.00199 0.00295
Ga1 -0.00162 -0.00198 -0.00032
Ga2 -0.01698 0.01477 -0.00899
Ga3 0.00055 -0.00312 0.00077
Ga4 -0.00107 0.00360 -0.00280
Rh1 -0.22263 -0.01774 0.00372
Rh2 0.00105 -0.00027 0.00079
Rh3 0.00189 0.00181 0.00016
Rh4 0.04256 -0.02127 0.01549
Tl1 0.00565 0.00096 0.00376
Tl2 -0.00122 0.00020 -0.00116
Tl3 0.00144 0.00093 -0.00126
Tl4 0.09528 0.02964 -0.02049
Tl5 0.00548 0.00029 -0.00106
Tl6 0.00116 0.00020 0.00027
Tl7 -0.00095 0.00105 -0.00011
Tl8 -0.00169 -0.00026 0.00114

Rh1 moved by -0.01500 -0.00001 0.00000
F1 -0.02362 0.00222 -0.00150
F2 0.00036 0.00004 0.00042
F3 -0.03690 -0.00630 0.00952
F4 -0.00161 -0.00092 0.00027
F5 -0.02176 -0.00755 -0.00653
F6 0.00059 -0.00128 -0.00078
F7 -0.00180 -0.00031 -0.00406
F8 -0.00188 0.00406 0.00222
F9 -0.00058 -0.00098 -0.00178
F10 -0.00042 -0.00132 0.00203
F11 0.00183 0.00369 -0.00318
F12 -0.01498 0.00423 0.00020
F13 0.00024 0.00107 -0.00022
F14 -0.00001 -0.00391 -0.00131
F15 0.00030 0.00041 0.00000
F16 0.00455 0.00648 -0.00485
F17 -0.00022 0.00166 0.00014
F18 0.00001 0.00058 0.00513
F19 -0.00141 -0.00058 0.00025
F20 0.00527 0.00500 -0.00345
F21 -0.00094 -0.00149 -0.00027
F22 0.00030 -0.00039 -0.00032
F23 0.00035 0.00108 -0.00040
F24 -0.00045 0.00123 -0.00017
Ga1 0.00171 0.00199 0.00038
Ga2 0.01712 -0.01497 0.00913
Ga3 -0.00058 0.00306 -0.00071
Ga4 0.00095 -0.00362 0.00282
Rh1 0.21646 0.01753 -0.00463
Rh2 0.00169 -0.00141 0.00157
Rh3 0.00143 0.00025 0.00032
Rh4 -0.04532 0.02043 -0.01689
Tl1 -0.00321 -0.00149 -0.00419
Tl2 -0.00118 0.00029 0.00153
Tl3 0.00075 0.00163 0.00355
Tl4 -0.08759 -0.02585 0.01573
Tl5 -0.00606 0.00074 0.00086
Tl6 -0.00063 -0.00123 -0.00001
Tl7 -0.00121 -0.00359 -0.00217
Tl8 -0.00156 -0.00046 0.00137

Rh1 moved by -0.00092 0.01497 0.00000
F1 -0.00445 0.06268 0.05483
F2 0.00181 -0.00275 -0.00067
F3 0.00956 0.02127 -0.00301
F4 -0.00107 -0.00334 0.00266
F5 0.00388 0.07605 0.04084
F6 0.00075 -0.00086 -0.00081
F7 -0.00004 0.00221 0.00306
F8 -0.00262 -0.00398 0.00101
F9 -0.00329 -0.00577 -0.00375
F10 0.00551 0.00151 0.00107
F11 -0.00026 -0.00115 0.00139
F12 -0.00776 0.02598 -0.00386
F13 0.00126 -0.00214 -0.00510
F14 0.00038 0.00171 0.00386
F15 0.00106 -0.00114 0.00041
F16 -0.00315 -0.00485 -0.00288
F17 0.00115 -0.00119 -0.00557
F18 -0.00076 -0.00425 -0.00011
F19 -0.00140 -0.00172 0.00083
F20 0.00052 -0.00064 0.00044
F21 0.00181 0.00404 0.00203
F22 -0.00154 -0.00015 -0.00391
F23 0.00039 -0.00219 -0.00168
F24 -0.00058 0.00171 0.00184
Ga1 -0.01003 0.02208 0.01169
Ga2 0.01033 0.01559 -0.02204
Ga3 -0.00146 -0.01064 0.01552
Ga4 -0.00005 0.00257 -0.00126
Rh1 -0.00438 -0.30778 -0.04699
Rh2 0.00196 0.00107 0.00099
Rh3 0.00220 0.00327 0.00262
Rh4 -0.03728 0.07851 -0.03831
Tl1 0.00277 0.00127 0.00369
Tl2 -0.00144 -0.00050 -0.00091
Tl3 0.00134 0.00100 0.00044
Tl4 0.03336 0.03446 -0.01193
Tl5 0.00322 -0.01017 0.00082
Tl6 0.00067 0.00461 -0.00067
Tl7 -0.00106 0.00283 0.00023
Tl8 -0.00131 0.00079 0.00319

Rh1 moved by 0.00092 -0.01497 0.00000
F1 0.00376 -0.06119 -0.05141
F2 -0.00088 0.00286 0.00132
F3 -0.00889 -0.02085 0.00391
F4 -0.00058 0.00222 -0.00291
F5 -0.00584 -0.07750 -0.04487
F6 0.00042 -0.00132 0.00019
F7 0.00041 -0.00384 -0.00607
F8 0.00233 0.00566 0.00201
F9 0.00086 0.00357 -0.00033
F10 -0.00305 0.00067 0.00298
F11 0.00100 0.00186 -0.00270
F12 0.00793 -0.02870 0.00643
F13 -0.00095 0.00325 0.00217
F14 -0.00065 -0.00284 -0.00101
F15 0.00040 0.00030 0.00076
F16 0.00151 0.00585 0.00141
F17 -0.00090 0.00340 0.00384
F18 0.00047 0.00204 0.00190
F19 -0.00126 -0.00066 0.00070
F20 0.00211 0.00303 -0.00202
F21 -0.00372 -0.00427 -0.00204
F22 0.00344 0.00044 0.00394
F23 0.00044 -0.00109 -0.00114
F24 -0.00026 0.00150 0.00093
Ga1 0.00999 -0.02186 -0.01143
Ga2 -0.01058 -0.01572 0.02223
Ga3 0.00143 0.01051 -0.01552
Ga4 0.00011 -0.00254 0.00130
Rh1 0.00333 0.31106 0.04598
Rh2 0.00078 -0.00273 0.00137
Rh3 0.00112 -0.00119 -0.00213
Rh4 0.03244 -0.07784 0.03513
Tl1 -0.00037 -0.00171 -0.00403
Tl2 -0.00095 0.00098 0.00127
Tl3 0.00084 0.00157 0.00187
Tl4 -0.02939 -0.03358 0.00924
Tl5 -0.00366 0.01116 -0.00098
Tl6 -0.00012 -0.00562 0.00092
Tl7 -0.00112 -0.00537 -0.00253
Tl8 -0.00195 -0.00151 -0.00066

Rh1 moved by -0.00150 -0.00392 0.01440
F1 -0.00076 0.04088 0.09825
F2 0.00071 -0.00027 0.00029
F3 -0.01538 -0.00777 0.02205
F4 -0.00105 0.00207 -0.00197
F5 0.00108 0.02409 0.05833
F6 0.00062 -0.00125 -0.00324
F7 -0.00031 0.00075 -0.00794
F8 0.00095 0.00499 0.00562
F9 -0.00247 -0.00548 -0.00273
F10 0.00522 0.00145 0.00783
F11 0.00147 0.00418 -0.00274
F12 0.00466 -0.01954 0.02173
F13 0.00110 -0.00221 -0.00479
F14 0.00063 -0.00167 -0.00283
F15 0.00016 -0.00004 -0.00079
F16 0.00246 -0.00120 -0.00621
F17 0.00098 -0.00069 -0.00397
F18 -0.00143 0.00065 0.00472
F19 -0.00113 -0.00071 -0.00049
F20 0.00323 0.00399 -0.00343
F21 0.00198 0.00197 -0.00052
F22 -0.00170 -0.00155 -0.00286
F23 0.00059 -0.00162 -0.00166
F24 -0.00063 0.00113 -0.00076
Ga1 -0.00974 0.01407 -0.00410
Ga2 -0.00465 -0.02741 0.01443
Ga3 -0.00180 0.00282 0.02468
Ga4 -0.00001 -0.00199 0.00457
Rh1 0.02970 0.03829 -0.31708
Rh2 0.00088 -0.00160 0.00292
Rh3 0.00196 0.00243 0.00308
Rh4 0.02461 -0.05013 0.06197
Tl1 0.00149 0.00327 -0.00666
Tl2 -0.00076 -0.00068 0.00503
Tl3 0.00035 0.00146 0.00555
Tl4 -0.04562 -0.02295 0.02891
Tl5 0.00406 0.00324 0.00448
Tl6 0.00054 -0.00245 -0.00158
Tl7 -0.00090 -0.00080 -0.00165
Tl8 -0.00109 0.00029 0.00356

Rh1 moved by 0.00150 0.00392 -0.01440
F1 -0.00034 -0.03677 -0.09425
F2 0.00021 0.00041 0.00037
F3 0.01530 0.00790 -0.02066
F4 -0.00061 -0.00320 0.00172
F5 -0.00254 -0.02456 -0.05979
F6 0.00054 -0.00094 0.00262
F7 0.00064 -0.00238 0.00489
F8 -0.00129 -0.00334 -0.00264
F9 0.00007 0.00330 -0.00133
F10 -0.00281 0.00077 -0.00376
F11 -0.00072 -0.00348 0.00142
F12 -0.00475 0.01722 -0.01956
F13 -0.00078 0.00333 0.00189
F14 -0.00097 0.00053 0.00570
F15 0.00130 -0.00079 0.00198
F16 -0.00404 0.00221 0.00501
F17 -0.00072 0.00293 0.00229
F18 0.00121 -0.00282 -0.00298
F19 -0.00153 -0.00168 0.00205
F20 -0.00056 -0.00154 0.00185
F21 -0.00389 -0.00231 0.00037
F22 0.00360 0.00185 0.00292
F23 0.00025 -0.00158 -0.00112
F24 -0.00021 0.00210 0.00358
Ga1 0.00973 -0.01414 0.00419
Ga2 0.00455 0.02713 -0.01427
Ga3 0.00183 -0.00298 -0.02494
Ga4 0.00002 0.00200 -0.00460
Rh1 -0.03124 -0.03859 0.31228
Rh2 0.00187 -0.00007 -0.00057
Rh3 0.00135 -0.00037 -0.00262
Rh4 -0.02918 0.05064 -0.06401
Tl1 0.00094 -0.00383 0.00629
Tl2 -0.00163 0.00118 -0.00470
Tl3 0.00182 0.00110 -0.00328
Tl4 0.05060 0.02431 -0.03171
Tl5 -0.00458 -0.00219 -0.00480
Tl6 0.00001 0.00143 0.00186
Tl7 -0.00128 -0.00175 -0.00065
Tl8 -0.00217 -0.00101 -0.00106

Rh3 moved by 0.01500 0.00001 0.00000
F1 -0.00003 -0.00094 -0.00141
F2 0.00034 0.00135 0.00048
F3 0.00086 0.00030 0.00021
F4 -0.00294 0.00008 -0.00011
F5 -0.00023 0.00008 -0.00125
F6 0.00079 -0.00134 -0.00077
F7 -0.00013 -0.00084 -0.00163
F8 -0.00017 0.00080 0.00116
F9 -0.00168 -0.00129 -0.00520
F10 0.00129 0.00080 0.00223
F11 -0.00446 -0.00216 0.00110
F12 -0.00040 -0.00033 0.00056
F13 0.02280 -0.00472 0.00197
F14 -0.00004 -0.00043 0.00153
F15 0.01072 -0.00966 0.00927
F16 0.00044 -0.00064 0.00077
F17 0.02256 0.00838 0.00834
F18 -0.00015 -0.00111 0.00029
F19 0.00215 -0.00684 0.00754
F20 0.00069 0.00233 -0.00178
F21 -0.00149 -0.00071 -0.00007
F22 0.00287 0.00144 0.00167
F23 -0.00084 -0.00136 -0.00061
F24 -0.00166 0.00105 0.00146
Ga1 0.00033 0.00042 0.00119
Ga2 0.00125 -0.00064 0.00056
Ga3 -0.00327 0.00213 -0.00231
Ga4 0.01395 0.00197 -0.00357
Rh1 -0.00114 0.00139 -0.00069
Rh2 0.04542 -0.03228 0.02450
Rh3 -0.22803 0.01480 -0.02219
Rh4 -0.00190 -0.00086 -0.00021
Tl1 0.00149 -0.00011 -0.00032
Tl2 -0.00135 -0.00006 0.00017
Tl3 -0.00115 -0.00012 0.00007
Tl4 0.00176 0.00029 -0.00091
Tl5 -0.00044 0.00104 0.00022
Tl6 -0.00016 -0.00121 0.00012
Tl7 -0.00335 -0.00134 -0.00005
Tl8 0.12530 0.03033 -0.02234

Rh3 moved by -0.01500 -0.00001 0.00000
F1 -0.00088 0.00080 0.00074
F2 0.00056 -0.00126 0.00017
F3 0.00079 0.00082 0.00005
F4 0.00136 -0.00115 -0.00023
F5 -0.00095 0.00212 0.00191
F6 0.00036 -0.00084 0.00015
F7 0.00046 -0.00081 -0.00138
F8 -0.00017 0.00084 0.00185
F9 -0.00076 -0.00091 0.00110
F10 0.00109 0.00138 0.00180
F11 0.00523 0.00286 -0.00241
F12 -0.00035 -0.00040 0.00078
F13 -0.02262 0.00562 -0.00511
F14 -0.00026 -0.00069 0.00136
F15 -0.00912 0.00844 -0.00775
F16 -0.00192 0.00149 -0.00198
F17 -0.02208 -0.00601 -0.00989
F18 -0.00011 -0.00111 0.00143
F19 -0.00537 0.00404 -0.00570
F20 0.00198 0.00004 0.00025
F21 -0.00040 0.00046 0.00001
F22 -0.00095 -0.00113 -0.00156
F23 0.00169 -0.00186 -0.00222
F24 0.00084 0.00220 0.00133
Ga1 -0.00038 -0.00050 -0.00116
Ga2 -0.00121 0.00065 -0.00057
Ga3 0.00336 -0.00214 0.00236
Ga4 -0.01407 -0.00213 0.00372
Rh1 -0.00161 0.00027 -0.00168
Rh2 -0.04249 0.03202 -0.02310
Rh3 0.22461 -0.01602 0.02507
Rh4 -0.00141 -0.00122 -0.00027
Tl1 0.00090 -0.00037 -0.00004
Tl2 -0.00106 0.00055 0.00019
Tl3 0.00334 0.00265 0.00220
Tl4 0.00149 0.00042 -0.00160
Tl5 -0.00010 -0.00001 -0.00049
Tl6 0.00070 0.00020 0.00013
Tl7 0.00119 -0.00120 -0.00221
Tl8 -0.12168 -0.02814 0.02272

Rh3 moved by -0.00092 0.01497 0.00000
F1 0.00105 -0.00186 -0.00363
F2 0.00024 0.00265 0.00305
F3 0.00065 -0.00091 -0.00037
F4 -0.00263 -0.00233 0.00185
F5 -0.00043 -0.00152 -0.00416
F6 -0.00042 -0.00443 -0.00165
F7 0.00024 -0.00370 -0.00330
F8 -0.00084 0.00111 0.00281
F9 0.00229 0.00316 0.00050
F10 -0.00134 0.00091 -0.00167
F11 -0.00065 -0.00728 -0.00054
F12 -0.00059 -0.00203 0.00010
F13 0.00138 0.05666 0.04148
F14 0.00031 -0.00415 0.00114
F15 -0.01167 0.04487 -0.02498
F16 0.00016 -0.00005 0.00204
F17 0.00279 0.07628 0.04056
F18 0.00001 -0.00033 0.00069
F19 -0.00564 0.00441 0.00129
F20 0.00111 -0.00237 0.00337
F21 -0.00247 -0.00365 -0.00143
F22 0.00445 -0.00128 -0.00186
F23 0.00186 0.00179 0.00342
F24 0.00071 -0.00316 0.00008
Ga1 -0.00294 -0.01286 0.01527
Ga2 0.00136 0.00528 -0.00122
Ga3 -0.00699 0.02232 0.01055
Ga4 -0.01236 0.00732 -0.01085
Rh1 -0.00061 0.00307 0.00095
Rh2 -0.02291 0.07950 -0.03522
Rh3 0.03140 -0.28531 -0.03459
Rh4 -0.00147 0.00053 -0.00108
Tl1 0.00225 -0.00091 0.00373
Tl2 -0.00131 0.00523 0.00030
Tl3 0.00341 0.01358 0.00164
Tl4 0.00169 0.00208 -0.00021
Tl5 0.00059 0.00347 0.00159
Tl6 -0.00064 -0.00116 -0.00247
Tl7 -0.00030 -0.00725 -0.00521
Tl8 0.01827 0.01234 -0.00197

Rh3 moved by 0.00092 -0.01497 0.00000
F1 -0.00197 0.00172 0.00294
F2 0.00070 -0.00253 -0.00242
F3 0.00101 0.00205 0.00062
F4 0.00089 0.00116 -0.00208
F5 -0.00075 0.00371 0.00481
F6 0.00157 0.00230 0.00106
F7 0.00009 0.00205 0.00030
F8 0.00051 0.00052 0.00019
F9 -0.00471 -0.00529 -0.00450
F10 0.00374 0.00129 0.00571
F11 0.00129 0.00820 -0.00102
F12 -0.00017 0.00129 0.00123
F13 -0.00068 -0.05361 -0.04070
F14 -0.00061 0.00303 0.00174
F15 0.01452 -0.04853 0.02886
F16 -0.00159 0.00087 -0.00321
F17 -0.00296 -0.07738 -0.04702
F18 -0.00028 -0.00187 0.00104
F19 0.00267 -0.00720 0.00053
F20 0.00154 0.00477 -0.00491
F21 0.00055 0.00338 0.00135
F22 -0.00250 0.00156 0.00191
F23 -0.00104 -0.00500 -0.00619
F24 -0.00156 0.00634 0.00270
Ga1 0.00294 0.01272 -0.01530
Ga2 -0.00142 -0.00525 0.00123
Ga3 0.00698 -0.02216 -0.01031
Ga4 0.01253 -0.00734 0.01077
Rh1 -0.00214 -0.00141 -0.00330
Rh2 0.02423 -0.07824 0.03500
Rh3 -0.02763 0.28964 0.03544
Rh4 -0.00185 -0.00260 0.00060
Tl1 0.00014 0.00043 -0.00407
Tl2 -0.00108 -0.00473 0.00004
Tl3 -0.00126 -0.01110 0.00064
Tl4 0.00156 -0.00136 -0.00229
Tl5 -0.00113 -0.00244 -0.00184
Tl6 0.00119 0.00017 0.00273
Tl7 -0.00192 0.00468 0.00297
Tl8 -0.02142 -0.01381 0.00474

Rh3 moved by -0.00150 -0.00392 0.01440
F1 0.00108 -0.00277 -0.00408
F2 0.00103 -0.00042 -0.00293
F3 0.00109 0.00092 -0.00195
F4 0.00151 0.00164 -0.00155
F5 -0.00014 -0.00106 -0.00286
F6 0.00013 0.00089 0.00351
F7 -0.00025 -0.00032 -0.00050
F8 0.00038 -0.00029 -0.00252
F9 0.00104 0.00258 0.00031
F10 -0.00075 -0.00112 -0.00182
F11 0.00124 0.00430 -0.00874
F12 -0.00051 0.00009 -0.00095
F13 0.00969 0.02903 0.07871
F14 0.00010 -0.00119 0.00170
F15 0.01354 -0.03730 0.04052
F16 -0.00154 0.00305 -0.00135
F17 0.00181 0.02343 0.05971
F18 0.00028 -0.00057 -0.00273
F19 0.00099 -0.00228 0.00606
F20 0.00169 0.00524 -0.00411
F21 -0.00260 -0.00408 0.00066
F22 0.00376 -0.00058 0.00289
F23 -0.00072 -0.00261 -0.00494
F24 -0.00135 0.00754 0.00483
Ga1 -0.00482 0.00117 0.02575
Ga2 -0.00108 -0.00176 0.00493
Ga3 -0.00814 0.01422 -0.00365
Ga4 0.01092 -0.01079 0.00710
Rh1 -0.00168 0.00246 0.00167
Rh2 0.01747 -0.05084 0.06203
Rh3 -0.00317 0.03949 -0.28250
Rh4 -0.00165 -0.00227 0.00157
Tl1 0.00208 0.00140 0.00340
Tl2 -0.00034 -0.00208 -0.00362
Tl3 -0.00017 -0.00380 -0.00601
Tl4 0.00239 0.00042 0.00165
Tl5 0.00105 0.00299 0.00042
Tl6 0.00074 -0.00218 0.00479
Tl7 -0.00437 -0.00232 0.00937
Tl8 -0.04074 -0.01021 0.01524

Rh3 moved by 0.00150 0.00392 -0.01440
F1 -0.00199 0.00263 0.00340
F2 -0.00014 0.00056 0.00355
F3 0.00057 0.00021 0.00221
F4 -0.00326 -0.00277 0.00130
F5 -0.00103 0.00328 0.00353
F6 0.00104 -0.00305 -0.00418
F7 0.00059 -0.00133 -0.00249
F8 -0.00071 0.00192 0.00551
F9 -0.00342 -0.00482 -0.00451
F10 0.00315 0.00333 0.00586
F11 -0.00060 -0.00330 0.00734
F12 -0.00025 -0.00082 0.00230
F13 -0.00878 -0.02446 -0.07794
F14 -0.00040 0.00008 0.00119
F15 -0.01069 0.03354 -0.03736
F16 0.00010 -0.00223 0.00018
F17 -0.00177 -0.02412 -0.06393
F18 -0.00055 -0.00164 0.00447
F19 -0.00406 -0.00048 -0.00418
F20 0.00097 -0.00285 0.00255
F21 0.00070 0.00381 -0.00073
F22 -0.00188 0.00089 -0.00284
F23 0.00155 -0.00059 0.00217
F24 0.00049 -0.00434 -0.00205
Ga1 0.00487 -0.00134 -0.02598
Ga2 0.00102 0.00178 -0.00494
Ga3 0.00813 -0.01429 0.00376
Ga4 -0.01079 0.01082 -0.00708
Rh1 -0.00107 -0.00080 -0.00403
Rh2 -0.01582 0.05166 -0.06134
Rh3 0.00522 -0.03705 0.28105
Rh4 -0.00166 0.00020 -0.00205
Tl1 0.00031 -0.00189 -0.00378
Tl2 -0.00205 0.00259 0.00399
Tl3 0.00232 0.00631 0.00829
Tl4 0.00086 0.00029 -0.00416
Tl5 -0.00158 -0.00197 -0.00069
Tl6 -0.00018 0.00118 -0.00453
Tl7 0.00216 -0.00022 -0.01161
Tl8 0.03863 0.00929 -0.01226

Tl1 moved by 0.01500 0.00001 0.00000
F1 -0.00056 -0.00009 -0.00030
F2 0.00068 0.00026 0.00040
F3 0.00204 0.00074 0.00358
F4 -0.00150 -0.00062 -0.00070
F5 0.00669 -0.00025 -0.00026
F6 -0.00021 -0.00130 -0.00010
F7 -0.00030 -0.00083 -0.00134
F8 0.00028 0.00005 0.00058
F9 -0.00137 -0.00126 -0.00156
F10 0.00136 0.00111 0.00233
F11 0.00134 0.00073 -0.00169
F12 -0.00252 -0.00048 0.00039
F13 -0.00164 0.00058 -0.00219
F14 -0.00067 -0.00218 0.00107
F15 0.00087 -0.00036 0.00081
F16 -0.00130 0.00057 -0.00134
F17 0.00012 0.00089 -0.00097
F18 -0.00018 -0.00099 0.00106
F19 -0.00143 -0.00085 0.00105
F20 0.00147 0.00202 -0.00108
F21 -0.00200 0.00079 -0.00114
F22 0.00357 0.00002 -0.00662
F23 -0.00065 -0.00253 -0.00137
F24 -0.00039 0.00161 0.00126
Ga1 0.00014 -0.00037 -0.00017
Ga2 0.00627 0.00264 0.00606
Ga3 0.01776 0.00231 -0.00192
Ga4 0.00002 -0.00164 -0.00061
Rh1 0.00304 0.00279 0.00019
Rh2 0.00135 -0.00108 0.00156
Rh3 0.00195 0.00210 0.00148
Rh4 -0.00180 -0.00113 0.00059
Tl1 -0.03418 -0.00228 0.00575
Tl2 -0.00197 0.00068 0.00056
Tl3 0.00113 0.00130 0.00124
Tl4 -0.00051 -0.00246 -0.00224
Tl5 -0.00115 0.00029 -0.00043
Tl6 -0.00182 0.00054 -0.00126
Tl7 0.00857 -0.00040 -0.00246
Tl8 -0.00251 -0.00093 -0.00020

Tl1 moved by -0.01500 -0.00001 0.00000
F1 -0.00036 -0.00008 -0.00042
F2 0.00026 -0.00014 0.00027
F3 -0.00029 0.00046 -0.00315
F4 -0.00016 -0.00049 0.00045
F5 -0.00768 0.00259 0.00082
F6 0.00139 -0.00088 -0.00053
F7 0.00065 -0.00082 -0.00167
F8 -0.00043 0.00151 0.00257
F9 -0.00106 -0.00097 -0.00248
F10 0.00106 0.00107 0.00171
F11 -0.00058 0.00000 0.00036
F12 0.00171 -0.00023 0.00100
F13 0.00188 0.00057 -0.00072
F14 0.00039 0.00105 0.00186
F15 0.00056 -0.00048 0.00037
F16 -0.00011 0.00022 0.00018
F17 0.00015 0.00132 -0.00076
F18 -0.00008 -0.00125 0.00064
F19 -0.00122 -0.00156 0.00049
F20 0.00116 0.00034 -0.00048
F21 0.00001 -0.00108 0.00111
F22 -0.00145 0.00038 0.00634
F23 0.00148 -0.00087 -0.00151
F24 -0.00045 0.00161 0.00154
Ga1 -0.00015 0.00041 0.00019
Ga2 -0.00633 -0.00264 -0.00597
Ga3 -0.01784 -0.00217 0.00142
Ga4 -0.00003 0.00178 0.00071
Rh1 -0.00582 -0.00090 -0.00231
Rh2 0.00139 -0.00059 0.00079
Rh3 0.00136 -0.00005 -0.00101
Rh4 -0.00151 -0.00089 -0.00109
Tl1 0.03616 0.00152 -0.00576
Tl2 -0.00043 -0.00020 -0.00020
Tl3 0.00105 0.00126 0.00104
Tl4 0.00381 0.00312 -0.00029
Tl5 0.00062 0.00073 0.00018
Tl6 0.00241 -0.00151 0.00145
Tl7 -0.01079 -0.00237 0.00011
Tl8 -0.00073 0.00021 0.00273

Tl1 moved by -0.00092 0.01497 0.00000
F1 0.00005 -0.00217 -0.00238
F2 0.00126 -0.00126 0.00101
F3 0.00101 0.00513 0.00092
F4 -0.00105 0.00064 0.00158
F5 -0.00059 0.00304 -0.00001
F6 0.00096 0.00002 0.00207
F7 0.00036 -0.00018 -0.00242
F8 -0.00120 0.00621 0.00433
F9 -0.00236 -0.00362 -0.00149
F10 0.00035 -0.00044 0.00028
F11 0.00047 0.00260 0.00072
F12 0.00034 0.00251 0.00028
F13 -0.00055 0.00461 -0.00065
F14 -0.00002 -0.00148 0.00275
F15 -0.00079 -0.00195 -0.00275
F16 0.00145 -0.00560 0.00008
F17 0.00001 0.00021 -0.00169
F18 -0.00044 -0.00437 -0.00064
F19 -0.00013 -0.00143 -0.00257
F20 -0.00064 -0.00555 0.00140
F21 0.00014 0.00052 0.00220
F22 0.00272 0.00352 -0.00176
F23 -0.00140 0.00566 -0.00146
F24 -0.00052 0.00013 0.00058
Ga1 0.00048 0.00504 0.00225
Ga2 -0.00070 -0.01089 -0.00149
Ga3 -0.00166 -0.00546 -0.01017
Ga4 0.00016 0.01455 0.00954
Rh1 -0.00047 0.00226 0.00300
Rh2 0.00133 -0.00155 -0.00002
Rh3 0.00177 0.00033 0.00171
Rh4 -0.00196 0.00393 -0.00140
Tl1 0.00147 -0.04377 0.00119
Tl2 -0.00071 0.00028 -0.00303
Tl3 0.00128 0.00350 0.00175
Tl4 0.00041 0.01555 0.00082
Tl5 -0.00061 0.00074 0.00217
Tl6 0.00323 0.00506 -0.00926
Tl7 -0.00179 0.00527 0.00116
Tl8 -0.00171 -0.00155 0.00142

Tl1 moved by 0.00092 -0.01497 0.00000
F1 -0.00098 0.00205 0.00172
F2 -0.00033 0.00139 -0.00036
F3 0.00074 -0.00396 -0.00052
F4 -0.00060 -0.00178 -0.00185
F5 -0.00053 -0.00082 0.00063
F6 0.00021 -0.00220 -0.00273
F7 -0.00003 -0.00146 -0.00057
F8 0.00095 -0.00466 -0.00126
F9 -0.00006 0.00143 -0.00256
F10 0.00206 0.00263 0.00377
F11 0.00028 -0.00189 -0.00206
F12 -0.00111 -0.00325 0.00108
F13 0.00085 -0.00353 -0.00228
F14 -0.00029 0.00040 0.00016
F15 0.00229 0.00112 0.00399
F16 -0.00295 0.00647 -0.00127
F17 0.00026 0.00200 -0.00004
F18 0.00017 0.00216 0.00236
F19 -0.00256 -0.00099 0.00419
F20 0.00332 0.00801 -0.00298
F21 -0.00207 -0.00068 -0.00234
F22 -0.00081 -0.00329 0.00181
F23 0.00237 -0.00986 -0.00166
F24 -0.00032 0.00312 0.00224
Ga1 -0.00047 -0.00506 -0.00223
Ga2 0.00069 0.01096 0.00143
Ga3 0.00156 0.00529 0.01024
Ga4 -0.00016 -0.01475 -0.00975
Rh1 -0.00237 -0.00064 -0.00534
Rh2 0.00141 -0.00010 0.00238
Rh3 0.00155 0.00179 -0.00123
Rh4 -0.00136 -0.00601 0.00093
Tl1 0.00089 0.04419 -0.00154
Tl2 -0.00168 0.00020 0.00339
Tl3 0.00089 -0.00096 0.00051
Tl4 0.00279 -0.01442 -0.00324
Tl5 0.00007 0.00026 -0.00245
Tl6 -0.00274 -0.00617 0.00974
Tl7 -0.00039 -0.00786 -0.00346
Tl8 -0.00154 0.00086 0.00112

Tl1 moved by -0.00150 -0.00392 0.01440
F1 -0.00063 0.00003 0.00032
F2 0.00006 -0.00022 -0.00275
F3 -0.00057 -0.00142 0.00250
F4 -0.00006 0.00188 -0.00534
F5 -0.00089 0.00178 0.00853
F6 0.00141 0.00006 -0.00570
F7 -0.00050 -0.00153 -0.00610
F8 0.00015 0.00209 0.00189
F9 -0.00037 0.00079 -0.00561
F10 0.00121 0.00089 0.00203
F11 0.00101 0.00271 -0.00561
F12 0.00006 -0.00319 0.00097
F13 0.00093 -0.00361 -0.00349
F14 -0.00062 0.00601 0.00421
F15 0.00023 -0.00087 0.00147
F16 0.00026 -0.00042 0.00057
F17 0.00011 -0.00012 -0.00358
F18 0.00011 -0.00044 0.00167
F19 -0.00120 -0.00269 0.00090
F20 0.00082 0.00017 0.00056
F21 -0.00199 0.00274 0.00056
F22 -0.00113 0.00132 0.01371
F23 0.00127 -0.00368 0.00071
F24 -0.00051 0.00206 0.00128
Ga1 -0.00064 -0.00016 0.00223
Ga2 0.00254 -0.00190 0.01647
Ga3 -0.00912 -0.01340 0.00266
Ga4 -0.00007 0.00326 -0.00144
Rh1 0.00168 0.00419 -0.00747
Rh2 0.00010 -0.00174 0.00586
Rh3 0.00146 0.00483 0.00430
Rh4 -0.00157 -0.00218 -0.00379
Tl1 0.01030 0.01305 -0.03759
Tl2 -0.00087 -0.00286 0.00681
Tl3 0.00094 0.00104 0.00225
Tl4 0.00124 -0.00119 -0.00730
Tl5 -0.00090 0.00341 0.00377
Tl6 -0.00271 -0.01166 0.00911
Tl7 -0.00116 -0.00105 -0.00863
Tl8 -0.00040 0.00201 0.00906

Tl1 moved by 0.00150 0.00392 -0.01440
F1 -0.00030 -0.00014 -0.00094
F2 0.00087 0.00037 0.00343
F3 0.00232 0.00262 -0.00203
F4 -0.00160 -0.00300 0.00509
F5 -0.00028 0.00048 -0.00800
F6 -0.00026 -0.00226 0.00511
F7 0.00084 -0.00013 0.00308
F8 -0.00033 -0.00050 0.00131
F9 -0.00204 -0.00297 0.00159
F10 0.00120 0.00129 0.00205
F11 -0.00027 -0.00197 0.00427
F12 -0.00092 0.00248 0.00056
F13 -0.00071 0.00474 0.00048
F14 0.00032 -0.00720 -0.00137
F15 0.00120 0.00005 -0.00034
F16 -0.00172 0.00121 -0.00180
F17 0.00015 0.00235 0.00187
F18 -0.00038 -0.00178 0.00008
F19 -0.00145 0.00032 0.00061
F20 0.00183 0.00220 -0.00214
F21 0.00008 -0.00295 -0.00075
F22 0.00364 -0.00090 -0.01504
F23 -0.00043 0.00038 -0.00360
F24 -0.00033 0.00114 0.00149
Ga1 0.00065 0.00013 -0.00229
Ga2 -0.00249 0.00190 -0.01641
Ga3 0.00935 0.01355 -0.00248
Ga4 0.00007 -0.00319 0.00162
Rh1 -0.00443 -0.00252 0.00500
Rh2 0.00265 0.00007 -0.00353
Rh3 0.00186 -0.00279 -0.00382
Rh4 -0.00174 0.00014 0.00334
Tl1 -0.00876 -0.01370 0.03822
Tl2 -0.00153 0.00340 -0.00649
Tl3 0.00124 0.00153 0.00007
Tl4 0.00201 0.00181 0.00481
Tl5 0.00035 -0.00236 -0.00404
Tl6 0.00320 0.01040 -0.00876
Tl7 -0.00100 -0.00143 0.00639
Tl8 -0.00286 -0.00277 -0.00663

Tl3 moved by 0.01500 0.00001 0.00000
F1 -0.00093 0.00023 0.00020
F2 0.00045 0.00016 0.00058
F3 0.00129 0.00004 0.00096
F4 -0.00116 0.00019 -0.00043
F5 -0.00041 0.00076 0.00040
F6 0.00028 -0.00199 -0.00094
F7 0.00216 -0.00086 -0.00464
F8 -0.00016 0.00077 0.00165
F9 -0.00126 -0.00111 -0.00184
F10 0.00161 0.00148 0.00212
F11 0.00124 0.00025 -0.00052
F12 -0.00127 -0.00126 0.00152
F13 0.00035 0.00024 -0.00179
F14 0.00068 -0.00153 0.00185
F15 0.00515 0.00511 0.00329
F16 -0.00191 0.00037 -0.00170
F17 0.00113 0.00068 -0.00066
F18 0.00002 -0.00070 0.00144
F19 -0.00451 0.00073 0.00141
F20 0.00075 0.00166 -0.00410
F21 -0.00071 0.00061 -0.00010
F22 0.00069 -0.00028 -0.00030
F23 -0.00067 -0.00153 -0.00149
F24 0.01032 0.00177 0.00023
Ga1 -0.00018 -0.00003 -0.00165
Ga2 -0.00057 -0.00239 -0.00390
Ga3 -0.00226 0.00208 0.00095
Ga4 0.02597 0.00546 0.00803
Rh1 -0.00103 0.00110 -0.00183
Rh2 0.00151 -0.00078 0.00141
Rh3 -0.00057 0.00322 -0.00071
Rh4 -0.00393 -0.00039 -0.00371
Tl1 0.00123 -0.00004 -0.00027
Tl2 0.00847 -0.00003 0.00102
Tl3 -0.04612 -0.01101 -0.00278
Tl4 0.00241 -0.00031 -0.00061
Tl5 0.00557 0.00094 0.00606
Tl6 0.00024 -0.00058 -0.00008
Tl7 -0.00286 -0.00228 -0.00096
Tl8 -0.00101 -0.00081 0.00190

Tl3 moved by -0.01500 -0.00001 0.00000
F1 0.00000 -0.00036 -0.00089
F2 0.00047 -0.00002 0.00008
F3 0.00035 0.00110 -0.00071
F4 -0.00048 -0.00134 0.00020
F5 -0.00075 0.00142 0.00023
F6 0.00088 -0.00027 0.00030
F7 -0.00178 -0.00089 0.00140
F8 -0.00018 0.00087 0.00135
F9 -0.00114 -0.00107 -0.00221
F10 0.00080 0.00069 0.00193
F11 -0.00050 0.00047 -0.00081
F12 0.00053 0.00052 -0.00021
F13 -0.00005 0.00088 -0.00109
F14 -0.00100 0.00038 0.00110
F15 -0.00353 -0.00573 -0.00197
F16 0.00032 0.00050 0.00053
F17 -0.00085 0.00160 -0.00109
F18 -0.00029 -0.00151 0.00029
F19 0.00177 -0.00323 0.00017
F20 0.00201 0.00077 0.00246
F21 -0.00116 -0.00088 0.00005
F22 0.00120 0.00055 0.00034
F23 0.00151 -0.00172 -0.00133
F24 -0.01005 0.00159 0.00274
Ga1 0.00018 0.00000 0.00170
Ga2 0.00058 0.00244 0.00396
Ga3 0.00224 -0.00201 -0.00099
Ga4 -0.02602 -0.00486 -0.00741
Rh1 -0.00172 0.00056 -0.00051
Rh2 0.00124 -0.00086 0.00096
Rh3 0.00392 -0.00120 0.00116
Rh4 0.00061 -0.00173 0.00321
Tl1 0.00116 -0.00045 -0.00008
Tl2 -0.01089 0.00017 -0.00077
Tl3 0.04711 0.01311 0.00470
Tl4 0.00085 0.00101 -0.00187
Tl5 -0.00610 0.00009 -0.00654
Tl6 0.00031 -0.00044 0.00035
Tl7 0.00070 -0.00026 -0.00132
Tl8 -0.00226 0.00011 0.00059

Tl3 moved by -0.00092 0.01497 0.00000
F1 -0.00163 0.00169 0.00008
F2 0.00065 -0.00039 0.00058
F3 0.00037 0.00061 -0.00149
F4 -0.00187 -0.00392 -0.00013
F5 -0.00061 -0.00011 0.00133
F6 0.00012 -0.00516 -0.00214
F7 -0.00113 -0.00164 -0.00167
F8 0.00005 -0.00068 -0.00026
F9 -0.00174 -0.00135 -0.00093
F10 0.00268 0.00313 0.00261
F11 -0.00001 -0.00347 -0.00125
F12 0.00034 -0.00093 -0.00114
F13 0.00096 -0.00283 -0.00284
F14 0.00104 0.00204 0.00168
F15 0.00707 0.01342 0.00807
F16 -0.00204 0.00372 0.00048
F17 0.00022 0.00168 -0.00045
F18 0.00008 0.00045 0.00197
F19 -0.00090 -0.00340 0.00139
F20 0.00178 0.00546 -0.00316
F21 -0.00017 -0.00223 0.00201
F22 0.00017 -0.00271 0.00019
F23 -0.00017 -0.00359 -0.00469
F24 -0.00104 0.00807 0.00487
Ga1 0.00024 -0.00096 -0.00654
Ga2 0.00097 0.00635 0.00720
Ga3 -0.00111 0.01215 -0.00383
Ga4 0.00563 -0.00813 0.01008
Rh1 -0.00174 0.00051 -0.00106
Rh2 0.00369 0.00340 0.00303
Rh3 0.00040 0.01323 -0.00178
Rh4 -0.00158 -0.00702 -0.00276
Tl1 0.00121 0.00198 0.00019
Tl2 -0.00083 0.00690 0.00221
Tl3 -0.00831 -0.03685 -0.01485
Tl4 0.00194 -0.00092 -0.00208
Tl5 -0.00151 -0.00399 0.00023
Tl6 0.00022 0.00060 0.00065
Tl7 -0.00200 0.00168 0.00426
Tl8 -0.00144 0.00324 -0.00003

Tl3 moved by 0.00092 -0.01497 0.00000
F1 0.00068 -0.00179 -0.00075
F2 0.00027 0.00055 0.00012
F3 0.00129 0.00050 0.00173
F4 0.00021 0.00275 -0.00011
F5 -0.00056 0.00229 -0.00073
F6 0.00104 0.00288 0.00149
F7 0.00151 -0.00009 -0.00150
F8 -0.00039 0.00231 0.00327
F9 -0.00067 -0.00082 -0.00310
F10 -0.00025 -0.00091 0.00144
F11 0.00076 0.00416 -0.00006
F12 -0.00110 0.00017 0.00245
F13 -0.00066 0.00394 -0.00009
F14 -0.00139 -0.00335 0.00138
F15 -0.00509 -0.01327 -0.00633
F16 0.00057 -0.00287 -0.00159
F17 0.00007 0.00075 -0.00140
F18 -0.00035 -0.00265 -0.00024
F19 -0.00180 0.00115 0.00018
F20 0.00088 -0.00302 0.00164
F21 -0.00177 0.00194 -0.00208
F22 0.00175 0.00299 -0.00015
F23 0.00100 0.00037 0.00187
F24 0.00014 -0.00481 -0.00202
Ga1 -0.00023 0.00090 0.00647
Ga2 -0.00094 -0.00625 -0.00720
Ga3 0.00111 -0.01222 0.00398
Ga4 -0.00555 0.00777 -0.01006
Rh1 -0.00100 0.00116 -0.00128
Rh2 -0.00092 -0.00507 -0.00073
Rh3 0.00291 -0.01101 0.00224
Rh4 -0.00174 0.00499 0.00226
Tl1 0.00118 -0.00246 -0.00052
Tl2 -0.00161 -0.00637 -0.00188
Tl3 0.01001 0.03854 0.01648
Tl4 0.00132 0.00166 -0.00042
Tl5 0.00100 0.00500 -0.00037
Tl6 0.00032 -0.00161 -0.00040
Tl7 -0.00019 -0.00424 -0.00650
Tl8 -0.00181 -0.00394 0.00252

Tl3 moved by -0.00150 -0.00392 0.01440
F1 -0.00001 -0.00093 -0.00482
F2 -0.00008 0.00111 -0.00052
F3 0.00196 0.00217 -0.00483
F4 0.00018 -0.00280 -0.00041
F5 -0.00075 0.00170 -0.00010
F6 0.00046 -0.00159 0.00254
F7 -0.00356 -0.00235 0.00109
F8 -0.00016 -0.00005 -0.00074
F9 -0.00037 0.00019 -0.00331
F10 0.00092 0.00186 -0.00181
F11 -0.00113 -0.00247 -0.00169
F12 0.00032 0.00085 -0.00388
F13 -0.00017 0.00203 0.00107
F14 -0.00281 -0.00363 0.00569
F15 0.00166 -0.00062 0.00437
F16 -0.00330 0.00274 0.00544
F17 0.00014 0.00469 -0.00081
F18 -0.00008 -0.00180 -0.00259
F19 -0.00165 -0.00398 0.00491
F20 0.00038 0.00116 -0.00312
F21 -0.00247 0.00162 0.00167
F22 0.00171 0.00121 0.00156
F23 0.00073 -0.00413 -0.00215
F24 0.00310 0.00382 0.00857
Ga1 -0.00103 -0.00329 0.00966
Ga2 0.00102 0.00748 0.01199
Ga3 0.00199 -0.00856 -0.00380
Ga4 -0.00357 0.01065 -0.00755
Rh1 -0.00363 0.00005 0.00282
Rh2 0.00174 -0.00056 0.00066
Rh3 0.00123 -0.00201 -0.00622
Rh4 -0.00036 -0.00341 0.01044
Tl1 0.00128 -0.00026 0.00099
Tl2 -0.00366 0.00072 -0.00750
Tl3 0.00549 -0.00267 -0.03584
Tl4 0.00172 -0.00115 0.00258
Tl5 0.00518 -0.00040 0.01203
Tl6 0.00029 -0.00014 0.00236
Tl7 -0.00047 0.00327 0.00147
Tl8 -0.00225 -0.00052 -0.00022

Tl3 moved by 0.00150 0.00392 -0.01440
F1 -0.00095 0.00080 0.00416
F2 0.00102 -0.00100 0.00115
F3 -0.00029 -0.00102 0.00509
F4 -0.00184 0.00170 0.00013
F5 -0.00041 0.00050 0.00075
F6 0.00070 -0.00063 -0.00316
F7 0.00413 0.00046 -0.00451
F8 -0.00018 0.00171 0.00375
F9 -0.00206 -0.00239 -0.00076
F10 0.00151 0.00033 0.00585
F11 0.00191 0.00323 0.00034
F12 -0.00109 -0.00157 0.00520
F13 0.00047 -0.00090 -0.00396
F14 0.00237 0.00219 -0.00248
F15 -0.00017 -0.00013 -0.00314
F16 0.00161 -0.00171 -0.00612
F17 0.00014 -0.00238 -0.00104
F18 -0.00019 -0.00044 0.00429
F19 -0.00102 0.00165 -0.00332
F20 0.00229 0.00121 0.00167
F21 0.00056 -0.00189 -0.00168
F22 0.00020 -0.00092 -0.00148
F23 0.00012 0.00090 -0.00061
F24 -0.00387 -0.00058 -0.00577
Ga1 0.00103 0.00336 -0.00967
Ga2 -0.00103 -0.00759 -0.01204
Ga3 -0.00196 0.00846 0.00371
Ga4 0.00337 -0.01060 0.00715
Rh1 0.00087 0.00159 -0.00518
Rh2 0.00100 -0.00111 0.00173
Rh3 0.00210 0.00401 0.00680
Rh4 -0.00293 0.00134 -0.01076
Tl1 0.00112 -0.00025 -0.00137
Tl2 0.00126 -0.00012 0.00789
Tl3 -0.00295 0.00541 0.03807
Tl4 0.00152 0.00186 -0.00509
Tl5 -0.00592 0.00141 -0.01245
Tl6 0.00025 -0.00088 -0.00209
Tl7 -0.00168 -0.00579 -0.00379
Tl8 -0.00100 -0.00022 0.00276

Tl4 moved by 0.01500 0.00001 0.00000
F1 -0.00066 0.00153 -0.00045
F2 0.00071 -0.00125 -0.00051
F3 -0.00101 0.00334 -0.00117
F4 -0.00088 -0.00042 -0.00032
F5 -0.00046 0.00094 -0.00019
F6 0.00011 -0.00118 -0.00091
F7 0.00016 -0.00080 -0.00196
F8 -0.00013 0.00119 0.00206
F9 -0.00154 -0.00100 -0.00204
F10 0.00164 0.00299 0.00446
F11 0.00060 0.00088 -0.00108
F12 -0.00055 0.00184 -0.00047
F13 0.00013 -0.00051 -0.00195
F14 0.00006 0.00125 0.00116
F15 -0.00003 0.00057 -0.00049
F16 0.00049 0.00239 -0.00230
F17 -0.00033 0.00093 -0.00195
F18 -0.00088 -0.00211 0.00015
F19 -0.00114 -0.00103 0.00055
F20 0.00335 -0.00181 0.00073
F21 -0.00185 -0.00104 -0.00151
F22 0.00092 0.00059 0.00001
F23 0.00091 -0.00079 -0.00111
F24 0.00004 0.00133 0.00031
Ga1 0.00718 0.00152 0.00416
Ga2 0.00094 -0.00115 0.00057
Ga3 0.00668 0.00013 0.00199
Ga4 -0.00455 -0.00259 0.00293
Rh1 0.08787 0.03631 -0.03057
Rh2 0.00131 -0.00051 0.00182
Rh3 0.00180 0.00111 0.00107
Rh4 0.12529 0.02794 -0.02244
Tl1 -0.00098 -0.00153 -0.00116
Tl2 -0.00209 0.00010 0.00134
Tl3 0.00187 0.00164 0.00142
Tl4 -0.22050 -0.06856 0.04752
Tl5 -0.00237 -0.00049 0.00059
Tl6 0.00008 -0.00045 -0.00020
Tl7 -0.00046 -0.00104 -0.00167
Tl8 -0.00169 -0.00027 0.00160

Tl4 moved by -0.01500 -0.00001 0.00000
F1 -0.00025 -0.00167 -0.00021
F2 0.00023 0.00139 0.00117
F3 0.00259 -0.00231 0.00153
F4 -0.00077 -0.00070 0.00006
F5 -0.00070 0.00126 0.00083
F6 0.00104 -0.00101 0.00028
F7 0.00018 -0.00085 -0.00105
F8 -0.00020 0.00046 0.00096
F9 -0.00089 -0.00120 -0.00202
F10 0.00083 -0.00078 -0.00037
F11 0.00016 -0.00016 -0.00025
F12 -0.00022 -0.00249 0.00176
F13 0.00016 0.00163 -0.00095
F14 -0.00038 -0.00236 0.00172
F15 0.00147 -0.00139 0.00166
F16 -0.00191 -0.00165 0.00117
F17 0.00061 0.00129 0.00023
F18 0.00060 -0.00009 0.00158
F19 -0.00152 -0.00137 0.00102
F20 -0.00061 0.00449 -0.00251
F21 -0.00012 0.00074 0.00144
F22 0.00101 -0.00030 0.00005
F23 -0.00006 -0.00245 -0.00170
F24 -0.00087 0.00189 0.00247
Ga1 -0.00725 -0.00148 -0.00403
Ga2 -0.00098 0.00114 -0.00056
Ga3 -0.00661 -0.00020 -0.00209
Ga4 0.00446 0.00255 -0.00288
Rh1 -0.09498 -0.03787 0.03057
Rh2 0.00144 -0.00115 0.00053
Rh3 0.00152 0.00096 -0.00059
Rh4 -0.12169 -0.02703 0.01970
Tl1 0.00334 0.00109 0.00081
Tl2 -0.00031 0.00039 -0.00097
Tl3 0.00032 0.00092 0.00086
Tl4 0.22128 0.06928 -0.05006
Tl5 0.00186 0.00153 -0.00087
Tl6 0.00047 -0.00057 0.00045
Tl7 -0.00170 -0.00149 -0.00062
Tl8 -0.00156 -0.00045 0.00091

Tl4 moved by -0.00092 0.01497 0.00000
F1 -0.00281 0.00086 0.00134
F2 0.00088 -0.00140 -0.00089
F3 0.00726 -0.00150 -0.00090
F4 -0.00058 -0.00126 -0.00011
F5 0.00082 0.00174 -0.00126
F6 0.00018 -0.00154 -0.00246
F7 0.00021 -0.00032 -0.00027
F8 0.00041 -0.00105 0.00177
F9 -0.00129 -0.00202 -0.00295
F10 0.00113 0.00492 0.00607
F11 -0.00008 -0.00065 -0.00051
F12 0.00013 -0.00025 0.00139
F13 0.00015 -0.00184 -0.00293
F14 -0.00310 0.00014 0.00278
F15 0.00218 -0.00256 0.00265
F16 -0.00162 0.00177 -0.00248
F17 -0.00015 0.00084 -0.00216
F18 0.00236 0.00213 0.00246
F19 -0.00173 -0.00216 0.00148
F20 0.00004 0.01256 -0.00631
F21 -0.00206 0.00100 0.00079
F22 0.00136 -0.00047 -0.00187
F23 0.00003 -0.00733 -0.00286
F24 -0.00086 0.00283 0.00450
Ga1 0.00390 -0.00013 0.00438
Ga2 -0.00054 0.00266 -0.00265
Ga3 0.00354 0.00198 0.00477
Ga4 0.00594 0.01057 -0.01000
Rh1 0.02023 0.03426 -0.01118
Rh2 0.00148 0.00030 0.00214
Rh3 0.00158 0.00274 0.00071
Rh4 0.02009 0.01177 -0.00192
Tl1 -0.00142 0.01444 0.00202
Tl2 -0.00171 -0.00098 0.00220
Tl3 0.00038 -0.00009 -0.00087
Tl4 -0.05310 -0.08568 0.01274
Tl5 -0.00046 -0.00174 -0.00254
Tl6 0.00036 0.00259 0.00086
Tl7 -0.00159 0.00227 -0.00035
Tl8 -0.00154 0.00057 0.00243

Tl4 moved by 0.00092 -0.01497 0.00000
F1 0.00191 -0.00097 -0.00197
F2 0.00004 0.00157 0.00155
F3 -0.00572 0.00253 0.00126
F4 -0.00106 0.00013 -0.00016
F5 -0.00203 0.00037 0.00187
F6 0.00099 -0.00066 0.00182
F7 0.00013 -0.00134 -0.00275
F8 -0.00076 0.00269 0.00122
F9 -0.00110 -0.00014 -0.00110
F10 0.00136 -0.00272 -0.00191
F11 0.00083 0.00136 -0.00083
F12 -0.00087 -0.00055 -0.00004
F13 0.00015 0.00296 0.00005
F14 0.00282 -0.00130 0.00005
F15 -0.00071 0.00173 -0.00145
F16 0.00013 -0.00086 0.00125
F17 0.00042 0.00139 0.00048
F18 -0.00258 -0.00425 -0.00066
F19 -0.00094 -0.00024 0.00010
F20 0.00233 -0.00924 0.00406
F21 0.00012 -0.00131 -0.00091
F22 0.00052 0.00073 0.00196
F23 0.00080 0.00411 0.00009
F24 0.00002 0.00041 -0.00168
Ga1 -0.00394 0.00001 -0.00441
Ga2 0.00055 -0.00262 0.00268
Ga3 -0.00356 -0.00190 -0.00480
Ga4 -0.00590 -0.01050 0.00983
Rh1 -0.02386 -0.03264 0.00904
Rh2 0.00127 -0.00196 0.00022
Rh3 0.00173 -0.00068 -0.00025
Rh4 -0.02308 -0.01459 0.00163
Tl1 0.00391 -0.01534 -0.00245
Tl2 -0.00068 0.00149 -0.00184
Tl3 0.00179 0.00262 0.00315
Tl4 0.05719 0.08663 -0.01489
Tl5 -0.00008 0.00283 0.00224
Tl6 0.00018 -0.00361 -0.00057
Tl7 -0.00059 -0.00482 -0.00194
Tl8 -0.00172 -0.00129 0.00007

Tl4 moved by -0.00150 -0.00392 0.01440
F1 -0.00538 0.00036 0.00183
F2 0.00138 -0.00444 -0.00202
F3 -0.00691 0.00048 -0.00050
F4 -0.00117 -0.00035 -0.00119
F5 0.00037 0.00192 0.00342
F6 -0.00031 -0.00242 -0.00377
F7 0.00051 -0.00004 -0.00369
F8 -0.00028 0.00189 0.00267
F9 -0.00137 -0.00361 -0.00331
F10 -0.00149 0.00515 0.01300
F11 0.00078 0.00169 -0.00172
F12 -0.00102 -0.00114 0.00147
F13 0.00037 -0.00251 -0.00277
F14 -0.00364 0.00137 0.00600
F15 -0.00094 0.00207 -0.00163
F16 0.00054 -0.00176 0.00153
F17 -0.00071 -0.00001 -0.00640
F18 0.00028 -0.00135 0.00500
F19 -0.00072 0.00011 -0.00052
F20 0.00132 -0.00464 0.00394
F21 -0.00475 -0.00313 0.00289
F22 0.00060 -0.00151 0.00025
F23 0.00103 0.00207 -0.00011
F24 -0.00027 0.00181 -0.00301
Ga1 0.01030 0.01177 0.00466
Ga2 0.00078 -0.00384 0.00206
Ga3 0.00683 0.00881 0.00032
Ga4 -0.00535 -0.01222 0.00935
Rh1 -0.03594 -0.02378 0.03051
Rh2 0.00124 0.00068 0.00365
Rh3 0.00200 0.00161 0.00325
Rh4 -0.04256 -0.01226 0.01322
Tl1 0.00120 -0.00205 -0.00628
Tl2 -0.00236 0.00063 0.00721
Tl3 0.00178 0.00083 0.00533
Tl4 0.08868 0.04693 -0.09404
Tl5 -0.00334 -0.00718 0.00960
Tl6 0.00022 0.00093 -0.00093
Tl7 -0.00040 -0.00342 -0.00302
Tl8 -0.00132 0.00054 0.00373

Tl4 moved by 0.00150 0.00392 -0.01440
F1 0.00435 -0.00041 -0.00234
F2 -0.00045 0.00454 0.00269
F3 0.00839 0.00054 0.00089
F4 -0.00048 -0.00077 0.00096
F5 -0.00150 0.00025 -0.00289
F6 0.00148 0.00024 0.00313
F7 -0.00016 -0.00159 0.00070
F8 -0.00005 -0.00024 0.00036
F9 -0.00104 0.00140 -0.00072
F10 0.00411 -0.00262 -0.00809
F11 -0.00003 -0.00095 0.00041
F12 0.00028 0.00035 -0.00006
F13 -0.00007 0.00364 -0.00015
F14 0.00342 -0.00260 -0.00328
F15 0.00239 -0.00291 0.00279
F16 -0.00204 0.00266 -0.00281
F17 0.00096 0.00221 0.00464
F18 -0.00057 -0.00083 -0.00314
F19 -0.00195 -0.00252 0.00206
F20 0.00118 0.00774 -0.00598
F21 0.00282 0.00272 -0.00329
F22 0.00130 0.00179 -0.00023
F23 -0.00019 -0.00533 -0.00272
F24 -0.00056 0.00138 0.00581
Ga1 -0.01014 -0.01163 -0.00471
Ga2 -0.00078 0.00383 -0.00214
Ga3 -0.00691 -0.00887 -0.00023
Ga4 0.00536 0.01238 -0.00934
Rh1 0.03147 0.02478 -0.03275
Rh2 0.00151 -0.00234 -0.00129
Rh3 0.00132 0.00048 -0.00275
Rh4 0.04053 0.01010 -0.01312
Tl1 0.00118 0.00164 0.00593
Tl2 -0.00002 -0.00016 -0.00690
Tl3 0.00039 0.00173 -0.00303
Tl4 -0.08488 -0.04635 0.09061
Tl5 0.00275 0.00807 -0.00972
Tl6 0.00032 -0.00194 0.00115
Tl7 -0.00177 0.00087 0.00077
Tl8 -0.00194 -0.00126 -0.00121

Tl5 moved by 0.01500 0.00001 0.00000
F1 0.00301 -0.00339 0.00220
F2 0.00060 -0.00173 -0.00025
F3 -0.00227 0.00194 -0.00126
F4 -0.00129 -0.00239 0.00037
F5 -0.00069 0.00010 -0.00080
F6 0.00064 -0.00144 -0.00053
F7 0.00200 0.00005 -0.00345
F8 -0.00124 0.00140 0.00165
F9 -0.00123 0.00008 -0.00164
F10 -0.00051 0.00319 0.00065
F11 -0.00042 0.00117 -0.00136
F12 -0.00041 0.00240 0.00145
F13 0.00035 0.00013 -0.00193
F14 -0.00008 -0.00047 0.00130
F15 0.00033 -0.00013 0.00038
F16 -0.00082 0.00133 -0.00101
F17 -0.00214 0.00002 -0.00206
F18 -0.00130 -0.00076 0.00147
F19 -0.00099 -0.00093 0.00044
F20 0.00113 0.00096 -0.00037
F21 -0.00096 -0.00014 0.00031
F22 0.00092 -0.00010 -0.00002
F23 0.00037 -0.00145 -0.00137
F24 -0.00032 0.00183 0.00178
Ga1 0.01513 0.00103 -0.00219
Ga2 0.01828 0.00054 0.00521
Ga3 -0.00027 0.00037 0.00064
Ga4 0.00024 -0.00131 -0.00090
Rh1 0.00440 0.00460 0.00485
Rh2 0.00226 -0.00039 0.00167
Rh3 0.00149 0.00189 0.00184
Rh4 -0.00210 -0.00197 -0.00007
Tl1 0.00031 -0.00065 -0.00103
Tl2 -0.00327 0.00313 -0.00235
Tl3 0.00690 0.00039 0.00740
Tl4 -0.00049 0.00004 -0.00471
Tl5 -0.03398 -0.00769 -0.00639
Tl6 -0.00065 -0.00003 0.00002
Tl7 -0.00112 -0.00133 -0.00114
Tl8 -0.00182 -0.00029 0.00121

Tl5 moved by -0.01500 -0.00001 0.00000
F1 -0.00441 0.00355 -0.00313
F2 0.00033 0.00188 0.00092
F3 0.00411 -0.00091 0.00137
F4 -0.00038 0.00132 -0.00064
F5 -0.00047 0.00210 0.00145
F6 0.00051 -0.00074 -0.00011
F7 -0.00219 -0.00188 0.00050
F8 0.00090 0.00027 0.00137
F9 -0.00121 -0.00228 -0.00242
F10 0.00304 -0.00081 0.00326
F11 0.00127 -0.00046 0.00000
F12 -0.00048 -0.00327 -0.00018
F13 -0.00005 0.00099 -0.00097
F14 -0.00023 -0.00065 0.00161
F15 0.00113 -0.00068 0.00081
F16 -0.00063 -0.00051 -0.00017
F17 0.00246 0.00219 0.00032
F18 0.00106 -0.00146 0.00024
F19 -0.00166 -0.00145 0.00115
F20 0.00153 0.00143 -0.00117
F21 -0.00096 -0.00015 -0.00034
F22 0.00099 0.00037 0.00008
F23 0.00047 -0.00177 -0.00142
F24 -0.00051 0.00139 0.00109
Ga1 -0.01529 -0.00084 0.00214
Ga2 -0.01831 -0.00097 -0.00546
Ga3 0.00028 -0.00037 -0.00065
Ga4 -0.00024 0.00129 0.00084
Rh1 -0.00712 -0.00298 -0.00742
Rh2 0.00047 -0.00129 0.00069
Rh3 0.00183 0.00019 -0.00134
Rh4 -0.00123 -0.00008 -0.00042
Tl1 0.00208 0.00014 0.00066
Tl2 0.00096 -0.00260 0.00271
Tl3 -0.00477 0.00219 -0.00488
Tl4 0.00375 0.00069 0.00226
Tl5 0.03427 0.00884 0.00686
Tl6 0.00121 -0.00100 0.00025
Tl7 -0.00105 -0.00123 -0.00115
Tl8 -0.00143 -0.00045 0.00130

Tl5 moved by -0.00092 0.01497 0.00000
F1 -0.00688 0.00614 0.00002
F2 0.00189 -0.00521 -0.00134
F3 0.00030 0.00644 -0.00142
F4 -0.00135 -0.00521 0.00167
F5 -0.00032 0.00293 0.00163
F6 0.00039 -0.00266 -0.00026
F7 0.00175 0.00164 0.00048
F8 -0.00128 -0.00212 -0.00125
F9 -0.00150 -0.00640 -0.00199
F10 0.00400 0.01606 -0.00788
F11 0.00156 -0.00442 0.00029
F12 -0.00124 0.00488 0.00083
F13 0.00028 -0.00045 -0.00254
F14 -0.00011 0.00036 0.00298
F15 0.00131 -0.00011 0.00084
F16 -0.00095 0.00031 -0.00017
F17 -0.00069 -0.00151 -0.00678
F18 -0.00137 -0.00290 0.00543
F19 -0.00125 -0.00130 -0.00042
F20 0.00112 0.00046 0.00001
F21 -0.00163 0.00006 0.00220
F22 0.00140 -0.00032 -0.00030
F23 0.00047 -0.00218 -0.00189
F24 -0.00042 0.00328 0.00232
Ga1 0.00859 0.01672 -0.00023
Ga2 0.00186 0.01075 0.00527
Ga3 0.00001 0.00039 -0.00144
Ga4 -0.00036 -0.00056 0.00030
Rh1 -0.00195 -0.01007 -0.00164
Rh2 0.00203 0.00429 0.00063
Rh3 0.00219 0.00396 0.00360
Rh4 -0.00234 -0.00169 -0.00228
Tl1 0.00104 0.00001 0.00290
Tl2 -0.00008 0.00574 -0.00940
Tl3 0.00114 -0.00315 -0.00140
Tl4 0.00075 -0.00198 -0.00973
Tl5 -0.00647 -0.04092 0.01749
Tl6 0.00081 0.00618 0.00035
Tl7 -0.00115 -0.00018 -0.00048
Tl8 -0.00155 0.00274 0.00362

Tl5 moved by 0.00092 -0.01497 0.00000
F1 0.00570 -0.00616 -0.00086
F2 -0.00096 0.00531 0.00198
F3 0.00144 -0.00535 0.00158
F4 -0.00029 0.00408 -0.00195
F5 -0.00085 -0.00075 -0.00100
F6 0.00076 0.00045 -0.00039
F7 -0.00153 -0.00345 -0.00354
F8 0.00094 0.00377 0.00429
F9 -0.00089 0.00419 -0.00206
F10 -0.00115 -0.01303 0.01117
F11 -0.00082 0.00502 -0.00166
F12 0.00037 -0.00581 0.00026
F13 0.00002 0.00155 -0.00036
F14 -0.00020 -0.00149 -0.00006
F15 0.00014 -0.00067 0.00035
F16 -0.00050 0.00054 -0.00098
F17 0.00097 0.00379 0.00501
F18 0.00110 0.00069 -0.00366
F19 -0.00140 -0.00106 0.00198
F20 0.00153 0.00194 -0.00154
F21 -0.00028 -0.00034 -0.00224
F22 0.00050 0.00058 0.00035
F23 0.00037 -0.00103 -0.00090
F24 -0.00041 -0.00004 0.00057
Ga1 -0.00846 -0.01666 0.00020
Ga2 -0.00181 -0.01066 -0.00527
Ga3 -0.00001 -0.00036 0.00145
Ga4 0.00036 0.00047 -0.00038
Rh1 -0.00081 0.01174 -0.00069
Rh2 0.00072 -0.00597 0.00177
Rh3 0.00113 -0.00191 -0.00309
Rh4 -0.00098 -0.00039 0.00177
Tl1 0.00137 -0.00049 -0.00328
Tl2 -0.00238 -0.00526 0.00993
Tl3 0.00100 0.00568 0.00358
Tl4 0.00250 0.00267 0.00717
Tl5 0.00579 0.04146 -0.01648
Tl6 -0.00027 -0.00722 -0.00012
Tl7 -0.00102 -0.00239 -0.00183
Tl8 -0.00170 -0.00345 -0.00107

Tl5 moved by -0.00150 -0.00392 0.01440
F1 0.00878 -0.00593 0.00456
F2 -0.00026 0.00402 0.00348
F3 -0.00012 -0.00155 0.00852
F4 -0.00100 0.00089 0.00238
F5 -0.00086 -0.00038 -0.00320
F6 0.00106 0.00078 -0.00143
F7 0.00098 0.00280 0.00507
F8 -0.00026 -0.00079 0.00221
F9 -0.00095 0.00096 0.00049
F10 -0.00261 -0.01558 0.01699
F11 -0.00037 0.00307 0.00281
F12 0.00132 0.00354 0.01020
F13 0.00013 0.00034 -0.00292
F14 -0.00006 -0.00160 -0.00315
F15 0.00067 -0.00260 -0.00161
F16 -0.00212 0.00224 -0.00576
F17 0.00020 -0.00011 0.00474
F18 0.00088 0.00092 -0.00042
F19 -0.00166 -0.00324 -0.00119
F20 0.00273 0.00427 -0.00566
F21 0.00002 -0.00005 -0.00515
F22 0.00075 0.00075 -0.00249
F23 0.00044 -0.00281 -0.00306
F24 -0.00113 0.00012 -0.00272
Ga1 -0.00747 -0.01257 -0.00973
Ga2 -0.00091 0.00284 -0.01871
Ga3 -0.00052 -0.00036 0.00668
Ga4 0.00005 0.00326 0.01135
Rh1 -0.00282 0.00403 0.00304
Rh2 0.00123 -0.00297 -0.00066
Rh3 0.00188 0.00185 0.00021
Rh4 -0.00143 -0.00325 0.00426
Tl1 0.00105 0.00193 0.00360
Tl2 -0.00258 -0.01088 0.00934
Tl3 0.00654 0.00320 0.01421
Tl4 0.00280 -0.00123 0.01041
Tl5 -0.00130 0.02777 -0.05584
Tl6 0.00013 -0.00208 -0.00160
Tl7 -0.00128 -0.00106 0.00103
Tl8 -0.00194 -0.00051 -0.00026

Tl5 moved by 0.00150 0.00392 -0.01440
F1 -0.01008 0.00602 -0.00536
F2 0.00118 -0.00388 -0.00281
F3 0.00207 0.00255 -0.00860
F4 -0.00064 -0.00205 -0.00260
F5 -0.00031 0.00258 0.00381
F6 0.00011 -0.00295 0.00080
F7 -0.00070 -0.00449 -0.00798
F8 -0.00009 0.00242 0.00077
F9 -0.00146 -0.00313 -0.00454
F10 0.00552 0.01897 -0.01358
F11 0.00113 -0.00240 -0.00412
F12 -0.00228 -0.00452 -0.00906
F13 0.00017 0.00079 0.00004
F14 -0.00024 0.00048 0.00604
F15 0.00081 0.00173 0.00280
F16 0.00064 -0.00141 0.00455
F17 0.00007 0.00235 -0.00643
F18 -0.00115 -0.00313 0.00211
F19 -0.00101 0.00080 0.00276
F20 -0.00006 -0.00188 0.00408
F21 -0.00191 -0.00021 0.00508
F22 0.00116 -0.00046 0.00253
F23 0.00039 -0.00043 0.00025
F24 0.00026 0.00309 0.00557
Ga1 0.00757 0.01255 0.00979
Ga2 0.00098 -0.00270 0.01874
Ga3 0.00052 0.00032 -0.00667
Ga4 -0.00005 -0.00316 -0.01125
Rh1 0.00006 -0.00241 -0.00533
Rh2 0.00151 0.00133 0.00298
Rh3 0.00144 0.00023 0.00024
Rh4 -0.00189 0.00119 -0.00472
Tl1 0.00134 -0.00244 -0.00393
Tl2 0.00012 0.01110 -0.00888
Tl3 -0.00416 -0.00063 -0.01177
Tl4 0.00045 0.00198 -0.01306
Tl5 0.00033 -0.02758 0.05644
Tl6 0.00042 0.00109 0.00188
Tl7 -0.00090 -0.00148 -0.00329
Tl8 -0.00133 -0.00021 0.00274
```

### The stretched cell

Its vectors, as rows in Å, are:

```
 5.5730   0.0005  -0.0035
-0.6476  10.4127  -0.0046
-1.1310  -2.9427  10.7486
```

It returned this stress in GPa, positive in tension:

```
 0.5887  -0.0007   0.0010
-0.0007   0.5902   0.0028
 0.0010   0.0028   0.5907
```

So its pressure is -0.5900 GPa from the relaxed cell's 0.0001, at a volume +1.20% from it. The largest force left on an atom is 2.5 meV/Å. Its displaced cells returned these forces in eV/Å, with the shifts in Å:

```
at rest
F1 -0.00040 -0.00017 -0.00036
F2 0.00040 0.00017 0.00036
F3 0.00074 0.00057 0.00009
F4 -0.00074 -0.00057 -0.00009
F5 -0.00053 0.00102 0.00044
F6 0.00053 -0.00102 -0.00044
F7 0.00016 -0.00081 -0.00150
F8 -0.00016 0.00081 0.00150
F9 -0.00118 -0.00106 -0.00196
F10 0.00118 0.00106 0.00196
F11 0.00028 0.00034 -0.00063
F12 -0.00028 -0.00034 0.00063
F13 0.00027 0.00053 -0.00144
F14 -0.00027 -0.00053 0.00144
F15 0.00065 -0.00048 0.00064
F16 -0.00065 0.00048 -0.00064
F17 0.00008 0.00101 -0.00080
F18 -0.00008 -0.00101 0.00080
F19 -0.00123 -0.00114 0.00073
F20 0.00123 0.00114 -0.00073
F21 -0.00090 -0.00008 -0.00004
F22 0.00090 0.00008 0.00004
F23 0.00036 -0.00163 -0.00142
F24 -0.00036 0.00163 0.00142
Ga1 0.00000 0.00000 0.00000
Ga2 0.00000 0.00000 0.00000
Ga3 0.00000 0.00000 0.00000
Ga4 0.00000 0.00000 0.00000
Rh1 -0.00144 0.00076 -0.00120
Rh2 0.00144 -0.00076 0.00120
Rh3 0.00122 0.00068 0.00043
Rh4 -0.00122 -0.00068 -0.00043
Tl1 0.00113 -0.00025 -0.00016
Tl2 -0.00113 0.00025 0.00016
Tl3 0.00099 0.00117 0.00110
Tl4 0.00147 0.00033 -0.00118
Tl5 -0.00023 0.00059 -0.00006
Tl6 0.00023 -0.00059 0.00006
Tl7 -0.00099 -0.00117 -0.00110
Tl8 -0.00147 -0.00033 0.00118

F1 moved by 0.01500 0.00000 -0.00001
F1 -0.08142 0.05147 -0.00204
F2 0.00119 -0.00197 -0.00058
F3 0.00205 0.00363 0.00143
F4 -0.00086 -0.00120 -0.00003
F5 -0.00970 0.00121 -0.00103
F6 0.00038 -0.00169 -0.00108
F7 0.00089 -0.00051 -0.00200
F8 -0.00026 0.00041 0.00156
F9 -0.00607 -0.00042 -0.00190
F10 0.03139 -0.00047 0.00516
F11 0.00065 -0.00118 -0.00083
F12 -0.00041 -0.00010 0.00055
F13 0.00035 -0.00039 -0.00219
F14 -0.00043 -0.00068 0.00156
F15 0.00060 0.00040 0.00055
F16 -0.00107 0.00141 -0.00115
F17 0.00197 -0.00287 -0.01107
F18 0.00019 -0.00629 0.01088
F19 -0.00107 -0.00051 0.00037
F20 0.00144 0.00165 -0.00071
F21 -0.00095 -0.00032 -0.00013
F22 0.00069 -0.00029 -0.00057
F23 0.00040 -0.00164 -0.00134
F24 -0.00009 0.00192 0.00172
Ga1 0.03369 -0.03677 -0.00647
Ga2 -0.00004 0.00106 0.00059
Ga3 -0.00026 0.00087 0.00159
Ga4 0.00014 -0.00127 0.00001
Rh1 0.02199 -0.00158 0.00034
Rh2 0.00155 0.00062 0.00184
Rh3 0.00160 0.00222 0.00247
Rh4 -0.00126 -0.00110 0.00007
Tl1 0.00107 0.00026 -0.00016
Tl2 -0.00092 0.00099 -0.00003
Tl3 0.00054 0.00003 0.00124
Tl4 0.00121 -0.00196 -0.00668
Tl5 0.00267 -0.00486 0.00770
Tl6 0.00038 0.00083 -0.00025
Tl7 -0.00099 -0.00098 -0.00162
Tl8 -0.00124 0.00006 0.00223

F1 moved by -0.01500 0.00000 0.00001
F1 0.08192 -0.05523 -0.00011
F2 -0.00037 0.00230 0.00129
F3 -0.00059 -0.00259 -0.00130
F4 -0.00063 0.00004 -0.00016
F5 0.00857 0.00085 0.00195
F6 0.00068 -0.00037 0.00021
F7 -0.00055 -0.00112 -0.00103
F8 -0.00006 0.00121 0.00143
F9 0.00363 -0.00185 -0.00209
F10 -0.02971 0.00287 -0.00130
F11 -0.00008 0.00181 -0.00044
F12 -0.00015 -0.00057 0.00066
F13 0.00018 0.00145 -0.00067
F14 -0.00011 -0.00036 0.00135
F15 0.00069 -0.00134 0.00074
F16 -0.00021 -0.00047 -0.00008
F17 -0.00180 0.00494 0.00955
F18 -0.00026 0.00425 -0.00930
F19 -0.00139 -0.00177 0.00110
F20 0.00102 0.00062 -0.00073
F21 -0.00086 0.00015 0.00008
F22 0.00111 0.00045 0.00066
F23 0.00031 -0.00162 -0.00149
F24 -0.00061 0.00136 0.00115
Ga1 -0.03487 0.03986 0.00717
Ga2 0.00001 -0.00103 -0.00054
Ga3 0.00027 -0.00087 -0.00166
Ga4 -0.00015 0.00126 -0.00006
Rh1 -0.02460 0.00352 -0.00207
Rh2 0.00133 -0.00213 0.00055
Rh3 0.00085 -0.00087 -0.00162
Rh4 -0.00115 -0.00026 -0.00099
Tl1 0.00119 -0.00077 -0.00015
Tl2 -0.00133 -0.00046 0.00031
Tl3 0.00142 0.00228 0.00092
Tl4 0.00176 0.00263 0.00432
Tl5 -0.00285 0.00587 -0.00761
Tl6 0.00010 -0.00197 0.00038
Tl7 -0.00098 -0.00135 -0.00059
Tl8 -0.00170 -0.00071 0.00014

F1 moved by -0.00093 0.01497 -0.00001
F1 0.06057 -0.17698 -0.07668
F2 -0.00177 0.00340 0.00174
F3 0.00127 0.00346 0.00167
F4 -0.00078 0.00168 -0.00055
F5 0.00191 0.00335 0.01732
F6 0.00077 0.00038 0.00143
F7 -0.00043 0.00262 -0.00335
F8 0.00031 0.00267 0.00120
F9 0.01125 0.03163 0.00952
F10 -0.01520 -0.00496 -0.00191
F11 0.00063 0.00263 -0.00076
F12 -0.00051 0.00073 -0.00076
F13 -0.00018 0.00308 0.00119
F14 -0.00030 -0.00015 0.00261
F15 0.00099 -0.00214 0.00132
F16 0.00058 -0.00213 0.00153
F17 -0.00469 0.00394 0.01360
F18 -0.00618 0.00952 -0.02208
F19 -0.00158 -0.00275 0.00195
F20 0.00058 -0.00083 0.00024
F21 -0.00141 0.00003 0.00111
F22 0.00196 0.00121 0.00216
F23 0.00024 -0.00154 -0.00156
F24 -0.00052 0.00136 0.00153
Ga1 -0.03973 0.06814 0.01411
Ga2 -0.00009 -0.00608 0.00069
Ga3 0.00052 -0.00135 -0.00704
Ga4 -0.00045 0.00314 -0.00177
Rh1 -0.00540 0.06042 0.05175
Rh2 0.00146 -0.00373 -0.00002
Rh3 0.00036 -0.00136 -0.00318
Rh4 -0.00002 0.00238 0.00003
Tl1 0.00108 -0.00237 -0.00063
Tl2 -0.00097 -0.00102 -0.00048
Tl3 0.00131 0.00299 0.00067
Tl4 0.00301 0.00151 0.00002
Tl5 -0.00325 0.00655 -0.00500
Tl6 -0.00164 -0.00602 0.00236
Tl7 -0.00090 -0.00159 -0.00007
Tl8 -0.00279 -0.00183 -0.00392

F1 moved by 0.00093 -0.01497 0.00001
F1 -0.05609 0.17079 0.07753
F2 0.00259 -0.00310 -0.00103
F3 0.00013 -0.00239 -0.00154
F4 -0.00070 -0.00282 0.00037
F5 -0.00303 -0.00130 -0.01680
F6 0.00029 -0.00242 -0.00230
F7 0.00075 -0.00432 0.00042
F8 -0.00063 -0.00104 0.00181
F9 -0.01319 -0.03276 -0.01305
F10 0.01749 0.00693 0.00580
F11 -0.00007 -0.00195 -0.00050
F12 -0.00003 -0.00140 0.00199
F13 0.00072 -0.00203 -0.00407
F14 -0.00024 -0.00088 0.00028
F15 0.00031 0.00118 -0.00005
F16 -0.00186 0.00306 -0.00278
F17 0.00478 -0.00197 -0.01505
F18 0.00584 -0.01123 0.02318
F19 -0.00088 0.00046 -0.00048
F20 0.00188 0.00309 -0.00169
F21 -0.00037 -0.00017 -0.00117
F22 -0.00017 -0.00104 -0.00208
F23 0.00048 -0.00173 -0.00128
F24 -0.00018 0.00191 0.00131
Ga1 0.03430 -0.06126 -0.01234
Ga2 0.00010 0.00605 -0.00068
Ga3 -0.00052 0.00130 0.00703
Ga4 0.00045 -0.00312 0.00176
Rh1 0.00256 -0.06072 -0.05734
Rh2 0.00143 0.00220 0.00241
Rh3 0.00208 0.00272 0.00404
Rh4 -0.00244 -0.00368 -0.00087
Tl1 0.00118 0.00186 0.00031
Tl2 -0.00129 0.00151 0.00078
Tl3 0.00065 -0.00066 0.00153
Tl4 -0.00007 -0.00081 -0.00237
Tl5 0.00294 -0.00550 0.00501
Tl6 0.00208 0.00481 -0.00221
Tl7 -0.00107 -0.00074 -0.00212
Tl8 -0.00017 0.00117 0.00624

F1 moved by -0.00151 -0.00394 0.01439
F1 -0.00725 -0.03279 -0.11557
F2 -0.00001 0.00082 -0.00051
F3 0.00193 -0.00056 -0.00567
F4 -0.00024 -0.00082 -0.00081
F5 0.00054 0.01333 0.00623
F6 0.00048 -0.00089 0.00125
F7 0.00055 -0.00567 -0.00050
F8 -0.00015 0.00075 0.00015
F9 0.00075 0.00481 -0.00558
F10 -0.00088 0.00238 -0.00404
F11 0.00024 -0.00106 -0.00149
F12 -0.00067 0.00091 -0.00342
F13 -0.00006 0.00242 0.00135
F14 -0.00037 0.00036 0.00497
F15 0.00115 -0.00050 0.00210
F16 0.00020 -0.00147 0.00231
F17 -0.00552 0.00975 0.01220
F18 0.00455 -0.01089 0.00561
F19 -0.00144 -0.00156 0.00220
F20 0.00058 -0.00068 0.00151
F21 -0.00185 -0.00003 0.00262
F22 0.00169 0.00060 0.00200
F23 0.00037 -0.00140 -0.00086
F24 0.00001 0.00210 0.00323
Ga1 0.00653 -0.01296 0.01421
Ga2 -0.00068 0.00255 0.00553
Ga3 0.00061 -0.00120 -0.00855
Ga4 -0.00066 0.00117 -0.00476
Rh1 -0.00258 0.03223 0.08862
Rh2 0.00133 -0.00117 0.00105
Rh3 0.00044 -0.00224 -0.00360
Rh4 -0.00148 0.00126 -0.00306
Tl1 0.00113 -0.00166 0.00009
Tl2 -0.00114 0.00112 -0.00250
Tl3 0.00149 0.00132 -0.00296
Tl4 0.00098 0.00189 0.00166
Tl5 0.00206 0.00072 0.00533
Tl6 0.00010 -0.00095 0.00194
Tl7 -0.00076 -0.00076 -0.00200
Tl8 -0.00197 -0.00119 -0.00029

F1 moved by 0.00151 0.00394 -0.01439
F1 0.00630 0.03668 0.11902
F2 0.00083 -0.00052 0.00121
F3 -0.00044 0.00178 0.00587
F4 -0.00124 -0.00035 0.00063
F5 -0.00164 -0.01160 -0.00541
F6 0.00058 -0.00117 -0.00214
F7 -0.00023 0.00393 -0.00246
F8 -0.00018 0.00087 0.00286
F9 -0.00322 -0.00724 0.00152
F10 0.00345 -0.00025 0.00796
F11 0.00032 0.00171 0.00023
F12 0.00012 -0.00160 0.00470
F13 0.00060 -0.00137 -0.00423
F14 -0.00018 -0.00140 -0.00210
F15 0.00014 -0.00045 -0.00083
F16 -0.00149 0.00243 -0.00356
F17 0.00552 -0.00751 -0.01362
F18 -0.00486 0.00914 -0.00407
F19 -0.00102 -0.00071 -0.00074
F20 0.00188 0.00296 -0.00297
F21 0.00007 -0.00012 -0.00271
F22 0.00010 -0.00044 -0.00194
F23 0.00034 -0.00186 -0.00198
F24 -0.00072 0.00117 -0.00038
Ga1 -0.00621 0.01242 -0.01413
Ga2 0.00069 -0.00251 -0.00551
Ga3 -0.00060 0.00119 0.00862
Ga4 0.00066 -0.00117 0.00475
Rh1 -0.00042 -0.03402 -0.09508
Rh2 0.00155 -0.00033 0.00136
Rh3 0.00200 0.00359 0.00445
Rh4 -0.00096 -0.00269 0.00208
Tl1 0.00113 0.00117 -0.00041
Tl2 -0.00112 -0.00061 0.00281
Tl3 0.00049 0.00102 0.00513
Tl4 0.00205 -0.00130 -0.00420
Tl5 -0.00247 0.00036 -0.00540
Tl6 0.00039 -0.00017 -0.00183
Tl7 -0.00121 -0.00157 -0.00021
Tl8 -0.00097 0.00053 0.00270

F3 moved by 0.01500 0.00000 -0.00001
F1 0.00091 0.00048 0.00119
F2 0.00028 0.00013 0.00085
F3 -0.09474 0.02363 -0.01182
F4 -0.00093 -0.00162 0.00090
F5 -0.00028 -0.00005 -0.00007
F6 0.00050 -0.00135 -0.00073
F7 0.00437 0.00097 0.01038
F8 -0.00278 -0.00662 -0.00129
F9 -0.00089 -0.00109 -0.00134
F10 0.00123 -0.00055 0.00364
F11 -0.00132 0.00501 -0.00389
F12 0.02812 -0.00538 0.00095
F13 0.00083 0.00040 -0.00093
F14 0.00009 -0.00249 -0.00077
F15 0.00050 -0.00005 -0.00003
F16 -0.00001 0.00106 -0.00102
F17 -0.00008 0.00073 -0.00065
F18 -0.00010 0.00018 0.00333
F19 -0.00133 -0.00104 0.00034
F20 0.00363 0.00445 -0.00356
F21 -0.00065 -0.00160 -0.00178
F22 -0.00048 -0.00102 0.00111
F23 0.00023 0.00106 -0.00084
F24 -0.00031 0.00139 -0.00089
Ga1 0.00084 0.00115 -0.00285
Ga2 0.03302 -0.03114 0.02070
Ga3 0.00016 0.00321 0.00108
Ga4 -0.00058 -0.00232 0.00267
Rh1 0.03474 0.01186 -0.01003
Rh2 0.00220 -0.00098 0.00104
Rh3 0.00125 0.00049 0.00064
Rh4 -0.00293 -0.00280 0.00139
Tl1 0.00221 -0.00027 -0.00190
Tl2 -0.00179 0.00001 0.00088
Tl3 0.00142 0.00076 0.00222
Tl4 -0.00045 0.00695 -0.00753
Tl5 -0.00384 0.00000 -0.00151
Tl6 -0.00027 -0.00120 -0.00031
Tl7 -0.00127 -0.00224 -0.00045
Tl8 -0.00152 -0.00013 0.00090

F3 moved by -0.01500 0.00000 0.00001
F1 -0.00172 -0.00083 -0.00192
F2 0.00051 0.00022 -0.00013
F3 0.09295 -0.02182 0.01172
F4 -0.00058 0.00050 -0.00111
F5 -0.00080 0.00208 0.00099
F6 0.00057 -0.00070 -0.00017
F7 -0.00417 -0.00264 -0.01340
F8 0.00236 0.00845 0.00438
F9 -0.00147 -0.00103 -0.00258
F10 0.00114 0.00269 0.00029
F11 0.00202 -0.00423 0.00253
F12 -0.02796 0.00436 0.00040
F13 -0.00030 0.00066 -0.00194
F14 -0.00062 0.00141 0.00363
F15 0.00077 -0.00089 0.00130
F16 -0.00126 -0.00012 -0.00024
F17 0.00024 0.00131 -0.00095
F18 -0.00005 -0.00219 -0.00169
F19 -0.00112 -0.00123 0.00113
F20 -0.00115 -0.00211 0.00205
F21 -0.00114 0.00141 0.00168
F22 0.00228 0.00118 -0.00104
F23 0.00049 -0.00432 -0.00199
F24 -0.00040 0.00187 0.00375
Ga1 -0.00085 -0.00114 0.00284
Ga2 -0.03222 0.02914 -0.01929
Ga3 -0.00016 -0.00319 -0.00110
Ga4 0.00056 0.00228 -0.00266
Rh1 -0.03570 -0.00906 0.00647
Rh2 0.00069 -0.00056 0.00138
Rh3 0.00119 0.00086 0.00022
Rh4 0.00056 0.00140 -0.00222
Tl1 -0.00001 -0.00024 0.00154
Tl2 -0.00046 0.00050 -0.00054
Tl3 0.00054 0.00158 -0.00001
Tl4 0.00339 -0.00617 0.00508
Tl5 0.00329 0.00121 0.00147
Tl6 0.00071 0.00001 0.00043
Tl7 -0.00069 -0.00012 -0.00178
Tl8 -0.00142 -0.00054 0.00147

F3 moved by -0.00093 0.01497 -0.00001
F1 0.00270 0.00294 -0.00049
F2 -0.00022 0.00239 0.00063
F3 0.02751 -0.09834 0.02916
F4 -0.00179 0.00139 -0.00307
F5 -0.00184 -0.00250 0.00007
F6 0.00035 -0.00151 -0.00172
F7 -0.00451 -0.00761 -0.01037
F8 -0.00558 0.02959 0.01216
F9 -0.00026 0.00126 -0.00166
F10 0.00106 0.00465 0.00475
F11 0.00685 0.01259 -0.01350
F12 -0.01457 -0.00673 0.00345
F13 0.00066 -0.00021 -0.00120
F14 0.00000 -0.00318 -0.00135
F15 -0.00035 0.00144 0.00022
F16 0.00012 0.00229 -0.00108
F17 0.00025 0.00220 0.00089
F18 0.00032 0.00187 0.00317
F19 -0.00098 -0.00007 0.00049
F20 0.00312 0.00608 -0.00397
F21 -0.00106 -0.00224 -0.00263
F22 -0.00015 -0.00098 0.00053
F23 0.00049 -0.00017 -0.00057
F24 -0.00029 0.00142 0.00123
Ga1 -0.00130 -0.00651 -0.00439
Ga2 -0.01769 0.04433 -0.01775
Ga3 0.00011 0.00447 0.00226
Ga4 -0.00051 -0.00475 0.00193
Rh1 0.00174 0.02157 -0.00184
Rh2 0.00165 -0.00345 0.00319
Rh3 0.00103 -0.00080 0.00036
Rh4 -0.00014 -0.00211 0.00123
Tl1 0.00101 0.00408 -0.00143
Tl2 -0.00109 0.00137 0.00293
Tl3 0.00045 0.00120 0.00261
Tl4 0.00452 -0.00191 -0.00097
Tl5 0.00160 0.00667 -0.00051
Tl6 -0.00160 -0.00527 0.00017
Tl7 -0.00025 -0.00444 -0.00416
Tl8 -0.00135 -0.00100 0.00124

F3 moved by 0.00093 -0.01497 0.00001
F1 -0.00334 -0.00321 -0.00023
F2 0.00102 -0.00204 0.00010
F3 -0.02964 0.10347 -0.03178
F4 0.00030 -0.00251 0.00290
F5 0.00073 0.00453 0.00083
F6 0.00071 -0.00053 0.00085
F7 0.00477 0.00606 0.00725
F8 0.00552 -0.02897 -0.00947
F9 -0.00210 -0.00339 -0.00225
F10 0.00125 -0.00238 -0.00079
F11 -0.00644 -0.01213 0.01253
F12 0.01405 0.00617 -0.00220
F13 -0.00012 0.00128 -0.00166
F14 -0.00053 0.00212 0.00421
F15 0.00164 -0.00241 0.00105
F16 -0.00142 -0.00134 -0.00020
F17 -0.00009 -0.00018 -0.00249
F18 -0.00047 -0.00390 -0.00158
F19 -0.00148 -0.00222 0.00097
F20 -0.00067 -0.00380 0.00250
F21 -0.00074 0.00208 0.00254
F22 0.00194 0.00114 -0.00044
F23 0.00022 -0.00308 -0.00228
F24 -0.00043 0.00184 0.00160
Ga1 0.00126 0.00650 0.00437
Ga2 0.02072 -0.04808 0.02098
Ga3 -0.00011 -0.00447 -0.00227
Ga4 0.00051 0.00476 -0.00192
Rh1 -0.00424 -0.01949 -0.00081
Rh2 0.00123 0.00195 -0.00082
Rh3 0.00142 0.00217 0.00049
Rh4 -0.00221 0.00081 -0.00209
Tl1 0.00122 -0.00461 0.00104
Tl2 -0.00116 -0.00089 -0.00261
Tl3 0.00151 0.00115 -0.00039
Tl4 -0.00149 0.00247 -0.00138
Tl5 -0.00209 -0.00546 0.00038
Tl6 0.00209 0.00411 -0.00005
Tl7 -0.00174 0.00212 0.00200
Tl8 -0.00160 0.00034 0.00111

F3 moved by -0.00151 -0.00394 0.01439
F1 -0.00009 0.00054 -0.00569
F2 0.00064 -0.00084 -0.00060
F3 -0.00869 0.05415 -0.07524
F4 0.00051 -0.00376 0.00093
F5 -0.00108 0.00046 0.00267
F6 0.00052 -0.00144 0.00200
F7 0.01193 -0.00043 0.02059
F8 0.00054 -0.00564 -0.00799
F9 -0.00150 -0.00136 -0.00300
F10 0.00073 0.00124 -0.00269
F11 -0.00701 -0.01784 0.01120
F12 0.00576 0.00419 -0.00783
F13 0.00062 0.00191 0.00126
F14 -0.00059 0.00151 0.00558
F15 0.00191 -0.00129 0.00294
F16 -0.00157 0.00016 0.00157
F17 0.00018 0.00163 -0.00156
F18 -0.00009 -0.00299 -0.00348
F19 -0.00158 -0.00155 0.00248
F20 -0.00126 -0.00393 0.00428
F21 -0.00122 0.00051 0.00429
F22 0.00062 -0.00010 0.00260
F23 -0.00014 0.00020 -0.00043
F24 -0.00037 0.00272 0.00496
Ga1 0.00026 0.00042 0.00605
Ga2 0.01224 -0.02381 0.03337
Ga3 0.00011 -0.00175 -0.00625
Ga4 0.00052 0.00165 -0.00755
Rh1 -0.01291 -0.00850 0.01849
Rh2 0.00099 0.00260 -0.00048
Rh3 0.00133 0.00067 -0.00170
Rh4 -0.00152 0.00170 -0.00185
Tl1 0.00369 -0.00104 0.00236
Tl2 -0.00164 0.00155 -0.00542
Tl3 0.00183 -0.00029 -0.00445
Tl4 -0.00049 -0.00089 -0.00170
Tl5 -0.00136 -0.00264 0.00787
Tl6 0.00127 0.00257 0.00292
Tl7 -0.00140 -0.00014 -0.00064
Tl8 -0.00168 -0.00017 0.00015

F3 moved by 0.00151 0.00394 -0.01439
F1 -0.00081 -0.00093 0.00498
F2 0.00016 0.00119 0.00131
F3 0.00702 -0.05071 0.07400
F4 -0.00201 0.00263 -0.00115
F5 0.00010 0.00163 -0.00186
F6 0.00054 -0.00061 -0.00289
F7 -0.01127 -0.00118 -0.02315
F8 -0.00090 0.00752 0.01103
F9 -0.00086 -0.00077 -0.00093
F10 0.00166 0.00086 0.00662
F11 0.00741 0.01810 -0.01221
F12 -0.00655 -0.00484 0.00905
F13 -0.00009 -0.00086 -0.00414
F14 0.00006 -0.00257 -0.00271
F15 -0.00062 0.00033 -0.00166
F16 0.00029 0.00078 -0.00282
F17 -0.00003 0.00039 -0.00006
F18 -0.00007 0.00097 0.00511
F19 -0.00088 -0.00073 -0.00101
F20 0.00372 0.00623 -0.00577
F21 -0.00056 -0.00067 -0.00436
F22 0.00116 0.00026 -0.00250
F23 0.00086 -0.00348 -0.00242
F24 -0.00034 0.00054 -0.00212
Ga1 -0.00026 -0.00040 -0.00604
Ga2 -0.01000 0.02073 -0.03164
Ga3 -0.00010 0.00176 0.00624
Ga4 -0.00052 -0.00165 0.00755
Rh1 0.01117 0.01083 -0.02186
Rh2 0.00187 -0.00410 0.00288
Rh3 0.00112 0.00069 0.00256
Rh4 -0.00082 -0.00306 0.00094
Tl1 -0.00155 0.00045 -0.00286
Tl2 -0.00062 -0.00104 0.00573
Tl3 0.00014 0.00262 0.00664
Tl4 0.00351 0.00160 -0.00060
Tl5 0.00070 0.00394 -0.00776
Tl6 -0.00081 -0.00376 -0.00277
Tl7 -0.00055 -0.00221 -0.00159
Tl8 -0.00127 -0.00049 0.00222

F5 moved by 0.01500 0.00000 -0.00001
F1 -0.00955 0.00172 0.00032
F2 0.00025 0.00040 0.00036
F3 0.00100 -0.00068 -0.00080
F4 -0.00078 -0.00076 -0.00015
F5 -0.04517 -0.01027 -0.00440
F6 0.00010 -0.00133 -0.00038
F7 0.00013 -0.00096 -0.00151
F8 0.00065 0.00059 0.00184
F9 -0.00075 -0.00049 -0.00182
F10 0.00114 0.00124 0.00200
F11 0.00032 0.00016 -0.00078
F12 0.00055 -0.00047 0.00070
F13 0.00061 -0.00304 -0.00594
F14 0.00014 -0.00726 0.00454
F15 0.00060 -0.00032 0.00070
F16 -0.00071 0.00137 -0.00060
F17 -0.00002 0.00122 -0.00041
F18 -0.00012 -0.00067 0.00073
F19 -0.00121 -0.00094 0.00083
F20 0.00139 0.00168 -0.00087
F21 0.00809 0.00847 -0.01086
F22 0.00910 0.00412 0.01111
F23 0.00011 -0.00135 -0.00130
F24 -0.00032 0.00177 0.00140
Ga1 0.00033 -0.00157 -0.00007
Ga2 -0.00012 0.00025 0.00022
Ga3 0.00922 0.00189 -0.00109
Ga4 -0.00016 -0.00084 -0.00011
Rh1 0.02002 0.00615 0.00365
Rh2 0.00144 -0.00060 0.00128
Rh3 0.00152 0.00087 0.00099
Rh4 -0.00101 -0.00160 -0.00105
Tl1 0.00571 -0.00005 0.00042
Tl2 -0.00195 0.00054 0.00106
Tl3 0.00115 0.00116 0.00094
Tl4 0.00152 0.00183 0.00009
Tl5 -0.00035 0.00082 -0.00025
Tl6 0.00027 -0.00074 0.00046
Tl7 -0.00118 -0.00155 -0.00134
Tl8 -0.00193 -0.00077 0.00010

F5 moved by -0.01500 0.00000 0.00001
F1 0.00871 -0.00207 -0.00107
F2 0.00056 -0.00006 0.00037
F3 0.00048 0.00186 0.00108
F4 -0.00071 -0.00039 -0.00001
F5 0.04438 0.01301 0.00527
F6 0.00097 -0.00071 -0.00047
F7 0.00019 -0.00066 -0.00148
F8 -0.00094 0.00103 0.00122
F9 -0.00162 -0.00167 -0.00209
F10 0.00122 0.00089 0.00191
F11 0.00024 0.00051 -0.00046
F12 -0.00111 -0.00016 0.00060
F13 -0.00013 0.00417 0.00309
F14 -0.00058 0.00614 -0.00167
F15 0.00068 -0.00064 0.00055
F16 -0.00057 -0.00046 -0.00066
F17 0.00018 0.00080 -0.00119
F18 -0.00004 -0.00139 0.00086
F19 -0.00125 -0.00135 0.00062
F20 0.00107 0.00057 -0.00058
F21 -0.00988 -0.00848 0.01054
F22 -0.00731 -0.00397 -0.01131
F23 0.00060 -0.00198 -0.00158
F24 -0.00039 0.00148 0.00143
Ga1 -0.00035 0.00163 0.00010
Ga2 0.00010 -0.00027 -0.00028
Ga3 -0.00929 -0.00214 0.00171
Ga4 0.00016 0.00090 0.00014
Rh1 -0.02305 -0.00512 -0.00638
Rh2 0.00145 -0.00092 0.00110
Rh3 0.00091 0.00048 -0.00015
Rh4 -0.00141 0.00030 0.00022
Tl1 -0.00354 -0.00061 -0.00067
Tl2 -0.00031 -0.00004 -0.00076
Tl3 0.00082 0.00119 0.00126
Tl4 0.00145 -0.00113 -0.00244
Tl5 -0.00010 0.00032 0.00012
Tl6 0.00020 -0.00040 -0.00037
Tl7 -0.00079 -0.00076 -0.00083
Tl8 -0.00101 0.00011 0.00226

F5 moved by -0.00093 0.01497 -0.00001
F1 0.00037 0.00203 0.01339
F2 -0.00025 0.00152 0.00081
F3 -0.00034 -0.00294 -0.00158
F4 -0.00107 -0.00108 -0.00068
F5 -0.00977 -0.10869 -0.02827
F6 0.00025 -0.00217 -0.00067
F7 0.00005 -0.00180 -0.00187
F8 0.00013 0.00167 -0.00201
F9 -0.00021 0.00114 -0.00127
F10 0.00091 0.00167 0.00301
F11 0.00054 -0.00063 -0.00122
F12 -0.00057 -0.00397 -0.00158
F13 -0.00336 0.00636 0.01069
F14 -0.00464 0.00843 -0.00672
F15 0.00029 0.00073 0.00163
F16 -0.00071 0.00490 -0.00124
F17 0.00008 0.00278 0.00149
F18 0.00007 0.00216 0.00186
F19 -0.00120 -0.00027 0.00106
F20 0.00162 0.00397 -0.00180
F21 0.00670 0.00051 -0.00751
F22 0.00529 -0.00318 0.00664
F23 0.00045 -0.00003 -0.00048
F24 -0.00028 0.00201 0.00145
Ga1 0.00252 -0.00682 -0.00353
Ga2 0.00026 0.00361 0.00333
Ga3 0.00076 0.02271 -0.03049
Ga4 0.00027 -0.00419 -0.00042
Rh1 0.00561 0.07858 0.04600
Rh2 0.00163 -0.00055 0.00103
Rh3 0.00027 -0.00214 -0.00282
Rh4 -0.00139 -0.00377 0.00080
Tl1 -0.00048 0.00134 0.00092
Tl2 -0.00125 0.00132 0.00147
Tl3 0.00066 0.00000 0.00134
Tl4 0.00138 0.00100 -0.00007
Tl5 -0.00119 0.00240 -0.00118
Tl6 -0.00014 -0.00208 0.00139
Tl7 -0.00170 -0.00571 -0.00262
Tl8 -0.00156 -0.00081 -0.00030

F5 moved by 0.00093 -0.01497 0.00001
F1 -0.00114 -0.00241 -0.01377
F2 0.00105 -0.00117 -0.00008
F3 0.00181 0.00407 0.00171
F4 -0.00042 -0.00008 0.00052
F5 0.00793 0.10768 0.02513
F6 0.00082 0.00012 -0.00017
F7 0.00027 0.00016 -0.00113
F8 -0.00047 -0.00007 0.00507
F9 -0.00214 -0.00326 -0.00264
F10 0.00143 0.00046 0.00090
F11 0.00001 0.00130 -0.00002
F12 0.00002 0.00329 0.00283
F13 0.00393 -0.00524 -0.01369
F14 0.00398 -0.00929 0.00934
F15 0.00101 -0.00168 -0.00038
F16 -0.00060 -0.00398 -0.00005
F17 0.00007 -0.00074 -0.00308
F18 -0.00023 -0.00419 -0.00026
F19 -0.00126 -0.00200 0.00039
F20 0.00085 -0.00171 0.00033
F21 -0.00851 -0.00078 0.00742
F22 -0.00332 0.00349 -0.00643
F23 0.00025 -0.00321 -0.00236
F24 -0.00043 0.00124 0.00139
Ga1 -0.00248 0.00676 0.00350
Ga2 -0.00025 -0.00362 -0.00337
Ga3 -0.00073 -0.02325 0.03051
Ga4 -0.00027 0.00420 0.00044
Rh1 -0.00786 -0.07376 -0.04459
Rh2 0.00126 -0.00098 0.00134
Rh3 0.00217 0.00350 0.00366
Rh4 -0.00105 0.00254 -0.00157
Tl1 0.00276 -0.00187 -0.00117
Tl2 -0.00100 -0.00080 -0.00120
Tl3 0.00131 0.00235 0.00085
Tl4 0.00159 -0.00026 -0.00221
Tl5 0.00071 -0.00122 0.00103
Tl6 0.00060 0.00092 -0.00128
Tl7 -0.00026 0.00338 0.00046
Tl8 -0.00140 0.00013 0.00262

F5 moved by -0.00151 -0.00394 0.01439
F1 -0.00096 0.01550 0.00614
F2 -0.00003 0.00154 0.00235
F3 0.00045 0.00129 0.00281
F4 -0.00092 -0.00167 0.00214
F5 0.00215 0.00259 -0.20724
F6 0.00070 -0.00093 0.00373
F7 0.00042 -0.00143 0.00058
F8 -0.00144 -0.00150 0.00371
F9 -0.00039 0.00064 0.00005
F10 0.00064 0.00132 0.00301
F11 -0.00022 -0.00076 0.00133
F12 0.00069 -0.00102 0.00532
F13 -0.00612 0.01486 0.01216
F14 0.00795 -0.02146 0.00354
F15 0.00033 0.00015 -0.00077
F16 -0.00191 0.00275 -0.00284
F17 0.00014 0.00254 0.00257
F18 -0.00017 -0.00002 0.00127
F19 -0.00102 0.00004 -0.00036
F20 0.00203 0.00255 -0.00271
F21 -0.02317 -0.01627 0.01124
F22 0.01919 0.00844 0.01247
F23 0.00034 -0.00194 -0.00232
F24 -0.00034 0.00061 0.00084
Ga1 0.00292 -0.00555 -0.00412
Ga2 0.00105 0.00282 -0.00610
Ga3 -0.00131 -0.01848 0.09424
Ga4 0.00057 -0.00136 0.00372
Rh1 0.00040 0.02079 0.05587
Rh2 0.00186 -0.00134 -0.00183
Rh3 0.00011 -0.00302 -0.00347
Rh4 -0.00160 -0.00098 0.00310
Tl1 0.00048 -0.00102 0.00770
Tl2 -0.00077 0.00230 -0.00503
Tl3 0.00111 0.00237 0.00092
Tl4 0.00106 -0.00143 0.00110
Tl5 -0.00102 0.00127 -0.00293
Tl6 0.00012 -0.00013 -0.00140
Tl7 -0.00132 -0.00177 0.00145
Tl8 -0.00198 -0.00226 -0.00224

F5 moved by 0.00151 0.00394 -0.01439
F1 0.00015 -0.01553 -0.00682
F2 0.00083 -0.00121 -0.00164
F3 0.00096 -0.00007 -0.00249
F4 -0.00056 0.00052 -0.00234
F5 -0.00345 -0.00510 0.21923
F6 0.00036 -0.00113 -0.00457
F7 -0.00010 -0.00020 -0.00359
F8 0.00107 0.00306 -0.00068
F9 -0.00196 -0.00276 -0.00398
F10 0.00172 0.00081 0.00089
F11 0.00078 0.00143 -0.00260
F12 -0.00117 0.00036 -0.00389
F13 0.00685 -0.01419 -0.01535
F14 -0.00872 0.02087 -0.00074
F15 0.00096 -0.00111 0.00206
F16 0.00064 -0.00180 0.00160
F17 0.00001 -0.00052 -0.00420
F18 0.00002 -0.00201 0.00031
F19 -0.00144 -0.00233 0.00184
F20 0.00043 -0.00027 0.00127
F21 0.02203 0.01653 -0.01162
F22 -0.01786 -0.00849 -0.01261
F23 0.00037 -0.00131 -0.00050
F24 -0.00037 0.00267 0.00201
Ga1 -0.00292 0.00556 0.00418
Ga2 -0.00104 -0.00282 0.00610
Ga3 0.00120 0.02077 -0.10674
Ga4 -0.00058 0.00136 -0.00378
Rh1 -0.00305 -0.01756 -0.05639
Rh2 0.00103 -0.00018 0.00424
Rh3 0.00235 0.00442 0.00436
Rh4 -0.00086 -0.00040 -0.00402
Tl1 0.00176 0.00053 -0.00804
Tl2 -0.00149 -0.00181 0.00539
Tl3 0.00086 -0.00005 0.00127
Tl4 0.00190 0.00205 -0.00353
Tl5 0.00055 -0.00012 0.00281
Tl6 0.00034 -0.00103 0.00155
Tl7 -0.00065 -0.00058 -0.00367
Tl8 -0.00096 0.00162 0.00463

F7 moved by 0.01500 0.00000 -0.00001
F1 0.00031 -0.00072 -0.00003
F2 0.00030 0.00065 0.00049
F3 0.00507 -0.00383 0.01139
F4 -0.00338 -0.00618 -0.00119
F5 -0.00056 0.00091 0.00068
F6 0.00133 -0.00067 -0.00158
F7 -0.04250 -0.01695 -0.01213
F8 -0.00084 0.00102 0.00220
F9 -0.00119 -0.00082 -0.00219
F10 0.00249 0.00456 -0.00065
F11 0.01465 0.01732 0.00286
F12 0.00331 -0.00201 -0.01172
F13 0.00034 0.00019 -0.00145
F14 0.00016 0.00020 0.00194
F15 -0.00035 -0.00137 0.00018
F16 0.00016 0.00046 -0.00203
F17 0.00051 0.00149 -0.00010
F18 0.00017 -0.00070 0.00047
F19 -0.00106 -0.00164 0.00107
F20 0.00104 0.00135 -0.00099
F21 -0.00202 -0.00027 0.00106
F22 0.00147 -0.00063 0.00075
F23 0.00034 -0.00177 -0.00143
F24 -0.00008 0.00249 0.00218
Ga1 -0.00144 -0.00101 -0.00009
Ga2 0.01686 0.01153 0.01313
Ga3 -0.00027 0.00045 -0.00011
Ga4 0.00017 -0.00034 -0.00039
Rh1 0.00054 0.00073 -0.00157
Rh2 0.00311 -0.00302 0.00186
Rh3 0.00091 0.00070 0.00007
Rh4 -0.00122 -0.00136 -0.00009
Tl1 0.00067 -0.00006 -0.00087
Tl2 -0.00071 -0.00060 -0.00016
Tl3 0.00282 0.00030 -0.00197
Tl4 0.00146 0.00033 -0.00085
Tl5 0.00072 0.00184 0.00157
Tl6 -0.00088 -0.00180 -0.00049
Tl7 -0.00099 -0.00099 -0.00104
Tl8 -0.00145 0.00024 0.00124

F7 moved by -0.01500 0.00000 0.00001
F1 -0.00113 0.00037 -0.00070
F2 0.00050 -0.00028 0.00023
F3 -0.00347 0.00491 -0.01126
F4 0.00177 0.00526 0.00098
F5 -0.00050 0.00113 0.00021
F6 -0.00025 -0.00138 0.00068
F7 0.04215 0.01519 0.00910
F8 0.00054 0.00062 0.00084
F9 -0.00117 -0.00129 -0.00173
F10 -0.00010 -0.00234 0.00450
F11 -0.01422 -0.01699 -0.00426
F12 -0.00403 0.00124 0.01290
F13 0.00019 0.00086 -0.00142
F14 -0.00069 -0.00126 0.00094
F15 0.00164 0.00043 0.00109
F16 -0.00145 0.00050 0.00076
F17 -0.00034 0.00057 -0.00149
F18 -0.00032 -0.00132 0.00113
F19 -0.00140 -0.00063 0.00040
F20 0.00143 0.00093 -0.00046
F21 0.00021 0.00010 -0.00112
F22 0.00032 0.00078 -0.00066
F23 0.00037 -0.00148 -0.00140
F24 -0.00060 0.00078 0.00068
Ga1 0.00139 0.00096 0.00009
Ga2 -0.01648 -0.01136 -0.01300
Ga3 0.00027 -0.00044 0.00012
Ga4 -0.00017 0.00032 0.00038
Rh1 -0.00342 0.00082 -0.00086
Rh2 -0.00028 0.00146 0.00055
Rh3 0.00153 0.00064 0.00078
Rh4 -0.00122 0.00000 -0.00078
Tl1 0.00159 -0.00043 0.00053
Tl2 -0.00143 0.00103 0.00059
Tl3 -0.00085 0.00209 0.00427
Tl4 0.00149 0.00034 -0.00150
Tl5 -0.00074 -0.00048 -0.00167
Tl6 0.00136 0.00061 0.00061
Tl7 -0.00098 -0.00135 -0.00117
Tl8 -0.00150 -0.00091 0.00113

F7 moved by -0.00093 0.01497 -0.00001
F1 -0.00013 0.00339 -0.00444
F2 0.00001 0.00197 0.00075
F3 0.00231 -0.00591 -0.00181
F4 -0.00797 0.02811 0.00017
F5 -0.00068 0.00004 -0.00050
F6 0.00026 -0.00020 -0.00252
F7 -0.01279 -0.10223 -0.07754
F8 0.00009 0.00064 0.00380
F9 -0.00043 0.00118 -0.00166
F10 0.00157 0.00363 0.00058
F11 0.01702 0.01119 0.00175
F12 -0.00778 -0.00668 0.00961
F13 0.00021 0.00050 -0.00173
F14 -0.00059 -0.00265 0.00138
F15 0.00076 0.00264 0.00046
F16 -0.00184 0.00206 0.00259
F17 0.00019 0.00400 0.00088
F18 0.00007 0.00005 0.00067
F19 -0.00106 0.00140 0.00018
F20 0.00138 0.00156 0.00032
F21 -0.00039 -0.00060 -0.00119
F22 0.00065 0.00008 -0.00073
F23 0.00038 -0.00077 -0.00053
F24 -0.00052 0.00164 0.00300
Ga1 0.00012 -0.00726 -0.00018
Ga2 0.01166 0.06716 0.05959
Ga3 0.00000 0.00155 0.00265
Ga4 0.00055 -0.00384 -0.00189
Rh1 -0.00209 0.00370 0.00124
Rh2 -0.00195 -0.00557 0.00374
Rh3 0.00133 -0.00221 0.00026
Rh4 -0.00126 -0.00032 -0.00144
Tl1 0.00116 0.00035 -0.00063
Tl2 -0.00177 0.00552 0.00287
Tl3 0.00112 0.00024 -0.00103
Tl4 0.00149 0.00081 -0.00028
Tl5 0.00024 0.00300 0.00446
Tl6 0.00083 -0.00340 -0.00224
Tl7 -0.00104 -0.00269 -0.00243
Tl8 -0.00114 -0.00212 0.00179

F7 moved by 0.00093 -0.01497 0.00001
F1 -0.00065 -0.00365 0.00362
F2 0.00079 -0.00163 -0.00003
F3 -0.00075 0.00698 0.00215
F4 0.00676 -0.03021 -0.00048
F5 -0.00039 0.00200 0.00138
F6 0.00079 -0.00187 0.00167
F7 0.01413 0.10400 0.07939
F8 -0.00040 0.00104 -0.00077
F9 -0.00192 -0.00331 -0.00227
F10 0.00076 -0.00152 0.00334
F11 -0.01673 -0.01059 -0.00307
F12 0.00714 0.00609 -0.00824
F13 0.00032 0.00057 -0.00113
F14 0.00005 0.00158 0.00150
F15 0.00052 -0.00361 0.00081
F16 0.00055 -0.00110 -0.00384
F17 -0.00005 -0.00195 -0.00247
F18 -0.00022 -0.00208 0.00093
F19 -0.00141 -0.00368 0.00129
F20 0.00108 0.00071 -0.00177
F21 -0.00140 0.00043 0.00111
F22 0.00114 0.00008 0.00082
F23 0.00033 -0.00248 -0.00231
F24 -0.00019 0.00163 -0.00013
Ga1 -0.00009 0.00723 0.00021
Ga2 -0.01282 -0.06969 -0.06459
Ga3 0.00000 -0.00155 -0.00266
Ga4 -0.00054 0.00382 0.00187
Rh1 -0.00077 -0.00213 -0.00364
Rh2 0.00488 0.00406 -0.00138
Rh3 0.00111 0.00356 0.00058
Rh4 -0.00119 -0.00103 0.00057
Tl1 0.00110 -0.00086 0.00029
Tl2 -0.00040 -0.00506 -0.00247
Tl3 0.00088 0.00209 0.00322
Tl4 0.00145 -0.00015 -0.00208
Tl5 -0.00072 -0.00176 -0.00457
Tl6 -0.00039 0.00221 0.00239
Tl7 -0.00093 0.00035 0.00022
Tl8 -0.00182 0.00146 0.00055

F7 moved by -0.00151 -0.00394 0.01439
F1 -0.00102 -0.00284 0.00109
F2 0.00058 -0.00065 -0.00119
F3 0.01110 -0.00494 0.02003
F4 -0.00126 0.00277 -0.00706
F5 -0.00050 0.00094 0.00265
F6 0.00080 -0.00472 0.00156
F7 -0.00120 -0.04625 -0.10984
F8 0.00051 0.00309 0.00248
F9 -0.00121 -0.00132 -0.00319
F10 0.00129 0.00024 0.00203
F11 0.00404 0.00414 -0.00728
F12 -0.01753 0.00186 0.02234
F13 0.00056 0.00008 -0.00059
F14 -0.00004 -0.00024 0.00493
F15 0.00217 0.00273 0.00231
F16 -0.00149 0.00051 0.00480
F17 0.00009 0.00108 -0.00286
F18 -0.00002 -0.00138 0.00090
F19 -0.00168 0.00048 0.00121
F20 0.00085 -0.00006 0.00185
F21 -0.00136 -0.00036 0.00266
F22 0.00061 -0.00136 0.00260
F23 0.00036 -0.00023 0.00000
F24 -0.00144 0.00273 0.00271
Ga1 -0.00071 0.00299 0.00235
Ga2 0.00958 0.03619 0.06929
Ga3 -0.00030 0.00192 -0.00575
Ga4 0.00034 -0.00224 -0.00482
Rh1 0.00101 0.00453 -0.00657
Rh2 0.00137 0.00039 0.00439
Rh3 0.00116 -0.00029 0.00101
Rh4 -0.00160 0.00053 -0.00381
Tl1 0.00131 -0.00126 -0.00459
Tl2 -0.00223 0.00171 -0.00016
Tl3 -0.00135 0.00054 0.00293
Tl4 0.00105 0.00127 -0.00332
Tl5 -0.00222 0.00180 0.00523
Tl6 0.00030 -0.00235 0.00076
Tl7 -0.00083 -0.00242 -0.00337
Tl8 -0.00108 0.00036 0.00226

F7 moved by 0.00151 0.00394 -0.01439
F1 0.00023 0.00256 -0.00181
F2 0.00023 0.00099 0.00190
F3 -0.00994 0.00614 -0.02024
F4 -0.00029 -0.00366 0.00686
F5 -0.00056 0.00111 -0.00176
F6 0.00026 0.00257 -0.00240
F7 0.00234 0.04793 0.11015
F8 -0.00083 -0.00144 0.00059
F9 -0.00115 -0.00081 -0.00074
F10 0.00105 0.00185 0.00192
F11 -0.00328 -0.00327 0.00604
F12 0.01741 -0.00275 -0.02159
F13 -0.00002 0.00096 -0.00229
F14 -0.00049 -0.00081 -0.00204
F15 -0.00086 -0.00363 -0.00104
F16 0.00018 0.00046 -0.00601
F17 0.00007 0.00094 0.00123
F18 -0.00013 -0.00065 0.00073
F19 -0.00079 -0.00272 0.00025
F20 0.00161 0.00233 -0.00329
F21 -0.00042 0.00020 -0.00274
F22 0.00118 0.00151 -0.00252
F23 0.00035 -0.00302 -0.00283
F24 0.00071 0.00055 0.00016
Ga1 0.00072 -0.00297 -0.00236
Ga2 -0.01060 -0.03993 -0.07220
Ga3 0.00028 -0.00190 0.00571
Ga4 -0.00032 0.00220 0.00479
Rh1 -0.00389 -0.00304 0.00417
Rh2 0.00149 -0.00193 -0.00192
Rh3 0.00129 0.00163 -0.00013
Rh4 -0.00085 -0.00188 0.00291
Tl1 0.00094 0.00077 0.00427
Tl2 0.00001 -0.00123 0.00059
Tl3 0.00318 0.00193 -0.00052
Tl4 0.00190 -0.00062 0.00093
Tl5 0.00182 -0.00057 -0.00539
Tl6 0.00016 0.00115 -0.00066
Tl7 -0.00114 0.00007 0.00114
Tl8 -0.00186 -0.00102 0.00013

F9 moved by 0.01500 0.00000 -0.00001
F1 -0.00519 0.01182 0.00450
F2 0.03062 -0.01407 -0.00263
F3 0.00104 0.00151 0.00004
F4 -0.00069 -0.00067 -0.00060
F5 -0.00010 0.00203 0.00159
F6 0.00049 -0.00128 -0.00107
F7 0.00015 -0.00007 -0.00134
F8 0.00112 0.00130 0.00190
F9 -0.16475 -0.07999 -0.03154
F10 0.00534 0.00038 0.00151
F11 0.00079 0.00048 0.00055
F12 -0.00086 0.00170 0.00070
F13 0.00034 -0.00006 -0.00253
F14 -0.00041 0.00100 0.00247
F15 0.00061 -0.00091 0.00030
F16 -0.00044 -0.00058 -0.00046
F17 0.01151 0.01066 -0.02122
F18 0.00360 0.00231 0.01979
F19 -0.00103 -0.00224 0.00068
F20 0.00101 0.00045 -0.00050
F21 -0.00113 0.00036 0.00008
F22 0.00238 0.00154 0.00130
F23 0.00025 -0.00228 -0.00243
F24 -0.00047 0.00169 0.00143
Ga1 0.11727 0.06301 0.03066
Ga2 0.00005 -0.00184 -0.00102
Ga3 -0.00077 -0.00164 -0.00050
Ga4 0.00019 0.00174 0.00023
Rh1 -0.00206 -0.00144 -0.00313
Rh2 0.00295 0.00359 0.00666
Rh3 0.00070 0.00421 0.00386
Rh4 -0.00107 -0.00326 -0.00317
Tl1 0.00093 -0.00138 0.00048
Tl2 -0.00099 -0.00054 -0.00007
Tl3 0.00093 0.00063 0.00184
Tl4 0.00111 0.00026 -0.00141
Tl5 -0.00025 0.00019 0.00010
Tl6 -0.00160 0.00169 -0.00379
Tl7 -0.00058 0.00034 -0.00093
Tl8 -0.00095 -0.00064 -0.00236

F9 moved by -0.01500 0.00000 0.00001
F1 0.00450 -0.01206 -0.00516
F2 -0.03048 0.01489 0.00338
F3 0.00045 -0.00037 0.00014
F4 -0.00078 -0.00049 0.00041
F5 -0.00096 0.00003 -0.00069
F6 0.00058 -0.00075 0.00021
F7 0.00017 -0.00156 -0.00168
F8 -0.00148 0.00032 0.00111
F9 0.17323 0.08497 0.03100
F10 -0.00285 0.00171 0.00239
F11 -0.00024 0.00018 -0.00182
F12 0.00030 -0.00237 0.00055
F13 0.00020 0.00113 -0.00034
F14 -0.00013 -0.00206 0.00041
F15 0.00069 -0.00006 0.00098
F16 -0.00085 0.00153 -0.00081
F17 -0.01150 -0.00891 0.02002
F18 -0.00371 -0.00435 -0.01843
F19 -0.00143 -0.00003 0.00079
F20 0.00146 0.00182 -0.00096
F21 -0.00065 -0.00052 -0.00015
F22 -0.00059 -0.00138 -0.00123
F23 0.00046 -0.00098 -0.00040
F24 -0.00024 0.00157 0.00141
Ga1 -0.12773 -0.07033 -0.03419
Ga2 -0.00004 0.00184 0.00103
Ga3 0.00078 0.00164 0.00047
Ga4 -0.00020 -0.00174 -0.00023
Rh1 -0.00081 0.00294 0.00070
Rh2 -0.00009 -0.00514 -0.00428
Rh3 0.00175 -0.00287 -0.00305
Rh4 -0.00137 0.00191 0.00230
Tl1 0.00132 0.00088 -0.00080
Tl2 -0.00127 0.00103 0.00038
Tl3 0.00104 0.00171 0.00036
Tl4 0.00184 0.00040 -0.00095
Tl5 -0.00020 0.00098 -0.00022
Tl6 0.00214 -0.00285 0.00393
Tl7 -0.00138 -0.00267 -0.00127
Tl8 -0.00193 -0.00002 0.00471

F9 moved by -0.00093 0.01497 -0.00001
F1 0.00054 0.03088 0.01430
F2 -0.00310 -0.00507 0.00007
F3 0.00070 0.00285 0.00042
F4 -0.00239 0.00291 0.00092
F5 0.00003 0.00320 0.00279
F6 0.00071 -0.00040 0.00004
F7 0.00040 0.00140 -0.00113
F8 0.00323 0.00359 0.00177
F9 -0.07175 -0.08956 -0.01472
F10 0.00028 0.00167 0.00291
F11 0.00063 0.00191 0.00129
F12 -0.00037 0.00321 0.00091
F13 0.00021 0.00038 -0.00223
F14 -0.00040 0.00089 0.00249
F15 0.00086 -0.00173 0.00017
F16 -0.00029 -0.00159 -0.00039
F17 0.01170 0.00413 -0.01805
F18 0.00257 -0.00431 0.00951
F19 -0.00117 -0.00304 0.00057
F20 0.00083 -0.00035 -0.00029
F21 -0.00101 0.00076 0.00035
F22 0.00205 0.00129 0.00013
F23 0.00023 -0.00262 -0.00358
F24 -0.00053 0.00152 0.00099
Ga1 0.04960 0.04451 0.01341
Ga2 0.00016 -0.00684 -0.00158
Ga3 -0.00050 -0.00216 -0.00141
Ga4 0.00015 0.00328 0.00114
Rh1 -0.00154 -0.00394 -0.00682
Rh2 0.00381 -0.00050 0.00139
Rh3 0.00098 0.00478 0.00516
Rh4 -0.00152 -0.00084 -0.00273
Tl1 0.00093 -0.00262 0.00121
Tl2 -0.00113 -0.00114 -0.00049
Tl3 0.00097 0.00092 0.00229
Tl4 0.00162 -0.00056 -0.00390
Tl5 0.00083 -0.00448 0.00062
Tl6 0.00222 0.01349 -0.01302
Tl7 -0.00062 0.00082 0.00029
Tl8 0.00008 0.00333 0.00520

F9 moved by 0.00093 -0.01497 0.00001
F1 -0.00150 -0.03212 -0.01544
F2 0.00403 0.00523 0.00062
F3 0.00079 -0.00169 -0.00025
F4 0.00084 -0.00393 -0.00107
F5 -0.00109 -0.00115 -0.00194
F6 0.00035 -0.00166 -0.00094
F7 -0.00007 -0.00303 -0.00187
F8 -0.00350 -0.00194 0.00125
F9 0.07174 0.08786 0.01223
F10 0.00212 0.00051 0.00101
F11 -0.00009 -0.00127 -0.00253
F12 -0.00019 -0.00386 0.00035
F13 0.00033 0.00067 -0.00067
F14 -0.00014 -0.00193 0.00038
F15 0.00042 0.00078 0.00108
F16 -0.00100 0.00254 -0.00089
F17 -0.01167 -0.00204 0.01652
F18 -0.00266 0.00237 -0.00768
F19 -0.00128 0.00076 0.00089
F20 0.00163 0.00263 -0.00118
F21 -0.00079 -0.00092 -0.00044
F22 -0.00025 -0.00113 -0.00010
F23 0.00048 -0.00065 0.00070
F24 -0.00018 0.00173 0.00184
Ga1 -0.05226 -0.04484 -0.01414
Ga2 -0.00015 0.00682 0.00156
Ga3 0.00050 0.00216 0.00145
Ga4 -0.00014 -0.00327 -0.00110
Rh1 -0.00136 0.00546 0.00450
Rh2 -0.00088 -0.00096 0.00105
Rh3 0.00148 -0.00344 -0.00430
Rh4 -0.00092 -0.00057 0.00184
Tl1 0.00131 0.00209 -0.00148
Tl2 -0.00113 0.00165 0.00080
Tl3 0.00100 0.00141 -0.00009
Tl4 0.00132 0.00120 0.00153
Tl5 -0.00132 0.00564 -0.00076
Tl6 -0.00142 -0.01396 0.01250
Tl7 -0.00134 -0.00313 -0.00247
Tl8 -0.00300 -0.00402 -0.00280

F9 moved by -0.00151 -0.00394 0.01439
F1 -0.00002 0.00116 -0.00533
F2 0.00099 -0.00040 -0.00589
F3 0.00132 0.00020 -0.00088
F4 0.00129 0.00129 -0.00403
F5 -0.00060 0.00101 0.00191
F6 0.00053 -0.00014 0.00084
F7 -0.00012 -0.00120 -0.00279
F8 -0.00364 -0.00144 0.00078
F9 0.00702 0.01638 -0.06008
F10 0.00051 0.00189 -0.00076
F11 -0.00127 0.00067 -0.00518
F12 0.00011 -0.00227 -0.00069
F13 -0.00025 0.00194 0.00200
F14 -0.00062 0.00107 0.00367
F15 0.00094 -0.00145 0.00289
F16 -0.00011 0.00044 0.00103
F17 -0.01329 -0.00856 0.00880
F18 0.00894 0.00510 0.01727
F19 -0.00204 -0.00397 0.00344
F20 0.00103 0.00080 0.00084
F21 -0.00055 0.00019 0.00151
F22 0.00154 0.00201 0.00521
F23 0.00052 -0.00080 0.00149
F24 -0.00039 0.00172 0.00221
Ga1 0.00066 -0.00310 0.01820
Ga2 0.00040 0.00142 0.00538
Ga3 -0.00020 -0.00268 -0.00419
Ga4 -0.00008 0.00129 -0.00588
Rh1 -0.00159 0.00059 -0.00069
Rh2 0.00059 -0.00245 0.00575
Rh3 -0.00160 0.00105 0.00118
Rh4 -0.00092 -0.00386 -0.00425
Tl1 0.00161 0.00096 -0.00381
Tl2 -0.00090 -0.00081 -0.00002
Tl3 0.00117 0.00240 -0.00023
Tl4 0.00148 -0.00032 -0.00194
Tl5 -0.00017 0.00202 0.00209
Tl6 -0.00110 -0.01258 0.01547
Tl7 -0.00103 -0.00123 -0.00494
Tl8 -0.00018 0.00165 0.00962

F9 moved by 0.00151 0.00394 -0.01439
F1 -0.00080 -0.00115 0.00477
F2 0.00009 0.00054 0.00654
F3 0.00017 0.00097 0.00106
F4 -0.00276 -0.00246 0.00384
F5 -0.00046 0.00106 -0.00099
F6 0.00053 -0.00191 -0.00173
F7 0.00045 -0.00041 -0.00022
F8 0.00337 0.00308 0.00223
F9 -0.01038 -0.01996 0.05551
F10 0.00184 0.00027 0.00469
F11 0.00185 0.00003 0.00395
F12 -0.00068 0.00163 0.00195
F13 0.00077 -0.00088 -0.00487
F14 0.00009 -0.00211 -0.00078
F15 0.00035 0.00049 -0.00162
F16 -0.00117 0.00049 -0.00229
F17 0.01308 0.01031 -0.01042
F18 -0.00935 -0.00728 -0.01584
F19 -0.00044 0.00166 -0.00198
F20 0.00142 0.00146 -0.00230
F21 -0.00124 -0.00034 -0.00158
F22 0.00028 -0.00182 -0.00509
F23 0.00019 -0.00248 -0.00433
F24 -0.00033 0.00154 0.00063
Ga1 0.00013 0.00354 -0.01793
Ga2 -0.00042 -0.00146 -0.00540
Ga3 0.00018 0.00264 0.00417
Ga4 0.00008 -0.00126 0.00587
Rh1 -0.00130 0.00088 -0.00178
Rh2 0.00227 0.00101 -0.00328
Rh3 0.00398 0.00038 -0.00016
Rh4 -0.00155 0.00251 0.00338
Tl1 0.00064 -0.00148 0.00351
Tl2 -0.00135 0.00129 0.00034
Tl3 0.00080 -0.00006 0.00243
Tl4 0.00147 0.00097 -0.00045
Tl5 -0.00028 -0.00090 -0.00220
Tl6 0.00190 0.01230 -0.01582
Tl7 -0.00093 -0.00108 0.00274
Tl8 -0.00248 -0.00202 -0.00657

F11 moved by 0.01500 0.00000 -0.00001
F1 -0.00003 0.00020 -0.00026
F2 0.00027 -0.00007 -0.00012
F3 -0.00097 0.00710 -0.00578
F4 0.02768 -0.01342 0.00593
F5 -0.00049 0.00129 0.00000
F6 0.00136 -0.00127 0.00053
F7 0.01470 0.01720 0.00881
F8 0.00347 -0.00648 -0.01842
F9 -0.00067 -0.00068 -0.00341
F10 0.00060 0.00094 0.00228
F11 -0.14670 -0.02877 0.04319
F12 0.00468 -0.00088 0.00088
F13 0.00005 0.00107 -0.00094
F14 -0.00036 -0.00076 0.00125
F15 0.00228 -0.00120 0.00139
F16 -0.00093 0.00070 -0.00037
F17 0.00004 0.00088 -0.00139
F18 0.00030 -0.00042 0.00117
F19 -0.00108 -0.00112 0.00087
F20 0.00140 0.00127 -0.00050
F21 0.00043 0.00072 -0.00220
F22 0.00065 0.00032 -0.00013
F23 0.00062 -0.00165 -0.00051
F24 -0.00029 0.00065 0.00125
Ga1 -0.00026 -0.00065 0.00094
Ga2 0.08798 0.03203 -0.04039
Ga3 -0.00056 -0.00086 0.00021
Ga4 -0.00035 -0.00001 -0.00055
Rh1 -0.00287 -0.00005 -0.00039
Rh2 0.01577 -0.00610 0.00461
Rh3 -0.00337 -0.00069 0.00064
Rh4 -0.00123 -0.00094 -0.00063
Tl1 0.00210 -0.00006 0.00061
Tl2 -0.00348 0.00083 0.00079
Tl3 0.00181 0.00075 -0.00044
Tl4 0.00168 -0.00010 -0.00092
Tl5 -0.00115 0.00182 -0.00058
Tl6 0.00043 -0.00129 0.00226
Tl7 -0.00189 -0.00052 -0.00037
Tl8 -0.00161 0.00022 0.00069

F11 moved by -0.01500 0.00000 0.00001
F1 -0.00077 -0.00055 -0.00046
F2 0.00054 0.00042 0.00087
F3 0.00237 -0.00601 0.00601
F4 -0.02842 0.01178 -0.00592
F5 -0.00057 0.00076 0.00089
F6 -0.00030 -0.00080 -0.00144
F7 -0.01419 -0.01842 -0.01162
F8 -0.00387 0.00804 0.02122
F9 -0.00170 -0.00145 -0.00049
F10 0.00176 0.00119 0.00164
F11 0.13870 0.02631 -0.04000
F12 -0.00536 0.00025 0.00032
F13 0.00049 -0.00004 -0.00196
F14 -0.00017 -0.00029 0.00163
F15 -0.00102 0.00032 -0.00018
F16 -0.00036 0.00026 -0.00090
F17 0.00012 0.00117 -0.00019
F18 -0.00046 -0.00161 0.00044
F19 -0.00138 -0.00115 0.00059
F20 0.00105 0.00102 -0.00098
F21 -0.00225 -0.00090 0.00216
F22 0.00115 -0.00017 0.00021
F23 0.00009 -0.00161 -0.00235
F24 -0.00043 0.00264 0.00160
Ga1 0.00027 0.00064 -0.00098
Ga2 -0.08009 -0.02841 0.03566
Ga3 0.00056 0.00090 -0.00018
Ga4 0.00037 -0.00001 0.00056
Rh1 0.00001 0.00157 -0.00201
Rh2 -0.01267 0.00431 -0.00211
Rh3 0.00575 0.00196 0.00028
Rh4 -0.00122 -0.00042 -0.00023
Tl1 0.00015 -0.00044 -0.00093
Tl2 0.00121 -0.00034 -0.00053
Tl3 0.00016 0.00158 0.00263
Tl4 0.00127 0.00077 -0.00145
Tl5 0.00064 -0.00067 0.00046
Tl6 -0.00005 0.00010 -0.00212
Tl7 -0.00007 -0.00182 -0.00181
Tl8 -0.00131 -0.00085 0.00164

F11 moved by -0.00093 0.01497 -0.00001
F1 -0.00192 0.00201 -0.00138
F2 0.00063 0.00128 0.00202
F3 0.00551 0.01288 -0.01441
F4 -0.00739 -0.00645 0.00184
F5 -0.00071 0.00002 -0.00096
F6 0.00032 -0.00462 -0.00226
F7 0.01652 0.01004 0.00682
F8 -0.00205 -0.00515 0.00330
F9 -0.00105 0.00053 -0.00109
F10 0.00325 0.00475 0.00112
F11 -0.01893 -0.06083 0.01456
F12 -0.00117 -0.00076 -0.00185
F13 0.00082 -0.00230 -0.00427
F14 -0.00008 -0.00145 0.00111
F15 -0.00234 0.00874 -0.00455
F16 -0.00120 0.00257 -0.00059
F17 0.00068 0.00420 0.00318
F18 0.00046 0.00095 0.00175
F19 -0.00155 0.00102 0.00017
F20 0.00157 0.00339 -0.00158
F21 -0.00205 -0.00138 0.00048
F22 0.00121 -0.00121 -0.00103
F23 0.00042 -0.00189 -0.00129
F24 -0.00040 0.00313 0.00310
Ga1 -0.00055 -0.00668 -0.00396
Ga2 0.01180 0.02442 -0.00488
Ga3 -0.00042 0.00462 0.00274
Ga4 0.00223 -0.00525 0.00077
Rh1 -0.00472 -0.00092 0.00192
Rh2 -0.00309 0.02289 -0.00897
Rh3 -0.00063 -0.00693 0.00217
Rh4 -0.00112 -0.00233 -0.00038
Tl1 0.00145 0.00195 0.00274
Tl2 -0.00108 0.00311 -0.00215
Tl3 0.00082 -0.00260 -0.00265
Tl4 0.00194 -0.00057 -0.00009
Tl5 0.00075 -0.00435 0.00165
Tl6 0.00337 0.00524 0.00633
Tl7 -0.00183 -0.00189 -0.00031
Tl8 0.00055 -0.00022 0.00091

F11 moved by 0.00093 -0.01497 0.00001
F1 0.00110 -0.00234 0.00063
F2 0.00014 -0.00091 -0.00129
F3 -0.00391 -0.01160 0.01436
F4 0.00580 0.00550 -0.00211
F5 -0.00035 0.00202 0.00184
F6 0.00073 0.00263 0.00133
F7 -0.01594 -0.01166 -0.00977
F8 0.00164 0.00692 -0.00004
F9 -0.00128 -0.00262 -0.00285
F10 -0.00088 -0.00259 0.00278
F11 0.01823 0.06282 -0.01626
F12 0.00058 0.00004 0.00312
F13 -0.00029 0.00338 0.00144
F14 -0.00045 0.00038 0.00176
F15 0.00368 -0.00983 0.00592
F16 -0.00009 -0.00161 -0.00067
F17 -0.00053 -0.00218 -0.00484
F18 -0.00061 -0.00298 -0.00015
F19 -0.00090 -0.00330 0.00130
F20 0.00089 -0.00111 0.00013
F21 0.00028 0.00122 -0.00059
F22 0.00058 0.00138 0.00111
F23 0.00029 -0.00137 -0.00153
F24 -0.00030 0.00010 -0.00026
Ga1 0.00054 0.00663 0.00398
Ga2 -0.01115 -0.02450 0.00457
Ga3 0.00043 -0.00466 -0.00273
Ga4 -0.00227 0.00527 -0.00080
Rh1 0.00181 0.00245 -0.00431
Rh2 0.00664 -0.02599 0.01229
Rh3 0.00316 0.00836 -0.00122
Rh4 -0.00132 0.00098 -0.00048
Tl1 0.00079 -0.00244 -0.00309
Tl2 -0.00118 -0.00260 0.00252
Tl3 0.00115 0.00497 0.00485
Tl4 0.00101 0.00123 -0.00226
Tl5 -0.00121 0.00562 -0.00173
Tl6 -0.00312 -0.00665 -0.00650
Tl7 -0.00012 -0.00047 -0.00194
Tl8 -0.00355 -0.00047 0.00149

F11 moved by -0.00151 -0.00394 0.01439
F1 -0.00023 -0.00092 -0.00102
F2 0.00029 -0.00142 -0.00447
F3 -0.00332 -0.01592 0.01235
F4 -0.00215 0.00527 -0.00901
F5 -0.00064 0.00067 0.00265
F6 0.00057 -0.00220 0.00402
F7 -0.00248 -0.00331 -0.01053
F8 -0.01171 0.01097 0.02598
F9 -0.00013 0.00038 -0.00596
F10 0.00077 0.00037 0.00091
F11 0.05951 0.03695 -0.08376
F12 -0.00039 -0.00254 0.00064
F13 -0.00022 0.00226 0.00233
F14 -0.00043 0.00080 0.00361
F15 0.00304 -0.00678 0.00813
F16 0.00014 0.00039 0.00098
F17 0.00009 -0.00086 -0.00423
F18 0.00028 -0.00053 0.00016
F19 -0.00097 -0.00256 0.00272
F20 0.00081 0.00010 0.00131
F21 -0.00159 -0.00039 0.00421
F22 0.00026 -0.00016 0.00287
F23 0.00064 -0.00059 0.00087
F24 -0.00024 0.00274 0.00187
Ga1 -0.00116 0.00155 0.00551
Ga2 -0.04369 -0.02130 0.04073
Ga3 0.00162 -0.00093 -0.00667
Ga4 -0.00206 0.00130 -0.00558
Rh1 0.00192 0.00338 -0.00336
Rh2 0.00104 -0.00975 0.02174
Rh3 0.00381 0.00334 -0.00758
Rh4 -0.00138 -0.00077 -0.00214
Tl1 -0.00003 0.00043 -0.00560
Tl2 -0.00063 -0.00108 0.00009
Tl3 0.00108 0.00167 0.00116
Tl4 0.00096 0.00069 -0.00251
Tl5 -0.00101 0.00253 0.00301
Tl6 0.00053 -0.00127 0.00859
Tl7 0.00009 -0.00274 -0.00608
Tl8 -0.00300 0.00024 0.00205

F11 moved by 0.00151 0.00394 -0.01439
F1 -0.00056 0.00058 0.00031
F2 0.00050 0.00176 0.00514
F3 0.00492 0.01746 -0.01242
F4 0.00044 -0.00628 0.00875
F5 -0.00042 0.00138 -0.00176
F6 0.00055 0.00007 -0.00476
F7 0.00263 0.00153 0.00745
F8 0.01178 -0.00963 -0.02353
F9 -0.00222 -0.00251 0.00202
F10 0.00158 0.00174 0.00302
F11 -0.06339 -0.03656 0.08362
F12 -0.00021 0.00186 0.00066
F13 0.00075 -0.00119 -0.00518
F14 -0.00010 -0.00185 -0.00073
F15 -0.00173 0.00575 -0.00679
F16 -0.00143 0.00057 -0.00225
F17 0.00006 0.00286 0.00261
F18 -0.00044 -0.00149 0.00146
F19 -0.00149 0.00028 -0.00125
F20 0.00165 0.00217 -0.00277
F21 -0.00021 0.00022 -0.00424
F22 0.00153 0.00032 -0.00278
F23 0.00008 -0.00267 -0.00369
F24 -0.00047 0.00053 0.00096
Ga1 0.00116 -0.00154 -0.00549
Ga2 0.04776 0.02266 -0.04186
Ga3 -0.00159 0.00093 0.00664
Ga4 0.00204 -0.00129 0.00556
Rh1 -0.00484 -0.00188 0.00097
Rh2 0.00216 0.00744 -0.01860
Rh3 -0.00126 -0.00205 0.00833
Rh4 -0.00106 -0.00060 0.00127
Tl1 0.00229 -0.00092 0.00527
Tl2 -0.00168 0.00160 0.00033
Tl3 0.00089 0.00069 0.00108
Tl4 0.00199 -0.00004 0.00013
Tl5 0.00055 -0.00132 -0.00317
Tl6 -0.00014 -0.00007 -0.00854
Tl7 -0.00207 0.00041 0.00388
Tl8 0.00002 -0.00092 0.00034

F13 moved by 0.01500 0.00000 -0.00001
F1 -0.00032 -0.00061 -0.00081
F2 0.00024 0.00013 0.00024
F3 0.00131 0.00100 0.00065
F4 -0.00039 -0.00029 -0.00030
F5 -0.00015 -0.00261 -0.00727
F6 0.00093 -0.00531 0.00709
F7 0.00024 -0.00087 -0.00121
F8 0.00027 0.00052 0.00171
F9 -0.00112 -0.00113 -0.00251
F10 0.00104 0.00093 0.00153
F11 0.00005 0.00087 -0.00101
F12 -0.00038 -0.00016 0.00050
F13 -0.07390 0.04977 -0.00101
F14 -0.00017 -0.00225 0.00089
F15 0.00077 -0.00174 -0.00013
F16 -0.00038 0.00033 -0.00039
F17 -0.00824 0.00054 -0.00216
F18 -0.00006 -0.00099 0.00024
F19 -0.00121 -0.00110 0.00116
F20 0.00107 0.00099 -0.00050
F21 -0.00342 0.00448 0.00110
F22 0.03162 -0.00545 -0.00086
F23 0.00047 -0.00199 -0.00105
F24 -0.00026 0.00134 0.00138
Ga1 -0.00024 0.00027 0.00151
Ga2 -0.00033 -0.00026 -0.00021
Ga3 0.03220 -0.03934 -0.00636
Ga4 -0.00074 0.00116 -0.00032
Rh1 -0.00154 0.00189 0.00015
Rh2 0.00118 -0.00037 0.00204
Rh3 0.02373 0.00204 0.01176
Rh4 -0.00113 -0.00016 0.00001
Tl1 -0.00084 -0.00109 0.00024
Tl2 -0.00164 0.00034 -0.00037
Tl3 0.00118 0.00198 0.00100
Tl4 0.00147 0.00035 -0.00094
Tl5 -0.00004 0.00072 -0.00003
Tl6 0.00031 -0.00054 0.00019
Tl7 -0.00016 -0.00026 -0.00287
Tl8 -0.00143 -0.00314 -0.00310

F13 moved by -0.01500 0.00000 0.00001
F1 -0.00049 0.00027 0.00010
F2 0.00056 0.00022 0.00050
F3 0.00018 0.00015 -0.00045
F4 -0.00111 -0.00087 0.00014
F5 -0.00088 0.00467 0.00818
F6 0.00020 0.00327 -0.00799
F7 0.00008 -0.00076 -0.00180
F8 -0.00058 0.00110 0.00131
F9 -0.00126 -0.00101 -0.00142
F10 0.00132 0.00121 0.00239
F11 0.00051 -0.00022 -0.00024
F12 -0.00019 -0.00051 0.00077
F13 0.07529 -0.05167 -0.00291
F14 -0.00034 0.00120 0.00198
F15 0.00051 0.00076 0.00137
F16 -0.00091 0.00062 -0.00088
F17 0.00836 0.00148 0.00055
F18 -0.00010 -0.00103 0.00137
F19 -0.00127 -0.00119 0.00030
F20 0.00139 0.00129 -0.00097
F21 0.00152 -0.00469 -0.00120
F22 -0.03060 0.00601 0.00102
F23 0.00027 -0.00130 -0.00178
F24 -0.00045 0.00191 0.00146
Ga1 0.00026 -0.00027 -0.00155
Ga2 0.00033 0.00028 0.00019
Ga3 -0.03261 0.04166 0.00684
Ga4 0.00074 -0.00112 0.00032
Rh1 -0.00135 -0.00037 -0.00255
Rh2 0.00174 -0.00114 0.00032
Rh3 -0.02101 -0.00034 -0.01034
Rh4 -0.00132 -0.00120 -0.00087
Tl1 0.00311 0.00058 -0.00062
Tl2 -0.00061 0.00015 0.00070
Tl3 0.00078 0.00036 0.00121
Tl4 0.00148 0.00031 -0.00142
Tl5 -0.00043 0.00045 -0.00010
Tl6 0.00016 -0.00062 -0.00008
Tl7 -0.00180 -0.00207 0.00065
Tl8 -0.00151 0.00247 0.00551

F13 moved by -0.00093 0.01497 -0.00001
F1 -0.00132 0.00236 0.00223
F2 0.00025 0.00054 0.00137
F3 0.00057 -0.00021 0.00127
F4 -0.00271 -0.00337 0.00108
F5 -0.00418 0.00682 0.01731
F6 -0.00629 0.00781 -0.02155
F7 -0.00018 -0.00087 -0.00203
F8 0.00053 -0.00123 0.00130
F9 -0.00177 -0.00124 -0.00056
F10 0.00271 0.00258 0.00421
F11 0.00085 -0.00251 0.00048
F12 -0.00050 -0.00128 0.00174
F13 0.05816 -0.17646 -0.07017
F14 -0.00199 0.00359 0.00275
F15 0.00048 0.00307 0.00118
F16 -0.00068 0.00276 -0.00071
F17 0.00234 0.00314 0.01547
F18 0.00010 0.00135 0.00217
F19 -0.00113 0.00031 -0.00060
F20 0.00135 0.00335 -0.00141
F21 0.01266 0.02808 0.00612
F22 -0.01789 -0.00378 -0.00095
F23 0.00066 -0.00231 -0.00196
F24 -0.00040 0.00325 0.00165
Ga1 0.00092 -0.00149 -0.00707
Ga2 0.00048 0.00343 -0.00129
Ga3 -0.03718 0.07836 0.01450
Ga4 0.00076 -0.00444 0.00149
Rh1 -0.00193 -0.00212 -0.00504
Rh2 0.00486 0.00205 0.00128
Rh3 -0.00611 0.05302 0.03825
Rh4 -0.00103 -0.00425 -0.00209
Tl1 0.00133 0.00386 -0.00324
Tl2 -0.00270 -0.00091 0.00647
Tl3 0.00066 -0.00222 0.00161
Tl4 0.00041 -0.00211 -0.00506
Tl5 -0.00065 -0.00040 -0.00062
Tl6 0.00033 0.00039 -0.00080
Tl7 -0.00217 0.00048 -0.00255
Tl8 0.00042 0.00062 0.00377

F13 moved by 0.00093 -0.01497 0.00001
F1 0.00052 -0.00270 -0.00295
F2 0.00055 -0.00018 -0.00063
F3 0.00090 0.00134 -0.00110
F4 0.00122 0.00221 -0.00126
F5 0.00303 -0.00478 -0.01615
F6 0.00717 -0.00960 0.02021
F7 0.00050 -0.00076 -0.00098
F8 -0.00087 0.00288 0.00172
F9 -0.00057 -0.00088 -0.00334
F10 -0.00036 -0.00045 -0.00029
F11 -0.00028 0.00316 -0.00173
F12 -0.00005 0.00060 -0.00048
F13 -0.05240 0.17040 0.06837
F14 0.00146 -0.00469 0.00012
F15 0.00084 -0.00421 0.00000
F16 -0.00061 -0.00179 -0.00056
F17 -0.00223 -0.00107 -0.01743
F18 -0.00025 -0.00338 -0.00055
F19 -0.00131 -0.00256 0.00206
F20 0.00112 -0.00107 -0.00005
F21 -0.01399 -0.02737 -0.00599
F22 0.01957 0.00374 0.00100
F23 0.00006 -0.00095 -0.00088
F24 -0.00031 0.00001 0.00118
Ga1 -0.00093 0.00144 0.00705
Ga2 -0.00047 -0.00342 0.00130
Ga3 0.03193 -0.07004 -0.01261
Ga4 -0.00078 0.00441 -0.00148
Rh1 -0.00095 0.00363 0.00264
Rh2 -0.00198 -0.00347 0.00117
Rh3 0.00853 -0.05355 -0.04011
Rh4 -0.00141 0.00289 0.00123
Tl1 0.00095 -0.00435 0.00298
Tl2 0.00043 0.00142 -0.00611
Tl3 0.00132 0.00455 0.00059
Tl4 0.00253 0.00277 0.00266
Tl5 0.00019 0.00158 0.00050
Tl6 0.00013 -0.00156 0.00091
Tl7 0.00019 -0.00293 0.00045
Tl8 -0.00336 -0.00126 -0.00143

F13 moved by -0.00151 -0.00394 0.01439
F1 -0.00089 0.00170 0.00241
F2 0.00056 0.00122 0.00398
F3 0.00121 0.00099 0.00254
F4 -0.00238 -0.00268 0.00279
F5 -0.00401 0.01152 0.01347
F6 0.00517 -0.01022 0.00453
F7 0.00023 -0.00109 -0.00062
F8 0.00009 0.00137 0.00508
F9 -0.00207 -0.00182 0.00085
F10 0.00177 0.00175 0.00404
F11 0.00065 -0.00169 0.00220
F12 -0.00039 -0.00043 0.00242
F13 -0.00453 -0.02454 -0.10393
F14 -0.00034 -0.00022 -0.00011
F15 -0.00044 0.00014 -0.00388
F16 -0.00189 -0.00108 -0.00328
F17 0.00171 0.01340 0.00509
F18 -0.00034 -0.00228 0.00361
F19 -0.00044 0.00062 -0.00261
F20 0.00163 0.00080 -0.00201
F21 -0.00026 0.00096 -0.00535
F22 -0.00228 0.00199 -0.00616
F23 -0.00036 -0.00267 -0.00322
F24 -0.00044 0.00119 0.00037
Ga1 0.00148 -0.00111 -0.00984
Ga2 -0.00005 0.00160 -0.00588
Ga3 0.00472 -0.01295 0.01546
Ga4 0.00067 -0.00008 0.00596
Rh1 -0.00245 -0.00232 -0.00491
Rh2 0.00326 0.00106 -0.00200
Rh3 0.00283 0.02336 0.07454
Rh4 -0.00118 -0.00019 0.00009
Tl1 0.00034 -0.00043 -0.00142
Tl2 -0.00099 0.00168 0.00160
Tl3 0.00072 0.00060 0.00301
Tl4 0.00128 -0.00047 -0.00189
Tl5 -0.00056 -0.00020 -0.00164
Tl6 0.00007 0.00058 -0.00375
Tl7 -0.00021 -0.00082 0.00292
Tl8 -0.00187 0.00075 0.00555

F13 moved by 0.00151 0.00394 -0.01439
F1 0.00010 -0.00204 -0.00313
F2 0.00023 -0.00086 -0.00324
F3 0.00028 0.00017 -0.00235
F4 0.00089 0.00152 -0.00295
F5 0.00283 -0.00920 -0.01240
F6 -0.00425 0.00842 -0.00547
F7 0.00010 -0.00055 -0.00237
F8 -0.00041 0.00028 -0.00204
F9 -0.00027 -0.00030 -0.00475
F10 0.00057 0.00037 -0.00013
F11 -0.00009 0.00237 -0.00343
F12 -0.00017 -0.00024 -0.00116
F13 0.00537 0.02925 0.10422
F14 -0.00018 -0.00090 0.00295
F15 0.00175 -0.00108 0.00517
F16 0.00058 0.00200 0.00198
F17 -0.00159 -0.01168 -0.00674
F18 0.00018 0.00021 -0.00199
F19 -0.00203 -0.00288 0.00407
F20 0.00084 0.00146 0.00053
F21 -0.00167 -0.00142 0.00521
F22 0.00433 -0.00187 0.00617
F23 0.00106 -0.00058 0.00036
F24 -0.00028 0.00205 0.00246
Ga1 -0.00148 0.00110 0.00987
Ga2 0.00004 -0.00160 0.00583
Ga3 -0.00452 0.01247 -0.01532
Ga4 -0.00066 0.00009 -0.00591
Rh1 -0.00045 0.00382 0.00250
Rh2 -0.00037 -0.00263 0.00429
Rh3 -0.00079 -0.02475 -0.07701
Rh4 -0.00126 -0.00113 -0.00091
Tl1 0.00194 -0.00008 0.00122
Tl2 -0.00126 -0.00114 -0.00134
Tl3 0.00125 0.00176 -0.00081
Tl4 0.00168 0.00115 -0.00042
Tl5 0.00010 0.00138 0.00150
Tl6 0.00038 -0.00175 0.00384
Tl7 -0.00179 -0.00166 -0.00495
Tl8 -0.00099 -0.00152 -0.00334

F15 moved by 0.01500 0.00000 -0.00001
F1 -0.00044 0.00017 0.00026
F2 -0.00003 0.00137 0.00153
F3 0.00061 -0.00043 0.00112
F4 -0.00012 0.00023 -0.00077
F5 -0.00057 0.00066 0.00001
F6 0.00046 -0.00109 -0.00180
F7 -0.00084 -0.00075 -0.00002
F8 0.00064 -0.00033 0.00040
F9 -0.00122 -0.00085 -0.00159
F10 0.00138 0.00143 0.00263
F11 0.00193 -0.00260 0.00125
F12 -0.00057 -0.00091 0.00126
F13 0.00040 0.00035 -0.00262
F14 0.00000 -0.00055 0.00017
F15 -0.14571 0.05392 -0.05135
F16 0.00428 0.00033 -0.00060
F17 0.00040 0.00173 -0.00047
F18 -0.00017 -0.00043 0.00144
F19 0.03030 0.00898 -0.00920
F20 -0.00268 -0.00926 0.00919
F21 -0.00126 -0.00045 -0.00087
F22 0.00122 0.00030 -0.00072
F23 0.01095 0.00744 0.01761
F24 0.00805 -0.01923 -0.00817
Ga1 0.00042 -0.00153 -0.00150
Ga2 0.00112 0.00144 -0.00151
Ga3 -0.00015 0.00014 0.00224
Ga4 0.08250 -0.03398 0.03267
Rh1 -0.00098 0.00109 -0.00163
Rh2 -0.00351 -0.00345 0.00334
Rh3 0.01115 -0.01020 0.00948
Rh4 -0.00026 0.00033 -0.00097
Tl1 0.00127 -0.00180 -0.00104
Tl2 -0.00166 0.00237 0.00165
Tl3 0.00535 0.00711 0.00407
Tl4 0.00075 0.00169 -0.00256
Tl5 -0.00062 0.00113 -0.00005
Tl6 0.00013 -0.00081 -0.00137
Tl7 -0.00224 -0.00240 -0.00393
Tl8 -0.00028 -0.00117 0.00242

F15 moved by -0.01500 0.00000 0.00001
F1 -0.00036 -0.00051 -0.00097
F2 0.00083 -0.00102 -0.00080
F3 0.00088 0.00158 -0.00094
F4 -0.00137 -0.00138 0.00059
F5 -0.00049 0.00139 0.00087
F6 0.00061 -0.00098 0.00090
F7 0.00116 -0.00088 -0.00300
F8 -0.00097 0.00197 0.00262
F9 -0.00114 -0.00129 -0.00232
F10 0.00098 0.00070 0.00129
F11 -0.00138 0.00322 -0.00246
F12 0.00001 0.00024 0.00000
F13 0.00014 0.00069 -0.00027
F14 -0.00053 -0.00051 0.00270
F15 0.13874 -0.05067 0.04878
F16 -0.00568 0.00057 -0.00062
F17 -0.00024 0.00032 -0.00112
F18 0.00001 -0.00160 0.00017
F19 -0.03221 -0.01097 0.01035
F20 0.00501 0.01154 -0.01066
F21 -0.00053 0.00029 0.00079
F22 0.00057 -0.00014 0.00080
F23 -0.01012 -0.01052 -0.02006
F24 -0.00869 0.02211 0.01082
Ga1 -0.00041 0.00152 0.00149
Ga2 -0.00111 -0.00143 0.00149
Ga3 0.00014 -0.00013 -0.00222
Ga4 -0.07451 0.02972 -0.02867
Rh1 -0.00190 0.00042 -0.00076
Rh2 0.00654 0.00204 -0.00101
Rh3 -0.00894 0.01168 -0.00874
Rh4 -0.00220 -0.00168 0.00011
Tl1 0.00099 0.00128 0.00072
Tl2 -0.00061 -0.00185 -0.00133
Tl3 -0.00345 -0.00490 -0.00192
Tl4 0.00219 -0.00104 0.00021
Tl5 0.00015 0.00004 -0.00008
Tl6 0.00033 -0.00036 0.00147
Tl7 0.00021 0.00008 0.00179
Tl8 -0.00268 0.00044 0.00000

F15 moved by -0.00093 0.01497 -0.00001
F1 0.00047 -0.00179 -0.00078
F2 0.00137 -0.00245 -0.00236
F3 0.00117 0.00259 -0.00025
F4 -0.00020 0.00122 0.00019
F5 -0.00037 0.00225 0.00147
F6 0.00146 0.00348 0.00336
F7 -0.00066 0.00226 0.00245
F8 -0.00022 0.00245 0.00199
F9 -0.00160 -0.00236 -0.00339
F10 0.00011 -0.00108 0.00119
F11 -0.00059 0.00981 -0.00485
F12 -0.00004 0.00180 0.00108
F13 -0.00101 0.00416 0.00011
F14 -0.00043 0.00174 0.00053
F15 0.06130 -0.11150 0.04626
F16 -0.00110 -0.00079 -0.00291
F17 0.00047 -0.00366 -0.00204
F18 -0.00002 -0.00273 -0.00075
F19 -0.00479 -0.00978 0.00412
F20 -0.00122 0.01684 -0.02020
F21 -0.00023 0.00172 0.00021
F22 0.00070 0.00156 0.00147
F23 0.00172 -0.00697 -0.00113
F24 -0.01170 0.01994 0.00978
Ga1 -0.00065 0.00568 0.00383
Ga2 -0.00313 -0.00684 0.00005
Ga3 0.00052 -0.00620 -0.00346
Ga4 -0.03341 0.03322 -0.01405
Rh1 -0.00230 -0.00003 -0.00108
Rh2 -0.00448 -0.00605 -0.00278
Rh3 -0.00767 0.04522 -0.02356
Rh4 -0.00220 -0.00128 0.00208
Tl1 0.00112 -0.00155 -0.00102
Tl2 -0.00099 -0.00579 -0.00221
Tl3 0.00542 0.01326 0.00426
Tl4 0.00250 -0.00183 0.00100
Tl5 0.00005 0.00073 -0.00212
Tl6 0.00115 -0.00070 0.00221
Tl7 -0.00082 0.00221 0.00193
Tl8 0.00033 0.00122 -0.00061

F15 moved by 0.00093 -0.01497 0.00001
F1 -0.00128 0.00145 0.00005
F2 -0.00056 0.00277 0.00305
F3 0.00032 -0.00143 0.00041
F4 -0.00130 -0.00238 -0.00038
F5 -0.00070 -0.00022 -0.00059
F6 -0.00039 -0.00552 -0.00420
F7 0.00100 -0.00388 -0.00548
F8 -0.00009 -0.00085 0.00095
F9 -0.00076 0.00023 -0.00053
F10 0.00225 0.00322 0.00272
F11 0.00114 -0.00903 0.00352
F12 -0.00052 -0.00248 0.00015
F13 0.00150 -0.00298 -0.00300
F14 -0.00010 -0.00279 0.00236
F15 -0.06077 0.10981 -0.04329
F16 -0.00024 0.00179 0.00162
F17 -0.00028 0.00561 0.00050
F18 -0.00013 0.00070 0.00234
F19 0.00210 0.00737 -0.00253
F20 0.00379 -0.01476 0.01915
F21 -0.00156 -0.00189 -0.00026
F22 0.00108 -0.00141 -0.00136
F23 -0.00113 0.00356 -0.00192
F24 0.01139 -0.01705 -0.00713
Ga1 0.00064 -0.00566 -0.00383
Ga2 0.00311 0.00684 0.00003
Ga3 -0.00051 0.00622 0.00339
Ga4 0.03562 -0.03357 0.01494
Rh1 -0.00059 0.00154 -0.00130
Rh2 0.00721 0.00456 0.00499
Rh3 0.00912 -0.04143 0.02234
Rh4 -0.00023 -0.00012 -0.00292
Tl1 0.00113 0.00110 0.00072
Tl2 -0.00124 0.00630 0.00251
Tl3 -0.00390 -0.01176 -0.00252
Tl4 0.00045 0.00249 -0.00336
Tl5 -0.00050 0.00042 0.00202
Tl6 -0.00068 -0.00047 -0.00202
Tl7 -0.00117 -0.00454 -0.00403
Tl8 -0.00322 -0.00178 0.00288

F15 moved by -0.00151 -0.00394 0.01439
F1 -0.00071 0.00086 0.00131
F2 -0.00030 0.00274 0.00437
F3 0.00001 -0.00027 0.00217
F4 -0.00134 -0.00159 0.00196
F5 -0.00050 0.00172 -0.00093
F6 0.00033 -0.00275 -0.00364
F7 0.00006 -0.00181 -0.00112
F8 -0.00158 0.00354 0.00761
F9 -0.00138 -0.00121 0.00047
F10 0.00160 0.00183 0.00383
F11 0.00106 -0.00673 0.00640
F12 -0.00005 -0.00076 0.00209
F13 -0.00012 0.00009 -0.00615
F14 -0.00002 -0.00118 -0.00080
F15 -0.04683 0.06146 -0.08670
F16 -0.00115 -0.00134 -0.00153
F17 0.00022 0.00166 0.00179
F18 -0.00036 -0.00180 0.00316
F19 -0.00310 0.00257 -0.00575
F20 0.00503 -0.02061 0.01703
F21 -0.00125 -0.00049 -0.00213
F22 0.00126 -0.00005 -0.00295
F23 0.00997 0.00546 0.00929
F24 -0.00043 0.00068 -0.00501
Ga1 0.00134 -0.00270 -0.00647
Ga2 0.00178 0.00172 -0.00675
Ga3 -0.00014 0.00104 0.00659
Ga4 0.02541 -0.01573 0.02834
Rh1 -0.00068 0.00077 -0.00245
Rh2 0.00766 -0.00076 -0.00338
Rh3 0.00887 -0.03062 0.03557
Rh4 0.00006 0.00191 -0.00090
Tl1 0.00131 -0.00292 0.00026
Tl2 -0.00175 0.00212 0.00181
Tl3 0.00155 0.00357 0.00565
Tl4 0.00030 0.00263 -0.00335
Tl5 -0.00045 0.00064 -0.00158
Tl6 -0.00039 -0.00024 -0.00522
Tl7 -0.00177 -0.00112 0.00419
Tl8 -0.00354 -0.00234 0.00291

F15 moved by 0.00151 0.00394 -0.01439
F1 -0.00008 -0.00122 -0.00203
F2 0.00112 -0.00243 -0.00367
F3 0.00147 0.00143 -0.00198
F4 -0.00015 0.00044 -0.00211
F5 -0.00056 0.00035 0.00180
F6 0.00074 0.00074 0.00278
F7 0.00025 0.00021 -0.00184
F8 0.00125 -0.00188 -0.00455
F9 -0.00097 -0.00093 -0.00438
F10 0.00074 0.00028 0.00009
F11 -0.00052 0.00751 -0.00772
F12 -0.00050 0.00012 -0.00082
F13 0.00070 0.00090 0.00331
F14 -0.00051 0.00013 0.00366
F15 0.04804 -0.06455 0.08858
F16 -0.00023 0.00230 0.00023
F17 -0.00009 0.00040 -0.00344
F18 0.00021 -0.00024 -0.00156
F19 0.00050 -0.00497 0.00735
F20 -0.00237 0.02233 -0.01810
F21 -0.00054 0.00033 0.00204
F22 0.00053 0.00022 0.00303
F23 -0.00910 -0.00863 -0.01208
F24 -0.00041 0.00284 0.00797
Ga1 -0.00135 0.00274 0.00647
Ga2 -0.00182 -0.00179 0.00672
Ga3 0.00013 -0.00106 -0.00659
Ga4 -0.02405 0.01533 -0.02827
Rh1 -0.00221 0.00074 0.00005
Rh2 -0.00496 -0.00062 0.00577
Rh3 -0.00743 0.03432 -0.03640
Rh4 -0.00248 -0.00327 0.00006
Tl1 0.00095 0.00242 -0.00055
Tl2 -0.00050 -0.00169 -0.00152
Tl3 0.00044 -0.00119 -0.00344
Tl4 0.00264 -0.00196 0.00098
Tl5 -0.00002 0.00053 0.00142
Tl6 0.00087 -0.00092 0.00536
Tl7 -0.00039 -0.00103 -0.00597
Tl8 0.00066 0.00179 -0.00064

F17 moved by 0.01500 0.00000 -0.00001
F1 0.00148 -0.00481 -0.00721
F2 0.00067 -0.00584 0.00363
F3 0.00059 0.00073 0.00022
F4 -0.00077 -0.00019 0.00001
F5 -0.00063 0.00102 0.00049
F6 0.00049 -0.00089 -0.00051
F7 0.00059 -0.00067 -0.00141
F8 0.00009 0.00097 0.00163
F9 0.01039 0.01149 -0.01123
F10 0.00485 0.00392 0.01258
F11 0.00024 0.00093 -0.00045
F12 0.00010 0.00022 0.00119
F13 -0.00804 0.00230 -0.00010
F14 -0.00025 -0.00035 0.00121
F15 0.00096 -0.00007 0.00095
F16 -0.00073 0.00053 -0.00092
F17 -0.04110 -0.01297 0.00449
F18 -0.00062 -0.00122 0.00041
F19 -0.00036 -0.00145 -0.00095
F20 0.00123 0.00102 -0.00085
F21 -0.00068 0.00021 -0.00011
F22 0.00074 0.00022 -0.00013
F23 0.00043 -0.00179 -0.00177
F24 -0.00050 0.00147 0.00146
Ga1 0.01278 0.00335 -0.00915
Ga2 -0.00012 -0.00056 -0.00015
Ga3 0.00022 -0.00117 0.00041
Ga4 -0.00062 -0.00019 0.00054
Rh1 -0.00113 0.00174 -0.00003
Rh2 0.00134 -0.00129 -0.00027
Rh3 0.02313 0.00422 0.00547
Rh4 -0.00124 -0.00056 0.00002
Tl1 0.00112 -0.00037 -0.00019
Tl2 -0.00118 -0.00002 0.00029
Tl3 0.00205 0.00133 0.00123
Tl4 0.00100 0.00003 -0.00216
Tl5 -0.00254 -0.00057 -0.00044
Tl6 -0.00099 -0.00187 0.00058
Tl7 -0.00083 -0.00096 -0.00097
Tl8 -0.00214 0.00207 0.00219

F17 moved by -0.01500 0.00000 0.00001
F1 -0.00231 0.00447 0.00646
F2 0.00022 0.00614 -0.00293
F3 0.00091 0.00041 -0.00005
F4 -0.00072 -0.00097 -0.00018
F5 -0.00043 0.00102 0.00039
F6 0.00057 -0.00118 -0.00039
F7 -0.00027 -0.00097 -0.00160
F8 -0.00041 0.00065 0.00138
F9 -0.01263 -0.01338 0.00704
F10 -0.00245 -0.00178 -0.00879
F11 0.00032 -0.00028 -0.00081
F12 -0.00067 -0.00090 0.00005
F13 0.00856 -0.00123 -0.00276
F14 -0.00029 -0.00071 0.00166
F15 0.00032 -0.00086 0.00035
F16 -0.00055 0.00042 -0.00034
F17 0.04153 0.01545 -0.00576
F18 0.00046 -0.00081 0.00122
F19 -0.00215 -0.00082 0.00248
F20 0.00123 0.00126 -0.00061
F21 -0.00111 -0.00038 0.00003
F22 0.00106 -0.00006 0.00021
F23 0.00028 -0.00147 -0.00105
F24 -0.00021 0.00178 0.00139
Ga1 -0.01305 -0.00353 0.00966
Ga2 0.00012 0.00058 0.00015
Ga3 -0.00023 0.00120 -0.00040
Ga4 0.00064 0.00020 -0.00058
Rh1 -0.00176 -0.00023 -0.00237
Rh2 0.00158 -0.00019 0.00269
Rh3 -0.02091 -0.00344 -0.00511
Rh4 -0.00120 -0.00081 -0.00088
Tl1 0.00114 -0.00013 -0.00012
Tl2 -0.00108 0.00054 0.00003
Tl3 -0.00008 0.00105 0.00094
Tl4 0.00195 0.00063 -0.00020
Tl5 0.00207 0.00176 0.00035
Tl6 0.00144 0.00070 -0.00045
Tl7 -0.00114 -0.00139 -0.00124
Tl8 -0.00076 -0.00276 0.00016

F17 moved by -0.00093 0.01497 -0.00001
F1 -0.00441 0.00289 0.00935
F2 -0.00496 0.01072 -0.00821
F3 0.00046 0.00174 0.00101
F4 0.00044 0.00235 -0.00121
F5 -0.00032 0.00280 0.00255
F6 0.00089 0.00216 0.00150
F7 0.00059 0.00216 -0.00058
F8 0.00013 0.00189 0.00145
F9 0.00789 0.00180 -0.00920
F10 0.00436 -0.00217 0.00731
F11 0.00013 0.00346 -0.00172
F12 0.00029 0.00163 0.00169
F13 0.00034 0.00248 0.01220
F14 -0.00025 0.00182 0.00083
F15 0.00134 -0.00510 0.00009
F16 -0.00006 -0.00120 -0.00182
F17 -0.01187 -0.11105 -0.02930
F18 -0.00025 -0.00251 -0.00002
F19 -0.00136 -0.00421 0.00094
F20 0.00104 0.00027 -0.00117
F21 -0.00033 0.00153 0.00037
F22 0.00039 0.00125 0.00110
F23 0.00029 -0.00224 -0.00176
F24 -0.00068 0.00121 0.00048
Ga1 0.00358 0.02686 -0.02985
Ga2 -0.00070 -0.00592 -0.00052
Ga3 0.00210 -0.00757 -0.00339
Ga4 -0.00022 0.00388 0.00107
Rh1 -0.00200 -0.00176 -0.00385
Rh2 -0.00020 -0.00385 0.00202
Rh3 0.00652 0.07863 0.04767
Rh4 -0.00124 0.00002 0.00023
Tl1 0.00088 -0.00108 -0.00167
Tl2 -0.00105 -0.00287 -0.00001
Tl3 0.00051 0.00138 0.00498
Tl4 0.00131 0.00003 -0.00242
Tl5 -0.00122 -0.00235 -0.00209
Tl6 0.00061 -0.00224 0.00161
Tl7 -0.00061 0.00042 -0.00126
Tl8 -0.00236 0.00274 0.00161

F17 moved by 0.00093 -0.01497 0.00001
F1 0.00359 -0.00311 -0.01011
F2 0.00561 -0.01013 0.00864
F3 0.00103 -0.00059 -0.00084
F4 -0.00193 -0.00352 0.00104
F5 -0.00075 -0.00074 -0.00164
F6 0.00016 -0.00422 -0.00240
F7 -0.00028 -0.00383 -0.00245
F8 -0.00046 -0.00026 0.00156
F9 -0.01022 -0.00405 0.00523
F10 -0.00183 0.00446 -0.00320
F11 0.00042 -0.00282 0.00046
F12 -0.00085 -0.00231 -0.00045
F13 0.00022 -0.00145 -0.01476
F14 -0.00029 -0.00289 0.00209
F15 -0.00003 0.00413 0.00118
F16 -0.00124 0.00217 0.00058
F17 0.01140 0.11000 0.02399
F18 0.00009 0.00049 0.00168
F19 -0.00109 0.00196 0.00050
F20 0.00143 0.00201 -0.00027
F21 -0.00145 -0.00169 -0.00043
F22 0.00139 -0.00110 -0.00103
F23 0.00042 -0.00102 -0.00107
F24 -0.00003 0.00206 0.00237
Ga1 -0.00349 -0.02731 0.02944
Ga2 0.00071 0.00597 0.00055
Ga3 -0.00208 0.00755 0.00337
Ga4 0.00021 -0.00392 -0.00109
Rh1 -0.00089 0.00326 0.00144
Rh2 0.00308 0.00246 0.00047
Rh3 -0.00363 -0.07413 -0.04300
Rh4 -0.00121 -0.00139 -0.00113
Tl1 0.00137 0.00058 0.00134
Tl2 -0.00121 0.00340 0.00034
Tl3 0.00148 0.00090 -0.00280
Tl4 0.00163 0.00062 0.00001
Tl5 0.00076 0.00347 0.00202
Tl6 -0.00012 0.00111 -0.00150
Tl7 -0.00136 -0.00275 -0.00096
Tl8 -0.00058 -0.00333 0.00088

F17 moved by -0.00151 -0.00394 0.01439
F1 -0.00934 0.01260 0.01323
F2 0.01131 -0.02277 0.00222
F3 0.00097 0.00188 -0.00045
F4 0.00135 0.00103 -0.00317
F5 -0.00020 0.00278 0.00391
F6 0.00038 -0.00088 -0.00021
F7 0.00066 0.00004 -0.00329
F8 -0.00058 0.00037 0.00152
F9 -0.02441 -0.02095 0.00361
F10 0.01805 0.01090 0.02020
F11 -0.00026 0.00325 -0.00278
F12 -0.00012 0.00002 -0.00007
F13 -0.00006 0.01569 0.00494
F14 -0.00082 0.00009 0.00473
F15 0.00076 -0.00048 0.00313
F16 -0.00018 -0.00053 0.00174
F17 0.01197 0.00377 -0.18830
F18 -0.00036 -0.00143 0.00560
F19 -0.00224 -0.00220 0.00331
F20 0.00086 -0.00044 0.00146
F21 0.00005 0.00141 0.00193
F22 -0.00002 0.00050 0.00149
F23 0.00050 -0.00115 0.00029
F24 -0.00023 0.00156 0.00168
Ga1 -0.00844 -0.01714 0.07629
Ga2 -0.00030 -0.00211 0.00336
Ga3 0.00222 -0.00471 -0.00440
Ga4 -0.00060 0.00234 -0.00515
Rh1 -0.00224 -0.00338 -0.00514
Rh2 -0.00228 -0.00101 0.00429
Rh3 0.00596 0.02239 0.06181
Rh4 -0.00176 -0.00113 -0.00442
Tl1 0.00106 -0.00076 -0.00266
Tl2 -0.00099 -0.00023 0.00062
Tl3 0.00120 0.00171 0.00030
Tl4 0.00055 -0.00079 -0.00649
Tl5 -0.00094 -0.00421 0.00406
Tl6 0.00100 0.00441 -0.00027
Tl7 -0.00056 -0.00051 -0.00405
Tl8 -0.00193 0.00012 0.00513

F17 moved by 0.00151 0.00394 -0.01439
F1 0.00877 -0.01324 -0.01419
F2 -0.01078 0.02361 -0.00157
F3 0.00050 -0.00074 0.00064
F4 -0.00285 -0.00219 0.00301
F5 -0.00087 -0.00074 -0.00304
F6 0.00068 -0.00119 -0.00070
F7 -0.00033 -0.00166 0.00027
F8 0.00026 0.00126 0.00150
F9 0.02263 0.01921 -0.00761
F10 -0.01616 -0.00900 -0.01665
F11 0.00082 -0.00259 0.00155
F12 -0.00043 -0.00069 0.00135
F13 0.00062 -0.01434 -0.00782
F14 0.00028 -0.00118 -0.00185
F15 0.00056 -0.00041 -0.00173
F16 -0.00112 0.00150 -0.00302
F17 -0.01347 -0.00707 0.19660
F18 0.00020 -0.00060 -0.00395
F19 -0.00026 -0.00005 -0.00182
F20 0.00160 0.00273 -0.00293
F21 -0.00184 -0.00158 -0.00202
F22 0.00181 -0.00035 -0.00144
F23 0.00022 -0.00210 -0.00313
F24 -0.00048 0.00171 0.00115
Ga1 0.00973 0.01995 -0.08786
Ga2 0.00031 0.00212 -0.00340
Ga3 -0.00222 0.00476 0.00445
Ga4 0.00059 -0.00235 0.00518
Rh1 -0.00063 0.00493 0.00276
Rh2 0.00516 -0.00051 -0.00199
Rh3 -0.00325 -0.01911 -0.05873
Rh4 -0.00068 -0.00024 0.00356
Tl1 0.00120 0.00027 0.00235
Tl2 -0.00126 0.00076 -0.00028
Tl3 0.00076 0.00054 0.00198
Tl4 0.00240 0.00146 0.00417
Tl5 0.00046 0.00537 -0.00425
Tl6 -0.00054 -0.00562 0.00040
Tl7 -0.00141 -0.00184 0.00185
Tl8 -0.00099 -0.00079 -0.00280

F19 moved by 0.01500 0.00000 -0.00001
F1 -0.00024 -0.00052 -0.00066
F2 0.00061 -0.00048 -0.00049
F3 0.00064 0.00082 -0.00023
F4 0.00167 0.00150 -0.00190
F5 -0.00051 0.00106 0.00067
F6 0.00069 -0.00062 0.00053
F7 0.00034 -0.00062 -0.00190
F8 -0.00036 0.00095 0.00112
F9 -0.00098 -0.00100 -0.00276
F10 0.00095 0.00065 0.00161
F11 0.00043 0.00002 -0.00043
F12 -0.00010 0.00003 0.00030
F13 0.00029 0.00062 -0.00057
F14 -0.00043 -0.00042 0.00187
F15 0.03167 -0.00208 0.00174
F16 -0.00458 -0.00219 0.00198
F17 0.00098 0.00093 -0.00178
F18 -0.00008 -0.00121 0.00035
F19 -0.07258 -0.03121 0.03484
F20 0.00214 0.00263 -0.00212
F21 -0.00066 0.00011 0.00029
F22 0.00066 0.00026 0.00056
F23 0.00133 -0.00566 -0.01557
F24 0.00307 0.01744 0.00547
Ga1 -0.00018 0.00102 0.00141
Ga2 0.00057 -0.00118 0.00108
Ga3 -0.00010 -0.00046 -0.00133
Ga4 0.03861 0.02591 -0.02685
Rh1 -0.00137 0.00070 -0.00102
Rh2 -0.00200 -0.00166 0.00224
Rh3 0.00306 -0.00378 0.00284
Rh4 -0.00183 -0.00093 -0.00021
Tl1 0.00103 0.00097 0.00027
Tl2 -0.00101 -0.00160 -0.00080
Tl3 -0.00243 0.00171 0.00064
Tl4 0.00166 -0.00005 -0.00064
Tl5 0.00008 0.00066 -0.00031
Tl6 0.00003 -0.00078 0.00131
Tl7 -0.00166 -0.00081 -0.00239
Tl8 0.00058 -0.00073 0.00084

F19 moved by -0.01500 0.00000 0.00001
F1 -0.00056 0.00017 -0.00007
F2 0.00020 0.00080 0.00118
F3 0.00085 0.00034 0.00040
F4 -0.00311 -0.00260 0.00167
F5 -0.00056 0.00099 0.00021
F6 0.00037 -0.00141 -0.00138
F7 -0.00001 -0.00100 -0.00111
F8 0.00003 0.00068 0.00188
F9 -0.00138 -0.00113 -0.00117
F10 0.00140 0.00147 0.00230
F11 0.00013 0.00066 -0.00083
F12 -0.00045 -0.00068 0.00095
F13 0.00024 0.00044 -0.00228
F14 -0.00011 -0.00063 0.00102
F15 -0.03085 0.00095 -0.00027
F16 0.00312 0.00328 -0.00339
F17 -0.00081 0.00109 0.00014
F18 -0.00008 -0.00082 0.00124
F19 0.07183 0.03128 -0.03581
F20 0.00036 -0.00033 0.00065
F21 -0.00113 -0.00027 -0.00036
F22 0.00112 -0.00011 -0.00047
F23 -0.00050 0.00239 0.01271
F24 -0.00366 -0.01418 -0.00263
Ga1 0.00017 -0.00099 -0.00137
Ga2 -0.00057 0.00115 -0.00105
Ga3 0.00012 0.00046 0.00129
Ga4 -0.04018 -0.02842 0.02944
Rh1 -0.00152 0.00081 -0.00137
Rh2 0.00481 0.00010 0.00019
Rh3 -0.00048 0.00507 -0.00195
Rh4 -0.00061 -0.00047 -0.00062
Tl1 0.00122 -0.00145 -0.00058
Tl2 -0.00125 0.00208 0.00110
Tl3 0.00444 0.00065 0.00156
Tl4 0.00129 0.00071 -0.00171
Tl5 -0.00055 0.00050 0.00017
Tl6 0.00043 -0.00039 -0.00115
Tl7 -0.00024 -0.00151 0.00018
Tl8 -0.00355 0.00037 0.00131

F19 moved by -0.00093 0.01497 -0.00001
F1 0.00022 -0.00172 -0.00115
F2 0.00090 -0.00172 -0.00196
F3 0.00085 0.00164 -0.00002
F4 0.00239 0.00446 -0.00354
F5 -0.00033 0.00190 0.00193
F6 0.00108 0.00183 0.00182
F7 -0.00035 0.00168 0.00081
F8 0.00006 0.00124 0.00041
F9 -0.00230 -0.00305 -0.00552
F10 0.00051 -0.00044 0.00114
F11 0.00028 0.00251 -0.00153
F12 -0.00017 0.00190 0.00020
F13 0.00032 0.00196 0.00073
F14 -0.00041 0.00167 0.00167
F15 0.00876 -0.00833 0.00338
F16 -0.01073 0.01569 -0.01989
F17 -0.00030 -0.00210 -0.00274
F18 -0.00019 -0.00187 -0.00108
F19 -0.02661 -0.07982 0.04379
F20 0.00266 0.00169 -0.00322
F21 -0.00054 0.00133 0.00063
F22 0.00139 0.00312 0.00194
F23 0.00014 -0.00894 -0.00360
F24 0.01050 0.02798 0.00756
Ga1 0.00039 0.00466 0.00388
Ga2 -0.00001 -0.00550 0.00172
Ga3 -0.00097 -0.00556 -0.00376
Ga4 0.01986 0.04181 -0.02204
Rh1 -0.00210 0.00018 -0.00098
Rh2 -0.00207 -0.00272 0.00276
Rh3 -0.00498 0.00536 0.00081
Rh4 0.00003 -0.00415 0.00290
Tl1 0.00149 -0.00051 -0.00182
Tl2 -0.00038 -0.00615 -0.00235
Tl3 0.00327 -0.00069 -0.00205
Tl4 0.00161 -0.00060 -0.00011
Tl5 0.00000 0.00044 -0.00203
Tl6 0.00000 -0.00135 0.00283
Tl7 -0.00050 0.00312 0.00008
Tl8 -0.00376 0.00904 -0.00158

F19 moved by 0.00093 -0.01497 0.00001
F1 -0.00102 0.00137 0.00043
F2 -0.00010 0.00205 0.00266
F3 0.00064 -0.00049 0.00019
F4 -0.00386 -0.00557 0.00331
F5 -0.00074 0.00014 -0.00103
F6 -0.00001 -0.00388 -0.00269
F7 0.00067 -0.00331 -0.00383
F8 -0.00038 0.00038 0.00256
F9 -0.00007 0.00090 0.00156
F10 0.00185 0.00257 0.00277
F11 0.00028 -0.00185 0.00026
F12 -0.00039 -0.00257 0.00105
F13 0.00023 -0.00090 -0.00360
F14 -0.00013 -0.00272 0.00122
F15 -0.00728 0.00740 -0.00208
F16 0.00959 -0.01495 0.01902
F17 0.00043 0.00410 0.00114
F18 0.00004 -0.00015 0.00267
F19 0.02676 0.07930 -0.04437
F20 -0.00018 0.00065 0.00173
F21 -0.00125 -0.00149 -0.00069
F22 0.00041 -0.00290 -0.00183
F23 0.00064 0.00560 0.00049
F24 -0.01158 -0.02532 -0.00482
Ga1 -0.00038 -0.00464 -0.00387
Ga2 0.00003 0.00549 -0.00167
Ga3 0.00096 0.00556 0.00372
Ga4 -0.02224 -0.04351 0.02456
Rh1 -0.00078 0.00133 -0.00141
Rh2 0.00498 0.00121 -0.00035
Rh3 0.00729 -0.00378 -0.00004
Rh4 -0.00248 0.00279 -0.00377
Tl1 0.00077 0.00005 0.00150
Tl2 -0.00188 0.00664 0.00266
Tl3 -0.00127 0.00289 0.00422
Tl4 0.00134 0.00125 -0.00225
Tl5 -0.00047 0.00071 0.00191
Tl6 0.00045 0.00017 -0.00265
Tl7 -0.00145 -0.00544 -0.00221
Tl8 0.00057 -0.00910 0.00353

F19 moved by -0.00151 -0.00394 0.01439
F1 -0.00093 0.00142 0.00163
F2 0.00025 0.00167 0.00356
F3 0.00035 0.00001 0.00179
F4 -0.00452 -0.00539 0.00485
F5 -0.00049 0.00111 -0.00098
F6 0.00023 -0.00284 -0.00342
F7 0.00059 -0.00200 -0.00168
F8 -0.00045 0.00168 0.00464
F9 -0.00096 -0.00071 0.00173
F10 0.00160 0.00194 0.00393
F11 0.00040 -0.00073 0.00144
F12 -0.00010 -0.00177 0.00262
F13 0.00066 -0.00111 -0.00574
F14 0.00001 -0.00176 -0.00010
F15 -0.01450 0.00438 -0.00707
F16 0.01217 -0.02183 0.01793
F17 -0.00154 0.00196 0.00222
F18 -0.00016 -0.00120 0.00341
F19 0.05061 0.07025 -0.09341
F20 -0.00056 -0.00161 0.00021
F21 -0.00112 -0.00058 -0.00185
F22 0.00080 -0.00014 -0.00306
F23 -0.00907 0.00734 0.02658
F24 -0.00430 -0.01096 -0.00821
Ga1 0.00051 -0.00277 -0.00717
Ga2 -0.00053 0.00331 -0.00522
Ga3 -0.00041 0.00220 0.00570
Ga4 -0.03745 -0.04224 0.05846
Rh1 -0.00073 0.00096 -0.00241
Rh2 0.00533 0.00107 -0.00118
Rh3 0.00899 0.00128 0.00506
Rh4 -0.00252 0.00416 -0.00362
Tl1 0.00130 -0.00358 -0.00039
Tl2 -0.00158 0.00404 0.00265
Tl3 0.00151 0.00192 0.00619
Tl4 0.00123 0.00128 -0.00261
Tl5 -0.00065 -0.00054 -0.00177
Tl6 0.00070 0.00036 -0.00526
Tl7 -0.00430 -0.00461 -0.00455
Tl8 -0.00039 -0.00595 0.00509

F19 moved by 0.00151 0.00394 -0.01439
F1 0.00013 -0.00177 -0.00235
F2 0.00055 -0.00134 -0.00284
F3 0.00114 0.00114 -0.00160
F4 0.00305 0.00429 -0.00506
F5 -0.00058 0.00093 0.00185
F6 0.00084 0.00081 0.00256
F7 -0.00028 0.00039 -0.00129
F8 0.00013 -0.00005 -0.00164
F9 -0.00140 -0.00142 -0.00564
F10 0.00075 0.00018 -0.00001
F11 0.00016 0.00140 -0.00269
F12 -0.00046 0.00111 -0.00136
F13 -0.00014 0.00217 0.00289
F14 -0.00055 0.00070 0.00296
F15 0.01582 -0.00533 0.00825
F16 -0.01316 0.02221 -0.01879
F17 0.00176 0.00008 -0.00387
F18 0.00000 -0.00083 -0.00181
F19 -0.04812 -0.06791 0.09012
F20 0.00305 0.00393 -0.00174
F21 -0.00067 0.00042 0.00177
F22 0.00100 0.00028 0.00314
F23 0.00945 -0.01036 -0.02869
F24 0.00365 0.01440 0.01098
Ga1 -0.00051 0.00279 0.00718
Ga2 0.00054 -0.00334 0.00521
Ga3 0.00042 -0.00219 -0.00570
Ga4 0.03254 0.03724 -0.05414
Rh1 -0.00215 0.00055 0.00002
Rh2 -0.00241 -0.00259 0.00358
Rh3 -0.00666 0.00018 -0.00443
Rh4 0.00006 -0.00548 0.00274
Tl1 0.00095 0.00307 0.00009
Tl2 -0.00067 -0.00360 -0.00236
Tl3 0.00049 0.00035 -0.00403
Tl4 0.00172 -0.00062 0.00026
Tl5 0.00019 0.00172 0.00162
Tl6 -0.00023 -0.00153 0.00540
Tl7 0.00233 0.00227 0.00245
Tl8 -0.00273 0.00574 -0.00301

F21 moved by 0.01500 0.00000 -0.00001
F1 -0.00044 -0.00069 -0.00151
F2 0.00019 0.00122 0.00145
F3 0.00099 0.00044 -0.00027
F4 -0.00213 -0.00171 -0.00083
F5 0.00841 0.00911 -0.01975
F6 0.00872 0.00378 0.02085
F7 -0.00096 -0.00037 -0.00200
F8 0.00041 0.00061 0.00120
F9 -0.00142 -0.00119 -0.00165
F10 0.00266 0.00231 0.00311
F11 0.00162 -0.00075 -0.00150
F12 -0.00053 -0.00004 0.00002
F13 -0.00214 0.01375 0.00266
F14 0.03044 -0.01709 -0.00328
F15 0.00028 0.00016 0.00040
F16 -0.00032 0.00031 -0.00027
F17 0.00029 0.00159 0.00036
F18 -0.00024 -0.00152 -0.00030
F19 -0.00100 -0.00077 0.00063
F20 0.00100 0.00161 -0.00074
F21 -0.17801 -0.07307 -0.00739
F22 0.00832 -0.00214 -0.00035
F23 0.00044 -0.00218 -0.00191
F24 -0.00032 0.00290 0.00176
Ga1 -0.00063 -0.00091 -0.00043
Ga2 -0.00012 0.00007 0.00127
Ga3 0.12188 0.06162 0.01337
Ga4 -0.00023 -0.00132 -0.00010
Rh1 -0.00144 0.00364 0.00268
Rh2 0.00215 -0.00322 -0.00222
Rh3 0.00075 -0.00092 -0.00183
Rh4 0.00055 0.00302 0.00382
Tl1 0.00004 0.00091 -0.00113
Tl2 0.00165 0.00207 -0.00146
Tl3 0.00119 0.00186 -0.00015
Tl4 0.00078 -0.00098 -0.00567
Tl5 -0.00025 -0.00012 0.00080
Tl6 0.00019 -0.00011 -0.00002
Tl7 -0.00123 -0.00192 -0.00061
Tl8 -0.00155 0.00007 0.00096

F21 moved by -0.01500 0.00000 0.00001
F1 -0.00036 0.00035 0.00079
F2 0.00061 -0.00088 -0.00073
F3 0.00050 0.00072 0.00045
F4 0.00064 0.00055 0.00064
F5 -0.00954 -0.00724 0.02100
F6 -0.00771 -0.00588 -0.02211
F7 0.00127 -0.00125 -0.00102
F8 -0.00074 0.00102 0.00180
F9 -0.00094 -0.00094 -0.00226
F10 -0.00031 -0.00018 0.00080
F11 -0.00107 0.00142 0.00025
F12 -0.00003 -0.00064 0.00124
F13 0.00280 -0.01264 -0.00552
F14 -0.03177 0.01660 0.00629
F15 0.00101 -0.00112 0.00086
F16 -0.00097 0.00065 -0.00100
F17 -0.00014 0.00044 -0.00196
F18 0.00009 -0.00049 0.00193
F19 -0.00146 -0.00151 0.00084
F20 0.00146 0.00066 -0.00074
F21 0.18835 0.08030 0.00911
F22 -0.00630 0.00219 0.00040
F23 0.00027 -0.00109 -0.00093
F24 -0.00040 0.00036 0.00108
Ga1 0.00063 0.00091 0.00041
Ga2 0.00013 -0.00007 -0.00127
Ga3 -0.13360 -0.06927 -0.01503
Ga4 0.00024 0.00132 0.00011
Rh1 -0.00144 -0.00215 -0.00512
Rh2 0.00074 0.00173 0.00461
Rh3 0.00170 0.00227 0.00267
Rh4 -0.00303 -0.00441 -0.00473
Tl1 0.00226 -0.00140 0.00081
Tl2 -0.00381 -0.00153 0.00166
Tl3 0.00076 0.00048 0.00235
Tl4 0.00223 0.00164 0.00329
Tl5 -0.00022 0.00128 -0.00093
Tl6 0.00027 -0.00106 0.00015
Tl7 -0.00075 -0.00042 -0.00159
Tl8 -0.00139 -0.00073 0.00140

F21 moved by -0.00093 0.01497 -0.00001
F1 -0.00063 -0.00006 -0.00025
F2 0.00005 0.00121 0.00110
F3 -0.00078 -0.00167 -0.00004
F4 -0.00175 -0.00163 -0.00065
F5 0.00733 0.00172 -0.01412
F6 0.00410 -0.00436 0.00669
F7 0.00005 -0.00137 -0.00192
F8 -0.00090 0.00078 -0.00005
F9 -0.00073 -0.00019 -0.00142
F10 0.00254 0.00229 0.00439
F11 0.00100 -0.00084 -0.00114
F12 -0.00002 -0.00163 0.00010
F13 0.00489 0.02733 0.00757
F14 -0.00789 -0.00370 0.00200
F15 0.00029 0.00127 0.00067
F16 -0.00044 0.00199 -0.00036
F17 0.00036 0.00260 0.00115
F18 0.00007 0.00020 0.00165
F19 -0.00105 0.00026 0.00063
F20 0.00143 0.00416 -0.00009
F21 -0.06469 -0.07213 -0.01116
F22 -0.00167 -0.00017 0.00058
F23 0.00045 0.00038 -0.00061
F24 -0.00001 0.00279 0.00047
Ga1 -0.00070 -0.00212 -0.00229
Ga2 0.00018 0.00198 0.00141
Ga3 0.05608 0.04835 0.00723
Ga4 -0.00063 -0.00553 -0.00001
Rh1 -0.00008 0.00489 0.00215
Rh2 0.00194 -0.00086 -0.00041
Rh3 0.00081 -0.00281 -0.00460
Rh4 -0.00007 -0.00216 -0.00170
Tl1 0.00225 -0.00001 0.00320
Tl2 -0.00138 0.00354 0.00220
Tl3 0.00169 -0.00094 0.00239
Tl4 0.00048 0.00141 -0.00385
Tl5 -0.00021 0.00083 0.00004
Tl6 0.00000 -0.00101 0.00051
Tl7 -0.00135 -0.00389 -0.00090
Tl8 -0.00105 -0.00093 -0.00053

F21 moved by 0.00093 -0.01497 0.00001
F1 -0.00017 -0.00029 -0.00048
F2 0.00075 -0.00086 -0.00037
F3 0.00226 0.00282 0.00024
F4 0.00027 0.00049 0.00048
F5 -0.00846 0.00040 0.01505
F6 -0.00296 0.00241 -0.00741
F7 0.00029 -0.00027 -0.00108
F8 0.00059 0.00085 0.00308
F9 -0.00163 -0.00194 -0.00249
F10 -0.00019 -0.00016 -0.00046
F11 -0.00045 0.00152 -0.00010
F12 -0.00054 0.00096 0.00116
F13 -0.00459 -0.02706 -0.01070
F14 0.00740 0.00245 0.00084
F15 0.00099 -0.00222 0.00059
F16 -0.00084 -0.00104 -0.00091
F17 -0.00020 -0.00058 -0.00277
F18 -0.00023 -0.00223 -0.00004
F19 -0.00141 -0.00254 0.00083
F20 0.00103 -0.00182 -0.00135
F21 0.06547 0.07284 0.01117
F22 0.00355 0.00035 -0.00051
F23 0.00026 -0.00364 -0.00223
F24 -0.00069 0.00049 0.00234
Ga1 0.00070 0.00212 0.00229
Ga2 -0.00018 -0.00198 -0.00143
Ga3 -0.05857 -0.04845 -0.00750
Ga4 0.00061 0.00549 0.00003
Rh1 -0.00280 -0.00338 -0.00455
Rh2 0.00094 -0.00070 0.00278
Rh3 0.00163 0.00418 0.00553
Rh4 -0.00235 0.00083 0.00087
Tl1 0.00001 -0.00055 -0.00347
Tl2 -0.00094 -0.00303 -0.00176
Tl3 0.00030 0.00328 -0.00017
Tl4 0.00248 -0.00074 0.00147
Tl5 -0.00025 0.00035 -0.00017
Tl6 0.00046 -0.00016 -0.00039
Tl7 -0.00061 0.00155 -0.00131
Tl8 -0.00191 0.00026 0.00290

F21 moved by -0.00151 -0.00394 0.01439
F1 -0.00044 0.00095 0.00269
F2 -0.00007 0.00178 0.00250
F3 -0.00054 -0.00141 0.00361
F4 0.00071 0.00035 0.00295
F5 -0.01414 -0.00807 0.01496
F6 0.00931 0.00618 0.01076
F7 0.00136 -0.00175 0.00119
F8 0.00065 0.00014 0.00438
F9 -0.00116 -0.00089 -0.00047
F10 0.00187 0.00080 0.00651
F11 -0.00214 0.00114 0.00370
F12 -0.00048 -0.00106 0.00335
F13 0.00042 -0.00211 -0.00782
F14 -0.00266 0.00115 -0.00473
F15 -0.00002 -0.00083 -0.00147
F16 -0.00147 0.00141 -0.00346
F17 -0.00008 0.00092 0.00063
F18 -0.00026 -0.00027 0.00242
F19 -0.00100 -0.00090 -0.00083
F20 0.00170 0.00213 -0.00344
F21 0.02933 0.01649 -0.05439
F22 0.00035 0.00092 -0.00398
F23 0.00039 -0.00357 -0.00303
F24 -0.00047 -0.00095 -0.00042
Ga1 0.00058 -0.00234 -0.00399
Ga2 0.00022 0.00220 -0.00811
Ga3 -0.01477 -0.01129 0.01826
Ga4 0.00061 0.00117 0.00591
Rh1 -0.00162 0.00115 -0.00266
Rh2 0.00157 -0.00424 -0.00194
Rh3 0.00139 0.00043 0.00232
Rh4 -0.00005 -0.00238 0.00186
Tl1 -0.00014 0.00176 0.00007
Tl2 -0.00736 -0.00272 0.01230
Tl3 0.00071 0.00350 0.00298
Tl4 0.00010 0.00059 0.00271
Tl5 0.00010 0.00269 -0.00447
Tl6 0.00026 -0.00087 -0.00252
Tl7 -0.00116 -0.00029 0.00021
Tl8 -0.00159 -0.00196 0.00143

F21 moved by 0.00151 0.00394 -0.01439
F1 -0.00037 -0.00129 -0.00342
F2 0.00087 -0.00143 -0.00177
F3 0.00203 0.00255 -0.00345
F4 -0.00222 -0.00153 -0.00313
F5 0.01264 0.00982 -0.01391
F6 -0.00844 -0.00838 -0.01164
F7 -0.00105 0.00013 -0.00420
F8 -0.00096 0.00148 -0.00139
F9 -0.00120 -0.00124 -0.00344
F10 0.00051 0.00136 -0.00260
F11 0.00275 -0.00051 -0.00501
F12 -0.00008 0.00040 -0.00212
F13 0.00013 0.00352 0.00505
F14 0.00242 -0.00242 0.00751
F15 0.00131 -0.00011 0.00275
F16 0.00018 -0.00046 0.00219
F17 0.00024 0.00113 -0.00221
F18 0.00010 -0.00177 -0.00084
F19 -0.00147 -0.00138 0.00230
F20 0.00076 0.00013 0.00198
F21 -0.03202 -0.01713 0.05511
F22 0.00142 -0.00072 0.00407
F23 0.00032 0.00029 0.00018
F24 -0.00023 0.00423 0.00328
Ga1 -0.00059 0.00233 0.00399
Ga2 -0.00023 -0.00221 0.00815
Ga3 0.01528 0.01162 -0.01852
Ga4 -0.00060 -0.00117 -0.00593
Rh1 -0.00130 0.00041 0.00038
Rh2 0.00131 0.00273 0.00430
Rh3 0.00104 0.00089 -0.00155
Rh4 -0.00238 0.00107 -0.00263
Tl1 0.00243 -0.00236 -0.00027
Tl2 0.00573 0.00347 -0.01318
Tl3 0.00125 -0.00117 -0.00083
Tl4 0.00295 0.00030 -0.00473
Tl5 -0.00057 -0.00156 0.00438
Tl6 0.00021 -0.00029 0.00266
Tl7 -0.00082 -0.00206 -0.00239
Tl8 -0.00136 0.00130 0.00089

F23 moved by 0.01500 0.00000 -0.00001
F1 -0.00035 -0.00029 -0.00037
F2 0.00067 0.00001 0.00074
F3 0.00061 0.00071 -0.00041
F4 -0.00070 -0.00050 -0.00007
F5 -0.00077 0.00112 0.00042
F6 0.00057 -0.00095 -0.00041
F7 0.00014 -0.00078 -0.00149
F8 0.00010 0.00069 0.00040
F9 -0.00129 -0.00121 -0.00183
F10 0.00106 0.00088 0.00187
F11 0.00055 0.00043 -0.00028
F12 -0.00020 -0.00037 0.00075
F13 0.00036 0.00084 -0.00210
F14 -0.00018 -0.00056 0.00135
F15 0.01119 0.00155 0.01212
F16 0.00769 -0.01068 -0.00286
F17 0.00015 0.00095 -0.00067
F18 -0.00022 -0.00136 0.00083
F19 -0.00041 -0.00137 -0.00884
F20 0.00469 0.01242 -0.00147
F21 -0.00081 0.00002 0.00003
F22 0.00093 0.00043 0.00000
F23 -0.03941 -0.00242 -0.00216
F24 -0.00093 0.00170 0.00164
Ga1 0.00006 0.00044 -0.00029
Ga2 0.00023 -0.00048 -0.00016
Ga3 -0.00027 -0.00021 0.00004
Ga4 0.01162 -0.00028 0.00002
Rh1 -0.00137 0.00074 -0.00104
Rh2 0.00148 -0.00091 0.00094
Rh3 0.00001 0.00209 -0.00047
Rh4 -0.00242 0.00037 -0.00118
Tl1 0.00051 -0.00194 0.00015
Tl2 -0.00110 0.00015 0.00004
Tl3 -0.00014 0.00052 0.00110
Tl4 0.00196 -0.00004 -0.00058
Tl5 -0.00029 0.00062 -0.00004
Tl6 0.00030 -0.00059 -0.00048
Tl7 0.00699 -0.00097 0.00345
Tl8 -0.00101 -0.00074 0.00127

F23 moved by -0.01500 0.00000 0.00001
F1 -0.00044 -0.00006 -0.00035
F2 0.00014 0.00032 0.00000
F3 0.00088 0.00046 0.00058
F4 -0.00080 -0.00065 -0.00009
F5 -0.00028 0.00095 0.00046
F6 0.00049 -0.00110 -0.00048
F7 0.00018 -0.00084 -0.00150
F8 -0.00042 0.00099 0.00267
F9 -0.00108 -0.00094 -0.00208
F10 0.00129 0.00124 0.00205
F11 0.00002 0.00026 -0.00095
F12 -0.00035 -0.00028 0.00051
F13 0.00016 0.00024 -0.00081
F14 -0.00036 -0.00049 0.00152
F15 -0.00987 -0.00263 -0.01110
F16 -0.00905 0.01142 0.00145
F17 0.00000 0.00107 -0.00093
F18 0.00007 -0.00070 0.00078
F19 -0.00224 -0.00098 0.01040
F20 -0.00204 -0.01011 -0.00008
F21 -0.00098 -0.00018 -0.00011
F22 0.00085 -0.00027 0.00005
F23 0.03925 -0.00090 -0.00092
F24 0.00022 0.00159 0.00122
Ga1 -0.00006 -0.00042 0.00028
Ga2 -0.00024 0.00044 0.00012
Ga3 0.00027 0.00018 -0.00003
Ga4 -0.01160 0.00059 0.00033
Rh1 -0.00152 0.00076 -0.00136
Rh2 0.00141 -0.00061 0.00144
Rh3 0.00245 -0.00069 0.00133
Rh4 -0.00003 -0.00174 0.00035
Tl1 0.00174 0.00140 -0.00044
Tl2 -0.00116 0.00034 0.00027
Tl3 0.00211 0.00181 0.00109
Tl4 0.00099 0.00068 -0.00176
Tl5 -0.00018 0.00054 -0.00010
Tl6 0.00015 -0.00057 0.00061
Tl7 -0.00806 -0.00124 -0.00546
Tl8 -0.00195 0.00011 0.00105

F23 moved by -0.00093 0.01497 -0.00001
F1 -0.00042 -0.00005 -0.00008
F2 0.00066 -0.00007 0.00078
F3 0.00346 0.00218 0.00280
F4 -0.00098 -0.00082 0.00096
F5 -0.00020 0.00262 0.00057
F6 0.00068 -0.00064 -0.00141
F7 0.00001 0.00002 0.00017
F8 0.00069 0.00086 0.00281
F9 -0.00182 -0.00207 -0.00144
F10 0.00125 0.00098 0.00205
F11 0.00024 0.00005 0.00036
F12 -0.00129 0.00110 0.00208
F13 -0.00009 -0.00021 -0.00272
F14 -0.00056 0.00108 0.00139
F15 0.00900 -0.00526 0.00696
F16 -0.02155 0.01818 0.00083
F17 -0.00009 0.00040 -0.00049
F18 -0.00022 -0.00140 0.00060
F19 -0.00534 -0.00862 0.00815
F20 0.01658 0.02778 -0.00466
F21 -0.00146 0.00189 -0.00159
F22 0.00217 0.00129 -0.00221
F23 0.00216 -0.10850 -0.07124
F24 -0.00026 0.00326 0.00388
Ga1 0.00042 0.00038 0.00010
Ga2 -0.00048 -0.00016 -0.00341
Ga3 -0.00079 -0.00306 0.00261
Ga4 0.00074 0.06427 0.04771
Rh1 -0.00406 -0.00023 -0.00187
Rh2 0.00184 -0.00061 0.00084
Rh3 0.00147 0.00398 0.00044
Rh4 -0.00139 -0.00546 0.00424
Tl1 0.00021 0.00638 -0.00042
Tl2 -0.00113 -0.00127 0.00025
Tl3 0.00114 -0.00062 -0.00199
Tl4 0.00227 -0.00521 0.00107
Tl5 -0.00007 -0.00005 -0.00139
Tl6 0.00049 0.00112 -0.00100
Tl7 -0.00152 0.00557 0.00253
Tl8 -0.00177 0.00091 0.00172

F23 moved by 0.00093 -0.01497 0.00001
F1 -0.00039 -0.00026 -0.00061
F2 0.00013 0.00043 -0.00005
F3 -0.00193 -0.00105 -0.00254
F4 -0.00050 -0.00036 -0.00114
F5 -0.00087 -0.00059 0.00028
F6 0.00039 -0.00142 0.00049
F7 0.00030 -0.00166 -0.00316
F8 -0.00099 0.00072 0.00019
F9 -0.00053 -0.00004 -0.00247
F10 0.00112 0.00116 0.00190
F11 0.00031 0.00058 -0.00161
F12 0.00070 -0.00180 -0.00078
F13 0.00061 0.00123 -0.00017
F14 0.00002 -0.00213 0.00146
F15 -0.00760 0.00441 -0.00555
F16 0.02075 -0.01761 -0.00228
F17 0.00024 0.00164 -0.00109
F18 0.00007 -0.00059 0.00103
F19 0.00278 0.00638 -0.00646
F20 -0.01455 -0.02608 0.00318
F21 -0.00035 -0.00205 0.00146
F22 -0.00036 -0.00112 0.00224
F23 -0.00112 0.10971 0.07379
F24 -0.00045 0.00007 -0.00102
Ga1 -0.00042 -0.00045 -0.00015
Ga2 0.00048 0.00026 0.00336
Ga3 0.00078 0.00309 -0.00252
Ga4 -0.00103 -0.06868 -0.05347
Rh1 0.00116 0.00176 -0.00055
Rh2 0.00105 -0.00089 0.00155
Rh3 0.00097 -0.00257 0.00039
Rh4 -0.00103 0.00409 -0.00512
Tl1 0.00197 -0.00614 0.00028
Tl2 -0.00113 0.00177 0.00010
Tl3 0.00082 0.00290 0.00420
Tl4 0.00067 0.00580 -0.00345
Tl5 -0.00039 0.00121 0.00123
Tl6 -0.00003 -0.00228 0.00117
Tl7 -0.00049 -0.00793 -0.00473
Tl8 -0.00118 -0.00154 0.00063

F23 moved by -0.00151 -0.00394 0.01439
F1 -0.00033 -0.00033 0.00010
F2 0.00058 0.00038 0.00208
F3 0.00060 0.00100 0.00072
F4 -0.00293 -0.00082 0.00286
F5 -0.00046 0.00150 -0.00024
F6 0.00048 -0.00110 -0.00077
F7 0.00019 -0.00018 -0.00030
F8 0.00032 0.00238 0.00307
F9 -0.00198 -0.00292 0.00012
F10 0.00119 0.00069 0.00262
F11 0.00115 0.00058 0.00150
F12 -0.00019 0.00090 0.00110
F13 0.00070 0.00019 -0.00290
F14 -0.00024 -0.00072 0.00047
F15 0.01521 0.00200 0.01058
F16 -0.00524 0.00468 -0.00614
F17 -0.00023 0.00083 0.00068
F18 0.00001 -0.00178 0.00087
F19 -0.01365 -0.00199 0.02503
F20 0.00066 -0.00100 -0.00715
F21 -0.00123 0.00014 -0.00109
F22 0.00089 -0.00115 -0.00142
F23 0.00396 -0.04120 -0.08255
F24 -0.00011 0.00358 0.00156
Ga1 0.00066 0.00114 -0.00262
Ga2 -0.00023 -0.00197 -0.00291
Ga3 0.00054 0.00081 0.00237
Ga4 -0.00008 0.03151 0.05539
Rh1 -0.00169 0.00058 -0.00153
Rh2 0.00286 -0.00028 -0.00046
Rh3 0.00185 0.00428 -0.00161
Rh4 -0.00091 -0.00074 0.00147
Tl1 0.00147 -0.00239 0.00221
Tl2 -0.00125 -0.00018 -0.00017
Tl3 0.00102 -0.00137 0.00031
Tl4 0.00152 0.00050 -0.00091
Tl5 -0.00024 0.00023 -0.00140
Tl6 0.00066 -0.00031 -0.00378
Tl7 -0.00309 0.00023 0.00538
Tl8 -0.00243 0.00228 -0.00254

F23 moved by 0.00151 0.00394 -0.01439
F1 -0.00047 -0.00004 -0.00084
F2 0.00022 -0.00004 -0.00135
F3 0.00089 0.00016 -0.00057
F4 0.00141 -0.00030 -0.00302
F5 -0.00061 0.00055 0.00113
F6 0.00059 -0.00094 -0.00010
F7 0.00014 -0.00144 -0.00271
F8 -0.00062 -0.00072 -0.00006
F9 -0.00040 0.00075 -0.00403
F10 0.00117 0.00142 0.00128
F11 -0.00057 0.00012 -0.00274
F12 -0.00037 -0.00155 0.00013
F13 -0.00016 0.00088 0.00005
F14 -0.00029 -0.00033 0.00242
F15 -0.01411 -0.00307 -0.00939
F16 0.00381 -0.00360 0.00493
F17 0.00039 0.00119 -0.00229
F18 -0.00016 -0.00026 0.00071
F19 0.01154 -0.00039 -0.02426
F20 0.00188 0.00345 0.00560
F21 -0.00056 -0.00030 0.00103
F22 0.00091 0.00133 0.00151
F23 -0.00310 0.04070 0.08193
F24 -0.00060 -0.00031 0.00132
Ga1 -0.00065 -0.00110 0.00265
Ga2 0.00023 0.00191 0.00293
Ga3 -0.00054 -0.00083 -0.00241
Ga4 -0.00012 -0.03426 -0.05693
Rh1 -0.00120 0.00094 -0.00085
Rh2 0.00003 -0.00123 0.00284
Rh3 0.00057 -0.00292 0.00246
Rh4 -0.00154 -0.00065 -0.00229
Tl1 0.00081 0.00179 -0.00251
Tl2 -0.00101 0.00066 0.00047
Tl3 0.00095 0.00372 0.00186
Tl4 0.00144 0.00015 -0.00143
Tl5 -0.00023 0.00094 0.00128
Tl6 -0.00019 -0.00087 0.00393
Tl7 0.00102 -0.00255 -0.00759
Tl8 -0.00050 -0.00296 0.00490

Ga1 moved by 0.01500 0.00000 -0.00001
F1 0.03445 -0.03652 0.00002
F2 0.03412 -0.03328 0.00134
F3 0.00158 -0.00065 0.00012
F4 0.00011 -0.00180 -0.00007
F5 -0.00019 0.00355 0.00421
F6 0.00088 0.00151 0.00334
F7 -0.00125 -0.00080 -0.00240
F8 -0.00158 0.00083 0.00062
F9 0.12655 0.06129 0.02904
F10 0.11844 0.05619 0.02945
F11 0.00001 -0.00022 -0.00203
F12 -0.00054 -0.00090 -0.00075
F13 0.00002 0.00146 0.00035
F14 -0.00052 0.00038 0.00319
F15 0.00106 -0.00110 0.00192
F16 -0.00023 -0.00014 0.00064
F17 0.01311 0.00550 -0.00811
F18 0.01272 0.00323 -0.00579
F19 -0.00141 -0.00076 0.00135
F20 0.00106 0.00152 -0.00011
F21 -0.00152 -0.00082 0.00030
F22 0.00026 -0.00066 0.00038
F23 0.00042 -0.00120 -0.00061
F24 -0.00029 0.00206 0.00222
Ga1 -0.37790 -0.06123 -0.03106
Ga2 -0.00110 -0.00010 0.00118
Ga3 0.00125 0.00068 -0.00396
Ga4 -0.00079 -0.00048 -0.00157
Rh1 -0.00307 -0.00944 -0.01428
Rh2 -0.00022 -0.01096 -0.01189
Rh3 0.00163 -0.00198 -0.00509
Rh4 -0.00083 -0.00326 -0.00582
Tl1 0.00126 0.00019 -0.00071
Tl2 -0.00099 0.00069 -0.00038
Tl3 0.00079 0.00136 0.00011
Tl4 0.00859 0.00431 0.01067
Tl5 0.01457 0.00994 -0.00349
Tl6 0.01508 0.00891 -0.00338
Tl7 -0.00119 -0.00100 -0.00208
Tl8 0.00565 0.00371 0.01311

Ga1 moved by -0.00093 0.01497 -0.00001
F1 -0.03814 0.06090 -0.00139
F2 -0.04272 0.06806 0.00098
F3 0.00182 -0.00578 -0.00110
F4 0.00036 -0.00694 -0.00133
F5 -0.00216 -0.00602 -0.00763
F6 -0.00108 -0.00807 -0.00850
F7 -0.00074 -0.00810 -0.00046
F8 -0.00106 -0.00651 0.00257
F9 0.05886 0.04416 0.01343
F10 0.05883 0.04617 0.01672
F11 -0.00034 -0.00631 -0.00085
F12 -0.00091 -0.00700 0.00042
F13 0.00054 -0.00095 -0.00304
F14 0.00001 -0.00204 -0.00021
F15 -0.00090 0.00514 -0.00090
F16 -0.00219 0.00609 -0.00218
F17 0.00270 0.02821 -0.01184
F18 0.00256 0.02586 -0.01019
F19 -0.00022 0.00355 -0.00080
F20 0.00224 0.00583 -0.00227
F21 -0.00176 -0.00221 -0.00318
F22 0.00002 -0.00205 -0.00310
F23 0.00078 -0.00121 -0.00013
F24 0.00007 0.00204 0.00270
Ga1 -0.03736 -0.31060 -0.03105
Ga2 0.00038 0.02161 -0.00001
Ga3 0.00064 0.00532 0.01049
Ga4 0.00053 -0.00811 0.00098
Rh1 -0.00323 0.02334 0.01985
Rh2 -0.00051 0.02200 0.02236
Rh3 0.00192 -0.01189 -0.00110
Rh4 -0.00053 -0.01313 -0.00182
Tl1 0.00082 0.00453 0.00096
Tl2 -0.00142 0.00503 0.00129
Tl3 0.00096 0.00009 -0.00246
Tl4 0.00242 0.00002 0.01000
Tl5 -0.00007 0.01656 -0.00747
Tl6 0.00041 0.01539 -0.00735
Tl7 -0.00100 -0.00228 -0.00468
Tl8 -0.00055 -0.00069 0.01231

Ga1 moved by -0.00151 -0.00394 0.01439
F1 -0.00057 -0.00039 0.01653
F2 0.00071 -0.00075 0.01713
F3 -0.00236 -0.00199 0.00496
F4 -0.00386 -0.00313 0.00479
F5 -0.00023 -0.00082 -0.00299
F6 0.00084 -0.00284 -0.00383
F7 0.00048 0.00092 0.00062
F8 0.00016 0.00254 0.00361
F9 -0.00060 -0.00501 0.01595
F10 0.00307 -0.00217 0.02024
F11 0.00140 -0.00161 0.00416
F12 0.00084 -0.00226 0.00541
F13 0.00169 -0.00588 -0.01276
F14 0.00114 -0.00695 -0.00986
F15 -0.00043 0.00171 -0.00474
F16 -0.00173 0.00267 -0.00602
F17 -0.01178 -0.03717 0.08185
F18 -0.01064 -0.03623 0.07192
F19 -0.00015 0.00138 -0.00493
F20 0.00232 0.00367 -0.00639
F21 -0.00100 -0.00166 -0.00390
F22 0.00079 -0.00150 -0.00382
F23 -0.00004 -0.00169 -0.00449
F24 -0.00075 0.00158 -0.00164
Ga1 0.02434 0.05720 -0.26033
Ga2 0.00018 0.00088 -0.00959
Ga3 -0.00270 0.00819 0.00974
Ga4 0.00147 -0.00542 0.01439
Rh1 -0.00101 0.00711 -0.00597
Rh2 0.00190 0.00551 -0.00376
Rh3 0.00186 0.01962 0.03176
Rh4 -0.00056 0.01820 0.03056
Tl1 0.00110 0.00049 0.00233
Tl2 -0.00116 0.00099 0.00264
Tl3 -0.00059 -0.00497 0.00980
Tl4 0.00417 0.00404 0.00045
Tl5 -0.00373 -0.00456 -0.00716
Tl6 -0.00324 -0.00582 -0.00691
Tl7 -0.00255 -0.00728 0.00758
Tl8 0.00124 0.00340 0.00269

Ga2 moved by 0.01500 0.00000 -0.00001
F1 -0.00042 -0.00026 -0.00110
F2 0.00036 0.00007 -0.00039
F3 0.03308 -0.01580 0.00980
F4 0.03214 -0.01853 0.01076
F5 -0.00064 0.00127 0.00159
F6 0.00042 -0.00078 0.00071
F7 0.01659 0.01220 0.01405
F8 0.01675 0.01432 0.01764
F9 -0.00112 -0.00089 -0.00150
F10 0.00121 0.00122 0.00244
F11 0.08039 0.01534 -0.03261
F12 0.08769 0.01819 -0.03599
F13 -0.00006 0.00099 -0.00139
F14 -0.00060 -0.00007 0.00148
F15 0.00176 -0.00353 0.00179
F16 0.00047 -0.00258 0.00053
F17 -0.00004 0.00030 -0.00134
F18 -0.00019 -0.00173 0.00028
F19 -0.00067 -0.00113 0.00024
F20 0.00180 0.00116 -0.00123
F21 -0.00102 0.00010 0.00023
F22 0.00076 0.00026 0.00032
F23 0.00059 -0.00209 -0.00176
F24 -0.00012 0.00117 0.00107
Ga1 -0.00110 0.00032 0.00016
Ga2 -0.28554 -0.04849 0.00914
Ga3 0.00116 -0.00102 -0.00171
Ga4 -0.00183 0.00156 0.00076
Rh1 -0.01835 0.00959 -0.00472
Rh2 -0.01537 0.00810 -0.00235
Rh3 0.00249 0.00224 -0.00018
Rh4 0.00005 0.00089 -0.00106
Tl1 0.00708 -0.00056 0.00311
Tl2 0.00477 -0.00006 0.00346
Tl3 0.00050 0.00212 0.00237
Tl4 0.00236 -0.00004 -0.00053
Tl5 0.01814 0.00423 0.00191
Tl6 0.01860 0.00284 0.00199
Tl7 -0.00150 -0.00019 0.00022
Tl8 -0.00059 -0.00069 0.00183

Ga2 moved by -0.00093 0.01497 -0.00001
F1 0.00064 -0.00618 0.00081
F2 0.00145 -0.00581 0.00147
F3 -0.03294 0.04783 -0.01639
F4 -0.03136 0.04298 -0.01335
F5 -0.00027 0.00466 0.00433
F6 0.00080 0.00258 0.00345
F7 0.01116 0.06872 0.05962
F8 0.00970 0.06789 0.05780
F9 -0.00302 -0.00802 -0.00259
F10 -0.00065 -0.00588 0.00134
F11 0.02505 0.02583 -0.01094
F12 0.02476 0.02476 -0.00980
F13 0.00002 0.00391 0.00113
F14 -0.00051 0.00286 0.00402
F15 0.00201 -0.00704 0.00069
F16 0.00072 -0.00609 -0.00057
F17 -0.00049 -0.00493 -0.00468
F18 -0.00065 -0.00695 -0.00305
F19 -0.00242 -0.00670 0.00257
F20 0.00003 -0.00443 0.00112
F21 -0.00082 0.00190 0.00280
F22 0.00098 0.00206 0.00286
F23 -0.00012 -0.00185 -0.00353
F24 -0.00083 0.00143 -0.00068
Ga1 -0.00003 0.02159 0.00682
Ga2 -0.03056 -0.31730 -0.04627
Ga3 0.00076 -0.00701 -0.00760
Ga4 -0.00066 0.01051 -0.00030
Rh1 0.01450 0.01657 -0.02281
Rh2 0.01730 0.01505 -0.02018
Rh3 0.00028 0.00583 -0.00015
Rh4 -0.00216 0.00448 -0.00102
Tl1 0.00336 -0.01069 -0.00443
Tl2 0.00109 -0.01018 -0.00421
Tl3 -0.00119 0.00737 0.00983
Tl4 0.00037 0.00271 -0.00447
Tl5 -0.00052 0.01077 0.00535
Tl6 0.00000 0.00965 0.00543
Tl7 -0.00317 0.00506 0.00766
Tl8 -0.00260 0.00207 -0.00209

Ga2 moved by -0.00151 -0.00394 0.01439
F1 -0.00013 0.00211 0.00517
F2 0.00067 0.00246 0.00593
F3 0.02351 -0.02530 0.03180
F4 0.02419 -0.02934 0.03312
F5 -0.00036 0.00326 -0.00590
F6 0.00071 0.00125 -0.00680
F7 0.00855 0.04188 0.07114
F8 0.00725 0.04005 0.07147
F9 -0.00168 -0.00083 0.00301
F10 0.00068 0.00132 0.00691
F11 -0.05448 -0.01572 0.04220
F12 -0.05117 -0.01512 0.04249
F13 0.00018 -0.00167 -0.00833
F14 -0.00036 -0.00274 -0.00547
F15 -0.00129 0.00153 -0.00644
F16 -0.00257 0.00248 -0.00769
F17 0.00010 0.00214 0.00351
F18 -0.00006 0.00010 0.00510
F19 0.00004 0.00202 -0.00434
F20 0.00250 0.00429 -0.00580
F21 0.00031 0.00081 -0.00843
F22 0.00211 0.00098 -0.00835
F23 0.00032 -0.00478 -0.00466
F24 -0.00039 -0.00153 -0.00181
Ga1 0.00126 -0.00566 -0.01126
Ga2 0.04997 0.04508 -0.32787
Ga3 -0.00120 -0.00027 0.01913
Ga4 0.00108 -0.00090 0.01305
Rh1 -0.01225 -0.02562 0.01215
Rh2 -0.00941 -0.02743 0.01455
Rh3 0.00198 -0.00207 0.00523
Rh4 -0.00047 -0.00341 0.00436
Tl1 0.00555 0.00146 0.01692
Tl2 0.00334 0.00198 0.01726
Tl3 -0.00195 0.00598 0.01132
Tl4 0.00221 -0.00258 0.00099
Tl5 0.00275 0.00221 -0.01818
Tl6 0.00323 0.00117 -0.01799
Tl7 -0.00394 0.00364 0.00915
Tl8 -0.00077 -0.00324 0.00333

Ga3 moved by 0.01500 0.00000 -0.00001
F1 -0.00066 0.00035 0.00041
F2 0.00014 0.00067 0.00109
F3 0.00089 0.00068 0.00025
F4 -0.00058 -0.00045 0.00007
F5 0.00873 0.00250 -0.00009
F6 0.00978 0.00018 0.00002
F7 -0.00009 -0.00083 -0.00183
F8 -0.00044 0.00080 0.00117
F9 -0.00194 -0.00161 -0.00239
F10 0.00040 0.00051 0.00153
F11 -0.00029 -0.00012 0.00086
F12 -0.00083 -0.00080 0.00212
F13 0.03288 -0.03308 -0.00234
F14 0.03194 -0.03200 0.00096
F15 0.00051 0.00002 0.00062
F16 -0.00080 0.00100 -0.00066
F17 0.00030 0.00311 0.00210
F18 0.00015 0.00110 0.00373
F19 -0.00134 -0.00212 0.00003
F20 0.00113 0.00017 -0.00145
F21 0.13270 0.06918 0.01648
F22 0.12279 0.06177 0.01486
F23 0.00009 -0.00242 -0.00110
F24 -0.00062 0.00081 0.00172
Ga1 0.00125 0.00071 -0.00249
Ga2 0.00116 0.00083 -0.00091
Ga3 -0.37790 -0.06084 -0.01188
Ga4 0.00200 0.00165 0.00073
Rh1 -0.00077 -0.00061 -0.00352
Rh2 0.00212 -0.00204 -0.00097
Rh3 -0.00170 -0.00667 -0.01045
Rh4 -0.00417 -0.00807 -0.01136
Tl1 0.01857 -0.00044 -0.00838
Tl2 0.01632 0.00018 -0.00829
Tl3 -0.00109 0.00000 0.00247
Tl4 0.00797 0.00443 0.00778
Tl5 -0.00049 0.00060 -0.00069
Tl6 -0.00002 -0.00059 -0.00054
Tl7 -0.00306 -0.00232 0.00025
Tl8 0.00501 0.00373 0.01010

Ga3 moved by -0.00093 0.01497 -0.00001
F1 0.00048 -0.00145 -0.00188
F2 0.00129 -0.00114 -0.00120
F3 0.00393 0.00524 -0.00013
F4 0.00244 0.00409 -0.00031
F5 0.00088 0.02426 -0.01363
F6 0.00197 0.02179 -0.01415
F7 0.00062 0.00078 0.00099
F8 0.00030 0.00238 0.00399
F9 -0.00277 -0.00329 -0.00548
F10 -0.00041 -0.00116 -0.00157
F11 -0.00056 0.00494 -0.00053
F12 -0.00112 0.00428 0.00074
F13 -0.03962 0.07008 -0.00017
F14 -0.04539 0.07731 0.00454
F15 0.00079 -0.00672 0.00004
F16 -0.00050 -0.00574 -0.00123
F17 -0.00113 -0.00675 -0.00813
F18 -0.00127 -0.00878 -0.00651
F19 -0.00168 -0.00667 0.00149
F20 0.00078 -0.00438 0.00001
F21 0.05752 0.04833 0.00841
F22 0.05706 0.04847 0.00825
F23 0.00018 -0.00468 -0.00146
F24 -0.00053 -0.00140 0.00139
Ga1 0.00061 0.00532 0.01020
Ga2 -0.00109 -0.00713 -0.00228
Ga3 -0.03692 -0.31520 -0.00350
Ga4 -0.00056 0.01477 -0.00097
Rh1 -0.00455 -0.00995 -0.00146
Rh2 -0.00166 -0.01133 0.00109
Rh3 0.00328 0.02335 0.02261
Rh4 0.00075 0.02217 0.02182
Tl1 0.00228 -0.00492 -0.01454
Tl2 -0.00001 -0.00455 -0.01417
Tl3 0.00304 0.01292 -0.00363
Tl4 0.00135 0.00213 0.00747
Tl5 0.00013 0.00087 -0.00017
Tl6 0.00060 -0.00029 -0.00003
Tl7 0.00106 0.01053 -0.00578
Tl8 -0.00158 0.00153 0.00985

Ga3 moved by -0.00151 -0.00394 0.01439
F1 0.00095 -0.00655 -0.01029
F2 0.00175 -0.00623 -0.00956
F3 0.00092 0.00156 -0.00539
F4 -0.00055 0.00043 -0.00558
F5 -0.00322 -0.03579 0.10270
F6 -0.00227 -0.03545 0.08922
F7 -0.00004 0.00131 -0.00716
F8 -0.00036 0.00295 -0.00416
F9 -0.00114 -0.00182 -0.00560
F10 0.00122 0.00031 -0.00167
F11 0.00075 0.00182 -0.00675
F12 0.00019 0.00113 -0.00549
F13 0.00109 -0.00203 0.01629
F14 0.00100 -0.00384 0.01909
F15 0.00276 -0.00206 0.00674
F16 0.00148 -0.00109 0.00548
F17 0.00075 -0.00043 -0.00451
F18 0.00060 -0.00243 -0.00286
F19 -0.00235 -0.00325 0.00518
F20 0.00011 -0.00096 0.00372
F21 -0.01787 -0.01288 0.01801
F22 -0.01498 -0.01207 0.01793
F23 0.00047 0.00174 0.00163
F24 -0.00025 0.00499 0.00446
Ga1 -0.00410 0.00837 0.00964
Ga2 -0.00148 -0.00562 0.01764
Ga3 0.04250 0.08594 -0.29447
Ga4 -0.00178 0.00008 -0.01183
Rh1 -0.00009 0.01914 0.02839
Rh2 0.00277 0.01760 0.03048
Rh3 -0.00132 0.00544 -0.00527
Rh4 -0.00377 0.00399 -0.00631
Tl1 -0.00320 -0.00862 0.00381
Tl2 -0.00538 -0.00807 0.00423
Tl3 0.00157 -0.00484 -0.00212
Tl4 0.00278 0.00391 -0.00304
Tl5 0.00029 -0.00079 0.00613
Tl6 0.00076 -0.00196 0.00626
Tl7 -0.00039 -0.00719 -0.00437
Tl8 -0.00017 0.00326 -0.00057

Ga4 moved by 0.01500 0.00000 -0.00001
F1 -0.00025 -0.00061 -0.00114
F2 0.00054 -0.00027 -0.00043
F3 0.00017 0.00001 0.00044
F4 -0.00131 -0.00111 0.00024
F5 -0.00070 0.00127 0.00109
F6 0.00037 -0.00076 0.00021
F7 0.00032 -0.00024 -0.00096
F8 0.00002 0.00136 0.00199
F9 -0.00099 -0.00091 -0.00198
F10 0.00137 0.00122 0.00195
F11 -0.00008 0.00257 -0.00219
F12 -0.00064 0.00189 -0.00093
F13 -0.00047 0.00124 -0.00062
F14 -0.00101 0.00020 0.00223
F15 0.07510 -0.02806 0.02457
F16 0.08190 -0.03141 0.02731
F17 -0.00055 0.00075 -0.00156
F18 -0.00071 -0.00126 0.00005
F19 0.03885 0.02356 -0.02633
F20 0.03994 0.02354 -0.02543
F21 -0.00114 -0.00072 0.00039
F22 0.00067 -0.00055 0.00047
F23 0.01193 -0.00043 -0.00016
F24 0.01129 0.00358 0.00344
Ga1 -0.00079 0.00048 0.00157
Ga2 -0.00183 -0.00078 0.00071
Ga3 0.00199 -0.00044 -0.00176
Ga4 -0.32238 0.00392 -0.01540
Rh1 -0.00242 0.00060 -0.00134
Rh2 0.00047 -0.00090 0.00105
Rh3 0.01449 -0.01089 0.00981
Rh4 0.01218 -0.01228 0.00899
Tl1 0.00111 -0.00006 -0.00019
Tl2 -0.00115 0.00049 0.00016
Tl3 0.02716 0.00821 0.00230
Tl4 -0.00309 0.00600 -0.00572
Tl5 0.00002 0.00027 -0.00001
Tl6 0.00049 -0.00091 0.00011
Tl7 0.02516 0.00612 0.00040
Tl8 -0.00602 0.00530 -0.00332

Ga4 moved by -0.00093 0.01497 -0.00001
F1 -0.00167 0.00291 0.00161
F2 -0.00087 0.00325 0.00233
F3 -0.00152 -0.00429 0.00020
F4 -0.00300 -0.00543 0.00003
F5 -0.00139 -0.00324 -0.00228
F6 -0.00033 -0.00529 -0.00314
F7 -0.00018 -0.00470 -0.00493
F8 -0.00050 -0.00307 -0.00192
F9 0.00055 0.00231 0.00049
F10 0.00290 0.00444 0.00440
F11 0.00030 -0.00506 -0.00061
F12 -0.00025 -0.00573 0.00064
F13 0.00145 -0.00387 -0.00264
F14 0.00091 -0.00493 0.00022
F15 -0.03682 0.03279 -0.01225
F16 -0.03643 0.03375 -0.01277
F17 -0.00007 0.00492 0.00273
F18 -0.00023 0.00288 0.00434
F19 0.02451 0.04244 -0.02513
F20 0.02482 0.04332 -0.02431
F21 -0.00220 -0.00562 -0.00053
F22 -0.00042 -0.00549 -0.00044
F23 -0.00063 0.06679 0.05357
F24 -0.00162 0.06592 0.05095
Ga1 -0.00044 -0.00817 -0.00802
Ga2 0.00167 0.01065 0.00208
Ga3 0.00152 0.01491 0.00444
Ga4 0.02381 -0.31776 -0.02643
Rh1 0.00224 0.00360 -0.00198
Rh2 0.00512 0.00209 0.00041
Rh3 0.00176 0.00882 -0.00905
Rh4 -0.00062 0.00756 -0.00991
Tl1 -0.00038 0.01394 0.00664
Tl2 -0.00264 0.01442 0.00690
Tl3 0.00471 -0.00770 0.01004
Tl4 -0.00069 0.01008 -0.01077
Tl5 -0.00148 0.00024 0.00283
Tl6 -0.00101 -0.00094 0.00294
Tl7 0.00273 -0.01020 0.00784
Tl8 -0.00361 0.00946 -0.00849

Ga4 moved by -0.00151 -0.00394 0.01439
F1 -0.00005 -0.00262 -0.00600
F2 0.00075 -0.00229 -0.00529
F3 0.00396 0.00393 -0.00671
F4 0.00248 0.00278 -0.00690
F5 -0.00041 0.00170 0.00471
F6 0.00066 -0.00035 0.00382
F7 -0.00014 -0.00169 -0.00601
F8 -0.00046 -0.00006 -0.00299
F9 -0.00144 -0.00089 -0.00815
F10 0.00092 0.00125 -0.00423
F11 -0.00022 0.00221 -0.00588
F12 -0.00078 0.00154 -0.00462
F13 -0.00026 0.00301 0.00507
F14 -0.00079 0.00196 0.00796
F15 0.03000 -0.01773 0.02910
F16 0.02965 -0.01700 0.02757
F17 0.00073 0.00108 -0.00647
F18 0.00057 -0.00093 -0.00485
F19 -0.03698 -0.03687 0.05508
F20 -0.03927 -0.03941 0.05774
F21 -0.00062 0.00144 0.00594
F22 0.00117 0.00159 0.00601
F23 -0.00071 0.03061 0.05480
F24 -0.00163 0.03133 0.05622
Ga1 -0.00129 0.00295 0.01639
Ga2 0.00051 -0.00295 0.01243
Ga3 0.00006 -0.00477 -0.01297
Ga4 0.01674 0.05686 -0.30421
Rh1 -0.00504 -0.00123 0.00269
Rh2 -0.00215 -0.00273 0.00507
Rh3 -0.00326 -0.01054 0.00556
Rh4 -0.00567 -0.01186 0.00462
Tl1 0.00095 0.00523 -0.00120
Tl2 -0.00131 0.00577 -0.00086
Tl3 0.00453 0.01240 -0.00534
Tl4 0.00513 -0.01210 0.00869
Tl5 -0.00075 0.00107 0.00987
Tl6 -0.00028 -0.00008 0.01002
Tl7 0.00252 0.01006 -0.00769
Tl8 0.00220 -0.01264 0.01101

Rh1 moved by 0.01500 0.00000 -0.00001
F1 0.02278 -0.00291 0.00000
F2 0.00051 0.00019 0.00026
F3 0.03502 0.00508 -0.00666
F4 0.00001 -0.00031 -0.00040
F5 0.02102 0.00911 0.00672
F6 0.00052 -0.00084 0.00004
F7 0.00213 -0.00135 0.00110
F8 0.00153 -0.00248 0.00072
F9 -0.00179 -0.00117 -0.00221
F10 0.00272 0.00352 0.00195
F11 -0.00115 -0.00301 0.00181
F12 0.01404 -0.00455 0.00057
F13 0.00019 0.00003 -0.00262
F14 -0.00056 0.00286 0.00423
F15 0.00110 -0.00130 0.00124
F16 -0.00560 -0.00577 0.00379
F17 0.00038 0.00049 -0.00174
F18 -0.00021 -0.00266 -0.00352
F19 -0.00115 -0.00180 0.00131
F20 -0.00210 -0.00251 0.00185
F21 -0.00090 0.00127 0.00015
F22 0.00157 0.00062 0.00039
F23 0.00044 -0.00423 -0.00238
F24 -0.00031 0.00202 0.00300
Ga1 -0.00159 -0.00198 -0.00022
Ga2 -0.01679 0.01480 -0.00893
Ga3 0.00067 -0.00310 0.00064
Ga4 -0.00104 0.00362 -0.00284
Rh1 -0.21372 -0.01510 0.00295
Rh2 0.00117 -0.00017 0.00080
Rh3 0.00142 0.00147 0.00033
Rh4 0.04194 -0.01940 0.01429
Tl1 0.00500 0.00123 0.00386
Tl2 -0.00117 0.00021 -0.00124
Tl3 0.00133 0.00082 -0.00131
Tl4 0.08831 0.02579 -0.01811
Tl5 0.00555 0.00039 -0.00103
Tl6 0.00112 0.00019 0.00024
Tl7 -0.00084 0.00117 -0.00009
Tl8 -0.00154 -0.00022 0.00105

Rh1 moved by -0.01500 0.00000 0.00001
F1 -0.02381 0.00223 -0.00112
F2 0.00029 0.00015 0.00046
F3 -0.03541 -0.00531 0.00822
F4 -0.00151 -0.00082 0.00021
F5 -0.02204 -0.00701 -0.00575
F6 0.00054 -0.00121 -0.00093
F7 -0.00183 -0.00028 -0.00414
F8 -0.00185 0.00415 0.00231
F9 -0.00055 -0.00092 -0.00171
F10 -0.00032 -0.00137 0.00205
F11 0.00173 0.00372 -0.00310
F12 -0.01439 0.00340 0.00096
F13 0.00037 0.00101 -0.00026
F14 0.00000 -0.00396 -0.00137
F15 0.00018 0.00035 0.00001
F16 0.00445 0.00656 -0.00493
F17 -0.00025 0.00155 0.00016
F18 0.00004 0.00065 0.00517
F19 -0.00131 -0.00049 0.00017
F20 0.00472 0.00498 -0.00346
F21 -0.00090 -0.00146 -0.00026
F22 0.00017 -0.00047 -0.00032
F23 0.00029 0.00099 -0.00046
F24 -0.00039 0.00123 -0.00018
Ga1 0.00169 0.00199 0.00028
Ga2 0.01693 -0.01499 0.00906
Ga3 -0.00069 0.00303 -0.00058
Ga4 0.00092 -0.00363 0.00287
Rh1 0.20769 0.01483 -0.00395
Rh2 0.00172 -0.00136 0.00160
Rh3 0.00103 -0.00011 0.00053
Rh4 -0.04387 0.01927 -0.01608
Tl1 -0.00271 -0.00176 -0.00424
Tl2 -0.00109 0.00029 0.00156
Tl3 0.00065 0.00152 0.00352
Tl4 -0.08125 -0.02225 0.01364
Tl5 -0.00605 0.00080 0.00096
Tl6 -0.00066 -0.00138 -0.00011
Tl7 -0.00111 -0.00350 -0.00211
Tl8 -0.00141 -0.00044 0.00131

Rh1 moved by -0.00093 0.01497 -0.00001
F1 -0.00424 0.06122 0.05228
F2 0.00177 -0.00272 -0.00072
F3 0.00850 0.02105 -0.00230
F4 -0.00100 -0.00330 0.00265
F5 0.00341 0.07524 0.03923
F6 0.00070 -0.00081 -0.00099
F7 0.00001 0.00214 0.00307
F8 -0.00247 -0.00392 0.00117
F9 -0.00333 -0.00590 -0.00366
F10 0.00546 0.00141 0.00076
F11 -0.00045 -0.00120 0.00141
F12 -0.00596 0.02311 -0.00171
F13 0.00140 -0.00225 -0.00522
F14 0.00015 0.00204 0.00396
F15 0.00095 -0.00120 0.00043
F16 -0.00316 -0.00453 -0.00289
F17 0.00103 -0.00141 -0.00564
F18 -0.00063 -0.00409 -0.00008
F19 -0.00129 -0.00167 0.00073
F20 0.00056 -0.00065 0.00035
F21 0.00199 0.00417 0.00184
F22 -0.00163 -0.00018 -0.00395
F23 0.00034 -0.00248 -0.00183
F24 -0.00051 0.00173 0.00182
Ga1 -0.01009 0.02228 0.01167
Ga2 0.00974 0.01537 -0.02154
Ga3 -0.00136 -0.01059 0.01598
Ga4 -0.00006 0.00262 -0.00110
Rh1 -0.00239 -0.29836 -0.04776
Rh2 0.00205 0.00119 0.00108
Rh3 0.00172 0.00302 0.00294
Rh4 -0.03630 0.07594 -0.03711
Tl1 0.00297 0.00120 0.00351
Tl2 -0.00140 -0.00051 -0.00085
Tl3 0.00122 0.00090 0.00048
Tl4 0.03052 0.03329 -0.01137
Tl5 0.00321 -0.01030 0.00086
Tl6 0.00066 0.00447 -0.00079
Tl7 -0.00093 0.00283 0.00018
Tl8 -0.00113 0.00082 0.00312

Rh1 moved by 0.00093 -0.01497 0.00001
F1 0.00368 -0.05989 -0.04899
F2 -0.00096 0.00304 0.00143
F3 -0.00798 -0.02065 0.00311
F4 -0.00048 0.00216 -0.00283
F5 -0.00521 -0.07678 -0.04295
F6 0.00037 -0.00123 0.00011
F7 0.00034 -0.00375 -0.00608
F8 0.00220 0.00558 0.00184
F9 0.00096 0.00376 -0.00028
F10 -0.00305 0.00071 0.00316
F11 0.00099 0.00185 -0.00264
F12 0.00622 -0.02563 0.00407
F13 -0.00086 0.00330 0.00231
F14 -0.00065 -0.00311 -0.00114
F15 0.00033 0.00023 0.00083
F16 0.00170 0.00565 0.00136
F17 -0.00089 0.00343 0.00403
F18 0.00045 0.00208 0.00177
F19 -0.00117 -0.00059 0.00070
F20 0.00189 0.00293 -0.00184
F21 -0.00378 -0.00429 -0.00188
F22 0.00341 0.00036 0.00400
F23 0.00037 -0.00081 -0.00102
F24 -0.00021 0.00151 0.00099
Ga1 0.01005 -0.02205 -0.01142
Ga2 -0.00999 -0.01550 0.02172
Ga3 0.00134 0.01046 -0.01599
Ga4 0.00012 -0.00260 0.00115
Rh1 0.00126 0.30137 0.04678
Rh2 0.00083 -0.00271 0.00132
Rh3 0.00073 -0.00165 -0.00207
Rh4 0.03231 -0.07470 0.03363
Tl1 -0.00071 -0.00165 -0.00381
Tl2 -0.00085 0.00100 0.00117
Tl3 0.00075 0.00145 0.00174
Tl4 -0.02688 -0.03244 0.00882
Tl5 -0.00357 0.01143 -0.00089
Tl6 -0.00019 -0.00563 0.00090
Tl7 -0.00105 -0.00516 -0.00239
Tl8 -0.00181 -0.00148 -0.00074

Rh1 moved by -0.00151 -0.00394 0.01439
F1 -0.00095 0.03881 0.09481
F2 0.00064 -0.00020 0.00025
F3 -0.01430 -0.00701 0.02131
F4 -0.00093 0.00203 -0.00194
F5 0.00054 0.02264 0.05649
F6 0.00057 -0.00124 -0.00341
F7 -0.00038 0.00080 -0.00781
F8 0.00088 0.00496 0.00558
F9 -0.00237 -0.00533 -0.00266
F10 0.00512 0.00119 0.00749
F11 0.00141 0.00417 -0.00269
F12 0.00319 -0.01703 0.01956
F13 0.00128 -0.00229 -0.00487
F14 0.00047 -0.00152 -0.00260
F15 0.00009 -0.00011 -0.00065
F16 0.00262 -0.00098 -0.00593
F17 0.00090 -0.00075 -0.00391
F18 -0.00132 0.00068 0.00473
F19 -0.00106 -0.00070 -0.00047
F20 0.00280 0.00363 -0.00319
F21 0.00208 0.00207 -0.00078
F22 -0.00181 -0.00164 -0.00289
F23 0.00050 -0.00171 -0.00168
F24 -0.00056 0.00120 -0.00064
Ga1 -0.00972 0.01387 -0.00381
Ga2 -0.00405 -0.02681 0.01411
Ga3 -0.00185 0.00275 0.02472
Ga4 0.00001 -0.00187 0.00427
Rh1 0.02748 0.03509 -0.30562
Rh2 0.00093 -0.00148 0.00300
Rh3 0.00151 0.00213 0.00328
Rh4 0.02485 -0.04799 0.05971
Tl1 0.00149 0.00311 -0.00640
Tl2 -0.00069 -0.00070 0.00495
Tl3 0.00028 0.00134 0.00526
Tl4 -0.04234 -0.02149 0.02795
Tl5 0.00390 0.00333 0.00413
Tl6 0.00051 -0.00248 -0.00148
Tl7 -0.00081 -0.00080 -0.00161
Tl8 -0.00093 0.00034 0.00343

Rh1 moved by 0.00151 0.00394 -0.01439
F1 -0.00002 -0.03504 -0.09110
F2 0.00016 0.00055 0.00046
F3 0.01410 0.00715 -0.02000
F4 -0.00056 -0.00318 0.00177
F5 -0.00185 -0.02317 -0.05768
F6 0.00049 -0.00080 0.00254
F7 0.00069 -0.00241 0.00476
F8 -0.00121 -0.00333 -0.00260
F9 0.00003 0.00321 -0.00127
F10 -0.00278 0.00097 -0.00355
F11 -0.00085 -0.00352 0.00144
F12 -0.00316 0.01489 -0.01753
F13 -0.00073 0.00335 0.00199
F14 -0.00103 0.00043 0.00545
F15 0.00120 -0.00084 0.00193
F16 -0.00401 0.00211 0.00465
F17 -0.00076 0.00280 0.00235
F18 0.00121 -0.00265 -0.00312
F19 -0.00141 -0.00158 0.00194
F20 -0.00032 -0.00131 0.00171
F21 -0.00388 -0.00229 0.00061
F22 0.00358 0.00182 0.00298
F23 0.00020 -0.00152 -0.00114
F24 -0.00015 0.00206 0.00350
Ga1 0.00971 -0.01394 0.00390
Ga2 0.00396 0.02654 -0.01395
Ga3 0.00188 -0.00291 -0.02497
Ga4 0.00000 0.00187 -0.00430
Rh1 -0.02909 -0.03549 0.30104
Rh2 0.00195 -0.00004 -0.00061
Rh3 0.00093 -0.00078 -0.00244
Rh4 -0.02857 0.04912 -0.06209
Tl1 0.00080 -0.00368 0.00608
Tl2 -0.00156 0.00120 -0.00467
Tl3 0.00168 0.00100 -0.00308
Tl4 0.04694 0.02278 -0.03063
Tl5 -0.00435 -0.00214 -0.00431
Tl6 -0.00005 0.00131 0.00162
Tl7 -0.00115 -0.00154 -0.00061
Tl8 -0.00202 -0.00100 -0.00108

Rh3 moved by 0.01500 0.00000 -0.00001
F1 -0.00002 -0.00101 -0.00137
F2 0.00033 0.00137 0.00042
F3 0.00077 0.00037 0.00016
F4 -0.00247 0.00037 -0.00041
F5 -0.00024 0.00010 -0.00093
F6 0.00072 -0.00118 -0.00085
F7 -0.00015 -0.00072 -0.00158
F8 -0.00016 0.00078 0.00111
F9 -0.00172 -0.00135 -0.00502
F10 0.00131 0.00078 0.00221
F11 -0.00427 -0.00186 0.00096
F12 -0.00029 -0.00024 0.00049
F13 0.02256 -0.00554 0.00097
F14 -0.00017 -0.00033 0.00154
F15 0.01076 -0.00842 0.00818
F16 0.00032 -0.00044 0.00053
F17 0.02218 0.00753 0.00812
F18 -0.00010 -0.00103 0.00024
F19 0.00033 -0.00733 0.00752
F20 0.00062 0.00234 -0.00179
F21 -0.00136 -0.00051 -0.00003
F22 0.00270 0.00135 0.00181
F23 -0.00086 -0.00145 -0.00083
F24 -0.00154 0.00138 0.00154
Ga1 0.00038 0.00068 0.00092
Ga2 0.00128 -0.00085 0.00067
Ga3 -0.00289 0.00182 -0.00243
Ga4 0.01327 0.00133 -0.00281
Rh1 -0.00125 0.00126 -0.00074
Rh2 0.04444 -0.03171 0.02434
Rh3 -0.21824 0.01645 -0.02043
Rh4 -0.00143 -0.00057 -0.00036
Tl1 0.00138 -0.00006 -0.00035
Tl2 -0.00129 -0.00023 0.00008
Tl3 -0.00121 -0.00045 0.00001
Tl4 0.00161 0.00022 -0.00086
Tl5 -0.00040 0.00100 0.00020
Tl6 -0.00024 -0.00125 0.00010
Tl7 -0.00314 -0.00112 0.00006
Tl8 0.11848 0.02854 -0.02140

Rh3 moved by -0.01500 0.00000 0.00001
F1 -0.00077 0.00066 0.00064
F2 0.00044 -0.00105 0.00030
F3 0.00072 0.00077 0.00003
F4 0.00103 -0.00148 0.00017
F5 -0.00084 0.00196 0.00185
F6 0.00033 -0.00086 -0.00003
F7 0.00047 -0.00091 -0.00143
F8 -0.00016 0.00085 0.00190
F9 -0.00066 -0.00079 0.00105
F10 0.00101 0.00135 0.00168
F11 0.00484 0.00250 -0.00219
F12 -0.00027 -0.00043 0.00076
F13 -0.02216 0.00639 -0.00412
F14 -0.00036 -0.00073 0.00133
F15 -0.00933 0.00709 -0.00660
F16 -0.00162 0.00142 -0.00182
F17 -0.02185 -0.00533 -0.00955
F18 -0.00005 -0.00100 0.00137
F19 -0.00321 0.00474 -0.00585
F20 0.00185 -0.00009 0.00035
F21 -0.00041 0.00037 -0.00006
F22 -0.00089 -0.00116 -0.00168
F23 0.00158 -0.00180 -0.00202
F24 0.00085 0.00190 0.00129
Ga1 -0.00043 -0.00076 -0.00088
Ga2 -0.00126 0.00087 -0.00069
Ga3 0.00297 -0.00184 0.00249
Ga4 -0.01338 -0.00148 0.00294
Rh1 -0.00164 0.00025 -0.00166
Rh2 -0.04140 0.03161 -0.02294
Rh3 0.21416 -0.01823 0.02368
Rh4 -0.00100 -0.00079 -0.00049
Tl1 0.00087 -0.00043 0.00003
Tl2 -0.00098 0.00074 0.00025
Tl3 0.00320 0.00278 0.00218
Tl4 0.00134 0.00044 -0.00150
Tl5 -0.00006 0.00018 -0.00033
Tl6 0.00070 0.00008 0.00001
Tl7 0.00119 -0.00120 -0.00224
Tl8 -0.11479 -0.02657 0.02176

Rh3 moved by -0.00093 0.01497 -0.00001
F1 0.00112 -0.00207 -0.00371
F2 -0.00001 0.00309 0.00317
F3 0.00056 -0.00091 -0.00036
F4 -0.00277 -0.00223 0.00176
F5 -0.00037 -0.00172 -0.00408
F6 -0.00044 -0.00420 -0.00168
F7 0.00021 -0.00370 -0.00328
F8 -0.00084 0.00112 0.00279
F9 0.00238 0.00330 0.00016
F10 -0.00141 0.00080 -0.00172
F11 -0.00081 -0.00716 -0.00028
F12 -0.00054 -0.00202 0.00006
F13 0.00023 0.05519 0.03992
F14 0.00025 -0.00408 0.00100
F15 -0.01027 0.04129 -0.02184
F16 0.00032 0.00001 0.00196
F17 0.00235 0.07556 0.03926
F18 0.00005 -0.00029 0.00059
F19 -0.00588 0.00336 0.00171
F20 0.00104 -0.00242 0.00338
F21 -0.00246 -0.00364 -0.00144
F22 0.00451 -0.00126 -0.00182
F23 0.00181 0.00173 0.00337
F24 0.00077 -0.00309 0.00017
Ga1 -0.00262 -0.01278 0.01584
Ga2 0.00145 0.00532 -0.00128
Ga3 -0.00717 0.02226 0.01051
Ga4 -0.01232 0.00737 -0.01068
Rh1 -0.00067 0.00311 0.00102
Rh2 -0.02128 0.07673 -0.03378
Rh3 0.03228 -0.27501 -0.03771
Rh4 -0.00110 0.00091 -0.00117
Tl1 0.00223 -0.00101 0.00366
Tl2 -0.00117 0.00500 0.00020
Tl3 0.00337 0.01315 0.00149
Tl4 0.00155 0.00204 -0.00015
Tl5 0.00053 0.00350 0.00159
Tl6 -0.00080 -0.00132 -0.00261
Tl7 -0.00011 -0.00683 -0.00526
Tl8 0.01605 0.01090 -0.00075

Rh3 moved by 0.00093 -0.01497 0.00001
F1 -0.00191 0.00172 0.00297
F2 0.00082 -0.00276 -0.00248
F3 0.00093 0.00206 0.00053
F4 0.00120 0.00105 -0.00193
F5 -0.00072 0.00378 0.00498
F6 0.00149 0.00221 0.00084
F7 0.00011 0.00207 0.00029
F8 0.00052 0.00048 0.00020
F9 -0.00475 -0.00538 -0.00403
F10 0.00376 0.00134 0.00563
F11 0.00127 0.00802 -0.00119
F12 -0.00002 0.00134 0.00119
F13 0.00058 -0.05224 -0.03919
F14 -0.00078 0.00302 0.00186
F15 0.01287 -0.04496 0.02563
F16 -0.00158 0.00093 -0.00321
F17 -0.00261 -0.07687 -0.04554
F18 -0.00020 -0.00172 0.00102
F19 0.00316 -0.00598 -0.00002
F20 0.00142 0.00470 -0.00483
F21 0.00066 0.00349 0.00134
F22 -0.00268 0.00143 0.00190
F23 -0.00112 -0.00498 -0.00619
F24 -0.00149 0.00631 0.00264
Ga1 0.00262 0.01264 -0.01587
Ga2 -0.00152 -0.00529 0.00130
Ga3 0.00716 -0.02210 -0.01027
Ga4 0.01249 -0.00740 0.01062
Rh1 -0.00222 -0.00160 -0.00341
Rh2 0.02273 -0.07545 0.03371
Rh3 -0.02926 0.27856 0.03905
Rh4 -0.00134 -0.00227 0.00031
Tl1 0.00002 0.00052 -0.00396
Tl2 -0.00108 -0.00450 0.00010
Tl3 -0.00142 -0.01089 0.00071
Tl4 0.00140 -0.00138 -0.00221
Tl5 -0.00099 -0.00232 -0.00171
Tl6 0.00127 0.00017 0.00273
Tl7 -0.00190 0.00449 0.00310
Tl8 -0.01889 -0.01224 0.00337

Rh3 moved by -0.00151 -0.00394 0.01439
F1 0.00113 -0.00293 -0.00411
F2 0.00100 -0.00028 -0.00280
F3 0.00099 0.00094 -0.00192
F4 0.00167 0.00146 -0.00129
F5 -0.00007 -0.00121 -0.00288
F6 0.00017 0.00095 0.00372
F7 -0.00015 -0.00024 -0.00053
F8 0.00035 -0.00023 -0.00238
F9 0.00127 0.00255 0.00009
F10 -0.00079 -0.00118 -0.00184
F11 0.00121 0.00436 -0.00845
F12 -0.00041 0.00013 -0.00092
F13 0.00860 0.02716 0.07707
F14 0.00001 -0.00119 0.00165
F15 0.01193 -0.03380 0.03796
F16 -0.00151 0.00307 -0.00133
F17 0.00185 0.02270 0.05861
F18 0.00032 -0.00052 -0.00283
F19 0.00189 -0.00126 0.00499
F20 0.00154 0.00514 -0.00396
F21 -0.00258 -0.00409 0.00065
F22 0.00383 -0.00068 0.00274
F23 -0.00075 -0.00256 -0.00486
F24 -0.00125 0.00734 0.00474
Ga1 -0.00455 0.00145 0.02575
Ga2 -0.00116 -0.00188 0.00482
Ga3 -0.00824 0.01462 -0.00362
Ga4 0.01079 -0.01065 0.00685
Rh1 -0.00177 0.00248 0.00168
Rh2 0.01625 -0.04894 0.05987
Rh3 -0.00345 0.03326 -0.27243
Rh4 -0.00116 -0.00182 0.00137
Tl1 0.00205 0.00132 0.00341
Tl2 -0.00033 -0.00191 -0.00350
Tl3 -0.00031 -0.00365 -0.00588
Tl4 0.00222 0.00040 0.00166
Tl5 0.00095 0.00289 0.00045
Tl6 0.00068 -0.00222 0.00457
Tl7 -0.00418 -0.00241 0.00877
Tl8 -0.03802 -0.00859 0.01412

Rh3 moved by 0.00151 0.00394 -0.01439
F1 -0.00191 0.00258 0.00337
F2 -0.00024 0.00062 0.00348
F3 0.00050 0.00021 0.00210
F4 -0.00324 -0.00260 0.00111
F5 -0.00100 0.00328 0.00380
F6 0.00091 -0.00297 -0.00463
F7 0.00048 -0.00139 -0.00246
F8 -0.00066 0.00183 0.00537
F9 -0.00360 -0.00473 -0.00416
F10 0.00314 0.00333 0.00575
F11 -0.00075 -0.00342 0.00713
F12 -0.00015 -0.00080 0.00218
F13 -0.00758 -0.02271 -0.07627
F14 -0.00054 0.00013 0.00122
F15 -0.00934 0.03009 -0.03483
F16 0.00024 -0.00212 0.00007
F17 -0.00192 -0.02352 -0.06263
F18 -0.00048 -0.00150 0.00444
F19 -0.00468 -0.00132 -0.00326
F20 0.00092 -0.00288 0.00250
F21 0.00080 0.00394 -0.00075
F22 -0.00206 0.00087 -0.00266
F23 0.00146 -0.00068 0.00205
F24 0.00052 -0.00410 -0.00192
Ga1 0.00459 -0.00163 -0.02597
Ga2 0.00110 0.00190 -0.00483
Ga3 0.00823 -0.01468 0.00372
Ga4 -0.01066 0.01067 -0.00683
Rh1 -0.00112 -0.00097 -0.00407
Rh2 -0.01449 0.04980 -0.05909
Rh3 0.00480 -0.03166 0.27143
Rh4 -0.00128 0.00045 -0.00222
Tl1 0.00020 -0.00181 -0.00374
Tl2 -0.00192 0.00243 0.00382
Tl3 0.00226 0.00595 0.00808
Tl4 0.00073 0.00026 -0.00402
Tl5 -0.00140 -0.00173 -0.00058
Tl6 -0.00021 0.00107 -0.00445
Tl7 0.00218 0.00008 -0.01093
Tl8 0.03618 0.00773 -0.01134

Tl1 moved by 0.01500 0.00000 -0.00001
F1 -0.00045 -0.00025 -0.00041
F2 0.00061 0.00034 0.00042
F3 0.00190 0.00058 0.00300
F4 -0.00141 -0.00057 -0.00069
F5 0.00419 -0.00025 -0.00013
F6 -0.00028 -0.00120 -0.00020
F7 -0.00029 -0.00081 -0.00136
F8 0.00030 0.00010 0.00026
F9 -0.00138 -0.00128 -0.00152
F10 0.00132 0.00107 0.00221
F11 0.00126 0.00073 -0.00162
F12 -0.00264 -0.00043 0.00092
F13 -0.00174 0.00061 -0.00246
F14 -0.00077 -0.00214 0.00110
F15 0.00077 -0.00048 0.00083
F16 -0.00115 0.00056 -0.00131
F17 0.00007 0.00077 -0.00094
F18 -0.00012 -0.00094 0.00095
F19 -0.00132 -0.00078 0.00099
F20 0.00133 0.00188 -0.00098
F21 -0.00205 0.00097 -0.00120
F22 0.00373 0.00010 -0.00668
F23 -0.00026 -0.00263 -0.00143
F24 -0.00033 0.00163 0.00130
Ga1 0.00013 -0.00027 -0.00009
Ga2 0.00589 0.00260 0.00600
Ga3 0.01741 0.00229 -0.00227
Ga4 -0.00002 -0.00145 -0.00056
Rh1 0.00239 0.00294 0.00025
Rh2 0.00140 -0.00104 0.00157
Rh3 0.00147 0.00179 0.00172
Rh4 -0.00137 -0.00071 0.00036
Tl1 -0.02991 -0.00235 0.00661
Tl2 -0.00188 0.00064 0.00054
Tl3 0.00102 0.00121 0.00118
Tl4 -0.00034 -0.00233 -0.00210
Tl5 -0.00106 0.00034 -0.00035
Tl6 -0.00169 0.00038 -0.00127
Tl7 0.00761 -0.00069 -0.00238
Tl8 -0.00236 -0.00091 -0.00026

Tl1 moved by -0.01500 0.00000 0.00001
F1 -0.00034 -0.00013 -0.00037
F2 0.00020 0.00000 0.00030
F3 -0.00032 0.00064 -0.00267
F4 -0.00008 -0.00056 0.00051
F5 -0.00506 0.00242 0.00097
F6 0.00136 -0.00084 -0.00068
F7 0.00062 -0.00081 -0.00165
F8 -0.00042 0.00144 0.00288
F9 -0.00100 -0.00088 -0.00239
F10 0.00104 0.00106 0.00170
F11 -0.00069 -0.00006 0.00037
F12 0.00204 -0.00024 0.00037
F13 0.00221 0.00047 -0.00042
F14 0.00025 0.00107 0.00180
F15 0.00049 -0.00048 0.00043
F16 -0.00009 0.00036 0.00006
F17 0.00009 0.00126 -0.00067
F18 -0.00003 -0.00110 0.00064
F19 -0.00113 -0.00150 0.00045
F20 0.00110 0.00037 -0.00047
F21 0.00017 -0.00114 0.00114
F22 -0.00173 0.00019 0.00642
F23 0.00097 -0.00080 -0.00149
F24 -0.00038 0.00163 0.00154
Ga1 -0.00014 0.00031 0.00011
Ga2 -0.00596 -0.00260 -0.00591
Ga3 -0.01749 -0.00217 0.00179
Ga4 0.00002 0.00158 0.00065
Rh1 -0.00531 -0.00123 -0.00243
Rh2 0.00148 -0.00048 0.00082
Rh3 0.00096 -0.00045 -0.00087
Rh4 -0.00107 -0.00061 -0.00124
Tl1 0.03172 0.00161 -0.00657
Tl2 -0.00037 -0.00015 -0.00022
Tl3 0.00095 0.00114 0.00102
Tl4 0.00333 0.00293 -0.00028
Tl5 0.00062 0.00083 0.00023
Tl6 0.00220 -0.00151 0.00134
Tl7 -0.00963 -0.00182 0.00012
Tl8 -0.00058 0.00025 0.00265

Tl1 moved by -0.00093 0.01497 -0.00001
F1 0.00012 -0.00224 -0.00235
F2 0.00111 -0.00106 0.00099
F3 0.00071 0.00494 0.00039
F4 -0.00094 0.00053 0.00157
F5 -0.00052 0.00275 0.00014
F6 0.00088 0.00007 0.00200
F7 0.00037 -0.00020 -0.00237
F8 -0.00095 0.00605 0.00449
F9 -0.00230 -0.00348 -0.00150
F10 0.00039 -0.00038 0.00037
F11 0.00040 0.00251 0.00076
F12 0.00044 0.00256 0.00008
F13 -0.00044 0.00456 -0.00055
F14 -0.00014 -0.00157 0.00262
F15 -0.00089 -0.00190 -0.00268
F16 0.00148 -0.00542 -0.00001
F17 -0.00004 0.00019 -0.00157
F18 -0.00035 -0.00417 -0.00062
F19 -0.00003 -0.00138 -0.00264
F20 -0.00060 -0.00539 0.00127
F21 0.00032 0.00025 0.00236
F22 0.00253 0.00346 -0.00166
F23 -0.00122 0.00413 -0.00222
F24 -0.00046 0.00012 0.00057
Ga1 0.00044 0.00482 0.00214
Ga2 -0.00068 -0.01058 -0.00151
Ga3 -0.00127 -0.00497 -0.00984
Ga4 0.00022 0.01419 0.00957
Rh1 -0.00023 0.00212 0.00283
Rh2 0.00141 -0.00149 -0.00002
Rh3 0.00139 -0.00012 0.00179
Rh4 -0.00170 0.00403 -0.00149
Tl1 0.00104 -0.03864 0.00194
Tl2 -0.00069 0.00043 -0.00300
Tl3 0.00118 0.00335 0.00177
Tl4 0.00030 0.01350 0.00063
Tl5 -0.00058 0.00080 0.00211
Tl6 0.00299 0.00427 -0.00865
Tl7 -0.00211 0.00490 0.00098
Tl8 -0.00158 -0.00157 0.00129

Tl1 moved by 0.00093 -0.01497 0.00001
F1 -0.00092 0.00191 0.00163
F2 -0.00031 0.00140 -0.00028
F3 0.00087 -0.00375 -0.00008
F4 -0.00053 -0.00169 -0.00176
F5 -0.00050 -0.00066 0.00074
F6 0.00020 -0.00211 -0.00290
F7 -0.00005 -0.00143 -0.00062
F8 0.00071 -0.00452 -0.00143
F9 -0.00006 0.00135 -0.00242
F10 0.00197 0.00251 0.00354
F11 0.00015 -0.00185 -0.00202
F12 -0.00102 -0.00323 0.00120
F13 0.00098 -0.00354 -0.00236
F14 -0.00040 0.00055 0.00026
F15 0.00221 0.00094 0.00400
F16 -0.00280 0.00642 -0.00126
F17 0.00020 0.00183 -0.00004
F18 0.00020 0.00215 0.00222
F19 -0.00246 -0.00092 0.00417
F20 0.00308 0.00773 -0.00275
F21 -0.00213 -0.00031 -0.00251
F22 -0.00072 -0.00334 0.00173
F23 0.00205 -0.00830 -0.00089
F24 -0.00025 0.00316 0.00229
Ga1 -0.00043 -0.00483 -0.00213
Ga2 0.00068 0.01065 0.00146
Ga3 0.00116 0.00480 0.00990
Ga4 -0.00022 -0.01439 -0.00977
Rh1 -0.00273 -0.00066 -0.00522
Rh2 0.00148 -0.00002 0.00243
Rh3 0.00105 0.00153 -0.00093
Rh4 -0.00074 -0.00541 0.00064
Tl1 0.00116 0.03903 -0.00225
Tl2 -0.00156 0.00005 0.00331
Tl3 0.00079 -0.00103 0.00041
Tl4 0.00260 -0.01251 -0.00291
Tl5 0.00011 0.00035 -0.00226
Tl6 -0.00257 -0.00552 0.00897
Tl7 0.00015 -0.00727 -0.00319
Tl8 -0.00137 0.00094 0.00109

Tl1 moved by -0.00151 -0.00394 0.01439
F1 -0.00054 -0.00006 0.00031
F2 0.00002 -0.00014 -0.00265
F3 -0.00097 -0.00183 0.00187
F4 0.00006 0.00184 -0.00522
F5 -0.00055 0.00181 0.00874
F6 0.00140 0.00004 -0.00585
F7 -0.00051 -0.00147 -0.00593
F8 -0.00028 0.00201 0.00125
F9 -0.00025 0.00092 -0.00535
F10 0.00115 0.00081 0.00198
F11 0.00086 0.00257 -0.00546
F12 0.00039 -0.00329 0.00016
F13 0.00106 -0.00350 -0.00370
F14 -0.00075 0.00592 0.00421
F15 0.00018 -0.00099 0.00154
F16 0.00029 -0.00018 0.00048
F17 0.00008 -0.00018 -0.00348
F18 0.00012 -0.00036 0.00159
F19 -0.00112 -0.00268 0.00094
F20 0.00079 0.00030 0.00049
F21 -0.00202 0.00290 0.00033
F22 -0.00104 0.00109 0.01364
F23 0.00114 -0.00352 0.00101
F24 -0.00045 0.00208 0.00133
Ga1 -0.00065 -0.00020 0.00214
Ga2 0.00267 -0.00146 0.01606
Ga3 -0.00960 -0.01320 0.00218
Ga4 -0.00006 0.00296 -0.00164
Rh1 0.00166 0.00391 -0.00727
Rh2 0.00012 -0.00159 0.00585
Rh3 0.00097 0.00440 0.00448
Rh4 -0.00116 -0.00186 -0.00388
Tl1 0.01063 0.01252 -0.03534
Tl2 -0.00079 -0.00283 0.00652
Tl3 0.00086 0.00099 0.00210
Tl4 0.00112 -0.00110 -0.00663
Tl5 -0.00085 0.00346 0.00360
Tl6 -0.00270 -0.01102 0.00880
Tl7 -0.00102 -0.00115 -0.00800
Tl8 -0.00028 0.00207 0.00876

Tl1 moved by 0.00151 0.00394 -0.01439
F1 -0.00027 -0.00027 -0.00099
F2 0.00078 0.00049 0.00339
F3 0.00254 0.00303 -0.00150
F4 -0.00155 -0.00298 0.00505
F5 -0.00053 0.00031 -0.00796
F6 -0.00035 -0.00210 0.00500
F7 0.00084 -0.00017 0.00291
F8 0.00010 -0.00045 0.00193
F9 -0.00210 -0.00305 0.00146
F10 0.00120 0.00132 0.00197
F11 -0.00031 -0.00189 0.00419
F12 -0.00103 0.00263 0.00124
F13 -0.00060 0.00457 0.00071
F14 0.00021 -0.00705 -0.00139
F15 0.00108 0.00005 -0.00032
F16 -0.00157 0.00109 -0.00179
F17 0.00008 0.00222 0.00189
F18 -0.00028 -0.00168 0.00004
F19 -0.00132 0.00043 0.00047
F20 0.00166 0.00195 -0.00198
F21 0.00023 -0.00300 -0.00053
F22 0.00344 -0.00075 -0.01495
F23 -0.00043 0.00018 -0.00394
F24 -0.00027 0.00115 0.00148
Ga1 0.00066 0.00017 -0.00220
Ga2 -0.00262 0.00147 -0.01601
Ga3 0.00985 0.01335 -0.00201
Ga4 0.00007 -0.00288 0.00182
Rh1 -0.00454 -0.00238 0.00477
Rh2 0.00277 0.00006 -0.00347
Rh3 0.00148 -0.00307 -0.00362
Rh4 -0.00128 0.00053 0.00306
Tl1 -0.00925 -0.01318 0.03607
Tl2 -0.00148 0.00338 -0.00625
Tl3 0.00111 0.00137 0.00013
Tl4 0.00183 0.00168 0.00429
Tl5 0.00038 -0.00226 -0.00373
Tl6 0.00311 0.00963 -0.00859
Tl7 -0.00093 -0.00112 0.00583
Tl8 -0.00268 -0.00277 -0.00648

Tl3 moved by 0.01500 0.00000 -0.00001
F1 -0.00084 0.00014 0.00019
F2 0.00039 0.00026 0.00061
F3 0.00118 0.00007 0.00088
F4 -0.00103 0.00015 -0.00036
F5 -0.00037 0.00070 0.00050
F6 0.00034 -0.00179 -0.00102
F7 0.00202 -0.00063 -0.00371
F8 -0.00017 0.00076 0.00165
F9 -0.00123 -0.00108 -0.00177
F10 0.00157 0.00144 0.00206
F11 0.00109 0.00021 -0.00048
F12 -0.00118 -0.00125 0.00140
F13 0.00047 0.00021 -0.00178
F14 0.00054 -0.00167 0.00206
F15 0.00513 0.00457 0.00309
F16 -0.00194 0.00059 -0.00144
F17 0.00115 0.00062 -0.00059
F18 0.00008 -0.00063 0.00137
F19 -0.00471 0.00087 0.00147
F20 0.00057 0.00158 -0.00418
F21 -0.00067 0.00063 -0.00011
F22 0.00065 -0.00031 -0.00027
F23 -0.00077 -0.00155 -0.00149
F24 0.00772 0.00163 0.00012
Ga1 -0.00020 -0.00004 -0.00165
Ga2 -0.00050 -0.00219 -0.00370
Ga3 -0.00208 0.00196 0.00091
Ga4 0.02615 0.00564 0.00820
Rh1 -0.00110 0.00102 -0.00181
Rh2 0.00158 -0.00068 0.00142
Rh3 -0.00097 0.00292 -0.00054
Rh4 -0.00339 0.00006 -0.00378
Tl1 0.00117 -0.00005 -0.00023
Tl2 0.00749 -0.00050 0.00081
Tl3 -0.04191 -0.01080 -0.00328
Tl4 0.00225 -0.00036 -0.00048
Tl5 0.00501 0.00114 0.00522
Tl6 0.00020 -0.00064 -0.00014
Tl7 -0.00285 -0.00222 -0.00098
Tl8 -0.00083 -0.00081 0.00183

Tl3 moved by -0.01500 0.00000 0.00001
F1 0.00004 -0.00048 -0.00093
F2 0.00040 0.00009 0.00010
F3 0.00029 0.00108 -0.00071
F4 -0.00044 -0.00131 0.00020
F5 -0.00069 0.00134 0.00038
F6 0.00073 -0.00032 0.00013
F7 -0.00164 -0.00110 0.00049
F8 -0.00015 0.00087 0.00135
F9 -0.00111 -0.00104 -0.00214
F10 0.00077 0.00067 0.00186
F11 -0.00055 0.00045 -0.00078
F12 0.00064 0.00057 -0.00017
F13 0.00007 0.00085 -0.00108
F14 -0.00110 0.00059 0.00086
F15 -0.00367 -0.00531 -0.00170
F16 0.00052 0.00040 0.00020
F17 -0.00099 0.00147 -0.00104
F18 -0.00023 -0.00139 0.00023
F19 0.00217 -0.00325 0.00001
F20 0.00199 0.00072 0.00264
F21 -0.00109 -0.00078 0.00003
F22 0.00113 0.00046 0.00034
F23 0.00149 -0.00173 -0.00137
F24 -0.00733 0.00173 0.00286
Ga1 0.00020 0.00002 0.00170
Ga2 0.00051 0.00225 0.00376
Ga3 0.00206 -0.00189 -0.00094
Ga4 -0.02619 -0.00506 -0.00759
Rh1 -0.00179 0.00050 -0.00057
Rh2 0.00131 -0.00082 0.00100
Rh3 0.00343 -0.00160 0.00136
Rh4 0.00095 -0.00146 0.00290
Tl1 0.00109 -0.00044 -0.00008
Tl2 -0.00976 0.00069 -0.00059
Tl3 0.04267 0.01269 0.00509
Tl4 0.00070 0.00100 -0.00184
Tl5 -0.00545 0.00003 -0.00553
Tl6 0.00026 -0.00053 0.00028
Tl7 0.00090 -0.00011 -0.00122
Tl8 -0.00213 0.00017 0.00051

Tl3 moved by -0.00093 0.01497 -0.00001
F1 -0.00150 0.00158 0.00012
F2 0.00058 -0.00024 0.00069
F3 0.00031 0.00059 -0.00152
F4 -0.00179 -0.00398 -0.00001
F5 -0.00056 -0.00014 0.00135
F6 0.00015 -0.00558 -0.00233
F7 -0.00083 -0.00185 -0.00253
F8 0.00002 -0.00070 -0.00020
F9 -0.00171 -0.00133 -0.00081
F10 0.00266 0.00313 0.00260
F11 -0.00019 -0.00349 -0.00120
F12 0.00042 -0.00096 -0.00118
F13 0.00107 -0.00279 -0.00286
F14 0.00057 0.00122 0.00247
F15 0.00662 0.01257 0.00738
F16 -0.00181 0.00378 0.00017
F17 0.00016 0.00139 -0.00019
F18 0.00013 0.00056 0.00192
F19 -0.00051 -0.00295 0.00108
F20 0.00163 0.00543 -0.00286
F21 -0.00023 -0.00220 0.00189
F22 0.00016 -0.00266 0.00013
F23 -0.00022 -0.00343 -0.00463
F24 -0.00072 0.00841 0.00484
Ga1 0.00019 -0.00111 -0.00659
Ga2 0.00101 0.00646 0.00705
Ga3 -0.00103 0.01151 -0.00318
Ga4 0.00557 -0.00901 0.00963
Rh1 -0.00181 0.00045 -0.00109
Rh2 0.00378 0.00337 0.00292
Rh3 -0.00026 0.01253 -0.00141
Rh4 -0.00105 -0.00636 -0.00308
Tl1 0.00116 0.00193 0.00026
Tl2 -0.00112 0.00643 0.00183
Tl3 -0.00836 -0.03334 -0.01411
Tl4 0.00174 -0.00089 -0.00194
Tl5 -0.00124 -0.00353 0.00067
Tl6 0.00020 0.00058 0.00052
Tl7 -0.00193 0.00152 0.00425
Tl8 -0.00125 0.00309 -0.00006

Tl3 moved by 0.00093 -0.01497 0.00001
F1 0.00069 -0.00190 -0.00085
F2 0.00021 0.00060 0.00007
F3 0.00118 0.00054 0.00168
F4 0.00029 0.00279 -0.00015
F5 -0.00051 0.00217 -0.00050
F6 0.00091 0.00347 0.00143
F7 0.00119 0.00014 -0.00062
F8 -0.00034 0.00231 0.00320
F9 -0.00065 -0.00078 -0.00309
F10 -0.00029 -0.00096 0.00132
F11 0.00074 0.00412 -0.00003
F12 -0.00099 0.00026 0.00241
F13 -0.00053 0.00384 -0.00004
F14 -0.00114 -0.00244 0.00053
F15 -0.00483 -0.01258 -0.00559
F16 0.00052 -0.00280 -0.00137
F17 0.00002 0.00084 -0.00154
F18 -0.00028 -0.00258 -0.00031
F19 -0.00199 0.00082 0.00039
F20 0.00084 -0.00312 0.00144
F21 -0.00158 0.00202 -0.00198
F22 0.00164 0.00282 -0.00008
F23 0.00093 0.00018 0.00177
F24 -0.00005 -0.00511 -0.00195
Ga1 -0.00019 0.00105 0.00651
Ga2 -0.00099 -0.00637 -0.00706
Ga3 0.00104 -0.01157 0.00331
Ga4 -0.00550 0.00866 -0.00961
Rh1 -0.00107 0.00107 -0.00128
Rh2 -0.00087 -0.00490 -0.00058
Rh3 0.00269 -0.01102 0.00226
Rh4 -0.00140 0.00505 0.00220
Tl1 0.00110 -0.00242 -0.00055
Tl2 -0.00117 -0.00589 -0.00154
Tl3 0.00985 0.03478 0.01572
Tl4 0.00121 0.00156 -0.00041
Tl5 0.00081 0.00469 -0.00069
Tl6 0.00026 -0.00175 -0.00041
Tl7 -0.00006 -0.00387 -0.00640
Tl8 -0.00170 -0.00374 0.00240

Tl3 moved by -0.00151 -0.00394 0.01439
F1 0.00008 -0.00107 -0.00470
F2 -0.00014 0.00121 -0.00045
F3 0.00188 0.00214 -0.00460
F4 0.00020 -0.00268 -0.00034
F5 -0.00070 0.00160 0.00007
F6 0.00041 -0.00125 0.00225
F7 -0.00269 -0.00290 -0.00037
F8 -0.00015 -0.00005 -0.00066
F9 -0.00033 0.00019 -0.00322
F10 0.00091 0.00182 -0.00168
F11 -0.00116 -0.00233 -0.00163
F12 0.00032 0.00076 -0.00369
F13 -0.00007 0.00193 0.00101
F14 -0.00233 -0.00255 0.00457
F15 0.00151 -0.00090 0.00445
F16 -0.00305 0.00238 0.00503
F17 0.00008 0.00478 -0.00087
F18 -0.00002 -0.00162 -0.00254
F19 -0.00147 -0.00389 0.00480
F20 -0.00002 0.00098 -0.00306
F21 -0.00230 0.00155 0.00157
F22 0.00159 0.00108 0.00147
F23 0.00065 -0.00414 -0.00213
F24 0.00316 0.00362 0.00866
Ga1 -0.00097 -0.00316 0.00955
Ga2 0.00104 0.00701 0.01125
Ga3 0.00184 -0.00775 -0.00363
Ga4 -0.00333 0.01040 -0.00766
Rh1 -0.00371 0.00005 0.00257
Rh2 0.00178 -0.00056 0.00069
Rh3 0.00083 -0.00240 -0.00593
Rh4 0.00011 -0.00322 0.00961
Tl1 0.00119 -0.00019 0.00091
Tl2 -0.00335 0.00068 -0.00687
Tl3 0.00448 -0.00304 -0.03106
Tl4 0.00157 -0.00117 0.00239
Tl5 0.00438 0.00003 0.01076
Tl6 0.00024 -0.00023 0.00215
Tl7 -0.00039 0.00339 0.00156
Tl8 -0.00210 -0.00048 -0.00024

Tl3 moved by 0.00151 0.00394 -0.01439
F1 -0.00090 0.00073 0.00398
F2 0.00095 -0.00089 0.00115
F3 -0.00038 -0.00098 0.00478
F4 -0.00169 0.00156 0.00014
F5 -0.00037 0.00047 0.00083
F6 0.00065 -0.00082 -0.00312
F7 0.00320 0.00108 -0.00297
F8 -0.00018 0.00169 0.00367
F9 -0.00204 -0.00234 -0.00071
F10 0.00146 0.00031 0.00559
F11 0.00173 0.00304 0.00035
F12 -0.00090 -0.00142 0.00492
F13 0.00060 -0.00086 -0.00387
F14 0.00168 0.00124 -0.00144
F15 -0.00020 0.00001 -0.00314
F16 0.00153 -0.00125 -0.00581
F17 0.00009 -0.00266 -0.00086
F18 -0.00013 -0.00043 0.00413
F19 -0.00101 0.00168 -0.00331
F20 0.00249 0.00127 0.00171
F21 0.00050 -0.00171 -0.00162
F22 0.00020 -0.00091 -0.00137
F23 0.00008 0.00088 -0.00066
F24 -0.00381 -0.00036 -0.00581
Ga1 0.00097 0.00323 -0.00957
Ga2 -0.00105 -0.00711 -0.01129
Ga3 -0.00180 0.00766 0.00354
Ga4 0.00314 -0.01034 0.00727
Rh1 0.00081 0.00144 -0.00497
Rh2 0.00109 -0.00095 0.00174
Rh3 0.00163 0.00371 0.00689
Rh4 -0.00253 0.00185 -0.01033
Tl1 0.00106 -0.00033 -0.00124
Tl2 0.00109 -0.00008 0.00720
Tl3 -0.00216 0.00549 0.03315
Tl4 0.00137 0.00182 -0.00475
Tl5 -0.00501 0.00112 -0.01102
Tl6 0.00023 -0.00094 -0.00201
Tl7 -0.00156 -0.00570 -0.00379
Tl8 -0.00084 -0.00019 0.00263

Tl4 moved by 0.01500 0.00000 -0.00001
F1 -0.00066 0.00135 -0.00053
F2 0.00063 -0.00113 -0.00049
F3 -0.00121 0.00342 -0.00136
F4 -0.00079 -0.00044 -0.00028
F5 -0.00050 0.00093 -0.00002
F6 0.00007 -0.00113 -0.00105
F7 0.00014 -0.00079 -0.00194
F8 -0.00013 0.00115 0.00201
F9 -0.00155 -0.00094 -0.00196
F10 0.00170 0.00265 0.00365
F11 0.00048 0.00082 -0.00101
F12 -0.00044 0.00174 -0.00042
F13 0.00026 -0.00053 -0.00194
F14 -0.00023 0.00137 0.00149
F15 -0.00008 0.00051 -0.00040
F16 0.00057 0.00229 -0.00216
F17 -0.00039 0.00082 -0.00187
F18 -0.00077 -0.00194 -0.00002
F19 -0.00105 -0.00100 0.00054
F20 0.00333 -0.00077 0.00004
F21 -0.00166 -0.00114 -0.00190
F22 0.00082 0.00052 0.00003
F23 0.00085 -0.00080 -0.00110
F24 0.00011 0.00136 0.00038
Ga1 0.00708 0.00139 0.00400
Ga2 0.00087 -0.00106 0.00056
Ga3 0.00652 0.00025 0.00207
Ga4 -0.00460 -0.00245 0.00270
Rh1 0.08128 0.03330 -0.02841
Rh2 0.00137 -0.00042 0.00184
Rh3 0.00136 0.00076 0.00125
Rh4 0.11875 0.02548 -0.02114
Tl1 -0.00072 -0.00149 -0.00106
Tl2 -0.00202 0.00009 0.00127
Tl3 0.00177 0.00148 0.00136
Tl4 -0.20705 -0.06358 0.04563
Tl5 -0.00231 -0.00039 0.00056
Tl6 0.00004 -0.00054 -0.00020
Tl7 -0.00033 -0.00089 -0.00161
Tl8 -0.00154 -0.00024 0.00150

Tl4 moved by -0.01500 0.00000 0.00001
F1 -0.00012 -0.00170 -0.00019
F2 0.00017 0.00147 0.00121
F3 0.00263 -0.00236 0.00163
F4 -0.00069 -0.00070 0.00010
F5 -0.00056 0.00113 0.00091
F6 0.00099 -0.00092 0.00017
F7 0.00018 -0.00083 -0.00107
F8 -0.00018 0.00048 0.00100
F9 -0.00082 -0.00121 -0.00196
F10 0.00072 -0.00049 0.00032
F11 0.00007 -0.00015 -0.00024
F12 -0.00013 -0.00234 0.00164
F13 0.00027 0.00159 -0.00094
F14 -0.00032 -0.00242 0.00137
F15 0.00136 -0.00145 0.00165
F16 -0.00182 -0.00141 0.00095
F17 0.00055 0.00120 0.00026
F18 0.00061 -0.00007 0.00163
F19 -0.00141 -0.00129 0.00093
F20 -0.00080 0.00330 -0.00170
F21 -0.00021 0.00094 0.00180
F22 0.00099 -0.00034 0.00005
F23 -0.00012 -0.00247 -0.00175
F24 -0.00082 0.00190 0.00244
Ga1 -0.00715 -0.00135 -0.00388
Ga2 -0.00090 0.00105 -0.00055
Ga3 -0.00645 -0.00031 -0.00217
Ga4 0.00451 0.00241 -0.00265
Rh1 -0.08825 -0.03479 0.02823
Rh2 0.00151 -0.00109 0.00055
Rh3 0.00109 0.00060 -0.00038
Rh4 -0.11452 -0.02408 0.01814
Tl1 0.00294 0.00104 0.00075
Tl2 -0.00025 0.00041 -0.00095
Tl3 0.00022 0.00086 0.00083
Tl4 0.20746 0.06428 -0.04803
Tl5 0.00187 0.00158 -0.00070
Tl6 0.00043 -0.00063 0.00032
Tl7 -0.00163 -0.00143 -0.00059
Tl8 -0.00141 -0.00042 0.00086

Tl4 moved by -0.00093 0.01497 -0.00001
F1 -0.00265 0.00076 0.00135
F2 0.00076 -0.00120 -0.00084
F3 0.00736 -0.00143 -0.00087
F4 -0.00053 -0.00124 -0.00007
F5 0.00092 0.00172 -0.00100
F6 0.00012 -0.00152 -0.00260
F7 0.00016 -0.00034 -0.00036
F8 0.00041 -0.00096 0.00176
F9 -0.00122 -0.00194 -0.00288
F10 0.00088 0.00463 0.00478
F11 -0.00017 -0.00063 -0.00053
F12 0.00027 -0.00034 0.00140
F13 0.00029 -0.00184 -0.00291
F14 -0.00305 0.00010 0.00250
F15 0.00206 -0.00261 0.00268
F16 -0.00154 0.00185 -0.00240
F17 -0.00019 0.00072 -0.00200
F18 0.00240 0.00228 0.00249
F19 -0.00163 -0.00210 0.00144
F20 0.00042 0.01072 -0.00476
F21 -0.00217 0.00096 0.00032
F22 0.00128 -0.00053 -0.00176
F23 -0.00003 -0.00721 -0.00279
F24 -0.00081 0.00285 0.00451
Ga1 0.00353 -0.00023 0.00400
Ga2 -0.00042 0.00245 -0.00243
Ga3 0.00365 0.00210 0.00458
Ga4 0.00594 0.01031 -0.00976
Rh1 0.01682 0.03296 -0.01044
Rh2 0.00156 0.00037 0.00218
Rh3 0.00111 0.00237 0.00089
Rh4 0.01917 0.01070 -0.00109
Tl1 -0.00134 0.01251 0.00166
Tl2 -0.00165 -0.00102 0.00219
Tl3 0.00025 -0.00013 -0.00090
Tl4 -0.04903 -0.07874 0.01144
Tl5 -0.00040 -0.00146 -0.00250
Tl6 0.00035 0.00231 0.00080
Tl7 -0.00152 0.00220 -0.00035
Tl8 -0.00138 0.00058 0.00228

Tl4 moved by 0.00093 -0.01497 0.00001
F1 0.00189 -0.00108 -0.00205
F2 0.00003 0.00158 0.00157
F3 -0.00598 0.00249 0.00114
F4 -0.00095 0.00009 -0.00012
F5 -0.00203 0.00026 0.00186
F6 0.00094 -0.00054 0.00172
F7 0.00016 -0.00130 -0.00265
F8 -0.00074 0.00258 0.00122
F9 -0.00112 -0.00016 -0.00104
F10 0.00155 -0.00248 -0.00076
F11 0.00072 0.00129 -0.00073
F12 -0.00082 -0.00040 -0.00013
F13 0.00025 0.00290 0.00005
F14 0.00254 -0.00120 0.00031
F15 -0.00076 0.00165 -0.00138
F16 0.00022 -0.00081 0.00108
F17 0.00035 0.00132 0.00043
F18 -0.00251 -0.00421 -0.00081
F19 -0.00084 -0.00018 0.00004
F20 0.00179 -0.00760 0.00268
F21 0.00035 -0.00116 -0.00047
F22 0.00048 0.00067 0.00187
F23 0.00074 0.00396 -0.00002
F24 0.00010 0.00042 -0.00165
Ga1 -0.00358 0.00012 -0.00404
Ga2 0.00042 -0.00241 0.00246
Ga3 -0.00368 -0.00202 -0.00461
Ga4 -0.00589 -0.01024 0.00959
Rh1 -0.02055 -0.03152 0.00826
Rh2 0.00133 -0.00189 0.00021
Rh3 0.00134 -0.00102 -0.00006
Rh4 -0.02131 -0.01277 0.00041
Tl1 0.00368 -0.01333 -0.00204
Tl2 -0.00061 0.00153 -0.00187
Tl3 0.00171 0.00244 0.00309
Tl4 0.05277 0.07961 -0.01350
Tl5 -0.00006 0.00269 0.00234
Tl6 0.00011 -0.00348 -0.00063
Tl7 -0.00046 -0.00454 -0.00186
Tl8 -0.00157 -0.00124 0.00006

Tl4 moved by -0.00151 -0.00394 0.01439
F1 -0.00509 0.00027 0.00188
F2 0.00128 -0.00415 -0.00193
F3 -0.00692 0.00052 -0.00065
F4 -0.00107 -0.00037 -0.00111
F5 0.00031 0.00194 0.00357
F6 -0.00034 -0.00235 -0.00375
F7 0.00048 -0.00005 -0.00359
F8 -0.00026 0.00184 0.00262
F9 -0.00134 -0.00348 -0.00319
F10 -0.00209 0.00372 0.01013
F11 0.00062 0.00159 -0.00160
F12 -0.00086 -0.00092 0.00131
F13 0.00049 -0.00241 -0.00272
F14 -0.00363 0.00127 0.00568
F15 -0.00097 0.00198 -0.00154
F16 0.00059 -0.00166 0.00142
F17 -0.00075 -0.00012 -0.00614
F18 0.00032 -0.00133 0.00471
F19 -0.00064 0.00015 -0.00053
F20 0.00088 -0.00318 0.00327
F21 -0.00478 -0.00312 0.00241
F22 0.00059 -0.00147 0.00030
F23 0.00097 0.00193 -0.00018
F24 -0.00019 0.00186 -0.00283
Ga1 0.00972 0.01139 0.00435
Ga2 0.00063 -0.00363 0.00192
Ga3 0.00681 0.00826 0.00011
Ga4 -0.00535 -0.01186 0.00902
Rh1 -0.03232 -0.02268 0.02943
Rh2 0.00129 0.00076 0.00361
Rh3 0.00155 0.00124 0.00337
Rh4 -0.04028 -0.00999 0.01200
Tl1 0.00112 -0.00182 -0.00563
Tl2 -0.00228 0.00060 0.00694
Tl3 0.00174 0.00078 0.00505
Tl4 0.08428 0.04339 -0.08653
Tl5 -0.00326 -0.00694 0.00907
Tl6 0.00023 0.00078 -0.00086
Tl7 -0.00029 -0.00323 -0.00291
Tl8 -0.00118 0.00051 0.00352

Tl4 moved by 0.00151 0.00394 -0.01439
F1 0.00420 -0.00053 -0.00246
F2 -0.00048 0.00446 0.00266
F3 0.00825 0.00052 0.00095
F4 -0.00042 -0.00078 0.00095
F5 -0.00134 0.00009 -0.00279
F6 0.00142 0.00031 0.00286
F7 -0.00015 -0.00156 0.00061
F8 -0.00005 -0.00021 0.00041
F9 -0.00101 0.00133 -0.00071
F10 0.00462 -0.00132 -0.00549
F11 -0.00007 -0.00092 0.00036
F12 0.00031 0.00019 0.00001
F13 0.00004 0.00348 -0.00017
F14 0.00317 -0.00244 -0.00297
F15 0.00226 -0.00294 0.00279
F16 -0.00192 0.00268 -0.00278
F17 0.00089 0.00214 0.00450
F18 -0.00050 -0.00066 -0.00297
F19 -0.00182 -0.00244 0.00198
F20 0.00145 0.00610 -0.00519
F21 0.00298 0.00283 -0.00281
F22 0.00120 0.00164 -0.00025
F23 -0.00025 -0.00522 -0.00268
F24 -0.00052 0.00137 0.00567
Ga1 -0.00956 -0.01125 -0.00441
Ga2 -0.00063 0.00363 -0.00199
Ga3 -0.00689 -0.00831 -0.00002
Ga4 0.00536 0.01202 -0.00901
Rh1 0.02779 0.02355 -0.03168
Rh2 0.00159 -0.00227 -0.00122
Rh3 0.00090 0.00013 -0.00249
Rh4 0.03907 0.00852 -0.01232
Tl1 0.00112 0.00139 0.00533
Tl2 0.00003 -0.00013 -0.00667
Tl3 0.00023 0.00157 -0.00284
Tl4 -0.08079 -0.04275 0.08336
Tl5 0.00275 0.00798 -0.00906
Tl6 0.00023 -0.00194 0.00095
Tl7 -0.00168 0.00090 0.00073
Tl8 -0.00177 -0.00116 -0.00115

Tl5 moved by 0.01500 0.00000 -0.00001
F1 0.00214 -0.00297 0.00137
F2 0.00054 -0.00167 -0.00028
F3 -0.00273 0.00215 -0.00099
F4 -0.00124 -0.00243 0.00042
F5 -0.00066 0.00007 -0.00064
F6 0.00056 -0.00139 -0.00065
F7 0.00065 -0.00036 -0.00336
F8 -0.00128 0.00137 0.00161
F9 -0.00121 0.00000 -0.00162
F10 -0.00063 0.00288 0.00059
F11 -0.00057 0.00126 -0.00129
F12 -0.00012 0.00284 0.00185
F13 0.00046 0.00012 -0.00187
F14 -0.00019 -0.00042 0.00132
F15 0.00026 -0.00022 0.00044
F16 -0.00074 0.00138 -0.00104
F17 -0.00221 -0.00013 -0.00209
F18 -0.00128 -0.00073 0.00155
F19 -0.00091 -0.00088 0.00041
F20 0.00103 0.00090 -0.00032
F21 -0.00092 -0.00007 0.00032
F22 0.00086 -0.00015 0.00000
F23 0.00030 -0.00147 -0.00138
F24 -0.00028 0.00189 0.00198
Ga1 0.01476 0.00118 -0.00179
Ga2 0.01836 0.00067 0.00518
Ga3 -0.00025 0.00036 0.00061
Ga4 0.00025 -0.00125 -0.00089
Rh1 0.00437 0.00450 0.00463
Rh2 0.00232 -0.00029 0.00171
Rh3 0.00105 0.00143 0.00185
Rh4 -0.00169 -0.00174 -0.00031
Tl1 0.00028 -0.00065 -0.00101
Tl2 -0.00304 0.00294 -0.00235
Tl3 0.00619 0.00048 0.00645
Tl4 -0.00062 0.00003 -0.00459
Tl5 -0.03046 -0.00814 -0.00584
Tl6 -0.00069 -0.00007 -0.00005
Tl7 -0.00102 -0.00120 -0.00111
Tl8 -0.00166 -0.00024 0.00119

Tl5 moved by -0.01500 0.00000 0.00001
F1 -0.00336 0.00289 -0.00232
F2 0.00026 0.00203 0.00101
F3 0.00440 -0.00109 0.00103
F4 -0.00026 0.00134 -0.00061
F5 -0.00040 0.00199 0.00155
F6 0.00050 -0.00065 -0.00023
F7 -0.00081 -0.00141 0.00042
F8 0.00096 0.00028 0.00140
F9 -0.00117 -0.00215 -0.00231
F10 0.00311 -0.00055 0.00319
F11 0.00122 -0.00060 0.00002
F12 -0.00059 -0.00367 -0.00067
F13 0.00007 0.00094 -0.00101
F14 -0.00034 -0.00064 0.00156
F15 0.00103 -0.00072 0.00083
F16 -0.00054 -0.00043 -0.00021
F17 0.00240 0.00214 0.00047
F18 0.00115 -0.00130 0.00004
F19 -0.00155 -0.00139 0.00107
F20 0.00143 0.00138 -0.00112
F21 -0.00089 -0.00010 -0.00039
F22 0.00094 0.00031 0.00008
F23 0.00041 -0.00178 -0.00145
F24 -0.00042 0.00136 0.00092
Ga1 -0.01490 -0.00101 0.00175
Ga2 -0.01838 -0.00109 -0.00542
Ga3 0.00026 -0.00035 -0.00062
Ga4 -0.00025 0.00122 0.00083
Rh1 -0.00723 -0.00302 -0.00724
Rh2 0.00055 -0.00125 0.00068
Rh3 0.00139 -0.00007 -0.00097
Rh4 -0.00076 0.00039 -0.00055
Tl1 0.00197 0.00015 0.00068
Tl2 0.00086 -0.00241 0.00266
Tl3 -0.00427 0.00188 -0.00404
Tl4 0.00357 0.00063 0.00228
Tl5 0.03074 0.00944 0.00642
Tl6 0.00116 -0.00111 0.00018
Tl7 -0.00095 -0.00114 -0.00110
Tl8 -0.00128 -0.00044 0.00117

Tl5 moved by -0.00093 0.01497 -0.00001
F1 -0.00605 0.00576 0.00063
F2 0.00179 -0.00506 -0.00133
F3 0.00040 0.00648 -0.00174
F4 -0.00131 -0.00519 0.00180
F5 -0.00028 0.00291 0.00176
F6 0.00036 -0.00252 -0.00040
F7 0.00122 0.00153 0.00061
F8 -0.00130 -0.00210 -0.00122
F9 -0.00156 -0.00623 -0.00190
F10 0.00379 0.01525 -0.00723
F11 0.00156 -0.00469 0.00019
F12 -0.00105 0.00525 0.00133
F13 0.00039 -0.00043 -0.00249
F14 -0.00023 0.00043 0.00294
F15 0.00121 -0.00027 0.00082
F16 -0.00086 0.00030 -0.00029
F17 -0.00094 -0.00188 -0.00667
F18 -0.00128 -0.00278 0.00538
F19 -0.00116 -0.00126 -0.00045
F20 0.00105 0.00039 0.00001
F21 -0.00159 0.00011 0.00214
F22 0.00137 -0.00030 -0.00031
F23 0.00040 -0.00226 -0.00195
F24 -0.00037 0.00332 0.00219
Ga1 0.00856 0.01653 0.00023
Ga2 0.00240 0.01042 0.00467
Ga3 0.00002 0.00028 -0.00139
Ga4 -0.00033 -0.00034 0.00039
Rh1 -0.00201 -0.01035 -0.00171
Rh2 0.00217 0.00430 0.00069
Rh3 0.00164 0.00357 0.00361
Rh4 -0.00186 -0.00140 -0.00245
Tl1 0.00094 -0.00001 0.00289
Tl2 -0.00009 0.00503 -0.00890
Tl3 0.00120 -0.00288 -0.00091
Tl4 0.00061 -0.00180 -0.00944
Tl5 -0.00715 -0.03872 0.01519
Tl6 0.00080 0.00608 0.00036
Tl7 -0.00103 -0.00001 -0.00043
Tl8 -0.00141 0.00257 0.00341

Tl5 moved by 0.00093 -0.01497 0.00001
F1 0.00501 -0.00599 -0.00150
F2 -0.00099 0.00537 0.00203
F3 0.00117 -0.00537 0.00183
F4 -0.00016 0.00404 -0.00200
F5 -0.00079 -0.00087 -0.00088
F6 0.00070 0.00045 -0.00050
F7 -0.00100 -0.00331 -0.00367
F8 0.00097 0.00373 0.00426
F9 -0.00077 0.00407 -0.00202
F10 -0.00098 -0.01228 0.01043
F11 -0.00102 0.00524 -0.00147
F12 0.00036 -0.00614 -0.00034
F13 0.00015 0.00148 -0.00040
F14 -0.00031 -0.00150 -0.00004
F15 0.00007 -0.00063 0.00046
F16 -0.00043 0.00067 -0.00094
F17 0.00110 0.00395 0.00502
F18 0.00112 0.00076 -0.00373
F19 -0.00129 -0.00098 0.00191
F20 0.00141 0.00190 -0.00145
F21 -0.00020 -0.00028 -0.00221
F22 0.00042 0.00045 0.00040
F23 0.00031 -0.00098 -0.00088
F24 -0.00033 -0.00005 0.00074
Ga1 -0.00842 -0.01646 -0.00025
Ga2 -0.00237 -0.01032 -0.00466
Ga3 -0.00002 -0.00025 0.00139
Ga4 0.00033 0.00025 -0.00046
Rh1 -0.00088 0.01188 -0.00066
Rh2 0.00072 -0.00583 0.00174
Rh3 0.00080 -0.00222 -0.00272
Rh4 -0.00059 0.00003 0.00156
Tl1 0.00132 -0.00048 -0.00322
Tl2 -0.00221 -0.00454 0.00937
Tl3 0.00074 0.00518 0.00301
Tl4 0.00233 0.00244 0.00703
Tl5 0.00657 0.03940 -0.01410
Tl6 -0.00034 -0.00727 -0.00026
Tl7 -0.00094 -0.00234 -0.00179
Tl8 -0.00153 -0.00322 -0.00101

Tl5 moved by -0.00151 -0.00394 0.01439
F1 0.00791 -0.00563 0.00403
F2 -0.00029 0.00395 0.00333
F3 -0.00002 -0.00175 0.00805
F4 -0.00089 0.00093 0.00220
F5 -0.00076 -0.00043 -0.00297
F6 0.00097 0.00073 -0.00150
F7 0.00132 0.00291 0.00490
F8 -0.00027 -0.00075 0.00224
F9 -0.00092 0.00085 0.00033
F10 -0.00268 -0.01468 0.01599
F11 -0.00045 0.00310 0.00272
F12 0.00188 0.00395 0.01067
F13 0.00025 0.00030 -0.00282
F14 -0.00016 -0.00161 -0.00295
F15 0.00056 -0.00256 -0.00144
F16 -0.00196 0.00237 -0.00558
F17 0.00024 -0.00007 0.00447
F18 0.00087 0.00094 -0.00036
F19 -0.00152 -0.00306 -0.00116
F20 0.00248 0.00407 -0.00545
F21 0.00013 0.00003 -0.00496
F22 0.00069 0.00064 -0.00235
F23 0.00038 -0.00274 -0.00297
F24 -0.00089 0.00007 -0.00303
Ga1 -0.00723 -0.01182 -0.00923
Ga2 -0.00089 0.00252 -0.01828
Ga3 -0.00057 -0.00026 0.00640
Ga4 0.00011 0.00305 0.01074
Rh1 -0.00294 0.00400 0.00261
Rh2 0.00131 -0.00295 -0.00050
Rh3 0.00139 0.00144 0.00039
Rh4 -0.00096 -0.00293 0.00390
Tl1 0.00100 0.00182 0.00336
Tl2 -0.00246 -0.01000 0.00913
Tl3 0.00556 0.00330 0.01277
Tl4 0.00256 -0.00134 0.00983
Tl5 -0.00095 0.02520 -0.05163
Tl6 0.00007 -0.00210 -0.00163
Tl7 -0.00117 -0.00102 0.00091
Tl8 -0.00172 -0.00044 -0.00017

Tl5 moved by 0.00151 0.00394 -0.01439
F1 -0.00905 0.00549 -0.00487
F2 0.00108 -0.00360 -0.00260
F3 0.00179 0.00279 -0.00817
F4 -0.00059 -0.00211 -0.00234
F5 -0.00030 0.00248 0.00383
F6 0.00010 -0.00276 0.00063
F7 -0.00105 -0.00458 -0.00780
F8 -0.00007 0.00235 0.00074
F9 -0.00143 -0.00295 -0.00424
F10 0.00553 0.01794 -0.01264
F11 0.00102 -0.00248 -0.00394
F12 -0.00266 -0.00488 -0.00961
F13 0.00028 0.00077 -0.00004
F14 -0.00038 0.00056 0.00581
F15 0.00075 0.00157 0.00270
F16 0.00064 -0.00141 0.00428
F17 -0.00009 0.00212 -0.00604
F18 -0.00103 -0.00297 0.00194
F19 -0.00095 0.00074 0.00262
F20 -0.00001 -0.00179 0.00396
F21 -0.00190 -0.00017 0.00486
F22 0.00110 -0.00047 0.00241
F23 0.00033 -0.00053 0.00012
F24 0.00016 0.00318 0.00589
Ga1 0.00732 0.01179 0.00927
Ga2 0.00096 -0.00239 0.01829
Ga3 0.00056 0.00023 -0.00638
Ga4 -0.00011 -0.00296 -0.01065
Rh1 0.00004 -0.00253 -0.00493
Rh2 0.00157 0.00144 0.00286
Rh3 0.00106 -0.00007 0.00043
Rh4 -0.00149 0.00157 -0.00475
Tl1 0.00126 -0.00232 -0.00364
Tl2 0.00014 0.01024 -0.00871
Tl3 -0.00342 -0.00095 -0.01043
Tl4 0.00039 0.00204 -0.01232
Tl5 0.00008 -0.02480 0.05229
Tl6 0.00039 0.00096 0.00176
Tl7 -0.00080 -0.00130 -0.00309
Tl8 -0.00123 -0.00023 0.00250
```

### The modes' shifts

Each relaxed mode's eigenvector was applied to the two cells' dynamical matrices, which gives its frequency in each to first order and keeps the modes paired. The bulk modulus from the two cells is 1.2176/0.02400 = 50.7 GPa. For the highest mode the slope is (577.89 − 571.25)/1.2176 = 5.45 cm⁻¹ per GPa, and its Grüneisen parameter, the modulus times the slope over the frequency, is 50.7 × 5.45/574.6 = 0.48. An error bar is half the difference between the slopes from squeezing and from stretching, so it holds both the noise and the curvature.

| cm⁻¹ | Symmetry | Squeezed | Stretched | Slope (cm⁻¹ per GPa) | Grüneisen parameter | Kinetic energy and motion |
| --- | --- | --- | --- | --- | --- | --- |
| 24.31 | Au | 24.86 | 23.90 | 0.79 ± 0.09 | 1.64 | Tl 84% |
| 24.54 | Ag | 25.71 | 23.48 | 1.84 ± 0.04 | 3.79 | Tl 95% |
| 27.74 | Au | 28.55 | 27.11 | 1.18 ± 0.12 | 2.16 | Tl 74% |
| 34.03 | Au | 35.44 | 32.69 | 2.26 ± 0.02 | 3.37 | Tl 89% |
| 34.26 | Ag | 34.09 | 34.47 | -0.31 ± 0.05 | -0.46 | Tl 72%, F 27% |
| 37.49 | Ag | 38.14 | 36.90 | 1.02 ± 0.02 | 1.38 | Tl 90% |
| 40.37 | Ag | 41.42 | 39.36 | 1.69 ± 0.02 | 2.13 | Tl 82% |
| 40.40 | Au | 40.95 | 39.90 | 0.86 ± 0.03 | 1.08 | Tl 72% |
| 41.40 | Au | 42.00 | 40.87 | 0.93 ± 0.02 | 1.13 | Tl 75% |
| 44.50 | Au | 45.31 | 43.76 | 1.27 ± 0.02 | 1.45 | Tl 77% |
| 44.63 | Ag | 45.99 | 43.40 | 2.13 ± 0.04 | 2.42 | Tl 77% |
| 47.20 | Ag | 48.33 | 46.14 | 1.80 ± 0.01 | 1.93 | Tl 87% |
| 52.50 | Au | 53.96 | 51.15 | 2.31 ± 0.02 | 2.23 | Tl 66% |
| 54.24 | Ag | 55.93 | 52.64 | 2.70 ± 0.01 | 2.53 | Tl 91% |
| 56.23 | Ag | 57.36 | 55.17 | 1.79 ± 0.01 | 1.62 | Tl 90% |
| 57.47 | Au | 59.12 | 55.89 | 2.66 ± 0.03 | 2.35 | Tl 84% |
| 60.09 | Au | 61.53 | 58.70 | 2.32 ± 0.03 | 1.96 | Tl 80% |
| 62.36 | Ag | 63.38 | 61.44 | 1.59 ± 0.03 | 1.29 | Tl 92% |
| 66.48 | Ag | 67.86 | 65.21 | 2.17 ± 0.02 | 1.66 | Tl 77%, F 20% |
| 70.12 | Au | 72.33 | 68.02 | 3.54 ± 0.02 | 2.56 | Tl 48%, F 30%, Ga 16% |
| 75.10 | Ag | 77.01 | 73.28 | 3.06 ± 0.03 | 2.07 | Tl 89% |
| 76.71 | Au | 78.26 | 75.25 | 2.48 ± 0.02 | 1.64 | F 42%, Tl 32%, Ga 22% |
| 77.67 | Ag | 79.31 | 76.14 | 2.60 ± 0.01 | 1.70 | Tl 70%, F 22% |
| 79.96 | Ag | 81.01 | 78.98 | 1.67 ± 0.01 | 1.06 | Tl 76%, F 20% |
| 81.66 | Au | 83.27 | 80.13 | 2.58 ± 0.02 | 1.61 | Tl 42%, F 35%, Ga 16% |
| 91.24 | Au | 93.03 | 89.55 | 2.85 ± 0.01 | 1.59 | F 39%, Tl 32%, Ga 22% |
| 93.14 | Au | 95.61 | 90.78 | 3.97 ± 0.04 | 2.16 | F 43%, Ga 28%, Tl 21% |
| 97.50 | Ag | 99.64 | 95.56 | 3.35 ± 0.07 | 1.74 | F 66%, Tl 17%, Rh 17% |
| 98.04 | Au | 99.80 | 96.37 | 2.82 ± 0.02 | 1.46 | F 49%, Ga 25%, Tl 22% |
| 106.04 | Au | 108.10 | 104.14 | 3.25 ± 0.04 | 1.55 | F 53%, Tl 23%, Ga 21% |
| 106.11 | Ag | 107.36 | 105.01 | 1.93 ± 0.06 | 0.92 | F 81% |
| 110.24 | Au | 111.97 | 108.58 | 2.79 ± 0.03 | 1.28 | F 59%, Ga 31% |
| 116.27 | Ag | 117.97 | 114.68 | 2.70 ± 0.01 | 1.18 | F 68%, Rh 27% |
| 118.17 | Au | 119.77 | 116.67 | 2.55 ± 0.01 | 1.10 | F 51%, Ga 32% |
| 122.90 | Ag | 124.24 | 121.70 | 2.09 ± 0.05 | 0.86 | F 80% |
| 124.38 | Ag | 126.33 | 122.60 | 3.06 ± 0.05 | 1.25 | F 69%, Rh 23% |
| 124.67 | Au | 125.56 | 123.84 | 1.41 ± 0.01 | 0.57 | F 44%, Ga 37%, Tl 16% |
| 127.45 | Au | 128.74 | 126.23 | 2.05 ± 0.02 | 0.82 | F 51%, Ga 32% |
| 131.70 | Ag | 133.57 | 129.97 | 2.96 ± 0.02 | 1.14 | F 66%, Rh 29% |
| 140.23 | Ag | 142.02 | 138.59 | 2.82 ± 0.04 | 1.02 | F 74%, Rh 23% |
| 140.45 | Au | 141.22 | 139.74 | 1.22 ± 0.02 | 0.44 | F 56%, Rh 22%, Ga 15% |
| 141.53 | Ag | 143.10 | 140.06 | 2.50 ± 0.01 | 0.89 | F 64%, Rh 31% |
| 153.21 | Ag | 155.65 | 150.94 | 3.87 ± 0.02 | 1.28 | F 77%, Rh 20% |
| 155.37 | Au | 156.33 | 154.46 | 1.54 ± 0.02 | 0.50 | Rh 48%, F 48% |
| 163.36 | Au | 164.61 | 162.17 | 2.01 ± 0.02 | 0.62 | F 60%, Ga 27% |
| 166.21 | Au | 167.92 | 164.62 | 2.71 ± 0.02 | 0.83 | F 76%, Rh 15% |
| 168.06 | Ag | 172.48 | 163.91 | 7.04 ± 0.01 | 2.13 | F 87% |
| 172.36 | Ag | 175.12 | 169.77 | 4.40 ± 0.01 | 1.29 | F 69%, Rh 19% |
| 174.21 | Au | 175.99 | 172.59 | 2.79 ± 0.05 | 0.81 | F 71%, Rh 15% |
| 176.96 | Au | 178.77 | 175.26 | 2.88 ± 0.02 | 0.83 | F 65%, Rh 27% |
| 187.03 | Au | 189.89 | 184.30 | 4.59 ± 0.04 | 1.24 | F 84% |
| 189.43 | Ag | 192.97 | 185.98 | 5.74 ± 0.10 | 1.54 | F 77%, Rh 20% |
| 191.45 | Au | 193.76 | 189.23 | 3.72 ± 0.05 | 0.98 | F 74% |
| 194.12 | Au | 196.30 | 192.02 | 3.52 ± 0.05 | 0.92 | F 84% |
| 202.81 | Au | 204.47 | 201.20 | 2.68 ± 0.04 | 0.67 | F 40%, Rh 34% |
| 207.99 | Ag | 210.88 | 205.25 | 4.63 ± 0.03 | 1.13 | Rh 66%, F 29% |
| 208.86 | Au | 209.53 | 208.24 | 1.06 ± 0.01 | 0.26 | F 93% |
| 210.50 | Au | 212.11 | 208.96 | 2.59 ± 0.03 | 0.62 | F 57%, Rh 20%, Ga 18% |
| 217.59 | Au | 219.55 | 215.73 | 3.14 ± 0.01 | 0.73 | F 44%, Rh 25%, Ga 17% |
| 222.91 | Ag | 226.98 | 218.96 | 6.59 ± 0.11 | 1.50 | Rh 42%, F 37%, Tl 21% |
| 224.53 | Au | 224.81 | 224.31 | 0.41 ± 0.04 | 0.09 | F 62%, Ga 32% |
| 227.55 | Au | 229.74 | 225.47 | 3.51 ± 0.03 | 0.78 | F 72% |
| 228.72 | Ag | 229.93 | 227.60 | 1.91 ± 0.03 | 0.42 | F 82%, Rh 17% |
| 233.42 | Au | 234.77 | 232.13 | 2.17 ± 0.02 | 0.47 | F 53%, Rh 27%, Ga 18% |
| 234.61 | Ag | 235.87 | 233.38 | 2.04 ± 0.04 | 0.44 | F 85% |
| 240.56 | Ag | 242.87 | 238.27 | 3.78 ± 0.10 | 0.80 | Rh 60%, F 36% |
| 243.53 | Ag | 243.65 | 243.43 | 0.18 ± 0.02 | 0.04 | F 99% |
| 246.65 | Au | 248.19 | 245.19 | 2.46 ± 0.01 | 0.51 | F 66%, Ga 26% |
| 248.78 | Au | 250.65 | 247.05 | 2.95 ± 0.02 | 0.60 | F 69%, Ga 20% |
| 255.62 | Ag | 257.42 | 253.90 | 2.89 ± 0.03 | 0.57 | F 95% |
| 257.01 | Ag | 258.93 | 255.11 | 3.13 ± 0.08 | 0.62 | F 98% |
| 258.35 | Au | 259.31 | 257.43 | 1.54 ± 0.02 | 0.30 | F 58%, Ga 26%, Rh 16% |
| 260.56 | Au | 261.39 | 259.79 | 1.31 ± 0.01 | 0.26 | F 63%, Ga 32% |
| 264.53 | Au | 264.82 | 264.26 | 0.45 ± 0.01 | 0.09 | F 67%, Ga 30% |
| 267.02 | Ag | 269.18 | 265.00 | 3.43 ± 0.01 | 0.65 | F 93% |
| 268.36 | Au | 268.94 | 267.79 | 0.94 ± 0.02 | 0.18 | F 41%, Ga 30%, Rh 27% |
| 270.13 | Ag | 271.71 | 268.66 | 2.50 ± 0.02 | 0.47 | F 96% |
| 275.80 | Au | 276.45 | 275.17 | 1.05 ± 0.02 | 0.19 | F 65%, Ga 31% |
| 276.15 | Ag | 277.36 | 275.03 | 1.91 ± 0.01 | 0.35 | F 98% |
| 283.83 | Au | 284.66 | 283.04 | 1.33 ± 0.02 | 0.24 | F 67%, Ga 32% |
| 295.38 | Au | 297.23 | 293.57 | 3.01 ± 0.05 | 0.52 | F 73%, Ga 23% |
| 296.98 | Ag | 301.26 | 292.92 | 6.85 ± 0.03 | 1.17 | F 96% |
| 304.63 | Au | 307.25 | 302.08 | 4.25 ± 0.07 | 0.71 | F 66%, Ga 24% |
| 310.84 | Au | 313.60 | 308.13 | 4.50 ± 0.11 | 0.73 | F 65%, Ga 23% |
| 313.82 | Ag | 316.84 | 310.91 | 4.87 ± 0.08 | 0.79 | F 93% |
| 315.44 | Ag | 318.22 | 312.70 | 4.53 ± 0.11 | 0.73 | F 92% |
| 321.55 | Ag | 323.94 | 319.20 | 3.89 ± 0.10 | 0.61 | F 94% |
| 327.49 | Ag | 330.53 | 324.49 | 4.96 ± 0.13 | 0.77 | F 97%; stretches Ga–F |
| 336.41 | Ag | 338.86 | 334.06 | 3.94 ± 0.04 | 0.59 | F 97%; stretches Ga–F |
| 342.75 | Ag | 344.85 | 340.67 | 3.43 ± 0.10 | 0.51 | F 92% |
| 360.88 | Au | 363.08 | 358.67 | 3.63 ± 0.12 | 0.51 | F 72%, Ga 23% |
| 362.69 | Ag | 365.32 | 360.10 | 4.29 ± 0.11 | 0.60 | F 93% |
| 367.85 | Au | 369.85 | 365.86 | 3.27 ± 0.10 | 0.45 | F 75% |
| 372.33 | Ag | 375.75 | 368.96 | 5.58 ± 0.13 | 0.76 | F 99%; stretches Ga–F |
| 379.88 | Au | 382.44 | 377.33 | 4.20 ± 0.12 | 0.56 | F 70% |
| 390.60 | Ag | 395.23 | 385.92 | 7.65 ± 0.28 | 0.99 | F 97%; stretches Ga–F |
| 392.11 | Au | 395.06 | 389.18 | 4.83 ± 0.15 | 0.62 | F 58%, Ga 30%; stretches Ga–F |
| 399.70 | Au | 404.13 | 395.28 | 7.26 ± 0.22 | 0.92 | F 77%, Ga 22%; stretches Ga–F |
| 425.39 | Ag | 427.97 | 422.72 | 4.32 ± 0.20 | 0.51 | F 90% |
| 434.15 | Au | 434.63 | 433.73 | 0.74 ± 0.04 | 0.09 | F 77%, Ga 22%; stretches Ga–F |
| 438.22 | Ag | 440.80 | 435.59 | 4.28 ± 0.17 | 0.50 | F 95%; stretches Ga–F |
| 448.80 | Ag | 452.43 | 445.03 | 6.08 ± 0.30 | 0.69 | F 88% |
| 459.17 | Ag | 462.36 | 455.89 | 5.31 ± 0.25 | 0.59 | F 98%; stretches Ga–F |
| 466.40 | Au | 470.41 | 462.39 | 6.59 ± 0.21 | 0.72 | F 77%, Ga 22%; stretches Ga–F |
| 468.03 | Au | 471.24 | 464.71 | 5.37 ± 0.26 | 0.58 | F 83%; stretches Ga–F |
| 476.80 | Au | 480.60 | 472.97 | 6.26 ± 0.22 | 0.67 | F 73%, Ga 27%; stretches Ga–F |
| 494.78 | Au | 501.30 | 488.15 | 10.80 ± 0.43 | 1.11 | F 84%; stretches Ga–F |
| 502.37 | Au | 507.31 | 497.37 | 8.17 ± 0.32 | 0.82 | F 84%; stretches Ga–F |
| 512.92 | Au | 516.61 | 509.15 | 6.13 ± 0.27 | 0.61 | F 87%; stretches Ga–F |
| 514.69 | Ag | 517.50 | 511.92 | 4.58 ± 0.12 | 0.45 | F 100%; stretches Ga–F |
| 515.68 | Au | 518.08 | 513.28 | 3.94 ± 0.14 | 0.39 | F 75%, Ga 24%; stretches Ga–F |
| 536.52 | Ag | 541.25 | 531.77 | 7.78 ± 0.26 | 0.74 | F 99%; stretches Ga–F |
| 537.54 | Au | 540.82 | 534.22 | 5.42 ± 0.20 | 0.51 | F 79%, Ga 20%; stretches Ga–F |
| 541.33 | Au | 544.88 | 537.71 | 5.90 ± 0.24 | 0.55 | F 78%, Ga 21%; stretches Ga–F |
| 551.64 | Au | 554.06 | 549.08 | 4.09 ± 0.23 | 0.38 | F 72%, Ga 28%; stretches Ga–F |
| 567.60 | Ag | 570.06 | 565.07 | 4.10 ± 0.19 | 0.37 | F 98%; stretches Ga–F |
| 574.61 | Ag | 577.89 | 571.25 | 5.45 ± 0.25 | 0.48 | F 96%; stretches Ga–F |

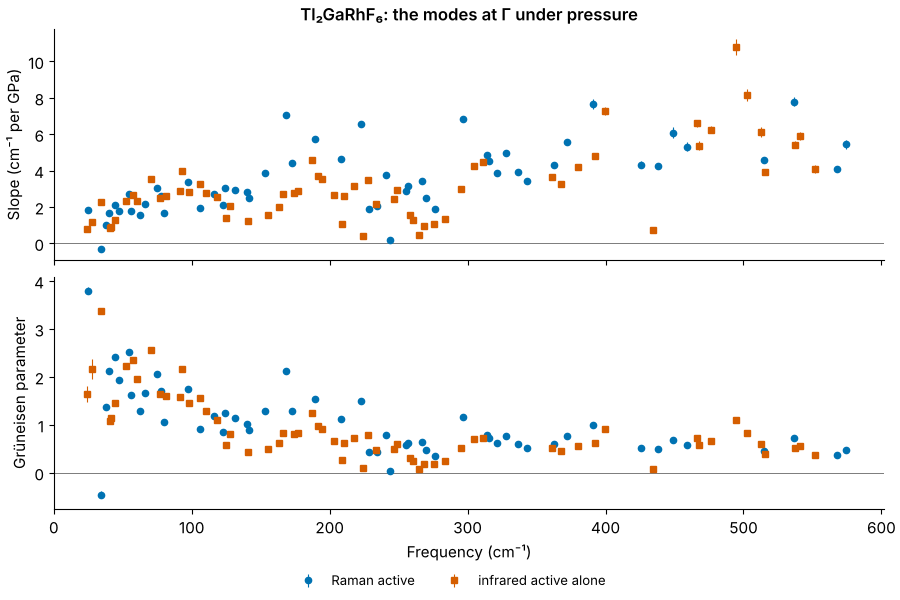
The slope with pressure (top) and the Grüneisen parameter (bottom) of each mode at Γ of polymorph S1 of Tl2GaRhF6. An error bar is half the difference between the slopes from squeezing and from stretching.

The error bars are numerical, and rounded up. They leave out the functional's own error, which is usually the larger, and all effects of temperature.

```
Our DFT code, r²SCAN+rVV10, the forces in the squeezed cell: 40 atoms (P-1 at rest), 5×3×3 k-points, 500 eV, 4 s (median of 121 runs) on one NVIDIA H100 GPU
Our DFT code, r²SCAN+rVV10, the forces in the stretched cell: 40 atoms (P-1 at rest), 5×3×3 k-points, 500 eV, 4 s (median of 121 runs) on one NVIDIA H100 GPU
```

## Optical properties of Tl2GaRhF6 in polymorph S1

It is one ordered structure, in space group P-1.

#### Set-up

The cell has 40 atoms, and these vectors in Å, which fix the axes x, y and z and all fractional coordinates: a₁ = (5.5525, 0.0125, -0.0151); a₂ = (-0.6693, 10.3721, 0.0231); a₃ = (-1.0840, -2.9509, 10.7336). The ground state is that of r²SCAN+rVV10 in VASP, at 600 eV on a 3×2×2 mesh, with 408 valence electrons.

```
       N       E                     dE             d eps       ncg     rms          rms(c)
DAV:   1    -0.708599517477E+03   -0.70860E+03   -0.83239E+00  5416   0.216E+01    0.450E+00
DAV:   2    -0.708441570139E+03    0.15795E+00   -0.22287E+00  5328   0.129E+01    0.301E+00
DAV:   3    -0.708444511367E+03   -0.29412E-02   -0.41522E-01  6928   0.406E+00    0.250E+00
DAV:   4    -0.708430335764E+03    0.14176E-01   -0.80296E-02  7096   0.197E+00    0.238E+00
DAV:   5    -0.708428978029E+03    0.13577E-02   -0.23739E-02  7392   0.656E-01    0.209E+00
DAV:   6    -0.708426011570E+03    0.29665E-02   -0.15927E-02  6872   0.720E-01    0.841E-01
DAV:   7    -0.708422206743E+03    0.38048E-02   -0.94580E-03  6808   0.627E-01    0.277E-01
DAV:   8    -0.708422920944E+03   -0.71420E-03   -0.32383E-03  6312   0.315E-01    0.183E-01
DAV:   9    -0.708422698887E+03    0.22206E-03   -0.86332E-04  7000   0.132E-01    0.119E-01
DAV:  10    -0.708422484902E+03    0.21398E-03   -0.26729E-04  5648   0.779E-02    0.298E-02
DAV:  11    -0.708422556635E+03   -0.71732E-04   -0.74126E-05  3968   0.624E-02    0.476E-02
DAV:  12    -0.708422468042E+03    0.88592E-04   -0.31768E-05  3352   0.289E-02    0.173E-02
DAV:  13    -0.708422445367E+03    0.22676E-04   -0.11192E-05  3032   0.241E-02    0.519E-03
DAV:  14    -0.708422450744E+03   -0.53773E-05   -0.54991E-06  2880   0.177E-02
   1 F= -.70842245E+03 E0= -.70842245E+03  d E =-.261069E-99
```

Its density was then held while many empty bands were found on other meshes. ε₂ is the sum of the squared dipoles of all the vertical transitions at each energy, integrated by tetrahedra, and ε₁ follows from it by the Kramers–Kronig relation. This treats electrons and holes as independent, so it has no excitons, no local fields and no transitions that need a phonon. These are the optical run's main settings.

```
ENCUT = 600
NBANDS = 385
ISMEAR = -5
SIGMA = 0.03
METAGGA = R2SCAN
LUSE_VDW = True
BPARAM = 11.95
CPARAM = 0.0093
ICHARG = 11
LOPTICS = True
OMEGAMAX = 120
NEDOS = 12001
CSHIFT = 1e-06
```

#### Convergence

On the 2×2×2 mesh VASP's real part begins with the static tensor:

```
  frequency dependent      REAL DIELECTRIC FUNCTION (independent particle, no local field effects) density-density
     E(ev)        X           Y           Z          XY          YZ          ZX
    0.000000    6.224334    4.422871    4.005868    0.721175   -0.753611   -0.466955
```

On the 4×2×2 mesh VASP's real part begins with the static tensor:

```
  frequency dependent      REAL DIELECTRIC FUNCTION (independent particle, no local field effects) density-density
     E(ev)        X           Y           Z          XY          YZ          ZX
    0.000000    6.772432    4.454385    4.022630    0.839240   -0.782100   -0.561114
```

| Mesh | Distinct points | Bands | Complete to (eV) | Least direct gap (eV) | ε₁(0) along x | Along y | Along z | Mean |
| --- | --- | --- | --- | --- | --- | --- | --- | --- |
| 2×2×2 | 8 | 400 | 25.56 | 0.915 | 6.224 | 4.423 | 4.006 | 4.884 |
| 4×2×2 | 12 | 400 | 25.58 | 0.915 | 6.772 | 4.454 | 4.023 | 5.083 |

A run is complete up to its top band's lowest level, measured from the valence top. VASP rounds the number of bands up to suit its processors, so two meshes can have unlike numbers. The finer mesh is the one used from here on. As a check, the static limit was also summed directly from the dipoles at the mesh's points, as ε = 1 + (8π e²/V) Σ w r²/ΔE, where r² is the squared dipole as a mean over x, y and z, with e² = 14.400 eV Å, V = 618.42 Å³ and w each point's weight with its spins. That gives 5.090, against 5.083 from VASP. Up to 23 eV, where both runs are complete, this sum is 4.736 on the coarser mesh and 4.924 on the finer. The table shows how this sum and the oscillator strengths build up with the transitions' energy.

| Up to (eV) | ε₁(0) so far | Electrons' worth of strength |
| --- | --- | --- |
| 1 | 1.001 | 0.00 |
| 2 | 1.266 | 0.20 |
| 3 | 2.425 | 3.14 |
| 4 | 2.842 | 5.39 |
| 5 | 3.059 | 7.46 |
| 6 | 3.402 | 12.17 |
| 7 | 3.694 | 17.73 |
| 8 | 3.962 | 24.46 |
| 10 | 4.279 | 35.75 |
| 12 | 4.439 | 44.27 |
| 14 | 4.564 | 53.87 |
| 16 | 4.684 | 65.91 |
| 18 | 4.778 | 77.96 |
| 20 | 4.848 | 89.22 |
| 22 | 4.901 | 99.72 |
| 24 | 4.945 | 110.06 |
| 26 | 4.983 | 120.83 |
| 28 | 5.013 | 130.53 |
| 30 | 5.036 | 139.19 |
| all | 5.090 | 170.38 |

A complete set of bands would give about the cell's 408 electrons, so 238 are missing, all in transitions above 25.58 eV. One electron's strength at the energy ΔE adds (4π e² ħ²/mV)/ΔE² = 2.23 eV²/ΔE² to the static permittivity. So the permittivity here is too low, by at most 238 × 2.23/25.58² = 0.81, and by less as far as those transitions lie higher.

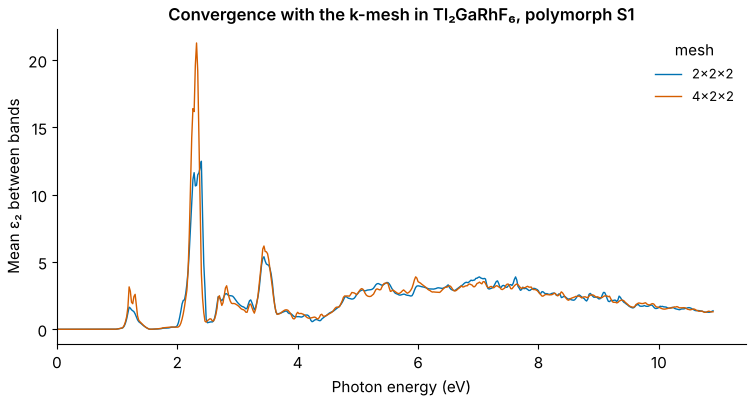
The mean ε₂ of transitions between bands on each k-mesh, as calculated, with no shift and no further smoothing.

#### The gap

The band edges were sought on the finer mesh and in a further run at the held density, at Γ and at the band edges' own points. These are VASP's levels in eV round the gap, where the edges and the least direct gap lie.

```
 k-point     2 :       0.0000    0.0000    0.0000
  band No.  band energies     occupation
    203       2.6610      2.00000
    204       2.6984      2.00000
    205       3.8216      0.00000
    206       4.1706      0.00000
 k-point     1 :       0.5000    0.5000    0.5000
  band No.  band energies     occupation
    203       2.6393      2.00000
    204       2.6933      2.00000
    205       3.6084      0.00000
    206       3.8058      0.00000
```

So r²SCAN+rVV10 has the valence top at Γ and the conduction bottom at (0.5, 0.5, 0.5), and its gap is 3.6084 − 2.6984 = 0.910 eV. The least direct gap is 0.915 eV, at (0.5, 0.5, 0.5).

A semilocal functional tends to make gaps too narrow, so the levels were calculated again in the hybrid HSE06. A gap needs fewer k-points than a spectrum does. It was run at 500 eV on a 3×2×2 mesh, with the band edges' own points added at no weight where the mesh lacks them. r²SCAN was run first with the same settings and no rVV10, to give the starting orbitals and a gap to compare with.

```
 k-point     1 :       0.0000    0.0000    0.0000
  band No.  band energies     occupation
    203       2.6794      2.00000
    204       2.7165      2.00000
    205       3.8500      0.00000
    206       4.1927      0.00000
 k-point     9 :       0.5000    0.3333    0.5000
  band No.  band energies     occupation
    203       2.6627      2.00000
    204       2.7091      2.00000
    205       3.6564      0.00000
    206       3.8261      0.00000
```

Its gap is 3.6564 − 2.7165 = 0.940 eV, and its least direct gap among these few points 0.947 eV. The hybrid then took these settings and cycles.

```
ENCUT = 500
NBANDS = 224
GGA = PE
LHFCALC = True
HFSCREEN = 0.20787
PRECFOCK = Fast
```

```
       N       E                     dE             d eps       ncg     rms          rms(c)
DAV:   1    -0.218477353029E+03   -0.21848E+03   -0.54534E+00  6480   0.134E+01    0.372E+00
DAV:   2    -0.218591757257E+03   -0.11440E+00   -0.69147E-01  5936   0.447E+00    0.295E+00
DAV:   3    -0.218593896166E+03   -0.21389E-02   -0.65632E-02  7536   0.124E+00    0.251E+00
DAV:   4    -0.218589355812E+03    0.45404E-02   -0.44750E-03  3920   0.398E-01    0.193E+00
DAV:   5    -0.218586682315E+03    0.26735E-02   -0.18917E-03  2880   0.276E-01    0.145E+00
DAV:   6    -0.218585414458E+03    0.12679E-02   -0.16713E-03  2896   0.239E-01    0.110E+00
DAV:   7    -0.218584885506E+03    0.52895E-03   -0.15273E-03  2656   0.203E-01    0.829E-01
DAV:   8    -0.218584675251E+03    0.21026E-03   -0.11069E-03  2448   0.197E-01
   1 F= -.21858468E+03 E0= -.21858468E+03  d E =-.254430-110
```

These are its levels at every point that was run.

```
 k-point     1 :       0.0000    0.0000    0.0000
  band No.  band energies     occupation
    203       1.7661      2.00000
    204       1.7799      2.00000
    205       4.3524      0.00000
    206       4.7263      0.00000
 k-point     2 :       0.3333    0.0000    0.0000
  band No.  band energies     occupation
    203       1.7588      2.00000
    204       1.7708      2.00000
    205       4.0772      0.00000
    206       4.2082      0.00000
 k-point     3 :       0.0000    0.5000    0.0000
  band No.  band energies     occupation
    203       1.7607      2.00000
    204       1.7798      2.00000
    205       4.5518      0.00000
    206       4.5769      0.00000
 k-point     4 :       0.3333    0.5000    0.0000
  band No.  band energies     occupation
    203       1.7514      2.00000
    204       1.7743      2.00000
    205       4.1185      0.00000
    206       4.1419      0.00000
 k-point     5 :       0.0000    0.0000    0.5000
  band No.  band energies     occupation
    203       1.7676      2.00000
    204       1.7763      2.00000
    205       4.5140      0.00000
    206       4.5443      0.00000
 k-point     6 :       0.3333    0.0000    0.5000
  band No.  band energies     occupation
    203       1.7550      2.00000
    204       1.7747      2.00000
    205       4.0888      0.00000
    206       4.1789      0.00000
 k-point     7 :       0.0000    0.5000    0.5000
  band No.  band energies     occupation
    203       1.7672      2.00000
    204       1.7704      2.00000
    205       4.4678      0.00000
    206       4.7223      0.00000
 k-point     8 :       0.3333    0.5000    0.5000
  band No.  band energies     occupation
    203       1.7549      2.00000
    204       1.7748      2.00000
    205       4.0415      0.00000
    206       4.1946      0.00000
 k-point     9 :       0.5000    0.3333    0.5000
  band No.  band energies     occupation
    203       1.7077      2.00000
    204       1.7306      2.00000
    205       3.8991      0.00000
    206       4.1159      0.00000
```

The valence top lies at Γ and the conduction bottom at (0.5, 0.333, 0.5), so the gap is 3.8991 − 1.7799 = 2.119 eV. Among these points the least direct gap is 2.168 eV, at (0.5, 0.333, 0.5). At the same settings the hybrid thus changes the gap by +1.179 eV. Those settings, with no rVV10, a lower cutoff and fewer points, take the gap from r²SCAN+rVV10's 0.910 to 0.940 eV, which no error bar here covers. Against the gap of the spectrum's own bands, HSE06's lies 2.1192 − 0.9100 = 1.2092 eV higher. Moving all their empty levels up by that puts their least direct gap at 0.915 + 1.209 = 2.12 eV.

For an error bar both were run again on a 2×2×1 mesh. First r²SCAN, then HSE06:

```
 k-point     1 :       0.0000    0.0000    0.0000
  band No.  band energies     occupation
    203       2.6686      2.00000
    204       2.7048      2.00000
    205       3.8412      0.00000
    206       4.1835      0.00000
 k-point     5 :       0.5000    0.3333    0.5000
  band No.  band energies     occupation
    203       2.6509      2.00000
    204       2.6974      2.00000
    205       3.6500      0.00000
    206       3.8192      0.00000
```

```
 k-point     1 :       0.0000    0.0000    0.0000
  band No.  band energies     occupation
    203       1.7556      2.00000
    204       1.7696      2.00000
    205       4.3535      0.00000
    206       4.7278      0.00000
 k-point     5 :       0.5000    0.3333    0.5000
  band No.  band energies     occupation
    203       1.6921      2.00000
    204       1.7150      2.00000
    205       3.8920      0.00000
    206       4.1082      0.00000
```

Here the gaps are 3.6500 − 2.7048 = 0.945 eV and 3.8920 − 1.7696 = 2.122 eV, so the hybrid's change is +1.177 eV. HSE06's gaps on the two meshes differ by |2.1192 − 2.1224| = 0.0032 eV.

Heavy atoms' orbitals make up part of the band edges, so r²SCAN was also run with spinors and spin–orbit coupling, self-consistently on a 2×1×1 mesh with the band edges' own points added. These are the edges without the coupling, and then with it, where each level holds one electron.

```
 k-point     1 :       0.0000    0.0000    0.0000
  band No.  band energies     occupation
    203       2.6688      2.00000
    204       2.7055      2.00000
    205       3.8408      0.00000
    206       4.1830      0.00000
 k-point     3 :       0.5000    0.3333    0.5000
  band No.  band energies     occupation
    203       2.6517      2.00000
    204       2.6981      2.00000
    205       3.6493      0.00000
    206       3.8185      0.00000
```

```
 k-point     1 :       0.0000    0.0000    0.0000
  band No.  band energies     occupation
    405       2.7044      1.00000
    406       2.7044      1.00000
    407       2.7246      1.00000
    408       2.7246      1.00000
    409       3.8156      0.00000
    410       3.8156      0.00000
    411       4.1603      0.00000
    412       4.1603      0.00000
 k-point     3 :       0.5000    0.3333    0.5000
  band No.  band energies     occupation
    405       2.6555      1.00000
    406       2.6555      1.00000
    407       2.6961      1.00000
    408       2.6961      1.00000
    409       3.6179      0.00000
    410       3.6179      0.00000
    411       3.7926      0.00000
    412       3.7926      0.00000
```

The gap goes from 3.6493 − 2.7055 = 0.944 eV to 3.6179 − 2.7246 = 0.893 eV, a change of -0.050 eV. Added to HSE06's gap, that gives 2.07 eV. The spectrum below leaves the coupling out.

#### Which transitions are allowed

A transition's oscillator strength along an axis is f = ΔE |r|² / (ħ²/2m), with r the dipole between its two states, read from VASP's file WAVEDER. It is added up over degenerate levels, for one spin. ħ²/2m is 3.810 eV Å². Here and below, physical constants are CODATA's. V1 is the highest filled band and C1 the lowest empty one. Here a transition counts as allowed if f reaches 0.05 along some axis, as forbidden if it stays under 0.001, and as weak in between. These are the lowest at the points of the further run, among those from at most the 11 highest filled bands to at most the 7 lowest empty ones, with r²SCAN+rVV10's own energies.

At (0.5, 0.5, 0.5):

| ΔE (eV) | From | To | r² along x, y, z (Å²) | f along x | f along y | f along z | Kind |
| --- | --- | --- | --- | --- | --- | --- | --- |
| 0.915 | V1 (Rh d 92%) | C1 (Rh d 79%) | 0.0000, 0.0000, 0.0000 | 0.0000 | 0.0000 | 0.0000 | forbidden |
| 0.969 | V2 (Rh d 93%) | C1 (Rh d 79%) | 0.0058, 0.0099, 0.0152 | 0.0015 | 0.0025 | 0.0039 | weak |
| 1.078 | V3 (Rh d 91%) | C1 (Rh d 79%) | 0.0000, 0.0000, 0.0000 | 0.0000 | 0.0000 | 0.0000 | forbidden |
| 1.095 | V4 (Rh d 92%) | C1 (Rh d 79%) | 0.1078, 0.4257, 0.2160 | 0.0310 | 0.1224 | 0.0621 | allowed |
| 1.113 | V1 (Rh d 92%) | C2 (Rh d 78% and F p 11%) | 0.0001, 0.0038, 0.0136 | 0.0000 | 0.0011 | 0.0040 | weak |
| 1.167 | V2 (Rh d 93%) | C2 (Rh d 78% and F p 11%) | 0.0000, 0.0000, 0.0000 | 0.0000 | 0.0000 | 0.0000 | forbidden |
| 1.276 | V3 (Rh d 91%) | C2 (Rh d 78% and F p 11%) | 0.1070, 0.1025, 0.0704 | 0.0358 | 0.0343 | 0.0236 | weak |
| 1.293 | V4 (Rh d 92%) | C2 (Rh d 78% and F p 11%) | 0.0000, 0.0000, 0.0000 | 0.0000 | 0.0000 | 0.0000 | forbidden |
| 1.508 | V5 (Rh d 89%) | C1 (Rh d 79%) | 0.0000, 0.0000, 0.0000 | 0.0000 | 0.0000 | 0.0000 | forbidden |
| 1.539 | V6 (Rh d 91%) | C1 (Rh d 79%) | 0.0017, 0.0006, 0.0002 | 0.0007 | 0.0002 | 0.0001 | forbidden |
| 1.706 | V5 (Rh d 89%) | C2 (Rh d 78% and F p 11%) | 0.0029, 0.0022, 0.0011 | 0.0013 | 0.0010 | 0.0005 | weak |
| 1.737 | V6 (Rh d 91%) | C2 (Rh d 78% and F p 11%) | 0.0000, 0.0000, 0.0000 | 0.0000 | 0.0000 | 0.0000 | forbidden |

At Γ:

| ΔE (eV) | From | To | r² along x, y, z (Å²) | f along x | f along y | f along z | Kind |
| --- | --- | --- | --- | --- | --- | --- | --- |
| 1.123 | V1 (Rh d 92%) | C1 (Rh d 74%) | 0.0000, 0.0000, 0.0000 | 0.0000 | 0.0000 | 0.0000 | forbidden |
| 1.161 | V2 (Rh d 93%) | C1 (Rh d 74%) | 0.0472, 0.0002, 0.0000 | 0.0144 | 0.0001 | 0.0000 | weak |
| 1.191 | V3+4 (Rh d 95%) | C1 (Rh d 74%) | 0.0498, 0.0018, 0.0001 | 0.0156 | 0.0006 | 0.0000 | weak |
| 1.472 | V1 (Rh d 92%) | C2 (Rh d 74% and F p 13%) | 0.0099, 0.0032, 0.0002 | 0.0038 | 0.0012 | 0.0001 | weak |
| 1.510 | V2 (Rh d 93%) | C2 (Rh d 74% and F p 13%) | 0.0000, 0.0000, 0.0000 | 0.0000 | 0.0000 | 0.0000 | forbidden |
| 1.540 | V3+4 (Rh d 95%) | C2 (Rh d 74% and F p 13%) | 0.0952, 0.0003, 0.0034 | 0.0385 | 0.0001 | 0.0014 | weak |
| 1.769 | V1 (Rh d 92%) | C3 (Rh d 85% and F p 11%) | 0.0002, 0.0011, 0.0061 | 0.0001 | 0.0005 | 0.0028 | weak |
| 1.807 | V2 (Rh d 93%) | C3 (Rh d 85% and F p 11%) | 0.0000, 0.0000, 0.0000 | 0.0000 | 0.0000 | 0.0000 | forbidden |
| 1.836 | V5 (Rh d 88%) | C1 (Rh d 74%) | 0.0000, 0.0000, 0.0000 | 0.0000 | 0.0000 | 0.0000 | forbidden |
| 1.837 | V3+4 (Rh d 95%) | C3 (Rh d 85% and F p 11%) | 0.0159, 0.0015, 0.0002 | 0.0077 | 0.0007 | 0.0001 | weak |
| 1.861 | V6 (Rh d 89%) | C1 (Rh d 74%) | 0.0003, 0.0101, 0.0041 | 0.0001 | 0.0050 | 0.0020 | weak |
| 1.892 | V1 (Rh d 92%) | C4 (Rh d 81% and F p 12%) | 0.0000, 0.0000, 0.0000 | 0.0000 | 0.0000 | 0.0000 | forbidden |

At (0.5, 0.333, 0.5):

| ΔE (eV) | From | To | r² along x, y, z (Å²) | f along x | f along y | f along z | Kind |
| --- | --- | --- | --- | --- | --- | --- | --- |
| 0.938 | V1 (Rh d 92%) | C1 (Rh d 79%) | 0.0000, 0.0016, 0.0000 | 0.0000 | 0.0004 | 0.0000 | forbidden |
| 0.985 | V2 (Rh d 93%) | C1 (Rh d 79%) | 0.0047, 0.0072, 0.0102 | 0.0012 | 0.0019 | 0.0026 | weak |
| 1.097 | V3 (Rh d 91%) | C1 (Rh d 79%) | 0.0261, 0.0849, 0.0467 | 0.0075 | 0.0245 | 0.0135 | weak |
| 1.112 | V1 (Rh d 92%) | C2 (Rh d 78% and F p 11%) | 0.0002, 0.0038, 0.0102 | 0.0001 | 0.0011 | 0.0030 | weak |
| 1.119 | V4 (Rh d 92%) | C1 (Rh d 79%) | 0.0754, 0.2702, 0.1588 | 0.0222 | 0.0794 | 0.0466 | allowed |
| 1.159 | V2 (Rh d 93%) | C2 (Rh d 78% and F p 11%) | 0.0008, 0.0016, 0.0000 | 0.0002 | 0.0005 | 0.0000 | forbidden |
| 1.271 | V3 (Rh d 91%) | C2 (Rh d 78% and F p 11%) | 0.0826, 0.0804, 0.0627 | 0.0276 | 0.0268 | 0.0209 | weak |
| 1.294 | V4 (Rh d 92%) | C2 (Rh d 78% and F p 11%) | 0.0153, 0.0148, 0.0129 | 0.0052 | 0.0050 | 0.0044 | weak |
| 1.530 | V5 (Rh d 89%) | C1 (Rh d 79%) | 0.0013, 0.0000, 0.0011 | 0.0005 | 0.0000 | 0.0004 | forbidden |
| 1.557 | V6 (Rh d 91%) | C1 (Rh d 79%) | 0.0016, 0.0006, 0.0001 | 0.0006 | 0.0003 | 0.0001 | forbidden |
| 1.704 | V5 (Rh d 89%) | C2 (Rh d 78% and F p 11%) | 0.0023, 0.0021, 0.0011 | 0.0010 | 0.0009 | 0.0005 | weak |
| 1.731 | V6 (Rh d 91%) | C2 (Rh d 78% and F p 11%) | 0.0001, 0.0009, 0.0015 | 0.0000 | 0.0004 | 0.0007 | forbidden |

The lowest transition, at (0.5, 0.5, 0.5), goes from Rh d 92% to Rh d 79%. It is forbidden. The lowest allowed one at the points listed lies 0.180 eV higher, at (0.5, 0.5, 0.5).

#### The spectrum

These are rows of VASP's imaginary part, every 0.1 eV and then every 0.5, on the 4×2×2 mesh, from just under the gap, before any shift.

```
  frequency dependent IMAGINARY DIELECTRIC FUNCTION (independent particle, no local field effects) density-density
     E(ev)      X         Y         Z        XY        YZ        ZX
    0.700000    0.000000    0.000000    0.000000    0.000000    0.000000    0.000000
    0.800000    0.000000    0.000000    0.000000    0.000000    0.000000    0.000000
    0.900000    0.000000    0.000000    0.000000    0.000000    0.000000    0.000000
    1.000000    0.013434    0.028371    0.004799    0.012490   -0.000942   -0.004346
    1.100000    0.197438    0.164246    0.074674    0.123848   -0.054141   -0.078275
    1.200000    4.009158    3.707424    2.416303    3.239032   -2.920896   -2.600661
    1.300000    4.816763    2.041200    1.235152    2.337505   -1.537897   -1.842384
    1.400000    1.025825    0.240713    0.138409    0.307691   -0.174205   -0.257138
    1.500000    0.187605    0.042527    0.024893    0.054403   -0.031553   -0.048091
    1.600000    0.012380    0.006044    0.005649    0.002509    0.004202   -0.002735
    1.700000    0.081163    0.029612    0.028878    0.012301    0.020937   -0.019498
    1.800000    0.171678    0.076051    0.110885    0.013319    0.060371   -0.034937
    1.900000    0.271469    0.108028    0.117057   -0.010289   -0.001756   -0.042509
    2.000000    0.269373    0.108910    0.079060    0.020058   -0.017892   -0.057917
    2.100000    2.886156    0.241332    0.321091    0.496546   -0.076200   -0.789332
    2.200000   18.301268    1.667373    1.421552    5.101751   -1.304264   -4.745419
    2.300000   55.137683    3.674591    2.175786   13.810269   -2.758371  -10.560996
    2.400000    9.228264    0.875929    0.599169    2.567173   -0.616151   -1.998433
    2.500000    0.896393    0.598473    0.440420    0.374346   -0.336738   -0.222140
    2.600000    0.712129    0.656855    0.431772    0.390085   -0.443000   -0.271672
    2.700000    1.300209    3.774410    2.427093    1.562534   -2.880841   -1.208166
    2.800000    3.036979    3.731644    2.450576    2.055925   -2.869986   -1.690214
    2.900000    3.021777    1.665744    1.076936    0.555739   -1.201797   -0.489039
    3.000000    2.890543    1.494306    0.974435    0.218390   -1.095122   -0.188179
    3.100000    2.230497    1.290998    0.848046    0.161506   -0.939725   -0.117475
    3.200000    2.215076    2.289813    1.125502   -0.297908   -1.360478    0.221807
    3.300000    2.011891    1.497269    0.949183   -0.352700   -0.911318    0.323530
    3.400000    3.594597    7.311035    4.137426   -3.222070   -5.162279    2.554863
    3.500000    3.653872    8.349479    4.853487   -4.263214   -6.113294    3.213428
    3.600000    2.558550    2.800986    1.684192   -1.148296   -1.816118    1.038184
    3.700000    1.370575    1.330157    0.758747   -0.230073   -0.683780    0.237068
    3.800000    2.003431    1.443652    0.886967   -0.231827   -0.738484    0.224847
    3.900000    1.380841    0.936481    0.697078    0.035411   -0.334789    0.006493
    4.000000    1.685256    1.093358    0.999295    0.058062   -0.062565    0.277877
    4.100000    1.594531    0.874588    0.838738   -0.013392   -0.202935    0.010213
    4.200000    1.247846    0.574110    0.622051   -0.081482   -0.113341    0.145333
    4.300000    1.138651    0.788872    0.692752   -0.083509   -0.010851   -0.022144
    4.400000    1.659049    0.975543    0.723758    0.165121   -0.221595   -0.224934
    4.500000    1.248275    1.145288    0.858347   -0.096348   -0.354627    0.202257
    4.600000    1.740690    1.269291    1.312182   -0.122949   -0.475765    0.477770
    4.700000    2.051454    1.381008    1.704244    0.061952   -0.570782    0.660869
    4.800000    2.681713    2.102663    2.612536    0.443493   -1.038708    1.064103
    4.900000    2.771224    3.292722    2.184944    1.262534   -1.118340    0.565276
    5.000000    3.169655    3.001541    1.950365    1.227549   -0.738156    0.564791
    5.100000    3.212487    3.168503    2.203197    0.833449   -0.784132    0.752722
    5.200000    2.534560    2.769352    1.988339    0.567357   -0.768502    0.712973
    5.300000    2.699443    4.066310    2.115893    0.523314   -1.098864    0.434264
    5.400000    2.785958    4.118744    2.568983    0.385395   -0.715687    0.876146
    5.500000    2.969022    3.765752    3.521106    0.257613   -0.413440    1.528757
    5.600000    2.384293    3.418630    2.780323    0.168561   -0.282338    0.763750
    5.700000    2.477439    3.121474    2.464674   -0.051250    0.027011    0.354770
    5.800000    2.368653    3.349012    2.570195   -0.207144    0.194082    0.228660
    5.900000    2.608447    3.742399    2.839696   -0.077943    0.194185    0.250867
    6.000000    3.515463    3.629846    3.477039    0.017282    0.067236    0.411129
    6.100000    3.120302    3.201090    3.348553   -0.043712   -0.042538    0.180287
    6.200000    2.677903    3.028536    2.919197    0.094656   -0.105454   -0.047868
    6.300000    2.733444    3.026077    2.504582    0.080219    0.031812   -0.193262
    6.400000    3.027396    3.254022    2.469631    0.114959    0.334984   -0.332229
    6.500000    3.660198    3.160635    2.772095    0.019992    0.453433   -0.311512
    6.600000    3.298883    2.667845    2.578854    0.214553    0.321963   -0.440992
    6.700000    3.358985    3.039763    2.978283    0.223778    0.415313   -0.397860
    6.800000    3.194070    3.006178    3.535250    0.033060    0.504233   -0.035592
    6.900000    2.811928    3.344736    3.683956   -0.076024    0.916745    0.119407
    7.000000    2.549594    3.282865    4.427776   -0.223217    1.251240    0.022702
    7.100000    2.758400    3.222634    4.564013   -0.178977    1.093408   -0.274437
    7.200000    2.552220    2.904334    4.051966   -0.240506    0.676700   -0.092909
    7.300000    2.449579    3.178160    4.103736   -0.203766    0.655408   -0.053265
    7.400000    2.504128    2.701080    3.587851   -0.168327    0.489515   -0.167825
    7.500000    3.313016    3.021571    3.740418    0.035575    0.800347   -0.171461
    7.600000    3.148652    2.471353    4.079496   -0.053619    0.477244   -0.663293
    7.700000    2.937104    2.673719    3.661348   -0.243730    0.613914   -0.472945
    7.800000    2.820339    2.945225    3.714759   -0.272350    0.764671   -0.306821
    7.900000    2.439345    2.933702    3.559111   -0.112395    0.715081   -0.054904
    8.000000    2.257073    2.757461    3.275315    0.041908    0.578070   -0.093975
    8.100000    2.221475    2.508930    2.866901   -0.011424    0.376704   -0.135184
    8.200000    2.285507    2.525202    2.880565   -0.146938    0.469839   -0.114238
    8.300000    2.100136    2.542536    2.913521   -0.006928    0.413230    0.020141
    8.400000    2.514984    2.532883    3.059705    0.016091    0.267497   -0.136263
    8.500000    2.033072    2.177479    2.246757   -0.040326    0.328038    0.065363
    8.600000    2.375007    2.456772    2.320697    0.190580    0.426145   -0.124801
    8.700000    2.316942    2.518158    2.339713    0.138462    0.190141   -0.075114
    8.800000    2.207226    2.580753    2.304742    0.022226    0.118664   -0.232833
    8.900000    2.317894    2.550832    2.814431    0.042307    0.016466   -0.195147
    9.000000    2.167613    2.388382    2.538401   -0.005714    0.331306    0.053287
    9.100000    2.112836    2.418370    2.933330   -0.153954    0.481750    0.008975
    9.200000    1.714695    2.233627    2.880282   -0.156145    0.602519   -0.026716
    9.300000    1.545327    1.997316    2.303223    0.006310    0.368096    0.048184
    9.400000    1.864189    2.004626    2.622825   -0.027317    0.468617   -0.018624
    9.500000    1.634867    1.683801    1.986122    0.099301    0.275205    0.025140
    9.600000    1.517490    1.686396    1.851704    0.022807    0.174984    0.038358
    9.700000    1.656643    1.980999    2.121915    0.034786    0.259180   -0.036072
    9.800000    1.622267    1.954592    2.033675    0.076649    0.119187   -0.103520
    9.900000    1.590627    2.018581    2.119603    0.104246   -0.041767   -0.257258
   10.000000    1.368144    1.703190    1.866861    0.022636    0.077808   -0.157383
   10.100000    1.181113    1.539243    1.764526   -0.047452    0.085873   -0.084941
   10.200000    1.398198    1.675714    1.730115   -0.239001   -0.009208    0.043123
   10.300000    1.450286    1.733847    1.899808   -0.117278    0.027925    0.028152
   10.400000    1.409612    1.691471    1.717409   -0.141988   -0.123018    0.021496
   10.500000    1.322708    1.632366    1.464419   -0.150447   -0.190200    0.073637
   10.600000    1.325023    1.537578    1.562848   -0.073146   -0.148532    0.115772
   10.700000    1.249398    1.401288    1.404848   -0.003803   -0.156143    0.038509
   10.800000    1.299072    1.277601    1.287502   -0.122038   -0.081018    0.149420
   10.900000    1.304228    1.243150    1.337883    0.022831    0.040199    0.069976
   11.000000    1.220296    1.244951    1.400476   -0.050675    0.049591    0.084412
   11.500000    1.248998    1.147669    1.302193    0.005110   -0.053408    0.015758
   12.000000    1.161012    1.251958    1.254082   -0.136348   -0.086986    0.078920
   12.500000    0.979664    1.139918    1.181145    0.054444    0.026373   -0.035479
   13.000000    1.090510    1.202789    1.153877    0.014290    0.041570    0.003502
   13.500000    1.319689    1.429022    1.464220   -0.062883    0.002741    0.127584
   14.000000    1.576073    1.432578    1.729989   -0.103525    0.011983    0.102282
   14.500000    1.426608    1.598668    1.499163   -0.200142   -0.032528    0.110075
   15.000000    1.297344    1.470949    1.389228   -0.056590   -0.060349   -0.086296
   15.500000    1.259584    1.318912    1.351688   -0.069566   -0.052000    0.014493
   16.000000    1.234717    1.415478    1.351514    0.041469   -0.012986   -0.019251
   16.500000    1.204088    1.285680    1.256401   -0.085851    0.005752   -0.018980
   17.000000    1.223524    1.198910    1.182949   -0.043420   -0.012399    0.008569
   17.500000    1.352755    1.275528    1.330479   -0.008497    0.045310   -0.017991
   18.000000    1.139596    1.189481    1.235804   -0.032871    0.116495   -0.008879
   18.500000    1.032544    1.179190    1.134348   -0.045983    0.001968    0.044315
   19.000000    0.995888    1.021728    0.958656    0.004265   -0.048018    0.004574
   19.500000    0.865978    1.007833    0.938100    0.022812   -0.067943   -0.022705
   20.000000    0.915577    0.861086    0.858598    0.018393    0.016959    0.010132
   20.500000    0.934339    0.862342    0.853707   -0.031902   -0.046525    0.031965
   21.000000    0.903420    0.884446    0.854492    0.014523   -0.035650    0.001426
   21.500000    0.916938    0.875660    0.863981    0.018993    0.006126   -0.009538
   22.000000    0.810313    0.828851    0.775457   -0.006562    0.022591   -0.008563
   22.500000    0.830203    0.835631    0.843557    0.009852   -0.009452    0.003041
   23.000000    0.775736    0.789751    0.778166    0.026025    0.029415   -0.000612
   23.500000    0.791565    0.815898    0.828297   -0.000080    0.051519    0.000333
```

Every transition under 30 eV was moved up by the 1.209 eV that brings the gap to HSE06's, with its dipole kept, and ε₁ was found again. That takes the mean static permittivity from 5.08 to 4.17, with principal values from 3.11 to 5.51.

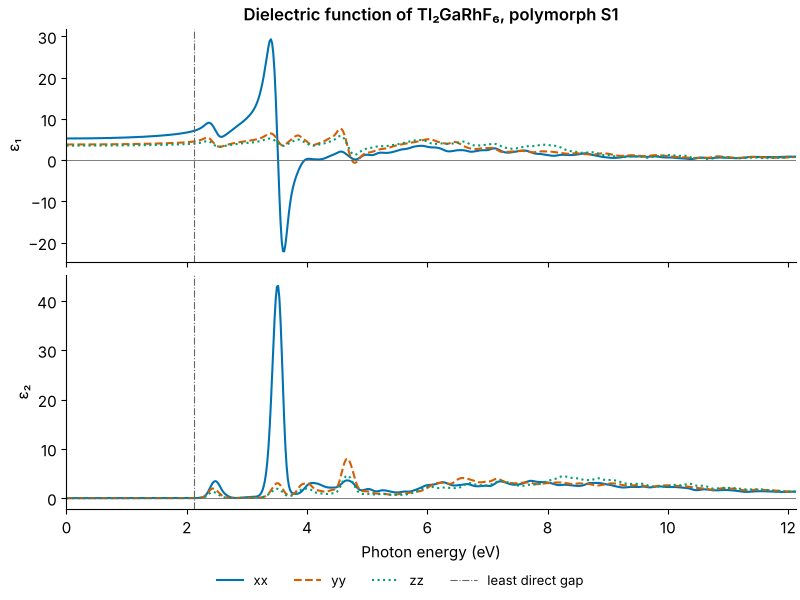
The real (top) and imaginary (bottom) diagonal parts of the dielectric tensor from independent transitions in r²SCAN+rVV10, moved up by 1.21 eV to HSE06's gap, smoothed by 0.05 eV.

The table gives the tensor that results, in the axes above, each value as a mean over 0.02 eV. The complex index is n + ik = √ε, the absorption coefficient is α = 4πk/λ, and the reflectance face on is |(√ε − 1)/(√ε + 1)|². In the table n, k and α are those of the mean of the tensor's diagonal, and R is the mean over its three principal polarisations.

| Energy (eV) | ε₁ xx | ε₁ yy | ε₁ zz | ε₁ xy | ε₁ xz | ε₁ yz | ε₂ xx | ε₂ yy | ε₂ zz | ε₂ xy | ε₂ xz | ε₂ yz | n | k | α (1/µm) | R (%) |
| --- | --- | --- | --- | --- | --- | --- | --- | --- | --- | --- | --- | --- | --- | --- | --- | --- |
| 0.0 | 5.24 | 3.78 | 3.50 | 0.51 | -0.32 | -0.51 | 0.00 | 0.00 | 0.00 | 0.00 | 0.00 | 0.00 | 2.043 | 0.000 | 0.00 | 11.5 |
| 0.5 | 5.29 | 3.80 | 3.51 | 0.52 | -0.33 | -0.52 | 0.00 | 0.00 | 0.00 | 0.00 | 0.00 | 0.00 | 2.050 | 0.000 | 0.00 | 11.6 |
| 1.0 | 5.48 | 3.87 | 3.56 | 0.57 | -0.37 | -0.56 | 0.00 | 0.00 | 0.00 | 0.00 | 0.00 | 0.00 | 2.074 | 0.000 | 0.00 | 11.9 |
| 1.2 | 5.60 | 3.91 | 3.59 | 0.60 | -0.39 | -0.58 | 0.00 | 0.00 | 0.00 | 0.00 | 0.00 | 0.00 | 2.090 | 0.000 | 0.00 | 12.2 |
| 1.3 | 5.67 | 3.94 | 3.61 | 0.62 | -0.41 | -0.60 | 0.00 | 0.00 | 0.00 | 0.00 | 0.00 | 0.00 | 2.100 | 0.000 | 0.00 | 12.3 |
| 1.4 | 5.76 | 3.97 | 3.63 | 0.65 | -0.42 | -0.61 | 0.00 | 0.00 | 0.00 | 0.00 | 0.00 | 0.00 | 2.110 | 0.000 | 0.00 | 12.4 |
| 1.5 | 5.85 | 4.01 | 3.66 | 0.67 | -0.44 | -0.63 | 0.00 | 0.00 | 0.00 | 0.00 | 0.00 | 0.00 | 2.123 | 0.000 | 0.00 | 12.6 |
| 1.6 | 5.97 | 4.05 | 3.69 | 0.70 | -0.47 | -0.66 | 0.00 | 0.00 | 0.00 | 0.00 | 0.00 | 0.00 | 2.137 | 0.000 | 0.00 | 12.8 |
| 1.7 | 6.10 | 4.10 | 3.72 | 0.74 | -0.50 | -0.68 | 0.00 | 0.00 | 0.00 | 0.00 | 0.00 | 0.00 | 2.154 | 0.000 | 0.00 | 13.0 |
| 1.8 | 6.25 | 4.16 | 3.76 | 0.79 | -0.54 | -0.72 | 0.00 | 0.00 | 0.00 | 0.00 | 0.00 | 0.00 | 2.173 | 0.000 | 0.00 | 13.2 |
| 1.9 | 6.44 | 4.23 | 3.81 | 0.85 | -0.59 | -0.76 | 0.00 | 0.00 | 0.00 | 0.00 | 0.00 | 0.00 | 2.197 | 0.000 | 0.00 | 13.5 |
| 2.0 | 6.67 | 4.32 | 3.87 | 0.94 | -0.65 | -0.82 | 0.00 | 0.00 | 0.00 | 0.00 | 0.00 | 0.00 | 2.226 | 0.000 | 0.00 | 13.9 |
| 2.1 | 6.98 | 4.46 | 3.96 | 1.06 | -0.75 | -0.91 | 0.00 | 0.00 | 0.00 | 0.00 | 0.00 | 0.00 | 2.266 | 0.000 | 0.00 | 14.4 |
| 2.2 | 7.46 | 4.71 | 4.11 | 1.28 | -0.92 | -1.07 | 0.01 | 0.02 | 0.00 | 0.01 | 0.00 | 0.00 | 2.329 | 0.003 | 0.06 | 15.1 |
| 2.3 | 8.37 | 5.23 | 4.47 | 1.77 | -1.32 | -1.48 | 0.17 | 0.15 | 0.06 | 0.11 | -0.07 | -0.04 | 2.454 | 0.025 | 0.59 | 16.5 |
| 2.4 | 9.86 | 5.60 | 4.75 | 2.36 | -1.84 | -1.84 | 2.89 | 2.74 | 1.75 | 2.33 | -1.85 | -2.12 | 2.638 | 0.466 | 11.34 | 19.5 |
| 2.5 | 6.60 | 3.46 | 3.33 | 0.21 | -0.07 | -0.09 | 4.49 | 1.91 | 1.16 | 2.16 | -1.71 | -1.44 | 2.190 | 0.576 | 14.59 | 16.6 |
| 2.6 | 5.68 | 3.40 | 3.35 | -0.04 | 0.11 | -0.05 | 1.12 | 0.26 | 0.15 | 0.34 | -0.28 | -0.19 | 2.040 | 0.125 | 3.30 | 11.7 |
| 2.7 | 6.64 | 3.83 | 3.63 | 0.41 | -0.23 | -0.35 | 0.25 | 0.06 | 0.03 | 0.07 | -0.06 | -0.04 | 2.168 | 0.026 | 0.71 | 13.2 |
| 2.8 | 7.85 | 4.16 | 3.85 | 0.79 | -0.55 | -0.57 | 0.01 | 0.00 | 0.00 | 0.00 | 0.00 | 0.00 | 2.299 | 0.001 | 0.04 | 14.8 |
| 2.9 | 8.91 | 4.40 | 4.02 | 1.08 | -0.79 | -0.71 | 0.07 | 0.03 | 0.03 | 0.01 | -0.02 | 0.02 | 2.404 | 0.009 | 0.25 | 15.9 |
| 3.0 | 10.12 | 4.61 | 4.14 | 1.39 | -1.05 | -0.90 | 0.16 | 0.08 | 0.12 | 0.02 | -0.03 | 0.07 | 2.508 | 0.024 | 0.72 | 17.0 |
| 3.1 | 11.74 | 4.83 | 4.28 | 1.84 | -1.42 | -1.07 | 0.29 | 0.11 | 0.11 | -0.01 | -0.04 | 0.00 | 2.637 | 0.032 | 1.00 | 18.2 |
| 3.2 | 14.72 | 5.14 | 4.49 | 2.60 | -2.08 | -1.30 | 0.28 | 0.11 | 0.09 | 0.02 | -0.06 | -0.02 | 2.849 | 0.028 | 0.90 | 19.9 |
| 3.3 | 21.49 | 5.78 | 4.98 | 4.48 | -3.57 | -1.78 | 2.44 | 0.22 | 0.28 | 0.38 | -0.68 | -0.06 | 3.283 | 0.149 | 5.00 | 22.7 |
| 3.4 | 34.51 | 6.97 | 5.47 | 8.07 | -5.87 | -2.71 | 15.06 | 1.35 | 1.18 | 4.13 | -3.91 | -1.03 | 4.022 | 0.729 | 25.11 | 26.6 |
| 3.5 | 13.49 | 5.44 | 4.58 | 2.21 | -1.40 | -1.52 | 48.94 | 3.21 | 1.95 | 12.13 | -9.35 | -2.42 | 3.708 | 2.431 | 86.25 | 30.4 |
| 3.6 | -32.28 | 2.84 | 3.04 | -9.25 | 7.56 | 0.64 | 17.29 | 1.38 | 0.91 | 4.57 | -3.60 | -1.03 | 1.038 | 3.143 | 114.67 | 37.8 |
| 3.7 | -10.68 | 4.70 | 4.19 | -3.79 | 3.21 | -0.83 | 0.83 | 0.54 | 0.40 | 0.36 | -0.21 | -0.31 | 0.348 | 0.848 | 31.79 | 41.6 |
| 3.8 | -4.61 | 5.65 | 4.75 | -2.21 | 1.92 | -1.63 | 0.78 | 0.65 | 0.44 | 0.40 | -0.28 | -0.43 | 1.406 | 0.222 | 8.55 | 39.5 |
| 3.9 | -1.02 | 5.61 | 4.77 | -1.57 | 1.40 | -1.49 | 1.21 | 3.71 | 2.38 | 1.51 | -1.16 | -2.83 | 1.881 | 0.646 | 25.55 | 21.6 |
| 4.0 | 0.63 | 5.05 | 4.45 | -1.57 | 1.36 | -1.07 | 2.84 | 3.40 | 2.22 | 1.84 | -1.51 | -2.59 | 1.972 | 0.715 | 29.01 | 18.9 |
| 4.1 | 0.15 | 3.42 | 3.34 | -2.80 | 2.44 | 0.31 | 3.07 | 1.80 | 1.16 | 0.66 | -0.57 | -1.31 | 1.636 | 0.614 | 25.53 | 24.6 |
| 4.2 | 0.10 | 4.10 | 3.77 | -2.38 | 2.12 | -0.19 | 2.93 | 1.51 | 0.99 | 0.25 | -0.22 | -1.11 | 1.713 | 0.529 | 22.51 | 23.2 |
| 4.3 | 0.45 | 4.59 | 4.05 | -2.15 | 1.95 | -0.45 | 2.24 | 1.29 | 0.85 | 0.15 | -0.11 | -0.94 | 1.788 | 0.409 | 17.81 | 21.3 |
| 4.4 | 1.20 | 5.73 | 4.70 | -2.57 | 2.29 | -1.17 | 2.15 | 1.98 | 1.03 | -0.18 | 0.13 | -1.21 | 2.014 | 0.427 | 19.03 | 21.0 |
| 4.5 | 1.73 | 6.89 | 5.41 | -3.07 | 2.67 | -2.10 | 1.98 | 1.23 | 0.83 | -0.20 | 0.21 | -0.74 | 2.184 | 0.308 | 14.06 | 20.3 |
| 4.6 | 2.25 | 8.30 | 6.30 | -3.48 | 2.89 | -3.20 | 3.42 | 6.62 | 3.74 | -2.89 | 2.31 | -4.65 | 2.537 | 0.905 | 42.20 | 22.3 |
| 4.7 | 0.92 | 1.50 | 2.56 | 0.06 | 0.26 | 1.84 | 3.63 | 8.49 | 4.91 | -4.29 | 3.23 | -6.19 | 1.946 | 1.459 | 69.50 | 22.8 |
| 4.8 | -0.18 | -1.45 | 0.86 | 2.12 | -1.21 | 4.20 | 2.72 | 3.38 | 2.00 | -1.48 | 1.25 | -2.25 | 1.108 | 1.218 | 59.25 | 27.3 |
| 4.9 | 0.93 | 1.19 | 2.35 | 0.86 | -0.37 | 2.25 | 1.37 | 1.30 | 0.76 | -0.23 | 0.24 | -0.67 | 1.297 | 0.441 | 21.90 | 17.2 |
| 5.0 | 1.42 | 1.81 | 2.86 | 0.54 | -0.09 | 1.80 | 1.96 | 1.44 | 0.88 | -0.24 | 0.22 | -0.73 | 1.502 | 0.476 | 24.10 | 12.8 |
| 5.1 | 0.94 | 1.97 | 2.99 | 0.42 | 0.02 | 1.76 | 1.53 | 1.01 | 0.73 | 0.02 | 0.03 | -0.39 | 1.451 | 0.374 | 19.35 | 10.4 |
| 5.2 | 1.97 | 2.70 | 3.44 | 0.21 | 0.24 | 1.26 | 1.59 | 1.05 | 0.97 | 0.05 | 0.26 | -0.07 | 1.682 | 0.358 | 18.87 | 8.7 |
| 5.3 | 1.71 | 2.74 | 3.35 | 0.14 | 0.18 | 1.05 | 1.61 | 0.89 | 0.85 | -0.02 | 0.03 | -0.21 | 1.647 | 0.339 | 18.22 | 8.5 |
| 5.4 | 1.85 | 3.19 | 3.64 | 0.08 | 0.38 | 0.90 | 1.27 | 0.58 | 0.61 | -0.07 | 0.11 | -0.12 | 1.718 | 0.238 | 13.04 | 8.2 |
| 5.5 | 2.22 | 3.56 | 3.75 | 0.25 | 0.32 | 0.63 | 1.13 | 0.82 | 0.72 | -0.11 | -0.01 | -0.01 | 1.799 | 0.247 | 13.76 | 9.1 |
| 5.6 | 2.67 | 3.89 | 4.13 | 0.18 | 0.53 | 0.42 | 1.62 | 0.97 | 0.70 | 0.17 | -0.20 | -0.21 | 1.909 | 0.287 | 16.29 | 11.1 |
| 5.7 | 2.90 | 4.19 | 4.50 | 0.15 | 0.83 | 0.28 | 1.24 | 1.11 | 0.83 | -0.09 | 0.17 | -0.33 | 1.984 | 0.267 | 15.40 | 11.6 |
| 5.8 | 3.39 | 4.40 | 4.85 | 0.37 | 0.82 | 0.25 | 1.66 | 1.23 | 1.24 | -0.15 | 0.47 | -0.45 | 2.080 | 0.331 | 19.44 | 13.2 |
| 5.9 | 3.53 | 4.71 | 4.86 | 0.70 | 0.66 | 0.14 | 2.01 | 1.36 | 1.67 | 0.03 | 0.66 | -0.54 | 2.127 | 0.395 | 23.63 | 14.3 |
| 6.0 | 3.09 | 5.07 | 4.45 | 0.76 | 0.38 | 0.33 | 2.76 | 2.04 | 2.62 | 0.42 | 1.10 | -1.02 | 2.130 | 0.580 | 35.26 | 16.1 |
| 6.1 | 3.14 | 5.05 | 3.87 | 0.66 | 0.03 | 0.55 | 2.71 | 3.09 | 2.20 | 1.16 | 0.61 | -1.06 | 2.103 | 0.634 | 39.20 | 16.3 |
| 6.2 | 3.02 | 4.36 | 4.08 | -0.05 | 0.22 | 0.84 | 3.06 | 2.93 | 1.92 | 1.18 | 0.56 | -0.75 | 2.057 | 0.641 | 40.27 | 16.4 |
| 6.3 | 2.15 | 3.78 | 3.90 | -0.57 | 0.19 | 0.79 | 3.28 | 3.24 | 2.23 | 0.89 | 0.75 | -0.79 | 1.958 | 0.745 | 47.59 | 17.2 |
| 6.4 | 2.09 | 4.28 | 3.94 | -0.52 | -0.06 | 0.73 | 2.58 | 2.73 | 2.01 | 0.58 | 0.74 | -0.75 | 1.955 | 0.623 | 40.41 | 15.5 |
| 6.5 | 2.49 | 4.45 | 4.21 | -0.52 | -0.03 | 0.95 | 2.62 | 3.91 | 2.08 | 0.52 | 0.45 | -1.08 | 2.052 | 0.700 | 46.11 | 17.3 |
| 6.6 | 2.51 | 3.43 | 4.78 | -0.55 | 0.59 | 1.40 | 2.68 | 4.12 | 2.37 | 0.37 | 0.69 | -0.76 | 2.034 | 0.751 | 50.24 | 17.9 |
| 6.7 | 1.93 | 2.79 | 3.77 | -0.62 | -0.44 | 1.44 | 2.99 | 3.81 | 3.46 | 0.26 | 1.52 | -0.45 | 1.906 | 0.898 | 60.96 | 19.0 |
| 6.8 | 2.14 | 2.60 | 3.64 | -0.60 | -0.54 | 1.41 | 2.42 | 3.46 | 2.78 | 0.15 | 0.77 | -0.30 | 1.846 | 0.782 | 53.90 | 16.8 |
| 6.9 | 2.47 | 2.98 | 3.50 | -0.58 | -0.79 | 1.33 | 2.44 | 3.07 | 2.51 | -0.04 | 0.42 | 0.01 | 1.869 | 0.715 | 50.00 | 15.6 |
| 7.0 | 2.23 | 2.72 | 3.80 | -0.56 | -0.45 | 1.26 | 2.46 | 3.38 | 2.54 | -0.17 | 0.21 | 0.16 | 1.865 | 0.749 | 53.14 | 15.7 |
| 7.1 | 3.01 | 3.15 | 4.07 | -0.09 | -0.47 | 0.95 | 2.55 | 3.65 | 2.80 | -0.11 | 0.28 | 0.20 | 1.994 | 0.752 | 54.13 | 16.6 |
| 7.2 | 2.35 | 1.82 | 3.41 | -0.31 | -0.64 | 0.86 | 3.55 | 3.87 | 3.55 | 0.06 | 0.44 | 0.06 | 1.867 | 0.979 | 71.47 | 19.6 |
| 7.3 | 1.75 | 2.00 | 2.98 | -0.16 | -0.75 | 0.84 | 3.18 | 3.20 | 3.38 | -0.06 | 0.21 | -0.03 | 1.761 | 0.924 | 68.38 | 17.9 |
| 7.4 | 1.83 | 2.06 | 2.73 | -0.13 | -0.70 | 1.04 | 2.72 | 3.02 | 2.94 | 0.07 | -0.04 | -0.12 | 1.709 | 0.846 | 63.43 | 16.3 |
| 7.5 | 2.13 | 2.22 | 2.86 | -0.22 | -0.65 | 1.18 | 2.74 | 3.02 | 2.52 | 0.08 | -0.17 | 0.02 | 1.741 | 0.792 | 60.22 | 15.5 |
| 7.6 | 2.40 | 2.28 | 3.30 | -0.18 | -0.46 | 1.20 | 2.97 | 3.20 | 2.44 | 0.10 | -0.33 | 0.31 | 1.813 | 0.792 | 61.00 | 15.7 |
| 7.7 | 2.08 | 1.97 | 3.40 | -0.22 | -0.36 | 1.04 | 3.61 | 3.15 | 2.74 | 0.04 | -0.30 | 0.43 | 1.803 | 0.877 | 68.47 | 17.0 |
| 7.8 | 1.47 | 1.83 | 3.38 | -0.21 | -0.29 | 1.00 | 3.31 | 2.73 | 2.61 | 0.20 | -0.40 | 0.34 | 1.714 | 0.842 | 66.59 | 16.1 |
| 7.9 | 1.55 | 2.21 | 3.71 | -0.42 | -0.03 | 0.99 | 3.30 | 2.99 | 2.98 | 0.24 | -0.39 | 0.43 | 1.797 | 0.860 | 68.87 | 17.0 |
| 8.0 | 1.26 | 2.09 | 3.67 | -0.39 | 0.12 | 1.17 | 3.17 | 2.99 | 3.50 | 0.02 | -0.07 | 0.48 | 1.778 | 0.905 | 73.41 | 17.9 |
| 8.1 | 0.94 | 1.95 | 3.35 | -0.53 | -0.02 | 0.94 | 2.86 | 3.30 | 3.71 | -0.04 | 0.10 | 0.92 | 1.728 | 0.952 | 78.17 | 18.1 |
| 8.2 | 1.31 | 1.87 | 3.24 | -0.40 | -0.31 | 0.59 | 2.53 | 3.27 | 4.46 | -0.21 | 0.05 | 1.30 | 1.757 | 0.974 | 80.92 | 17.5 |
| 8.3 | 1.22 | 1.60 | 2.49 | -0.30 | -0.11 | 0.30 | 2.80 | 3.19 | 4.61 | -0.19 | -0.33 | 1.07 | 1.692 | 1.045 | 87.90 | 18.5 |
| 8.4 | 1.20 | 1.63 | 2.26 | -0.21 | -0.13 | 0.18 | 2.56 | 2.85 | 3.99 | -0.24 | -0.08 | 0.66 | 1.622 | 0.967 | 82.29 | 16.8 |
| 8.5 | 1.34 | 1.83 | 1.91 | -0.20 | -0.22 | 0.36 | 2.46 | 3.06 | 4.11 | -0.20 | -0.04 | 0.60 | 1.631 | 0.983 | 84.71 | 17.1 |
| 8.6 | 1.64 | 1.33 | 1.77 | -0.05 | -0.33 | 0.27 | 2.50 | 2.77 | 3.61 | -0.19 | -0.15 | 0.50 | 1.572 | 0.942 | 82.13 | 16.1 |
| 8.7 | 1.39 | 1.32 | 1.86 | -0.04 | -0.25 | 0.27 | 3.31 | 3.05 | 3.70 | 0.01 | -0.20 | 0.77 | 1.614 | 1.039 | 91.62 | 18.3 |
| 8.8 | 1.23 | 1.41 | 2.07 | -0.24 | -0.42 | 0.26 | 3.09 | 2.48 | 3.98 | -0.04 | -0.59 | 0.46 | 1.600 | 0.994 | 88.68 | 17.4 |
| 8.9 | 0.71 | 1.66 | 1.04 | -0.22 | 0.24 | 0.29 | 3.00 | 2.65 | 3.79 | -0.23 | -0.54 | 0.59 | 1.497 | 1.050 | 94.73 | 18.2 |
| 9.0 | 0.65 | 1.58 | 1.36 | -0.03 | 0.34 | 0.24 | 2.81 | 2.92 | 3.65 | -0.28 | -0.33 | 0.75 | 1.508 | 1.037 | 94.59 | 18.1 |
| 9.1 | 0.46 | 1.21 | 0.93 | 0.08 | 0.23 | -0.05 | 2.50 | 3.03 | 3.64 | -0.14 | -0.08 | 0.78 | 1.423 | 1.075 | 99.14 | 18.9 |
| 9.2 | 0.60 | 0.98 | 0.59 | 0.07 | 0.14 | -0.20 | 2.28 | 2.79 | 3.36 | 0.02 | -0.10 | 0.62 | 1.346 | 1.045 | 97.43 | 18.1 |
| 9.3 | 0.98 | 1.13 | 0.82 | -0.11 | 0.04 | -0.12 | 2.16 | 2.50 | 2.86 | 0.01 | -0.11 | 0.39 | 1.355 | 0.925 | 87.17 | 15.2 |
| 9.4 | 0.88 | 1.21 | 0.90 | -0.06 | 0.12 | -0.08 | 2.29 | 2.51 | 2.87 | -0.14 | -0.12 | 0.46 | 1.368 | 0.935 | 89.09 | 15.5 |
| 9.5 | 0.82 | 0.97 | 0.85 | 0.06 | 0.14 | -0.17 | 2.17 | 2.65 | 2.96 | -0.01 | -0.02 | 0.43 | 1.345 | 0.964 | 92.81 | 16.2 |
| 9.6 | 0.83 | 0.93 | 0.66 | -0.06 | 0.09 | -0.14 | 2.53 | 2.58 | 3.11 | 0.02 | -0.15 | 0.27 | 1.353 | 1.012 | 98.48 | 17.5 |
| 9.7 | 0.84 | 1.02 | 0.64 | 0.11 | 0.08 | 0.00 | 2.04 | 2.19 | 2.29 | -0.06 | 0.06 | 0.32 | 1.257 | 0.864 | 84.97 | 13.9 |
| 9.8 | 0.93 | 1.27 | 0.91 | 0.05 | -0.08 | -0.15 | 2.36 | 2.45 | 2.33 | 0.18 | -0.10 | 0.44 | 1.348 | 0.883 | 87.72 | 14.3 |
| 9.9 | 0.60 | 1.10 | 0.97 | -0.15 | 0.06 | -0.20 | 2.38 | 2.53 | 2.36 | 0.15 | -0.09 | 0.20 | 1.317 | 0.919 | 92.26 | 15.4 |
| 10.0 | 0.59 | 0.90 | 1.26 | -0.19 | 0.02 | -0.11 | 2.24 | 2.61 | 2.30 | 0.04 | -0.22 | 0.12 | 1.318 | 0.905 | 91.68 | 15.0 |
| 10.1 | 0.59 | 0.80 | 1.15 | -0.17 | 0.19 | 0.01 | 2.31 | 2.55 | 2.79 | 0.05 | -0.19 | 0.02 | 1.329 | 0.959 | 98.17 | 16.3 |
| 10.2 | 0.42 | 0.76 | 0.97 | -0.22 | 0.19 | 0.25 | 2.20 | 2.42 | 2.56 | -0.01 | 0.04 | 0.28 | 1.268 | 0.944 | 97.61 | 16.5 |
| 10.3 | 0.39 | 0.63 | 1.16 | -0.14 | -0.01 | 0.21 | 2.13 | 2.40 | 2.85 | -0.15 | 0.02 | 0.45 | 1.283 | 0.959 | 100.12 | 16.7 |
| 10.4 | 0.14 | 0.48 | 0.39 | -0.04 | 0.17 | -0.18 | 1.77 | 2.28 | 3.04 | -0.13 | -0.04 | 0.70 | 1.167 | 1.013 | 106.78 | 18.3 |
| 10.5 | 0.58 | 0.54 | 0.52 | 0.06 | 0.11 | -0.18 | 1.55 | 2.03 | 2.36 | -0.01 | 0.06 | 0.38 | 1.140 | 0.867 | 92.27 | 14.3 |
| 10.6 | 0.58 | 0.56 | 0.42 | -0.01 | 0.00 | -0.23 | 1.87 | 2.00 | 2.62 | -0.02 | -0.02 | 0.47 | 1.172 | 0.923 | 99.19 | 15.6 |
| 10.7 | 0.42 | 0.58 | 0.16 | -0.05 | 0.06 | -0.32 | 1.67 | 1.70 | 2.06 | 0.11 | 0.01 | 0.29 | 1.058 | 0.855 | 92.75 | 14.9 |
| 10.8 | 0.62 | 0.99 | 0.68 | -0.08 | 0.00 | -0.30 | 1.51 | 1.67 | 1.82 | 0.03 | 0.04 | 0.19 | 1.140 | 0.731 | 80.06 | 11.2 |
| 10.9 | 0.61 | 0.81 | 0.63 | -0.08 | -0.04 | -0.28 | 1.67 | 1.99 | 2.14 | 0.04 | -0.03 | 0.26 | 1.169 | 0.826 | 91.30 | 13.3 |
| 11.0 | 0.50 | 0.61 | 0.55 | -0.11 | -0.05 | -0.34 | 1.66 | 2.03 | 2.07 | 0.09 | -0.10 | 0.11 | 1.129 | 0.850 | 94.78 | 14.3 |
| 11.1 | 0.49 | 0.63 | 0.52 | -0.18 | 0.02 | -0.23 | 1.59 | 1.98 | 2.12 | 0.10 | -0.25 | -0.03 | 1.123 | 0.845 | 95.05 | 13.9 |
| 11.2 | 0.49 | 0.53 | 0.45 | -0.21 | 0.17 | -0.20 | 1.37 | 1.70 | 1.86 | 0.02 | -0.16 | 0.07 | 1.049 | 0.783 | 88.91 | 13.0 |
| 11.3 | 0.65 | 0.70 | 0.53 | -0.25 | 0.21 | -0.22 | 1.19 | 1.53 | 1.77 | -0.04 | -0.08 | 0.08 | 1.061 | 0.706 | 80.84 | 11.0 |
| 11.4 | 0.78 | 0.79 | 0.61 | -0.15 | 0.22 | -0.22 | 1.39 | 1.66 | 1.73 | -0.23 | 0.03 | -0.01 | 1.113 | 0.716 | 82.70 | 10.9 |
| 11.5 | 0.76 | 0.70 | 0.58 | -0.08 | 0.15 | -0.25 | 1.42 | 1.72 | 1.87 | -0.10 | 0.02 | 0.04 | 1.114 | 0.749 | 87.31 | 11.6 |
| 11.6 | 0.73 | 0.70 | 0.48 | -0.11 | 0.19 | -0.28 | 1.41 | 1.68 | 1.72 | -0.13 | 0.02 | -0.11 | 1.086 | 0.736 | 86.58 | 11.7 |
| 11.7 | 0.71 | 0.58 | 0.47 | 0.00 | 0.14 | -0.12 | 1.32 | 1.63 | 1.47 | -0.16 | 0.08 | -0.20 | 1.042 | 0.707 | 83.89 | 11.0 |
| 11.8 | 0.68 | 0.59 | 0.51 | 0.09 | 0.05 | -0.04 | 1.35 | 1.54 | 1.58 | -0.10 | 0.14 | -0.15 | 1.048 | 0.712 | 85.10 | 10.9 |
| 11.9 | 0.79 | 0.61 | 0.56 | -0.05 | 0.10 | -0.03 | 1.24 | 1.39 | 1.40 | 0.01 | 0.03 | -0.16 | 1.035 | 0.649 | 78.33 | 9.3 |
| 12.0 | 0.88 | 0.64 | 0.76 | -0.03 | 0.09 | 0.09 | 1.28 | 1.28 | 1.27 | -0.11 | 0.14 | -0.09 | 1.060 | 0.603 | 73.32 | 8.0 |
| 12.1 | 0.81 | 0.73 | 0.84 | 0.05 | 0.05 | 0.07 | 1.30 | 1.24 | 1.34 | 0.01 | 0.07 | 0.02 | 1.075 | 0.602 | 73.83 | 7.9 |
| 12.5 | 0.96 | 0.86 | 0.94 | -0.04 | -0.02 | -0.04 | 1.14 | 1.15 | 1.55 | 0.06 | 0.14 | -0.04 | 1.117 | 0.574 | 72.68 | 7.1 |
| 13.0 | 0.97 | 0.97 | 0.88 | -0.14 | 0.08 | -0.02 | 1.03 | 1.07 | 1.27 | 0.02 | 0.07 | 0.03 | 1.097 | 0.513 | 67.64 | 6.0 |
| 13.5 | 0.97 | 1.07 | 1.02 | 0.00 | -0.06 | 0.05 | 1.15 | 1.18 | 1.29 | 0.00 | -0.01 | 0.05 | 1.141 | 0.529 | 72.32 | 6.2 |
| 14.0 | 1.16 | 1.11 | 1.16 | -0.04 | 0.01 | 0.05 | 1.11 | 1.34 | 1.34 | -0.10 | 0.02 | 0.00 | 1.194 | 0.529 | 75.08 | 6.2 |
| 14.5 | 1.26 | 1.41 | 1.11 | -0.13 | 0.13 | -0.03 | 1.17 | 1.34 | 1.39 | -0.04 | 0.05 | -0.05 | 1.239 | 0.525 | 77.10 | 6.4 |
| 15.0 | 1.16 | 1.10 | 1.17 | -0.13 | 0.06 | -0.06 | 1.39 | 1.68 | 1.56 | -0.03 | 0.05 | 0.08 | 1.237 | 0.623 | 94.67 | 8.3 |
| 15.5 | 0.97 | 1.02 | 0.80 | -0.10 | 0.04 | -0.12 | 1.43 | 1.46 | 1.49 | -0.09 | 0.04 | -0.04 | 1.154 | 0.634 | 99.55 | 8.5 |
| 16.0 | 0.69 | 0.79 | 0.71 | 0.02 | -0.12 | -0.03 | 1.45 | 1.65 | 1.44 | -0.06 | 0.03 | -0.02 | 1.100 | 0.690 | 111.83 | 10.0 |
| 16.5 | 0.85 | 0.88 | 0.83 | 0.01 | -0.03 | 0.00 | 1.43 | 1.46 | 1.32 | -0.08 | -0.04 | -0.03 | 1.117 | 0.629 | 105.19 | 8.4 |
| 17.0 | 0.75 | 0.78 | 0.79 | 0.07 | -0.04 | 0.05 | 1.15 | 1.31 | 1.24 | 0.01 | 0.03 | -0.05 | 1.056 | 0.584 | 100.60 | 7.5 |
| 17.5 | 0.80 | 0.67 | 0.74 | -0.06 | 0.03 | 0.04 | 1.25 | 1.32 | 1.24 | -0.02 | -0.04 | -0.05 | 1.050 | 0.604 | 107.10 | 8.1 |
| 18.0 | 0.84 | 0.75 | 0.69 | 0.01 | 0.00 | 0.06 | 1.15 | 1.22 | 1.20 | -0.05 | -0.05 | -0.06 | 1.043 | 0.572 | 104.36 | 7.3 |
| 18.5 | 0.81 | 0.74 | 0.80 | 0.02 | 0.01 | 0.13 | 1.17 | 1.15 | 1.19 | -0.05 | -0.01 | -0.05 | 1.047 | 0.560 | 105.00 | 7.1 |
| 19.0 | 0.51 | 0.50 | 0.54 | 0.02 | 0.02 | 0.04 | 1.23 | 1.17 | 1.14 | 0.00 | -0.01 | 0.02 | 0.950 | 0.621 | 119.53 | 9.3 |
| 19.5 | 0.68 | 0.63 | 0.62 | 0.03 | 0.03 | -0.04 | 1.23 | 1.30 | 1.32 | -0.01 | 0.04 | 0.03 | 1.020 | 0.628 | 124.08 | 8.8 |
| 20.0 | 0.54 | 0.47 | 0.43 | 0.01 | 0.01 | -0.05 | 0.98 | 1.14 | 1.05 | 0.03 | 0.01 | 0.01 | 0.905 | 0.584 | 118.38 | 8.8 |
| 20.5 | 0.59 | 0.49 | 0.45 | 0.01 | 0.02 | 0.00 | 1.04 | 0.92 | 0.93 | 0.01 | 0.03 | -0.05 | 0.894 | 0.538 | 111.70 | 7.8 |
| 21.0 | 0.63 | 0.53 | 0.50 | 0.05 | 0.05 | 0.04 | 0.97 | 0.88 | 0.83 | -0.05 | -0.03 | 0.00 | 0.895 | 0.498 | 106.00 | 6.8 |
| 21.5 | 0.59 | 0.54 | 0.62 | -0.01 | 0.01 | 0.00 | 0.90 | 0.87 | 0.85 | 0.01 | 0.02 | 0.00 | 0.905 | 0.484 | 105.40 | 6.3 |
| 22.0 | 0.58 | 0.59 | 0.61 | 0.02 | -0.01 | 0.05 | 0.98 | 0.90 | 0.93 | -0.02 | 0.04 | -0.01 | 0.924 | 0.507 | 113.04 | 6.7 |
| 22.5 | 0.56 | 0.58 | 0.60 | -0.03 | -0.03 | 0.07 | 0.86 | 0.85 | 0.92 | 0.00 | -0.02 | -0.01 | 0.904 | 0.486 | 110.93 | 6.4 |
| 23.0 | 0.54 | 0.58 | 0.53 | 0.02 | -0.02 | 0.05 | 0.85 | 0.79 | 0.85 | 0.01 | 0.01 | 0.03 | 0.879 | 0.470 | 109.66 | 6.3 |
| 23.5 | 0.56 | 0.58 | 0.63 | 0.03 | 0.00 | 0.03 | 0.78 | 0.84 | 0.82 | -0.02 | 0.02 | 0.04 | 0.892 | 0.456 | 108.53 | 5.8 |
| 24.0 | 0.55 | 0.51 | 0.56 | 0.03 | 0.02 | 0.03 | 0.80 | 0.82 | 0.77 | -0.02 | 0.01 | 0.04 | 0.867 | 0.459 | 111.73 | 6.2 |
| 24.5 | 0.57 | 0.54 | 0.57 | 0.01 | 0.00 | 0.01 | 0.75 | 0.75 | 0.76 | 0.01 | 0.00 | 0.03 | 0.867 | 0.435 | 108.14 | 5.6 |
| 25.0 | 0.58 | 0.52 | 0.55 | 0.02 | -0.02 | -0.01 | 0.74 | 0.78 | 0.80 | 0.00 | -0.01 | 0.01 | 0.866 | 0.447 | 113.35 | 5.9 |

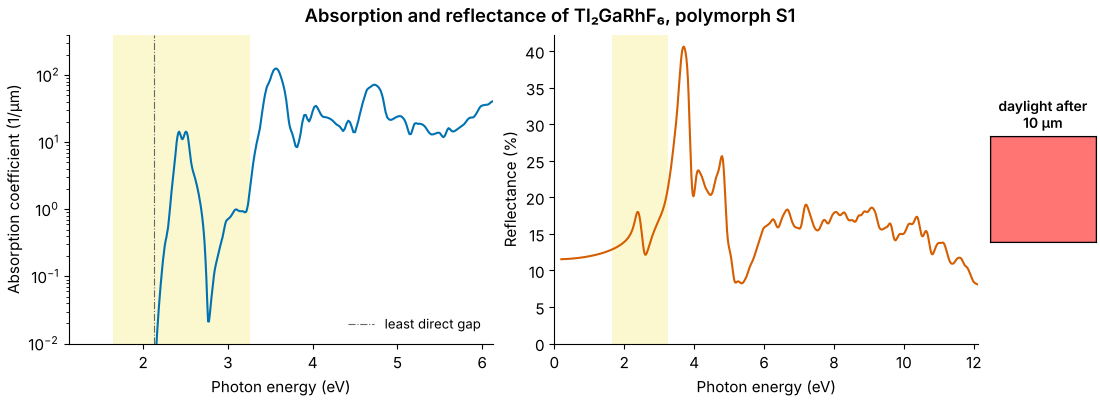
The absorption coefficient of the mean permittivity (left), and the reflectance face on as a mean over polarisations, smoothed by 0.05 eV (middle), moved up by 1.21 eV to HSE06's gap. Yellow marks the visible range. The square is the colour of daylight after 10 µm of the crystal, with no loss to reflection.

Daylight that has passed 10 µm of the crystal has the CIELAB coordinates L* 72, a* 65, b* 36, which is red. With no shift it has L* 0, a* 2, b* 1, which is black. Daylight and the eye are the CIE's standards, D65 and the observer of 1931.

These are the most prominent peaks of the mean ε₂ between bands below 12 eV, after smoothing by 0.1 eV. The shares are those of the transitions within 0.25 eV of each, by the shells on which they start and end.

| Energy (eV) | ε₂ | Largest shares |
| --- | --- | --- |
| 2.46 | 1.55 | Rh d → Rh d 71% and Rh d → F p 8% |
| 3.50 | 11.19 | Rh d → Rh d 55% |
| 4.04 | 2.24 | Rh d → Rh d 56% and Rh d → F p 8% |
| 4.68 | 4.28 | Rh d → Rh d 56%, F p → Rh d 10% and Rh d → F p 10% |
| 8.24 | 3.35 | F p → Rh d 20%, F p → Tl p 18% and Tl s → Tl p 11% |

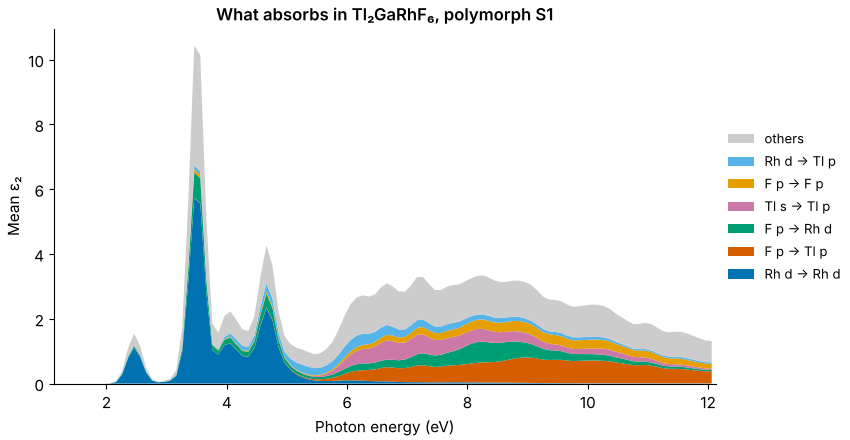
The mean ε₂, moved up by 1.21 eV to HSE06's gap, smoothed by 0.1 eV and split by the shells on which its transitions start and end. The shares are those at the coarser mesh's points, by the states' weights in the atoms' spheres.

#### Energy loss and films

A fast electron loses energy in proportion to −Im(1/ε), which peaks at a plasmon, where ε₁ passes through zero. A peak at which ε₁ stays far from zero comes from transitions between bands, and the main plasmon can lie above the range shown. Local fields, which are left out, move such peaks, and transitions above 30 eV count here only by their static part. The curve is highest near the end of its range, and isn't reliable there, since local fields can damp such a rise strongly and the calculated bands are running out.

A free-standing film of thickness d passes the share |(1 − r²) e^(iδ) / (1 − r² e^(2iδ))|² of the light, with r = (√ε − 1)/(√ε + 1) and δ = 2π √ε d/λ. The table gives it in %, for the mean permittivity.

| Wavelength (nm) | 50 nm | 200 nm | 1000 nm |
| --- | --- | --- | --- |
| 193 | 10.9 | 0.0 | 0.0 |
| 248 | 28.6 | 0.8 | 0.0 |
| 355 | 0.7 | 0.0 | 0.0 |
| 405 | 48.7 | 40.6 | 26.7 |
| 486 | 49.5 | 18.9 | 0.1 |
| 589 | 57.8 | 54.9 | 64.9 |
| 656 | 63.7 | 63.5 | 65.8 |
| 1064 | 82.2 | 79.8 | 96.4 |
| 1550 | 90.7 | 61.9 | 67.8 |
| 2500 | 96.2 | 69.0 | 66.7 |

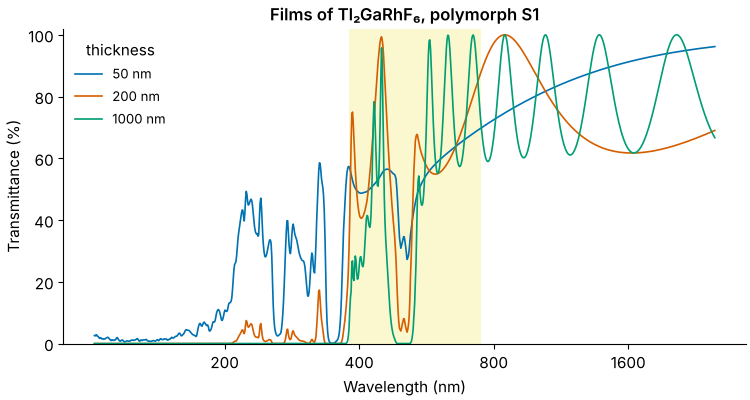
The transmittance of free-standing films of fine grains, with their interference fringes, moved up by 1.21 eV to HSE06's gap. Yellow marks the visible range.

#### Refractive index

Under the gap the principal indices are the roots of the tensor's eigenvalues, and the birefringence is the greatest less the least. The lattice's part, which lowers the index in the infrared, is left out.

| Wavelength (nm) | Least | Middle | Greatest | Mean | Birefringence |
| --- | --- | --- | --- | --- | --- |
| 656 | 1.796 | 2.074 | 2.630 | 2.166 | 0.834 |
| 1064 | 1.774 | 2.006 | 2.429 | 2.069 | 0.654 |
| 1550 | 1.768 | 1.989 | 2.383 | 2.047 | 0.615 |
| 2500 | 1.765 | 1.980 | 2.361 | 2.035 | 0.596 |
| 5000 | 1.763 | 1.977 | 2.351 | 2.030 | 0.587 |

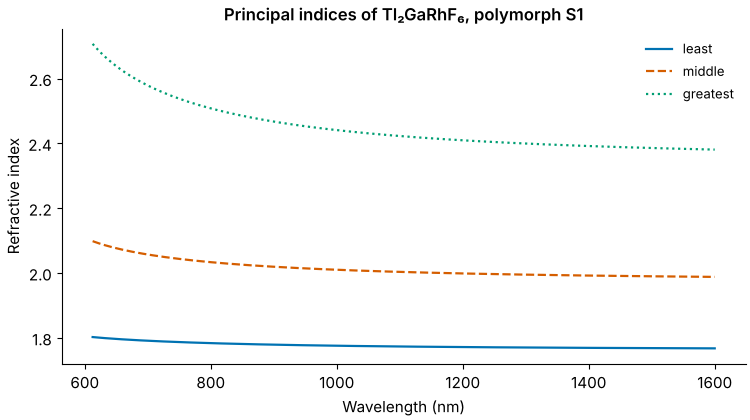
The three principal refractive indices where the crystal doesn't absorb by direct transitions, moved up by 1.21 eV to HSE06's gap. The lattice's part is left out.

Up to 1.59 eV the mean permittivity fits Sellmeier's form n² = 2.8549 + 1.3181 λ²/(λ² − 0.13801), with λ in µm, and misses by 2.2e-04 as a root mean square. From it come the group index, n − λ dn/dλ, and the dispersion of the group velocity, λ³/(2πc²) d²n/dλ². The lattice's part, which turns the dispersion negative in the infrared, is left out.

| Wavelength (nm) | Index | Group index | Dispersion (fs²/mm) |
| --- | --- | --- | --- |
| 1064 | 2.087 | 2.187 | 660 |
| 1550 | 2.062 | 2.104 | 366 |
| 2500 | 2.050 | 2.065 | 203 |

#### As a solar absorber

A film of thickness d with a mirror behind it absorbs the share 1 − exp(−2αd) of each energy in the standard spectrum AM1.5G (ASTM G173, 1000 W/m²), which gives its short-circuit current J. Its dark current is taken as the emission of a perfect absorber with its gap of 2.1192 eV, without spin–orbit coupling, at 300 K: J₀ = 2πq (kT)³ (x² + 2x + 2) exp(−x)/(h³c²) = 4.72e-30 mA/cm², with q the electron's charge and x the gap over kT. So a weak edge lowers the current, and isn't allowed to raise the open-circuit voltage, V = kT ln(J/J₀ + 1)/q. The efficiency is the greatest power on the diode's curve, J × V × the fill factor, over the sunlight's. All the sunlight above the gap would give 12.1 mA/cm² and 20.3%, which is Shockley and Queisser's limit. Defects, reflection and transport are left out.

| Thickness (nm) | J (mA/cm²) | Share of the light above the gap (%) | V (V) | Fill factor | Efficiency (%) |
| --- | --- | --- | --- | --- | --- |
| 50 | 3.05 | 25 | 1.774 | 0.925 | 5.0 |
| 100 | 4.22 | 35 | 1.783 | 0.925 | 7.0 |
| 200 | 5.36 | 44 | 1.789 | 0.925 | 8.9 |
| 500 | 6.85 | 57 | 1.795 | 0.925 | 11.4 |
| 1000 | 7.96 | 66 | 1.799 | 0.926 | 13.3 |
| 2000 | 8.95 | 74 | 1.802 | 0.926 | 14.9 |
| 5000 | 9.97 | 82 | 1.805 | 0.926 | 16.7 |

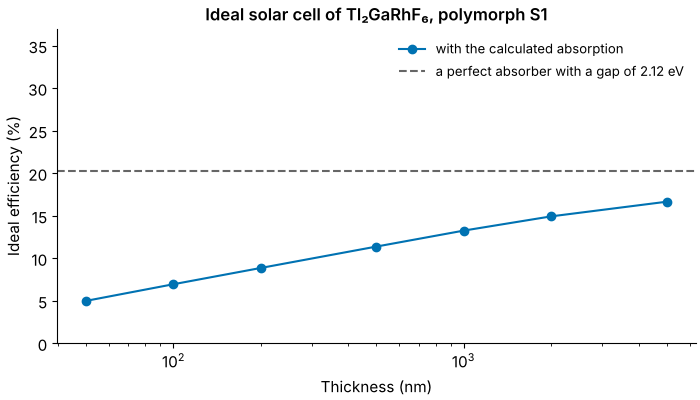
An ideal solar cell's efficiency against the film's thickness, with two passes of the light and a perfect absorber's dark current.

#### Error bars

Each value was found again from the coarser mesh's spectrum, and with the gap raised by its own error bar. Its error bar is the root of the sum of the two changes' squares. That covers the sampling of the Brillouin zone alone, and not along a₂ and a₃, where both meshes have the same count. The last column has each value with r²SCAN+rVV10's own gap, and so shows how much it hangs on the functional. Neither covers excitons, local fields or the lattice's motion.

|  | Finer mesh | Coarser mesh | Gap raised by its error bar | ± | With no shift |
| --- | --- | --- | --- | --- | --- |
| Mean electronic permittivity after the shift | 4.173 | 4.058 | 4.171 | 0.115 | 5.083 |
| Least principal permittivity | 3.107 | 3.110 | 3.106 | 0.004 | 3.426 |
| Greatest principal permittivity | 5.510 | 5.178 | 5.506 | 0.331 | 7.238 |
| Mean index at 1064 nm | 2.0694 | 2.0404 | 2.0689 | 0.0290 | – |
| Birefringence at 1064 nm without local fields | 0.6545 | 0.5704 | 0.6538 | 0.0841 | – |
| Energy at which absorption first reaches 1 per µm (eV) | 2.316 | 2.321 | 2.320 | 0.007 | 1.131 |
| Absorption 0.5 eV above the least direct gap (1/µm) | 2.55 | 2.25 | 2.56 | 0.30 | 1.31 |
| Absorption 1 eV above the least direct gap (1/µm) | 0.96 | 0.92 | 0.96 | 0.03 | 0.57 |
| Ideal solar efficiency of a 500 nm film (%) | 11.38 | 11.03 | 11.35 | 0.35 | 16.84 |
| Ideal solar efficiency of a 2 µm film (%) | 14.93 | 14.59 | 14.88 | 0.35 | 22.06 |
| Solar limit of a perfect absorber with the same gap (%) | 20.29 | 20.29 | 20.22 | 0.07 | 29.89 |
| Reflectance at 589 nm (%) | 14.40 | 13.68 | 14.38 | 0.72 | 23.78 |

The error bar of HSE06's gaps is the 0.0032 eV between its two meshes, and covers the mesh alone.

#### Limits

The shift rests on HSE06. Another hybrid can give another gap, which the error bars don't cover.

Local fields differ between the axes, so they can change the birefringence by far more than its error bar here. A self-consistent response to a field includes them, and this spectrum doesn't.

```

at the end of the range, 25 eV, the loss function falls from 0.85 to 0.53, so it is no longer above the highest peak
local fields are still left out, and the other values, tables and pictures keep the first bands
```

Further known sources of error: the limited number of empty bands.

## Carrier masses, polarons and mobility of Tl2GaRhF6 (S1)

The bands are VASP's, in r²SCAN, with a Hubbard U where the polymorph has one.

The values are those of state S1, which stands for the polymorph.

### The bands

The cell, in Å, is the one relaxed in r²SCAN+rVV10, with 40 atoms. Tensors below are in its Cartesian frame, directions in square brackets are the nearest short multiples of its vectors, within 8°, and k-points are fractions of its reciprocal vectors.

```
    5.5525     0.0125    -0.0151
   -0.6693    10.3721     0.0231
   -1.0840    -2.9509    10.7336
```

The density was found in r²SCAN without spin–orbit coupling, in VASP, with plane waves to 500 eV on a 5×3×3 mesh. rVV10, which serves the forces, is left out.

VASP printed these iterations, with the energy, its change and the residuals:

```
       N       E                     dE             d eps       ncg     rms          rms(c)
DAV:   1    -0.722377132512E+03   -0.72238E+03   -0.81862E+00 14816   0.204E+01    0.458E+00
DAV:   2    -0.722193426310E+03    0.18371E+00   -0.24471E+00 15768   0.128E+01    0.386E+00
DAV:   3    -0.722160871453E+03    0.32555E-01   -0.54082E-01 19216   0.494E+00    0.288E+00
DAV:   4    -0.722138681063E+03    0.22190E-01   -0.11404E-01 20104   0.201E+00    0.236E+00
DAV:   5    -0.722138900627E+03   -0.21956E-03   -0.29069E-02 19336   0.823E-01    0.184E+00
DAV:   6    -0.722136379134E+03    0.25215E-02   -0.20050E-02 20312   0.781E-01    0.326E-01
DAV:   7    -0.722136193221E+03    0.18591E-03   -0.72882E-03 18864   0.522E-01    0.218E-01
DAV:   8    -0.722135959018E+03    0.23420E-03   -0.19870E-03 17104   0.203E-01    0.191E-01
DAV:   9    -0.722135574330E+03    0.38469E-03   -0.57419E-04 12280   0.107E-01    0.547E-02
DAV:  10    -0.722135575891E+03   -0.15611E-05   -0.18414E-04  9560   0.870E-02    0.388E-02
DAV:  11    -0.722135446136E+03    0.12976E-03   -0.77983E-05  8592   0.529E-02    0.388E-02
DAV:  12    -0.722135624937E+03   -0.17880E-03   -0.36514E-05  8256   0.518E-02    0.413E-02
DAV:  13    -0.722135543216E+03    0.81720E-04   -0.28760E-05  8064   0.301E-02    0.300E-03
DAV:  14    -0.722135525869E+03    0.17347E-04   -0.23156E-05  7752   0.346E-02    0.561E-03
DAV:  15    -0.722135580832E+03   -0.54963E-04   -0.18942E-05  7728   0.240E-02    0.245E-02
DAV:  16    -0.722135584843E+03   -0.40116E-05   -0.16881E-05  7696   0.257E-02
   1 F= -.72213558E+03 E0= -.72213558E+03  d E =-.148185E-38
```

Transport needs the bands' slopes within a few kT of each edge, which a uniform mesh smooths over where a valley is narrow. So the levels were found on an 8×4×4 mesh, and its spacing was then halved, up to three times, wherever a band bends sharply near an edge. That gave 112 distinct k-points, 68 of them on the uniform mesh. 10 valence and 4 conduction bands come within 1.2 eV of the edges, and BoltzTraP2 fitted each by a Fourier series that reaches 81 Å in real space.

These are the levels in eV that VASP returned at those k-points, beginning with the nearest to either edge. V1 is the highest valence level and C1 the lowest conduction level.

| k | V3 | V2 | V1 | C1 | C2 | C3 |
| --- | --- | --- | --- | --- | --- | --- |
| (0.5, 0.5, 0.5) | 2.5509 | 2.6578 | 2.7114 | 3.6372 | 3.8298 | 4.4811 |
| (0, 0, 0) | 2.6506 | 2.6796 | 2.7165 | 3.8500 | 4.1926 | 4.4933 |
| (0.125, 0, 0) | 2.6449 | 2.6775 | 2.7162 | 3.8392 | 4.1202 | 4.4904 |
| (0.125, 0.25, −0.25) | 2.6476 | 2.6747 | 2.7156 | 3.8704 | 4.1228 | 4.4815 |
| (0, 0.25, −0.25) | 2.6533 | 2.6779 | 2.7154 | 3.8924 | 4.1913 | 4.4681 |
| (0.125, −0.25, 0.25) | 2.6457 | 2.6760 | 2.7148 | 3.8808 | 4.1082 | 4.4615 |
| (0.25, 0, 0) | 2.6143 | 2.6725 | 2.7148 | 3.7997 | 3.9704 | 4.4800 |
| (0.25, 0.25, −0.25) | 2.6224 | 2.6681 | 2.7145 | 3.8191 | 3.9677 | 4.4908 |
| (0, 0.5, 0.5) | 2.6546 | 2.6768 | 2.7140 | 3.9376 | 4.1902 | 4.4428 |
| (0.125, 0.5, 0.5) | 2.6484 | 2.6742 | 2.7137 | 3.9121 | 4.1085 | 4.4517 |
| (0.25, −0.25, 0.25) | 2.6203 | 2.6699 | 2.7134 | 3.8468 | 3.9134 | 4.4582 |
| (0.375, 0.25, −0.25) | 2.5791 | 2.6634 | 2.7130 | 3.7743 | 3.8281 | 4.4853 |
| (0.375, 0, 0) | 2.5679 | 2.6687 | 2.7129 | 3.7506 | 3.8711 | 4.4693 |
| (0.25, 0.5, 0.5) | 2.6231 | 2.6662 | 2.7127 | 3.8503 | 3.9195 | 4.4680 |
| (0.375, −0.25, 0.25) | 2.5779 | 2.6647 | 2.7120 | 3.7586 | 3.8072 | 4.4620 |
| (0.5, 0, 0) | 2.5426 | 2.6675 | 2.7120 | 3.7314 | 3.8471 | 4.4670 |
| (0.5, 0.25, −0.25) | 2.5547 | 2.6623 | 2.7119 | 3.7323 | 3.7853 | 4.4737 |
| (0.438, 0.375, −0.375) | 2.5616 | 2.6594 | 2.7119 | 3.6910 | 3.8171 | 4.4822 |
| (0.375, 0.5, 0.5) | 2.5769 | 2.6600 | 2.7118 | 3.7058 | 3.8420 | 4.4781 |
| (0.5, 0.375, −0.375) | 2.5544 | 2.6591 | 2.7117 | 3.6646 | 3.8166 | 4.4782 |
| (0.438, 0.5, 0.5) | 2.5581 | 2.6584 | 2.7115 | 3.6548 | 3.8325 | 4.4804 |
| (0.375, −0.25, 0.375) | 2.5783 | 2.6656 | 2.7112 | 3.7282 | 3.8295 | 4.4758 |
| (0.438, 0.25, −0.375) | 2.5620 | 2.6636 | 2.7110 | 3.7282 | 3.8034 | 4.4927 |
| (0.438, −0.25, 0.375) | 2.5614 | 2.6640 | 2.7108 | 3.6969 | 3.8142 | 4.4813 |
| (0.5, 0.25, −0.375) | 2.5552 | 2.6634 | 2.7108 | 3.6994 | 3.8044 | 4.4873 |
| (0.375, −0.375, 0.5) | 2.5764 | 2.6628 | 2.7107 | 3.6995 | 3.8453 | 4.4822 |
| (0, 0, 0.25) | 2.6529 | 2.6834 | 2.7103 | 3.8958 | 4.1420 | 4.5153 |
| (0.438, −0.375, 0.5) | 2.5584 | 2.6612 | 2.7103 | 3.6562 | 3.8341 | 4.4863 |
| (0.125, 0, 0.25) | 2.6475 | 2.6813 | 2.7102 | 3.8886 | 4.0749 | 4.5082 |
| (0.438, 0.375, 0.5) | 2.5588 | 2.6610 | 2.7101 | 3.6742 | 3.8284 | 4.4913 |
| (0.5, 0.375, 0.5) | 2.5516 | 2.6606 | 2.7101 | 3.6485 | 3.8282 | 4.4896 |
| (0.125, 0, −0.25) | 2.6456 | 2.6822 | 2.7098 | 3.8698 | 4.0894 | 4.5211 |
| (0.438, 0.5, −0.375) | 2.5591 | 2.6601 | 2.7097 | 3.6667 | 3.8285 | 4.4872 |
| (0.125, 0.25, 0) | 2.6426 | 2.6796 | 2.7095 | 3.8873 | 4.0882 | 4.5151 |
| (0.125, −0.25, 0.5) | 2.6463 | 2.6796 | 2.7094 | 3.9355 | 4.0459 | 4.4837 |
| (0, 0.25, 0) | 2.6514 | 2.6829 | 2.7093 | 3.9035 | 4.1557 | 4.5087 |
| (0.5, 0.5, 0.375) | 2.5512 | 2.6598 | 2.7093 | 3.6478 | 3.8261 | 4.4853 |
| (0, 0.25, 0.5) | 2.6543 | 2.6816 | 2.7092 | 3.9539 | 4.1214 | 4.4786 |
| (0.438, 0.5, 0.375) | 2.5573 | 2.6605 | 2.7091 | 3.6627 | 3.8301 | 4.4816 |
| (0.5, 0.375, −0.25) | 2.5547 | 2.6614 | 2.7090 | 3.6975 | 3.7989 | 4.4778 |
| (0.438, −0.375, 0.25) | 2.5607 | 2.6623 | 2.7087 | 3.7012 | 3.8055 | 4.4715 |
| (0.125, 0.5, −0.25) | 2.6487 | 2.6782 | 2.7086 | 3.9352 | 4.0677 | 4.4888 |
| (0.25, 0, 0.25) | 2.6196 | 2.6776 | 2.7085 | 3.8471 | 3.9261 | 4.5000 |
| (0.125, 0.25, 0.5) | 2.6495 | 2.6802 | 2.7084 | 3.9193 | 4.0794 | 4.4886 |
| (0.25, 0, −0.25) | 2.6198 | 2.6783 | 2.7084 | 3.8022 | 3.9723 | 4.5178 |
| (0.25, −0.25, 0.5) | 2.6201 | 2.6745 | 2.7083 | 3.8655 | 3.8931 | 4.4922 |
| (0, 0.5, 0.25) | 2.6538 | 2.6813 | 2.7081 | 3.9636 | 4.1355 | 4.4728 |
| (0.125, −0.25, 0) | 2.6462 | 2.6821 | 2.7079 | 3.8832 | 4.0930 | 4.4977 |
| (0.312, −0.25, 0.5) | 2.5992 | 2.6719 | 2.7075 | 3.7760 | 3.8687 | 4.4968 |
| (0.25, 0.25, 0) | 2.6158 | 2.6744 | 2.7074 | 3.8311 | 3.9572 | 4.5111 |
| (0.25, 0.25, 0.5) | 2.6238 | 2.6744 | 2.7071 | 3.8448 | 3.9446 | 4.5079 |
| (0.25, 0.5, −0.25) | 2.6234 | 2.6715 | 2.7071 | 3.8623 | 3.9157 | 4.5030 |
| (0.375, −0.125, 0.375) | 2.5772 | 2.6727 | 2.7069 | 3.7562 | 3.8240 | 4.4973 |
| (0.375, −0.25, 0.5) | 2.5770 | 2.6700 | 2.7068 | 3.7102 | 3.8482 | 4.5019 |
| (0.312, −0.375, −0.375) | 2.5997 | 2.6698 | 2.7067 | 3.7747 | 3.8712 | 4.5020 |
| (0.438, 0.125, −0.375) | 2.5610 | 2.6713 | 2.7066 | 3.7557 | 3.7972 | 4.5137 |
| (0.375, 0, −0.25) | 2.5754 | 2.6748 | 2.7065 | 3.7399 | 3.8732 | 4.5072 |
| (0.438, −0.125, 0.375) | 2.5601 | 2.6716 | 2.7065 | 3.7354 | 3.8018 | 4.5025 |
| (0.125, 0.5, 0.25) | 2.6465 | 2.6798 | 2.7064 | 3.9344 | 4.0736 | 4.4675 |
| (0.5, 0.125, −0.375) | 2.5539 | 2.6711 | 2.7064 | 3.7408 | 3.7884 | 4.5081 |
| (0.375, 0.25, 0.5) | 2.5774 | 2.6695 | 2.7062 | 3.7574 | 3.8303 | 4.5168 |
| (0.438, −0.25, 0.5) | 2.5594 | 2.6686 | 2.7062 | 3.6779 | 3.8321 | 4.5073 |
| (0.375, 0, 0.25) | 2.5710 | 2.6746 | 2.7061 | 3.7817 | 3.8256 | 4.4963 |
| (0.5, 0.25, 0.5) | 2.5526 | 2.6680 | 2.7060 | 3.6795 | 3.8214 | 4.5122 |
| (0.438, 0.25, 0.5) | 2.5592 | 2.6684 | 2.7059 | 3.7091 | 3.8186 | 4.5157 |
| (0.375, −0.375, −0.375) | 2.5750 | 2.6675 | 2.7058 | 3.7036 | 3.8505 | 4.5059 |
| (0.25, −0.25, 0) | 2.6198 | 2.6776 | 2.7055 | 3.8247 | 3.9432 | 4.4834 |
| (0.5, 0, 0.25) | 2.5482 | 2.6735 | 2.7054 | 3.7369 | 3.8200 | 4.5002 |
| (0.438, −0.375, −0.375) | 2.5552 | 2.6662 | 2.7051 | 3.6617 | 3.8383 | 4.5081 |
| (0.375, 0.5, −0.25) | 2.5783 | 2.6665 | 2.7050 | 3.7403 | 3.8303 | 4.5043 |
| (0.375, 0.25, 0) | 2.5712 | 2.6710 | 2.7046 | 3.7636 | 3.8584 | 4.5022 |
| (0.5, 0.375, 0.375) | 2.5473 | 2.6658 | 2.7046 | 3.6525 | 3.8333 | 4.5085 |
| (0.438, 0.375, 0.375) | 2.5541 | 2.6664 | 2.7043 | 3.6752 | 3.8350 | 4.5062 |
| (0.25, 0.5, 0.25) | 2.6196 | 2.6736 | 2.7042 | 3.8665 | 3.9104 | 4.4710 |
| (0.438, 0.5, −0.25) | 2.5594 | 2.6654 | 2.7041 | 3.6951 | 3.8167 | 4.5018 |
| (0.438, 0.375, −0.125) | 2.5598 | 2.6670 | 2.7035 | 3.7574 | 3.7828 | 4.4958 |
| (0.375, −0.25, 0) | 2.5732 | 2.6732 | 2.7033 | 3.7578 | 3.8295 | 4.4805 |
| (0.5, 0.5, 0.25) | 2.5514 | 2.6653 | 2.7033 | 3.6766 | 3.8140 | 4.4972 |
| (0.5, 0.25, 0) | 2.5471 | 2.6708 | 2.7030 | 3.7336 | 3.8117 | 4.4914 |
| (0.438, 0.5, 0.25) | 2.5571 | 2.6662 | 2.7030 | 3.6882 | 3.8203 | 4.4907 |
| (0.375, 0.5, 0.25) | 2.5744 | 2.6679 | 2.7029 | 3.7305 | 3.8347 | 4.4829 |
| (0.5, 0.375, −0.125) | 2.5530 | 2.6672 | 2.7028 | 3.7389 | 3.7750 | 4.4902 |
| (0.312, −0.125, 0.5) | 2.5998 | 2.6808 | 2.7012 | 3.7846 | 3.8765 | 4.5263 |
| (0.312, −0.25, −0.375) | 2.5974 | 2.6789 | 2.7005 | 3.7669 | 3.8849 | 4.5303 |
| (0.375, −0.125, 0.5) | 2.5775 | 2.6794 | 2.7002 | 3.7341 | 3.8469 | 4.5309 |
| (0.375, −0.25, −0.375) | 2.5736 | 2.6772 | 2.6995 | 3.7066 | 3.8608 | 4.5356 |
| (0.438, −0.125, 0.5) | 2.5598 | 2.6784 | 2.6995 | 3.7137 | 3.8221 | 4.5368 |
| (0, 0, 0.5) | 2.6544 | 2.6919 | 2.6994 | 3.9965 | 4.0357 | 4.5622 |
| (0.5, 0.125, 0.5) | 2.5528 | 2.6779 | 2.6992 | 3.7209 | 3.8049 | 4.5423 |
| (0.125, 0, 0.5) | 2.6480 | 2.6914 | 2.6987 | 3.9573 | 4.0056 | 4.5599 |
| (0.438, −0.25, −0.375) | 2.5548 | 2.6760 | 2.6987 | 3.6760 | 3.8441 | 4.5398 |
| (0.5, 0.25, 0.375) | 2.5470 | 2.6756 | 2.6982 | 3.6760 | 3.8345 | 4.5419 |
| (0.438, −0.375, −0.25) | 2.5540 | 2.6739 | 2.6971 | 3.6837 | 3.8328 | 4.5328 |
| (0, 0.5, 0) | 2.6520 | 2.6915 | 2.6966 | 4.0338 | 4.0407 | 4.5413 |
| (0.5, 0.375, 0.25) | 2.5451 | 2.6737 | 2.6963 | 3.6739 | 3.8293 | 4.5290 |
| (0.25, 0, 0.5) | 2.6220 | 2.6892 | 2.6962 | 3.8503 | 3.9278 | 4.5578 |
| (0.125, 0.5, 0) | 2.6451 | 2.6896 | 2.6958 | 3.9904 | 4.0016 | 4.5309 |
| (0.438, 0.5, −0.125) | 2.5589 | 2.6733 | 2.6957 | 3.7324 | 3.7951 | 4.5198 |
| (0.125, −0.25, −0.25) | 2.6473 | 2.6928 | 2.6956 | 3.9477 | 4.0206 | 4.5443 |
| (0, 0.25, 0.25) | 2.6534 | 2.6941 | 2.6955 | 3.9907 | 4.0601 | 4.5281 |
| (0.5, 0.5, 0.125) | 2.5514 | 2.6734 | 2.6948 | 3.7160 | 3.7915 | 4.5147 |
| (0.125, 0.25, 0.25) | 2.6479 | 2.6930 | 2.6942 | 3.9625 | 4.0187 | 4.5224 |
| (0.375, 0, 0.5) | 2.5774 | 2.6867 | 2.6937 | 3.7621 | 3.8374 | 4.5608 |
| (0.25, −0.25, −0.25) | 2.6196 | 2.6893 | 2.6934 | 3.8325 | 3.9338 | 4.5546 |
| (0.5, 0, 0.5) | 2.5528 | 2.6856 | 2.6928 | 3.7500 | 3.7864 | 4.5654 |
| (0.25, 0.5, 0) | 2.6194 | 2.6852 | 2.6923 | 3.8893 | 3.8962 | 4.5144 |
| (0.25, 0.25, 0.25) | 2.6189 | 2.6898 | 2.6908 | 3.8645 | 3.9261 | 4.5292 |
| (0.375, −0.25, −0.25) | 2.5689 | 2.6859 | 2.6906 | 3.7161 | 3.8637 | 4.5508 |
| (0.5, 0.25, 0.25) | 2.5396 | 2.6848 | 2.6888 | 3.6874 | 3.8403 | 4.5526 |
| (0.375, 0.5, 0) | 2.5759 | 2.6817 | 2.6887 | 3.7864 | 3.8019 | 4.5165 |
| (0.375, 0.25, 0.25) | 2.5659 | 2.6863 | 2.6886 | 3.7508 | 3.8557 | 4.5455 |
| (0.5, 0.5, 0) | 2.5512 | 2.6806 | 2.6874 | 3.7513 | 3.7631 | 4.5258 |

BoltzTraP2 returned 2.7169 eV for the valence band's top and 3.6374 eV for the conduction band's bottom. Their difference is a gap of 0.921 eV, against 0.931 eV in the run that relaxed the cell, which had rVV10 and other settings. A semilocal gap is too narrow, and a hybrid functional widens it by mixing in exact exchange. In separate runs in our DFT code, the dielectric-dependent hybrid of r²SCAN made this state's gap 2.036 eV wider than r²SCAN did, so for transport the two sides were moved that much further apart. That matters only for carriers that heat excites across it, and leaves the masses as they are.

A series can swing between its points, so 40 further k-points beside the edges were calculated and kept out of the fit:

| k | V1 calculated | V1 fitted | C1 calculated | C1 fitted |
| --- | --- | --- | --- | --- |
| (−0.005, 0.007, −0.018) | 2.7164 | 2.7165 | 3.8502 | 3.8500 |
| (0.014, −0.039, −0.013) | 2.7162 | 2.7162 | 3.8517 | 3.8508 |
| (−0.035, −0.024, 0.048) | 2.7164 | 2.7166 | 3.8501 | 3.8488 |
| (0.028, −0.102, 0.088) | 2.7163 | 2.7166 | 3.8574 | 3.8529 |
| (−0.005, 0.257, −0.268) | 2.7153 | 2.7153 | 3.8958 | 3.8960 |
| (0.014, 0.211, −0.263) | 2.7155 | 2.7155 | 3.8885 | 3.8887 |
| (−0.035, 0.226, −0.202) | 2.7154 | 2.7155 | 3.8833 | 3.8804 |
| (0.028, 0.148, −0.162) | 2.7162 | 2.7166 | 3.8666 | 3.8625 |
| (−0.005, −0.493, 0.482) | 2.7140 | 2.7140 | 3.9376 | 3.9374 |
| (0.014, 0.461, 0.487) | 2.7137 | 2.7138 | 3.9385 | 3.9379 |
| (−0.035, 0.476, −0.452) | 2.7138 | 2.7140 | 3.9348 | 3.9334 |
| (0.028, 0.398, −0.412) | 2.7143 | 2.7148 | 3.9276 | 3.9262 |
| (0.12, 0.007, −0.018) | 2.7163 | 2.7162 | 3.8397 | 3.8396 |
| (0.139, −0.039, −0.013) | 2.7157 | 2.7156 | 3.8369 | 3.8364 |
| (0.09, −0.024, 0.048) | 2.7163 | 2.7164 | 3.8473 | 3.8456 |
| (0.153, −0.102, 0.088) | 2.7156 | 2.7160 | 3.8428 | 3.8409 |
| (0.12, 0.257, −0.268) | 2.7155 | 2.7155 | 3.8746 | 3.8750 |
| (0.139, 0.211, −0.263) | 2.7154 | 2.7155 | 3.8619 | 3.8618 |
| (0.09, 0.226, −0.202) | 2.7158 | 2.7160 | 3.8727 | 3.8710 |
| (0.153, 0.148, −0.162) | 2.7160 | 2.7164 | 3.8416 | 3.8380 |
| (0.37, −0.493, 0.482) | 2.7117 | 2.7117 | 3.7105 | 3.7107 |
| (0.389, 0.461, 0.487) | 2.7113 | 2.7114 | 3.6965 | 3.6966 |
| (0.34, 0.476, −0.452) | 2.7121 | 2.7125 | 3.7525 | 3.7507 |
| (0.403, 0.398, −0.412) | 2.7120 | 2.7121 | 3.7048 | 3.7045 |
| (0.495, 0.257, 0.232) | 2.6878 | 2.6883 | 3.6899 | 3.6901 |
| (−0.486, 0.211, 0.237) | 2.6895 | 2.6892 | 3.6935 | 3.6929 |
| (0.465, 0.226, 0.298) | 2.6908 | 2.6902 | 3.6977 | 3.6978 |
| (−0.472, 0.148, 0.338) | 2.6907 | 2.6927 | 3.6985 | 3.7004 |
| (0.495, 0.257, 0.482) | 2.7053 | 2.7054 | 3.6773 | 3.6772 |
| (−0.486, 0.211, 0.487) | 2.7034 | 2.7036 | 3.6873 | 3.6873 |
| (0.465, 0.226, −0.452) | 2.7073 | 2.7073 | 3.7073 | 3.7081 |
| (−0.472, 0.148, −0.412) | 2.7057 | 2.7057 | 3.7209 | 3.7230 |
| (0.495, −0.493, 0.232) | 2.7026 | 2.7026 | 3.6823 | 3.6823 |
| (−0.486, 0.461, 0.237) | 2.7005 | 2.7008 | 3.6784 | 3.6775 |
| (0.465, 0.476, 0.298) | 2.7047 | 2.7047 | 3.6666 | 3.6665 |
| (−0.472, 0.398, 0.338) | 2.7038 | 2.7038 | 3.6564 | 3.6561 |
| (0.495, −0.493, 0.482) | 2.7114 | 2.7114 | 3.6376 | 3.6376 |
| (−0.486, 0.461, 0.487) | 2.7111 | 2.7112 | 3.6386 | 3.6386 |
| (0.465, 0.476, −0.452) | 2.7114 | 2.7114 | 3.6469 | 3.6468 |
| (−0.472, 0.398, −0.412) | 2.7115 | 2.7116 | 3.6527 | 3.6525 |

Over all the bands, weighted by how near each level is to its edge, the root mean square miss is 0.5 meV. The series doesn't overshoot the calculated edges.

### Valleys and band edges

A valley is a minimum of a band's distance from the gap. Minima with a barrier of under 15 meV between them count as one valley, which is placed at a point of symmetry if it holds one, and its depth is that of its lowest point. These lie within 0.3 eV of their edge. Copies are those that symmetry makes, less any that are joined in that way, and more copies or bands hold more carriers at the same energy.

| Carriers | k | Depth (eV) | Copies | Bands |
| --- | --- | --- | --- | --- |
| holes | (0, 0, 0) | 0.000 | 1 | 1 |
| holes | (0, 0, 0.5) | 0.023 | 1 | 1 |
| holes | (0, 0.5, 0.5) | 0.062 | 1 | 1 |
| holes | (0, 0, 0) | 0.067 | 1 | 1 |
| electrons | (0.5, 0.5, 0.5) | 0.000 | 1 | 1 |

The highest valence band is 0.03 eV wide among the calculated points, and the lowest conduction band 0.40 eV.

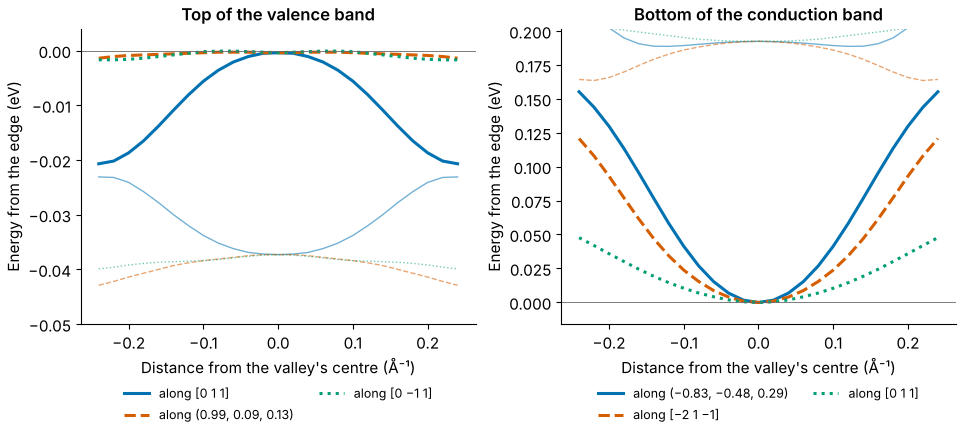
The interpolated bands of Tl2GaRhF6 (S1) near each edge, in r²SCAN, along the three principal axes of that side's conductivity. Thick lines are the band at the edge, and thin ones any of the next three that come into view. The two panels have their own scales.

The band at the holes' edge, in eV from that edge, through k = (0, 0, 0):

| Distance (Å⁻¹) | Along [0 1 1] | Along (0.99, 0.09, 0.13) | Along [0 −1 1] |
| --- | --- | --- | --- |
| −0.24 | −0.0207 | −0.0014 | −0.0017 |
| −0.22 | −0.0202 | −0.0011 | −0.0017 |
| −0.20 | −0.0187 | −0.0009 | −0.0016 |
| −0.18 | −0.0165 | −0.0008 | −0.0014 |
| −0.16 | −0.0138 | −0.0007 | −0.0011 |
| −0.14 | −0.0109 | −0.0006 | −0.0008 |
| −0.12 | −0.0081 | −0.0005 | −0.0005 |
| −0.10 | −0.0056 | −0.0004 | −0.0002 |
| −0.08 | −0.0036 | −0.0003 | −0.0001 |
| −0.06 | −0.0021 | −0.0003 | −0.0001 |
| −0.04 | −0.0011 | −0.0003 | −0.0002 |
| −0.02 | −0.0005 | −0.0004 | −0.0003 |
| 0.00 | −0.0004 | −0.0004 | −0.0004 |
| 0.02 | −0.0005 | −0.0004 | −0.0003 |
| 0.04 | −0.0011 | −0.0003 | −0.0002 |
| 0.06 | −0.0021 | −0.0003 | −0.0001 |
| 0.08 | −0.0036 | −0.0003 | −0.0001 |
| 0.10 | −0.0056 | −0.0004 | −0.0002 |
| 0.12 | −0.0081 | −0.0005 | −0.0005 |
| 0.14 | −0.0109 | −0.0006 | −0.0008 |
| 0.16 | −0.0138 | −0.0007 | −0.0011 |
| 0.18 | −0.0165 | −0.0008 | −0.0014 |
| 0.20 | −0.0187 | −0.0009 | −0.0016 |
| 0.22 | −0.0202 | −0.0011 | −0.0017 |
| 0.24 | −0.0207 | −0.0014 | −0.0017 |

Its rise is its mean move away from the gap at ±0.04 Å⁻¹, and a parabola has m/mₑ = 3.81 eV Å² × k² over that rise. These masses are the fitted series' at this one point, and the next section's average over all the warm carriers.

| Along | Rise (meV) | Mass (mₑ) |
| --- | --- | --- |
| [0 1 1] | 0.70 | 8.7 |
| (0.99, 0.09, 0.13) | −0.10 | flat |
| [0 −1 1] | −0.20 | flat |

The band at the electrons' edge, in eV from that edge, through k = (0.5, 0.5, 0.5):

| Distance (Å⁻¹) | Along (−0.83, −0.48, 0.29) | Along [−2 1 −1] | Along [0 1 1] |
| --- | --- | --- | --- |
| −0.24 | 0.1552 | 0.1207 | 0.0476 |
| −0.22 | 0.1438 | 0.1079 | 0.0418 |
| −0.20 | 0.1298 | 0.0930 | 0.0358 |
| −0.18 | 0.1134 | 0.0770 | 0.0300 |
| −0.16 | 0.0953 | 0.0613 | 0.0243 |
| −0.14 | 0.0765 | 0.0468 | 0.0191 |
| −0.12 | 0.0581 | 0.0342 | 0.0144 |
| −0.10 | 0.0413 | 0.0237 | 0.0103 |
| −0.08 | 0.0268 | 0.0153 | 0.0068 |
| −0.06 | 0.0152 | 0.0086 | 0.0040 |
| −0.04 | 0.0067 | 0.0038 | 0.0017 |
| −0.02 | 0.0015 | 0.0008 | 0.0003 |
| 0.00 | −0.0002 | −0.0002 | −0.0002 |
| 0.02 | 0.0015 | 0.0008 | 0.0003 |
| 0.04 | 0.0067 | 0.0038 | 0.0017 |
| 0.06 | 0.0152 | 0.0086 | 0.0040 |
| 0.08 | 0.0268 | 0.0153 | 0.0068 |
| 0.10 | 0.0413 | 0.0237 | 0.0103 |
| 0.12 | 0.0581 | 0.0342 | 0.0144 |
| 0.14 | 0.0765 | 0.0468 | 0.0191 |
| 0.16 | 0.0953 | 0.0613 | 0.0243 |
| 0.18 | 0.1134 | 0.0770 | 0.0300 |
| 0.20 | 0.1298 | 0.0930 | 0.0358 |
| 0.22 | 0.1438 | 0.1079 | 0.0418 |
| 0.24 | 0.1552 | 0.1207 | 0.0476 |

Its rises and masses are found in the same way.

| Along | Rise (meV) | Mass (mₑ) |
| --- | --- | --- |
| (−0.83, −0.48, 0.29) | 6.90 | 0.88 |
| [−2 1 −1] | 4.00 | 1.5 |
| [0 1 1] | 1.90 | 3.2 |

### Effective masses

The mass that counts for conduction averages over every valley and band that the carriers occupy. With one time τ between collisions, σ = ne²τ/m, so the calculated σ/τ and n give the tensor 1/m without any knowledge of τ.

For holes at 300 K, BoltzTraP2 returned these densities and conductivities, with σ/τ in 10¹⁶ S/(m s):

| Fermi level into the band (eV) | Holes per cm³ | xx | xy | xz | yy | yz | zz |
| --- | --- | --- | --- | --- | --- | --- | --- |
| −0.320 | 1.30×10¹⁶ | 0.0003 | −0.0001 | −0.0002 | 0.0005 | 0.0007 | 0.0010 |
| −0.300 | 2.81×10¹⁶ | 0.0007 | −0.0002 | −0.0003 | 0.0011 | 0.0014 | 0.0022 |
| −0.280 | 6.09×10¹⁶ | 0.0016 | −0.0005 | −0.0007 | 0.0024 | 0.0031 | 0.0047 |
| −0.260 | 1.32×10¹⁷ | 0.0034 | −0.0011 | −0.0016 | 0.0052 | 0.0068 | 0.0102 |
| −0.240 | 2.86×10¹⁷ | 0.0074 | −0.0024 | −0.0035 | 0.0113 | 0.0146 | 0.0222 |
| −0.220 | 6.20×10¹⁷ | 0.0159 | −0.0052 | −0.0075 | 0.0246 | 0.0318 | 0.0480 |
| −0.200 | 1.34×10¹⁸ | 0.0345 | −0.0114 | −0.0164 | 0.0532 | 0.0688 | 0.1041 |
| −0.180 | 2.91×10¹⁸ | 0.0749 | −0.0246 | −0.0354 | 0.1153 | 0.1491 | 0.2254 |
| −0.160 | 6.31×10¹⁸ | 0.1623 | −0.0533 | −0.0767 | 0.2496 | 0.3227 | 0.4881 |
| −0.140 | 1.37×10¹⁹ | 0.3516 | −0.1151 | −0.1659 | 0.5396 | 0.6978 | 1.0554 |
| −0.120 | 2.95×10¹⁹ | 0.7612 | −0.2482 | −0.3577 | 1.1634 | 1.5042 | 2.2752 |
| −0.100 | 6.36×10¹⁹ | 1.6459 | −0.5314 | −0.7661 | 2.4926 | 3.2219 | 4.8741 |

Between those rows, the 1.0×10¹⁷ holes per cm³ of a net doping of 10¹⁷ have this σ/τ, in the same unit:

```
    0.002571    -0.000845    -0.001218
   -0.000845     0.003961     0.005123
   -0.001218     0.005123     0.007747
```

Dividing by ne²/mₑ = 0.2818, also in that unit, gives 1/m in 1/mₑ:

```
    0.00912    -0.00300    -0.00432
   -0.00300     0.01406     0.01818
   -0.00432     0.01818     0.02749
```

Its principal masses are 24 along [0 1 1], over 30 along (0.99, 0.09, 0.13) and over 30 along [0 1 −1]. The conductivity mass of grains side by side is their harmonic mean, 59.2 mₑ, which says only that the band is flat and its carriers are localised. The Fermi level lies 0.267 eV from the edge, inside the gap, where one parabolic band of free electrons would hold 8.15×10¹⁴ per cm³. The density-of-states mass is therefore (1.00×10¹⁷/8.15×10¹⁴)^(2/3) = 24.7 mₑ.

With four different tenths of the k-points left out of the fit, though never the two at the edges, the conductivity mass is 59.12, 58.64, 58.87 and 61.56. Its largest change, 2.4 mₑ, is taken as the error from the sampling.

For electrons at 300 K, BoltzTraP2 returned these densities and conductivities, with σ/τ in 10¹⁶ S/(m s):

| Fermi level into the band (eV) | Electrons per cm³ | xx | xy | xz | yy | yz | zz |
| --- | --- | --- | --- | --- | --- | --- | --- |
| −0.227 | 1.16×10¹⁶ | 0.0237 | 0.0053 | −0.0017 | 0.0137 | −0.0072 | 0.0106 |
| −0.207 | 2.52×10¹⁶ | 0.0513 | 0.0114 | −0.0037 | 0.0297 | −0.0157 | 0.0231 |
| −0.187 | 5.46×10¹⁶ | 0.1111 | 0.0247 | −0.0079 | 0.0643 | −0.0340 | 0.0500 |
| −0.167 | 1.18×10¹⁷ | 0.2408 | 0.0535 | −0.0172 | 0.1393 | −0.0736 | 0.1083 |
| −0.147 | 2.56×10¹⁷ | 0.5216 | 0.1160 | −0.0372 | 0.3018 | −0.1594 | 0.2345 |
| −0.127 | 5.55×10¹⁷ | 1.1290 | 0.2509 | −0.0805 | 0.6531 | −0.3451 | 0.5074 |
| −0.107 | 1.20×10¹⁸ | 2.4400 | 0.5420 | −0.1739 | 1.4109 | −0.7457 | 1.0961 |
| −0.087 | 2.58×10¹⁸ | 5.2549 | 1.1660 | −0.3736 | 3.0358 | −1.6055 | 2.3581 |
| −0.067 | 5.54×10¹⁸ | 11.2357 | 2.4871 | −0.7950 | 6.4780 | −3.4305 | 5.0305 |
| −0.047 | 1.17×10¹⁹ | 23.6725 | 5.2134 | −1.6583 | 13.5911 | −7.2170 | 10.5484 |
| −0.027 | 2.42×10¹⁹ | 48.4952 | 10.5692 | −3.3290 | 27.6024 | −14.7363 | 21.4007 |
| −0.007 | 4.80×10¹⁹ | 94.7028 | 20.2231 | −6.2524 | 52.9954 | −28.5710 | 41.0130 |
| +0.013 | 9.00×10¹⁹ | 172.5510 | 35.4958 | −10.6247 | 93.5803 | −51.2509 | 72.2133 |

Between those rows, the 1.0×10¹⁷ electrons per cm³ of a net doping of 10¹⁷ have this σ/τ, in the same unit:

```
    0.2037     0.0453    -0.0145
    0.0453     0.1179    -0.0623
   -0.0145    -0.0623     0.0916
```

Dividing by ne²/mₑ = 0.2818, also in that unit, gives 1/m in 1/mₑ:

```
    0.723     0.161    -0.052
    0.161     0.418    -0.221
   -0.052    -0.221     0.325
```

Its principal masses are 1.2 along (0.83, 0.48, −0.29), 2.0 along [2 −1 1] and 7.2 along [0 1 1]. The conductivity mass of grains side by side is their harmonic mean, 2.05 mₑ. The Fermi level lies 0.171 eV from the edge, inside the gap, where one parabolic band of free electrons would hold 3.38×10¹⁶ per cm³. The density-of-states mass is therefore (1.00×10¹⁷/3.38×10¹⁶)^(2/3) = 2.06 mₑ.

With four different tenths of the k-points left out of the fit, though never the two at the edges, the conductivity mass is 2.053, 2.041, 2.049 and 2.046. Its largest change, 0.0062 mₑ, is taken as the error from the sampling. BoltzTraP2's four fits and sums, for both carriers, took 11 s on 4 CPUs (AMD EPYC).

Hotter carriers reach further from the edge, where a band is no longer a parabola and other valleys begin:

| Carriers | T (K) | Lightest | Middle | Heaviest | Conductivity mass | Density-of-states mass |
| --- | --- | --- | --- | --- | --- | --- |
| holes | 300 | 24.4 | over 30 | over 30 | over 30 | 24.7 |
| holes | 600 | over 30 | over 30 | over 30 | over 30 | 17.2 |
| holes | 900 | over 30 | over 30 | over 30 | over 30 | 13.5 |
| electrons | 300 | 1.20 | 2.02 | 7.21 | 2.05 | 2.06 |
| electrons | 600 | 1.90 | 3.61 | 13.7 | 3.43 | 2.53 |
| electrons | 900 | 2.56 | 5.86 | 16.5 | 4.82 | 2.76 |

### Polarons

A carrier in a polar crystal polarises the ions round it, and drags that cloud along. The coupling comes from the gap between the electronic permittivity ε∞ and the static one ε₀, which were calculated with the infrared response:

```
    5.706     0.198    -0.041
    0.198     3.616    -0.244
   -0.041    -0.244     3.541
```

```
   16.240     0.213    -0.998
    0.213    12.632    -2.610
   -0.998    -2.610    14.034
```

For long waves along x, y and z the longitudinal modes are the zeros of ε(ω), and each contributes a part of 1/ε∞ − 1/ε₀, here divided by three for the mean over the directions. The strongest are:

| Wave along | Energy (meV) | Frequency (THz) | Part of 1/ε∞ − 1/ε₀ |
| --- | --- | --- | --- |
| z | 66.0 | 15.97 | 0.0132 |
| x | 40.8 | 9.87 | 0.0082 |
| z | 13.0 | 3.13 | 0.0078 |
| z | 39.2 | 9.47 | 0.0068 |
| z | 36.9 | 8.91 | 0.0068 |
| y | 36.4 | 8.79 | 0.0065 |
| x | 16.7 | 4.03 | 0.0059 |
| y | 69.2 | 16.72 | 0.0056 |
| z | 15.0 | 3.63 | 0.0040 |
| y | 38.3 | 9.25 | 0.0038 |
| y | 62.8 | 15.19 | 0.0035 |
| y | 64.3 | 15.54 | 0.0034 |
| y | 14.0 | 3.39 | 0.0033 |
| z | 6.9 | 1.67 | 0.0032 |
| z | 60.9 | 14.72 | 0.0026 |
| y | 17.8 | 4.30 | 0.0025 |
| y | 47.5 | 11.48 | 0.0023 |
| y | 14.9 | 3.61 | 0.0023 |
| x | 9.7 | 2.35 | 0.0022 |
| y | 7.7 | 1.86 | 0.0022 |
| y | 67.5 | 16.32 | 0.0021 |
| x | 17.6 | 4.25 | 0.0021 |
| z | 67.2 | 16.26 | 0.0020 |
| y | 46.5 | 11.25 | 0.0020 |
| y | 9.0 | 2.17 | 0.0020 |
| z | 38.1 | 9.21 | 0.0019 |
| z | 10.8 | 2.61 | 0.0018 |
| y | 60.6 | 14.66 | 0.0018 |
| z | 3.2 | 0.77 | 0.0018 |
| y | 9.7 | 2.34 | 0.0017 |

All of them add up to 0.1741. They are replaced by the one phonon that a slow carrier would absorb as often, which is 22.9 meV at 300 K.

The holes have a mass over 30, so they are localised already, and the models of a polaron and a hydrogen-like dopant don't apply to them.

For electrons, with their conductivity mass at 300 K, Fröhlich's coupling is α = (1/ε∞ − 1/ε₀) √(m Ry/ħω) = 0.1741 × √(2.05 × 13.606/0.0229) = 6.07. Feynman's model ties the carrier by a spring to a second particle that stands for the cloud, and chooses its two frequencies v and w, in units of ω, to make the energy least. At 0 K they are 4.73 and 1.85, which binds the polaron by 156 meV. At 300 K the free energy is least for 11.81 and 5.39. The length √(ħ/mω) is 12.8 Å, so the radius is 12.8 × √(3v/(2(v² − w²))) = 5.1 Å. That is only a few atoms, so the continuum is marginal. The mass rises by a factor of about (v/w)² = 4.80, and Hellwarth and Biaggio's formula gives a mobility of 0.83 cm²/(V s).

| Carriers | T (K) | Phonon (meV) | α | v | w | Radius (Å) | Mobility (cm²/(V s)) |
| --- | --- | --- | --- | --- | --- | --- | --- |
| electrons | 300 | 22.9 | 6.07 | 11.81 | 5.39 | 5.1 | 0.83 |
| electrons | 600 | 23.4 | 6.01 | 19.40 | 11.61 | 4.4 | none |
| electrons | 900 | 23.3 | 6.02 | 27.32 | 18.25 | 4.0 | none |

The model takes one round, parabolic band, with its mass at 300 K in every row, and one phonon, and leaves out the short-range pull of the lattice, which can trap a carrier even where the radius is large. Unlike the Boltzmann solver below, it allows for a collision that only deflects a carrier slightly, and doesn't follow hot carriers into other parts of the bands.

### Deformation potentials

A sound wave scatters a carrier by moving its level. So the cell was stretched and sheared by 1% in each of the six ways, which takes 6 distinct runs, and every level was followed on a 4×3×3 mesh, without spin–orbit coupling. The atoms shift with each strain, as they would in a sound wave, by the linear response of the potential PET-MAD, at most 0.031 Å here. Without rVV10 the cell isn't quite at rest, so a strain can lower the energy. A periodic cell has no vacuum to measure from, so levels are measured from the mean electrostatic potential at the atoms' cores. The table has the highest valence and lowest conduction levels on that mesh.

For the unstrained cell VASP printed:

```
       N       E                     dE             d eps       ncg     rms          rms(c)
DAV:   1    -0.722363679255E+03   -0.72236E+03   -0.80962E+00 12216   0.204E+01    0.452E+00
DAV:   2    -0.722217594144E+03    0.14609E+00   -0.24843E+00 12984   0.129E+01    0.410E+00
DAV:   3    -0.722157377660E+03    0.60216E-01   -0.58906E-01 15736   0.513E+00    0.289E+00
DAV:   4    -0.722137472273E+03    0.19905E-01   -0.11800E-01 16512   0.197E+00    0.239E+00
DAV:   5    -0.722138134588E+03   -0.66232E-03   -0.29535E-02 16216   0.804E-01    0.192E+00
DAV:   6    -0.722135263365E+03    0.28712E-02   -0.20793E-02 16592   0.846E-01    0.343E-01
DAV:   7    -0.722135013303E+03    0.25006E-03   -0.85410E-03 14992   0.590E-01    0.211E-01
DAV:   8    -0.722135075191E+03   -0.61889E-04   -0.24469E-03 14296   0.269E-01    0.271E-01
DAV:   9    -0.722134542236E+03    0.53295E-03   -0.80396E-04 10632   0.174E-01    0.857E-02
DAV:  10    -0.722134503607E+03    0.38630E-04   -0.28583E-04  8192   0.989E-02    0.589E-02
DAV:  11    -0.722134371347E+03    0.13226E-03   -0.11124E-04  7368   0.613E-02    0.202E-02
DAV:  12    -0.722134438185E+03   -0.66838E-04   -0.48980E-05  6848   0.566E-02    0.101E-02
DAV:  13    -0.722134428934E+03    0.92504E-05   -0.36166E-05  6728   0.369E-02    0.407E-03
DAV:  14    -0.722134439421E+03   -0.10486E-04   -0.27683E-05  6424   0.373E-02    0.405E-03
DAV:  15    -0.722134437386E+03    0.20343E-05   -0.24812E-05  6384   0.272E-02
   1 F= -.72213444E+03 E0= -.72213444E+03  d E =-.228801E-34
```

Its potentials at the cores, in eV, are F −120.4078, F −120.4078, F −119.8228, F −119.8226, F −120.6781, F −120.6780, F −119.2985, F −119.2985, F −119.5906, F −119.5906, F −119.6947, F −119.6947, F −120.4402, F −120.4403, F −120.0853, F −120.0853, F −120.2281, F −120.2283, F −119.3037, F −119.3037, F −119.6538, F −119.6538, F −119.4622, F −119.4621, Ga −118.2570, Ga −117.9724, Ga −118.4134, Ga −117.9848, Rh −101.9193, Rh −101.9191, Rh −101.7098, Rh −101.7099, Tl −55.7826, Tl −55.7825, Tl −55.5648, Tl −55.8204, Tl −55.5985, Tl −55.5985, Tl −55.5648 and Tl −55.8202. A shift in the table is the change in a level less the change in their mean.

| Strain | Energy change (meV) | Core potential (eV) | Valence top (eV) | Conduction bottom (eV) | Top's shift (meV) | Bottom's shift (meV) |
| --- | --- | --- | --- | --- | --- | --- |
| none | 0.0 | −105.0687 | 2.7167 | 3.6632 | 0.0 | 0.0 |
| +xx | −36.1 | −105.1410 | 2.6335 | 3.5624 | −10.9 | −28.5 |
| +yy | −40.2 | −105.1389 | 2.6152 | 3.5447 | −31.3 | −48.3 |
| +zz | −30.2 | −105.1386 | 2.6214 | 3.5492 | −25.4 | −44.1 |
| +yz | 5.9 | −105.0685 | 2.7222 | 3.6797 | +5.2 | +16.2 |
| +xz | 7.1 | −105.0670 | 2.7154 | 3.6688 | −3.0 | +3.9 |
| +xy | 6.1 | −105.0680 | 2.7179 | 3.6539 | +0.5 | −10.0 |

A deformation potential is the size of a level's shift over the strain. AMSET takes each level's own. To sum them up, each level counts by exp(−ΔE/30 meV), where ΔE is its distance from the edge. These levels have 35% of the weight at the holes' edge, with their potentials in eV:

| Level | k | ΔE (meV) | Weight | xx | yy | zz | yz | xz | xy |
| --- | --- | --- | --- | --- | --- | --- | --- | --- | --- |
| V1 | (0, 0, 0) | 0 | 0.026 | 1.09 | 3.13 | 2.54 | 0.52 | 0.30 | 0.05 |
| V1 | (0, 0.333, −0.333) | 2 | 0.024 | 1.08 | 3.16 | 2.51 | 0.51 | 0.29 | 0.06 |
| V1 | (0, −0.333, 0.333) | 2 | 0.024 | 1.08 | 3.16 | 2.51 | 0.51 | 0.29 | 0.06 |
| V1 | (0.25, 0, 0) | 2 | 0.024 | 1.09 | 3.15 | 2.56 | 0.50 | 0.30 | 0.07 |
| V1 | (−0.25, 0, 0) | 2 | 0.024 | 1.09 | 3.15 | 2.56 | 0.50 | 0.30 | 0.07 |
| V1 | (0.25, 0.333, −0.333) | 3 | 0.024 | 1.03 | 3.13 | 2.56 | 0.52 | 0.34 | 0.08 |
| V1 | (−0.25, −0.333, 0.333) | 3 | 0.024 | 1.03 | 3.13 | 2.56 | 0.52 | 0.34 | 0.08 |
| V1 | (0.25, −0.333, 0.333) | 4 | 0.023 | 1.06 | 3.17 | 2.52 | 0.49 | 0.29 | 0.08 |
| V1 | (−0.25, 0.333, −0.333) | 4 | 0.023 | 1.06 | 3.17 | 2.52 | 0.49 | 0.29 | 0.08 |
| V1 | (0.5, 0, 0) | 5 | 0.022 | 1.06 | 3.16 | 2.58 | 0.47 | 0.31 | 0.06 |
| V1 | (0.5, 0.333, −0.333) | 5 | 0.022 | 1.01 | 3.13 | 2.57 | 0.50 | 0.35 | 0.08 |
| V1 | (0.5, −0.333, 0.333) | 5 | 0.022 | 1.01 | 3.13 | 2.57 | 0.50 | 0.35 | 0.08 |
| V1 | (0, 0, 0.333) | 10 | 0.018 | 1.14 | 3.14 | 2.50 | 0.56 | 0.29 | 0.04 |
| V1 | (0, 0, −0.333) | 10 | 0.018 | 1.14 | 3.14 | 2.50 | 0.56 | 0.29 | 0.04 |
| V1 | (0, 0.333, 0) | 12 | 0.017 | 1.13 | 3.12 | 2.48 | 0.58 | 0.26 | 0.04 |
| V1 | (0, −0.333, 0) | 12 | 0.017 | 1.13 | 3.12 | 2.48 | 0.58 | 0.26 | 0.04 |

The mean over all the levels is:

```
    1.19     0.09     0.28
    0.09     3.13     0.60
    0.28     0.60     2.48
```

These levels have 98% of the weight at the electrons' edge, with their potentials in eV:

| Level | k | ΔE (meV) | Weight | xx | yy | zz | yz | xz | xy |
| --- | --- | --- | --- | --- | --- | --- | --- | --- | --- |
| C1 | (0.5, 0.333, 0.333) | 0 | 0.283 | 2.85 | 4.83 | 4.41 | 1.62 | 0.39 | 1.00 |
| C1 | (0.5, −0.333, −0.333) | 0 | 0.283 | 2.85 | 4.83 | 4.41 | 1.62 | 0.39 | 1.00 |
| C1 | (0.5, 0.333, −0.333) | 21 | 0.139 | 2.91 | 4.81 | 4.37 | 1.63 | 0.44 | 1.07 |
| C1 | (0.5, −0.333, 0.333) | 21 | 0.139 | 2.91 | 4.81 | 4.37 | 1.63 | 0.44 | 1.07 |
| C1 | (0.5, 0, 0) | 68 | 0.029 | 2.90 | 5.17 | 4.84 | 1.37 | 0.49 | 1.14 |
| C1 | (0.5, 0.333, 0) | 75 | 0.024 | 2.93 | 5.02 | 4.80 | 1.45 | 0.46 | 1.15 |
| C1 | (0.5, −0.333, 0) | 75 | 0.024 | 2.93 | 5.02 | 4.80 | 1.45 | 0.46 | 1.15 |
| C1 | (0.5, 0, 0.333) | 79 | 0.021 | 2.96 | 5.10 | 4.67 | 1.33 | 0.54 | 1.23 |
| C1 | (0.5, 0, −0.333) | 79 | 0.021 | 2.96 | 5.10 | 4.67 | 1.33 | 0.54 | 1.23 |
| C2 | (0.5, 0.333, 0) | 129 | 0.004 | 3.02 | 5.04 | 4.81 | 1.64 | 0.53 | 1.23 |
| C2 | (0.5, −0.333, 0) | 129 | 0.004 | 3.02 | 5.04 | 4.81 | 1.64 | 0.53 | 1.23 |
| C1 | (0.25, 0, 0) | 137 | 0.003 | 3.32 | 4.58 | 4.87 | 0.09 | 0.55 | 0.99 |
| C1 | (−0.25, 0, 0) | 137 | 0.003 | 3.32 | 4.58 | 4.87 | 0.09 | 0.55 | 0.99 |
| C2 | (0.5, 0, 0.333) | 142 | 0.002 | 3.03 | 5.30 | 4.71 | 1.75 | 0.56 | 1.35 |
| C2 | (0.5, 0, −0.333) | 142 | 0.002 | 3.03 | 5.30 | 4.71 | 1.75 | 0.56 | 1.35 |
| C2 | (0.5, 0.333, −0.333) | 144 | 0.002 | 2.96 | 5.19 | 4.97 | 1.33 | 0.59 | 1.31 |

The mean over all the levels is:

```
    2.89     1.05     0.42
    1.05     4.86     1.57
    0.42     1.57     4.46
```

### Mobility from the Boltzmann equation

AMSET 0.6.0 sums each state's rate of scattering into all the others, weighted by the overlaps of their orbitals (from the strained runs' mesh, without spin–orbit coupling), and then solves the Boltzmann equation with each state's own time. It counts polar optical phonons, from the permittivities and the one effective phonon above; sound waves, from the deformation potentials and the elastic constants; and ionised dopants, screened by the carriers. The carriers aren't allowed to screen the phonons' fields. To shorten its table of energies, AMSET is given a gap of 25 kT at most, which shows in the Fermi levels that it prints and lets heat excite too many carriers. That can spoil the conductivity and the Seebeck coefficient of the lightest doping, of which only the mobility is used. The elastic constants from the calculation of the elasticity, in GPa, were:

```
   70.5    33.3    35.0    -0.7     1.2     3.6
   33.3    70.0    52.9    -0.9     2.1    -0.7
   35.0    52.9    94.1    12.6    -1.3    -0.8
   -0.7    -0.9    12.6    31.1    -0.8    -1.1
    1.2     2.1    -1.3    -0.8    18.3     0.7
    3.6    -0.7    -0.8    -1.1     0.7    16.7
```

For electrons at 300 K the rates were summed on a 25×15×13 mesh. Its first doping is so light that it stands for the pure crystal, and a negative one means electrons. AMSET printed:

```
DOS parameters:
  ├── emin: -0.03 eV
  ├── emax: 1.20 eV
  ├── dos weight: 2
  └── n points: 286
Generating tetrahedral DOS:
  └── time: 0.1601 s
Intrinsic DOS Fermi level: 0.3231 eV
Calculated Fermi levels:
  conc [cm⁻³]    temp [K]    E_fermi [eV]
-------------  ----------  --------------
    -1.00e+15         300          0.3750
    -3.00e+17         300          0.5036
    -1.00e+18         300          0.5348
    -3.00e+18         300          0.5634
    -1.00e+19         300          0.5952
    -3.00e+19         300          0.6254
    -1.00e+20         300          0.6626
    -3.00e+20         300          0.7048
    -1.00e+21         300          0.7708
Calculated Fermi–Dirac cut-offs:
  ├── min: -0.039 eV
  └── max: 1.006 eV
Scattering mechanisms to be calculated: ADP, IMP, POP
Initializing deformation potential interpolator
Inverse screening length (β) and impurity concentration (Nᵢᵢ):
  conc [cm⁻³]    temp [K]    β² [a₀⁻²]    Nᵢᵢ [cm⁻³]
-------------  ----------  -----------  ------------
    -1.00e+15         300     4.32e-07      1.00e+15
    -3.00e+17         300     4.11e-05      3.00e+17
    -1.00e+18         300     1.37e-04      1.00e+18
    -3.00e+18         300     4.07e-04      3.00e+18
    -1.00e+19         300     1.32e-03      1.00e+19
    -3.00e+19         300     3.72e-03      3.00e+19
    -1.00e+20         300     1.05e-02      1.00e+20
    -3.00e+20         300     2.41e-02      3.00e+20
    -1.00e+21         300     5.08e-02      1.00e+21
Initializing POP scattering
  ├── average N_po: 0.7018
  ├── ω_po: 34.79 2π THz
  └── ħω: 0.0229 eV
Forking 16 processes to calculate scattering
  └── time: 1.1121 s
Scattering information:
  └── # ir k-points: 2438
Calculating rates for spin-up band 1
  ├── # k-points within Fermi–Dirac cut-offs: 4875
  └── time: 222.7906 s
Calculating rates for spin-up band 2
  ├── # k-points within Fermi–Dirac cut-offs: 4875
  └── time: 625.0083 s
Calculating rates for spin-up band 3
  ├── # k-points within Fermi–Dirac cut-offs: 3596
  └── time: 381.4993 s
Interpolating missing scattering rates
  └── time: 0.1058 s
Filling scattering rates [s⁻¹] outside FD cutoffs with:
  conc [cm⁻³]    temp [K]       ADP       IMP       POP
-------------  ----------  --------  --------  --------
    -1.00e+15         300  1.55e+14  1.95e+11  5.56e+14
    -3.00e+17         300  1.55e+14  6.50e+12  5.56e+14
    -1.00e+18         300  1.55e+14  1.23e+13  5.56e+14
    -3.00e+18         300  1.55e+14  2.21e+13  5.56e+14
    -1.00e+19         300  1.55e+14  4.04e+13  5.56e+14
    -3.00e+19         300  1.55e+14  6.49e+13  5.56e+14
    -1.00e+20         300  1.55e+14  1.01e+14  5.55e+14
    -3.00e+20         300  1.55e+14  1.44e+14  5.54e+14
    -1.00e+21         300  1.55e+14  2.19e+14  5.50e+14
Calculating conductivity, Seebeck, and electronic thermal conductivity
  └── time: 0.2403 s
Calculating overall mobility
  └── time: 0.0869 s
Average conductivity (σ), Seebeck (S) and mobility (μ) results:
  conc [cm⁻³]    temp [K]    σ [S/m]    S [µV/K]    μ [cm²/Vs]
-------------  ----------  ---------  ----------  ------------
    -1.00e+15         300   5.40e-02   -9.69e+02           1.6
    -3.00e+17         300   7.58e+00   -6.28e+02           1.6
    -1.00e+18         300   2.49e+01   -5.25e+02           1.6
    -3.00e+18         300   7.28e+01   -4.32e+02           1.5
    -1.00e+19         300   2.32e+02   -3.31e+02           1.4
    -3.00e+19         300   6.41e+02   -2.41e+02           1.3
    -1.00e+20         300   1.76e+03   -1.49e+02           1.1
    -3.00e+20         300   3.64e+03   -7.81e+01           0.8
    -1.00e+21         300   6.10e+03   -5.12e+01           0.4
```

Without the dopants' scattering, the mobility that it returned for the pure crystal is, in cm²/(V s):

```
    2.38     0.56    -0.19
    0.56     1.37    -0.70
   -0.19    -0.70     1.07
```

Its mean is 1.61, and a coarser mesh of 19×11×11 gives 1.64. Single entries are less sure, and any that symmetry forbids come from the mesh. By how much the mobility falls as each cause's rates rise, the scattering is 93% by polar optical phonons and 7% by sound waves' deformation of the bands. With a mass of 2.05 mₑ the time between collisions is τ = μm/e = 1.9 fs. The thermal speed √(3kT/m) is 0.82 Å/fs, so the free path is 1.5 Å. That is no more than an atomic spacing, so the Boltzmann equation has failed here, and the value shows only that the mobility is low. AMSET's two meshes together took 1725 s on 16 CPUs (AMD EPYC).

| Electrons per cm³ | Fermi level into the band (eV) | μ xx | μ yy | μ zz | Mean μ | Mean without the dopants' scattering |
| --- | --- | --- | --- | --- | --- | --- |
| 3×10¹⁷ | −0.143 | 2.34 | 1.34 | 1.05 | 1.58 | 1.60 |
| 10¹⁸ | −0.112 | 2.30 | 1.32 | 1.03 | 1.55 | 1.60 |
| 3×10¹⁸ | −0.083 | 2.25 | 1.29 | 1.01 | 1.52 | 1.59 |
| 10¹⁹ | −0.051 | 2.16 | 1.22 | 0.958 | 1.45 | 1.54 |
| 3×10¹⁹ | −0.021 | 2.00 | 1.12 | 0.876 | 1.33 | 1.43 |
| 10²⁰ | +0.016 | 1.70 | 0.895 | 0.700 | 1.10 | 1.18 |
| 3×10²⁰ | +0.059 | 1.28 | 0.559 | 0.437 | 0.758 | 0.819 |
| 10²¹ | +0.124 | 0.802 | 0.189 | 0.151 | 0.380 | 0.421 |

For electrons at 600 K the rates were summed on a 21×11×11 mesh. Its first doping is so light that it stands for the pure crystal, and a negative one means electrons. AMSET printed:

```
Average conductivity (σ), Seebeck (S) and mobility (μ) results:
  conc [cm⁻³]    temp [K]    σ [S/m]    S [µV/K]    μ [cm²/Vs]
-------------  ----------  ---------  ----------  ------------
    -1.00e+15         600   2.25e-02   -9.88e+02           0.3
    -3.00e+17         600   1.62e+00   -7.49e+02           0.3
    -1.00e+18         600   5.37e+00   -6.45e+02           0.3
    -3.00e+18         600   1.60e+01   -5.51e+02           0.3
    -1.00e+19         600   5.23e+01   -4.48e+02           0.3
    -3.00e+19         600   1.52e+02   -3.56e+02           0.3
    -1.00e+20         600   4.68e+02   -2.57e+02           0.3
    -3.00e+20         600   1.19e+03   -1.76e+02           0.2
    -1.00e+21         600   2.70e+03   -1.08e+02           0.2
```

Without the dopants' scattering, the mobility that it returned for the pure crystal is, in cm²/(V s):

```
    0.58     0.09    -0.02
    0.09     0.24    -0.13
   -0.02    -0.13     0.19
```

Its mean is 0.339, and a coarser mesh of 15×9×9 gives 0.347. By how much the mobility falls as each cause's rates rise, the scattering is 91% by polar optical phonons and 9% by sound waves' deformation of the bands. With a mass of 3.43 mₑ the time between collisions is τ = μm/e = 0.66 fs. The thermal speed √(3kT/m) is 0.89 Å/fs, so the free path is 0.59 Å. That is no more than an atomic spacing, so the Boltzmann equation has failed here, and the value shows only that the mobility is low. AMSET's two meshes together took 532 s on 16 CPUs (AMD EPYC).

| Electrons per cm³ | Fermi level into the band (eV) | μ xx | μ yy | μ zz | Mean μ | Mean without the dopants' scattering |
| --- | --- | --- | --- | --- | --- | --- |
| 3×10¹⁷ | −0.357 | 0.579 | 0.242 | 0.190 | 0.337 | 0.339 |
| 10¹⁸ | −0.295 | 0.577 | 0.240 | 0.189 | 0.335 | 0.339 |
| 3×10¹⁸ | −0.238 | 0.573 | 0.237 | 0.187 | 0.332 | 0.338 |
| 10¹⁹ | −0.176 | 0.564 | 0.232 | 0.183 | 0.326 | 0.336 |
| 3×10¹⁹ | −0.118 | 0.550 | 0.223 | 0.176 | 0.316 | 0.329 |
| 10²⁰ | −0.053 | 0.517 | 0.201 | 0.159 | 0.292 | 0.306 |
| 3×10²⁰ | +0.013 | 0.454 | 0.158 | 0.127 | 0.247 | 0.260 |
| 10²¹ | +0.101 | 0.341 | 0.0889 | 0.0755 | 0.168 | 0.179 |

For electrons at 900 K the rates were summed on a 21×11×11 mesh. Its first doping is so light that it stands for the pure crystal, and a negative one means electrons. AMSET printed:

```
Average conductivity (σ), Seebeck (S) and mobility (μ) results:
  conc [cm⁻³]    temp [K]    σ [S/m]    S [µV/K]    μ [cm²/Vs]
-------------  ----------  ---------  ----------  ------------
    -1.00e+15         900   1.40e-02   -1.03e+03           0.1
    -3.00e+17         900   7.07e-01   -8.11e+02           0.1
    -1.00e+18         900   2.35e+00   -7.08e+02           0.1
    -3.00e+18         900   7.01e+00   -6.13e+02           0.1
    -1.00e+19         900   2.31e+01   -5.10e+02           0.1
    -3.00e+19         900   6.81e+01   -4.16e+02           0.1
    -1.00e+20         900   2.17e+02   -3.15e+02           0.1
    -3.00e+20         900   5.92e+02   -2.25e+02           0.1
    -1.00e+21         900   1.55e+03   -1.33e+02           0.1
```

Without the dopants' scattering, the mobility that it returned for the pure crystal is, in cm²/(V s):

```
    0.27     0.03    -0.01
    0.03     0.09    -0.04
   -0.01    -0.04     0.08
```

Its mean is 0.148, and a coarser mesh of 15×9×9 gives 0.149. By how much the mobility falls as each cause's rates rise, the scattering is 91% by polar optical phonons and 9% by sound waves' deformation of the bands. With a mass of 4.82 mₑ the time between collisions is τ = μm/e = 0.40 fs. The thermal speed √(3kT/m) is 0.92 Å/fs, so the free path is 0.37 Å. That is no more than an atomic spacing, so the Boltzmann equation has failed here, and the value shows only that the mobility is low. AMSET's two meshes together took 573 s on 16 CPUs (AMD EPYC).

| Electrons per cm³ | Fermi level into the band (eV) | μ xx | μ yy | μ zz | Mean μ | Mean without the dopants' scattering |
| --- | --- | --- | --- | --- | --- | --- |
| 3×10¹⁷ | −0.591 | 0.274 | 0.0914 | 0.0759 | 0.147 | 0.148 |
| 10¹⁸ | −0.498 | 0.273 | 0.0910 | 0.0756 | 0.147 | 0.148 |
| 3×10¹⁸ | −0.412 | 0.272 | 0.0904 | 0.0751 | 0.146 | 0.147 |
| 10¹⁹ | −0.319 | 0.270 | 0.0891 | 0.0741 | 0.144 | 0.147 |
| 3×10¹⁹ | −0.233 | 0.266 | 0.0868 | 0.0724 | 0.142 | 0.145 |
| 10²⁰ | −0.137 | 0.257 | 0.0815 | 0.0684 | 0.136 | 0.140 |
| 3×10²⁰ | −0.045 | 0.238 | 0.0709 | 0.0606 | 0.123 | 0.129 |
| 10²¹ | +0.072 | 0.197 | 0.0492 | 0.0449 | 0.0970 | 0.102 |

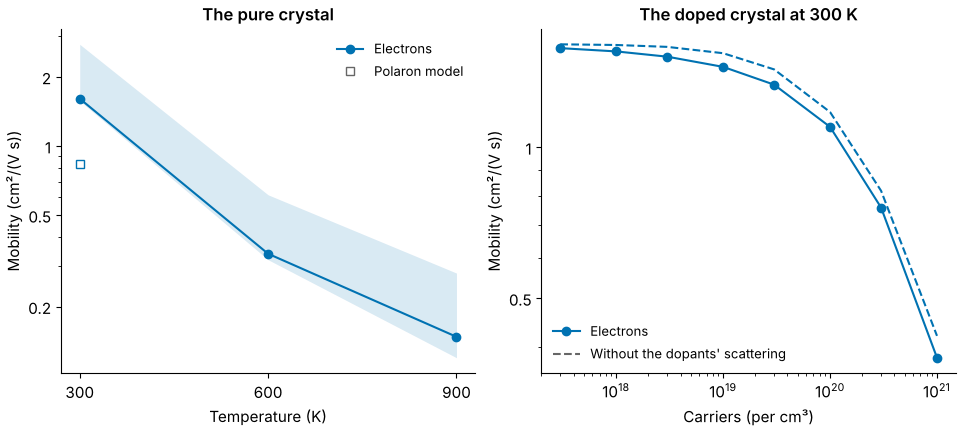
The mobility of electrons in Tl2GaRhF6 (S1), from the Boltzmann equation with calculated scattering rates. Lines are means over the three directions, and the shading on the left runs from the worst direction to the best, leaving out any along which the mass is over 3 at 300 K. Open squares are the polaron model's values, which count polar phonons alone and keep the mass at 300 K. On the right each carrier comes from one singly charged dopant. The free path is too short for the Boltzmann equation for electrons at 300, 600 and 900 K.

### Rates of scattering

A carrier can emit a polar phonon only once it has that much energy, so that rate steps up there. Dopants scatter slow carriers most.

At 300 K AMSET returned these rates for electrons, per ps, averaged over the states in each range of energy. The dopants' are for 10¹⁹ per cm³.

| Energy from the edge (eV) | States | Deformation | Dopants | Polar phonons |
| --- | --- | --- | --- | --- |
| 0.005 | 22 | 9.08 | 63.8 | 268 |
| 0.015 | 28 | 16.6 | 48.5 | 259 |
| 0.024 | 44 | 24.8 | 31.5 | 327 |
| 0.034 | 46 | 32.6 | 22.6 | 522 |
| 0.044 | 76 | 38.6 | 19.0 | 591 |
| 0.054 | 60 | 44.8 | 15.3 | 614 |
| 0.063 | 86 | 60.3 | 17.5 | 681 |
| 0.073 | 88 | 71.3 | 14.4 | 743 |
| 0.082 | 142 | 87.7 | 19.2 | 819 |
| 0.092 | 178 | 123 | 40.6 | 737 |
| 0.102 | 226 | 166 | 75.1 | 742 |
| 0.112 | 230 | 130 | 62.1 | 845 |
| 0.121 | 184 | 73.9 | 20.2 | 1000 |
| 0.131 | 170 | 61.9 | 14.9 | 1090 |
| 0.141 | 200 | 67.9 | 20.8 | 908 |
| 0.151 | 222 | 117 | 32.6 | 812 |
| 0.160 | 280 | 145 | 32.3 | 836 |
| 0.169 | 254 | 165 | 21.8 | 990 |
| 0.179 | 360 | 167 | 17.7 | 1090 |
| 0.189 | 418 | 217 | 45.9 | 1030 |
| 0.199 | 458 | 199 | 41.3 | 1040 |
| 0.208 | 379 | 146 | 54.0 | 1050 |
| 0.218 | 376 | 98.2 | 18.4 | 1090 |
| 0.228 | 338 | 84.0 | 11.1 | 1090 |

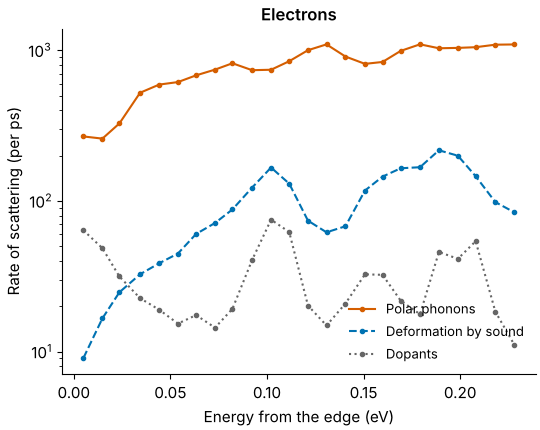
The rates at which electrons in Tl2GaRhF6 (S1) are scattered at 300 K, by cause, averaged over the states at each energy. The dopants' rate is for the doping that the table gives.

### The undoped crystal, and its dopants

A band holds carriers as N = 2(m kT/2πħ²)^(3/2) levels at its edge would, with m the density-of-states mass above. Heat then excites nᵢ = √(N_c N_v) exp(−E_g/2kT) of each kind. The gap is 0.921 + 2.036 = 2.957 eV, with the correction from the dielectric-dependent hybrid of r²SCAN, and is kept at its value for atoms at rest. Hybrids differ in how much exact exchange they mix in, and so in the gap. In the calculation of this polymorph's optics, HSE06 widens it by 2.119 − 0.910 = 1.209 eV. That would multiply nᵢ at 300 K by exp((2.036 − 1.209) eV/2kT), which is about 8.8×10⁶, and shows how uncertain nᵢ is.

| T (K) | N_c (per cm³) | N_v (per cm³) | E_g/2kT | nᵢ (per cm³) | Fermi level above the valence top (eV) |
| --- | --- | --- | --- | --- | --- |
| 300 | 7.42×10¹⁹ | 3.08×10²¹ | 57.18 | 7.01×10⁻⁵ | 1.526 |
| 600 | 2.86×10²⁰ | 5.08×10²¹ | 28.59 | 4.61×10⁸ | 1.553 |
| 900 | 5.98×10²⁰ | 6.46×10²¹ | 19.06 | 1.04×10¹³ | 1.571 |

A singly charged donor that kept the band's shape would hold one of its electrons as a hydrogen atom does. With the mean static permittivity of 14.30, it is bound by 13.606 eV × 2.05/14.30² = 136 meV, at a radius of 0.529 Å × 14.30/2.05 = 3.7 Å. That is under 5 Å, too small for this picture, so the real level depends on the dopant and is likely to be deep.

Doping fills the band, which moves the absorption edge up once the Fermi level is inside it, and the free carriers reflect light below their plasma energy ħ√((σ/τ)/(ε_vac ε∞)), where ε_vac is the vacuum's permittivity. Carriers with a mass over 3 are left out. With a mean ε∞ of 4.29, at 300 K:

| Carriers | Per cm³ | Fermi level into the band (eV) | Mean σ/τ (10¹⁶ S/(m s)) | Plasma energy (eV) |
| --- | --- | --- | --- | --- |
| electrons | 10¹⁸ | −0.111 | 1.38 | 0.0125 |
| electrons | 10¹⁹ | −0.051 | 13.6 | 0.0394 |
| electrons | 10²⁰ | +0.017 | 124 | 0.119 |
| electrons | 10²¹ | +0.127 | 612 | 0.264 |

### The Hall effect

With one kind of carrier alone, a Hall measurement gives n/r in place of the carriers' density n. With one time between collisions, the factor r is 1 for a single parabolic band, and departs from it where bands are warped or where light and heavy carriers conduct together. The sums were taken on a mesh of 99×49×45. For each carrier, S is the sum of v²(−∂f/∂E) along an axis, in 1/mₑ, and A is that of the slopes times the band's curvature in the plane of two axes, in 1/mₑ². For a field along axis 3, r₃ = A₁₂/(S₁S₂), and likewise for the others. None is given where the carriers would have to move along an axis with a mass over 3, since they would hop. A time that changes with energy would raise r.

For electrons, axes 1, 2 and 3 lie along (−0.83, −0.48, 0.29), [−2 1 −1] and [0 1 1].

| T (K) | Per cm³ | S₁ | S₂ | S₃ | A₂₃ | A₁₃ | A₁₂ | r₃ |
| --- | --- | --- | --- | --- | --- | --- | --- | --- |
| 300 | 10¹⁷ | 0.8332 | 0.4940 | 0.1387 | 0.07780 | 0.1340 | 0.4493 | 1.09 |
| 300 | 10¹⁹ | 0.8251 | 0.4899 | 0.1358 | 0.07579 | 0.1304 | 0.4425 | 1.09 |
| 300 | 10²⁰ | 0.7554 | 0.4522 | 0.1121 | 0.05968 | 0.1019 | 0.3836 | 1.12 |
| 600 | 10¹⁷ | 0.5035 | 0.2980 | 0.07352 | 0.02687 | 0.04034 | 0.2016 | 1.39 |
| 600 | 10¹⁹ | 0.5005 | 0.2963 | 0.07294 | 0.02641 | 0.03951 | 0.1994 | 1.39 |
| 600 | 10²⁰ | 0.4752 | 0.2812 | 0.06822 | 0.02266 | 0.03258 | 0.1806 | 1.41 |
| 900 | 10¹⁷ | 0.3536 | 0.2066 | 0.06178 | 0.01102 | 0.009979 | 0.1100 | 1.66 |
| 900 | 10¹⁹ | 0.3523 | 0.2059 | 0.06164 | 0.01087 | 0.009694 | 0.1092 | 1.66 |
| 900 | 10²⁰ | 0.3412 | 0.1991 | 0.06049 | 0.009584 | 0.007243 | 0.1020 | 1.67 |

### Limits

A mass's error bar is its largest change when a tenth of the k-points is left out of the fit. An error bar on a value with calculated scattering is its change on a coarser mesh. That covers the sampling alone, and not the functional or the model. The electrons' coupling to polar phonons is α = 6.1, and AMSET's rates are only of the first order in it, so their mobility from the Boltzmann equation is rough. Along [0 1 1] the electrons' mass is over 3, so their motion that way would be by hopping, and band transport's values along it aren't to be believed. At 300, 600 and 900 K the electrons' free path is no more than an atomic spacing, so the Boltzmann equation fails there, with all that rests on it. Spin–orbit coupling is left out of S1, though heavy elements make up much of a band edge in the run that relaxed the cell, so that side's mass is uncertain. No Boltzmann mobility is given for holes. The holes' conductivity mass is over 3 electron masses, so they would go only about an atomic spacing between collisions, and band transport doesn't describe them. Scattering by optical phonons' short-range forces, by other defects and by grain boundaries is left out, which makes a mobility too high. AMSET counts each collision with a polar phonon in full, though most only deflect a carrier slightly, which makes it too low. These mobilities are of carriers that stay in their bands. One that traps itself on a site hops in every direction, and its band's mobility then doesn't apply. AMSET can't tell whether that happens. Whether the crystal can be doped is a question for its defects.

## The gap against temperature of Tl2GaRhF6 in polymorph S1

Structure: S1 (P-1), 40 atoms

Atoms move even at 0 K, and that moves the band edges. The shift is found here by freezing the motion. In a supercell every phonon is given its root mean square amplitude at a temperature, with a random sign, and DFT gives the levels of that one arrangement. Each pattern of signs is calculated forward and reversed, which cancels every term that is odd in the displacements, and several patterns show how much is left of the cross terms between modes. The same signs serve at every temperature. Freezing the atoms is sound between levels that lie far more than a phonon's energy apart, and is rough for closer ones.

The levels are from VASP with r²SCAN+rVV10 at a cutoff of 500 eV. The density is summed at the one wave vector (¼, ¼, ¼) of the supercell, which can split degenerate levels a little, and the wave vectors of the band edges are added with no weight. The weighted point alone sets the Fermi level, so the occupations that VASP prints at the others mean nothing, and the edges are found by counting bands. Only differences from the same supercell at rest are used. A single edge's shift is measured from the cell's mean electrostatic potential, and only the gap's is free of that reference.

### The supercells and their phonons

A displaced supercell samples only the phonons whose waves fit it, so it should be wide in every direction. Among the multiples of the cell of its size, the roundest was taken, and a smaller one to show how much the size matters.

| Supercell | Atoms | Rows, in the cell's vectors | Lengths (Å) | Volume (Å³) |
| --- | --- | --- | --- | --- |
| Main | 120 | −1 1 0; 1 0 −1; −1 −1 −1 | 12.08, 12.98, 13.60 | 1855 |
| Small | 40 | 1 0 0; 0 1 0; 0 0 1 | 5.55, 10.39, 11.18 | 618 |

The phonons come from PET-MAD, a potential learned from r²SCAN, which is the one meant here unless another is named, by displacements of 0.02 Å at DFT's lattice. Its atoms were first relaxed, and moved by at most 0.076 Å. The modes are then laid on DFT's own positions. The main supercell has 357 modes besides the translations, all real. Their frequencies in THz are:

```
0.74 0.74 0.76 0.82 0.85 0.85 0.85 0.85 0.87 0.95 0.95 0.99 1.01 1.01 1.05 1.05
1.06 1.06 1.09 1.09 1.16 1.16 1.20 1.23 1.23 1.26 1.26 1.27 1.31 1.32 1.35 1.35
1.37 1.43 1.43 1.45 1.50 1.50 1.60 1.61 1.61 1.66 1.66 1.68 1.68 1.69 1.69 1.74
1.76 1.76 1.77 1.77 1.84 1.88 1.88 1.88 1.92 1.92 1.98 2.00 2.00 2.02 2.02 2.06
2.12 2.12 2.15 2.15 2.20 2.23 2.27 2.27 2.29 2.34 2.34 2.36 2.38 2.44 2.44 2.51
2.51 2.60 2.60 2.61 2.66 2.67 2.67 2.79 2.79 2.85 2.87 2.97 2.97 3.10 3.10 3.17
3.17 3.20 3.20 3.27 3.27 3.27 3.33 3.33 3.40 3.41 3.41 3.49 3.50 3.50 3.58 3.58
3.62 3.64 3.71 3.77 3.77 3.86 3.95 3.95 4.01 4.04 4.04 4.11 4.18 4.18 4.21 4.25
4.25 4.28 4.43 4.43 4.54 4.58 4.58 4.65 4.65 4.73 4.78 4.78 4.84 4.86 4.93 4.93
4.95 5.06 5.06 5.12 5.12 5.16 5.19 5.19 5.20 5.21 5.42 5.42 5.42 5.50 5.50 5.50
5.66 5.66 5.71 5.71 5.71 5.75 5.82 5.82 5.87 5.87 5.92 5.93 5.93 6.02 6.10 6.10
6.14 6.26 6.33 6.33 6.37 6.41 6.41 6.55 6.60 6.60 6.62 6.66 6.66 6.73 6.79 6.79
6.85 6.89 6.93 6.93 7.00 7.00 7.01 7.10 7.10 7.21 7.27 7.27 7.32 7.35 7.35 7.37
7.39 7.51 7.51 7.59 7.59 7.60 7.61 7.61 7.61 7.68 7.70 7.70 7.73 7.77 7.77 7.79
7.79 7.79 7.82 7.82 7.93 7.94 7.94 7.95 7.97 7.97 8.05 8.05 8.05 8.13 8.15 8.15
8.19 8.19 8.19 8.26 8.34 8.34 8.56 8.56 8.64 8.74 8.85 8.90 8.90 9.08 9.08 9.35
9.35 9.46 9.49 9.63 9.63 9.69 9.76 9.76 9.78 9.97 10.08 10.08 10.22 10.22 10.28 10.28
10.28 10.42 10.55 10.55 10.83 10.83 10.88 10.92 10.92 10.94 10.96 11.00 11.00 11.13 11.13 11.16
11.31 11.31 11.56 11.57 11.57 11.75 11.97 12.05 12.05 12.26 12.31 12.31 12.74 12.74 12.90 12.90
12.93 12.97 13.22 13.27 13.27 13.36 13.36 13.39 13.68 13.68 13.79 13.81 13.81 13.85 13.98 13.98
14.04 14.11 14.13 14.13 14.40 14.44 14.44 14.76 14.82 14.82 15.11 15.13 15.13 15.25 15.25 15.29
15.29 15.29 15.37 15.39 15.39 15.42 16.08 16.08 16.08 16.11 16.26 16.26 16.34 16.38 16.38 16.68
16.75 16.75 17.06 17.06 17.18
```

A mode of angular frequency ω has the mean square amplitude σ² = (ħ/2ω) coth(ħω/2kT), in coordinates weighted by the square root of the mass. Summed over the modes, that gives each element's root mean square displacement along one axis, in pm:

| T (K) | F | Ga | Rh | Tl |
| --- | --- | --- | --- | --- |
| 0 | 6.7 | 3.9 | 3.3 | 4.0 |
| 75 | 7.7 | 4.8 | 4.1 | 6.6 |
| 150 | 9.6 | 6.2 | 5.2 | 9.1 |
| 300 | 12.8 | 8.5 | 7.1 | 12.8 |
| 600 | 17.9 | 11.9 | 10.0 | 18.1 |

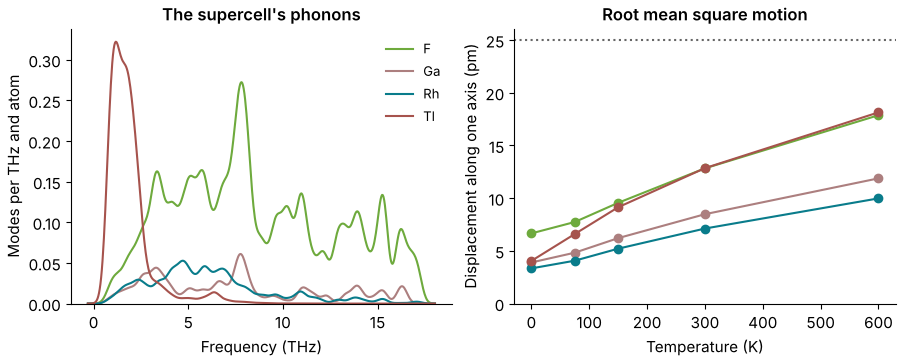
The phonons from which the supercell of 120 atoms is displaced, divided among the elements by their shares of each mode's kinetic energy (left), and each element's harmonic motion (right). Temperatures at which any element passes the dotted line aren't used.

Harmonic motion is taken as a guide only up to 25 pm, and the supercells are displaced as at 0, 300 and 600 K.

### The main supercell, of 120 atoms

At rest its 1224 electrons fill 612 bands. VASP's settings, its cycles and its levels round the gap were:

```
ENCUT = 500
EDIFF = 3.6e-05
NBANDS = 720
ISMEAR = 0
SIGMA = 0.02
METAGGA = R2SCAN
LUSE_VDW = True
BPARAM = 11.95
CPARAM = 0.0093
ISYM = -1
```

```
       N       E                     dE             d eps       ncg     rms          rms(c)
DAV:   1    -0.212737602312E+04   -0.21274E+04   -0.26853E+01  6195   0.230E+01    0.121E+01
DAV:   2    -0.212901185414E+04   -0.16358E+01   -0.15505E+01  6675   0.179E+01    0.192E+01
DAV:   3    -0.212528390299E+04    0.37280E+01   -0.15784E+01  7110   0.905E+00    0.562E+00
DAV:   4    -0.212543699644E+04   -0.15309E+00   -0.12483E+00  7335   0.262E+00    0.437E+00
DAV:   5    -0.212544477621E+04   -0.77798E-02   -0.19320E-01  8160   0.110E+00    0.405E+00
DAV:   6    -0.212544077428E+04    0.40019E-02   -0.44164E-02  7830   0.710E-01    0.358E+00
DAV:   7    -0.212544581572E+04   -0.50414E-02   -0.85780E-02  7425   0.132E+00    0.177E+00
DAV:   8    -0.212541461310E+04    0.31203E-01   -0.65140E-02  7560   0.117E+00    0.966E-01
DAV:   9    -0.212541968071E+04   -0.50676E-02   -0.27404E-02  7560   0.563E-01    0.568E-01
DAV:  10    -0.212541879750E+04    0.88321E-03   -0.52532E-03  7995   0.242E-01    0.513E-01
DAV:  11    -0.212541875753E+04    0.39970E-04   -0.16208E-03  7095   0.858E-02    0.519E-01
DAV:  12    -0.212541824037E+04    0.51716E-03   -0.60865E-04  5970   0.566E-02    0.445E-01
DAV:  13    -0.212541669457E+04    0.15458E-02   -0.48798E-04  5985   0.685E-02    0.150E-01
DAV:  14    -0.212541626974E+04    0.42483E-03   -0.26672E-04  4920   0.688E-02    0.923E-02
DAV:  15    -0.212541616968E+04    0.10005E-03   -0.97934E-05  3750   0.397E-02    0.756E-02
DAV:  16    -0.212541608018E+04    0.89503E-04   -0.44707E-05  3300   0.257E-02    0.730E-02
DAV:  17    -0.212541614946E+04   -0.69281E-04   -0.28980E-05  3240   0.203E-02    0.496E-02
DAV:  18    -0.212541620988E+04   -0.60413E-04   -0.20213E-05  3210   0.183E-02    0.306E-02
DAV:  19    -0.212541624762E+04   -0.37749E-04   -0.14548E-05  3180   0.146E-02    0.185E-02
DAV:  20    -0.212541627093E+04   -0.23304E-04   -0.11509E-05  3105   0.129E-02
   1 F= -.21254163E+04 E0= -.21254163E+04  d E =-.156366E-39
```

```
 k-point     2 :       0.0000    0.0000    0.0000
  band No.  band energies     occupation
    607       2.6562      2.00000
    608       2.6562      2.00000
    609       2.6612      2.00000
    610       2.6815      2.00000
    611       2.6816      2.00000
    612       2.6984      2.00000
    613       3.7521      0.00000
    614       3.7521      0.00000
    615       3.8231      0.00000
    616       3.8410      0.00000
    617       3.8410      0.00000
    618       4.1719      0.00000
 k-point     3 :      -0.1667    0.0000   -0.3333
  band No.  band energies     occupation
    607       2.6441      2.00000
    608       2.6593      2.00000
    609       2.6716      2.00000
    610       2.6754      2.00000
    611       2.6908      2.00000
    612       2.6950      2.00000
    613       3.6299      0.00000
    614       3.8043      0.00000
    615       3.8303      0.00000
    616       3.9179      0.00000
    617       3.9643      0.00000
    618       4.0268      0.00000
```
The first 12 valence levels, from the gap outwards: 2.6984 2.6816 2.6815 2.6612 2.6562 2.6562 2.6323 2.6310 2.5684 2.5683 2.5530 2.5530

In the supercell's zone the valence edge lies at Γ, and the conduction edge at (−0.167, 0, −0.333). The gap at rest is 3.6299 − 2.6984 = 0.9315 eV, the energy is −2125.4163 eV, and the root mean square force 0.014 eV/Å.

Vibrations mix levels that are closer than a phonon's energy, which here reaches 71 meV. So each edge is followed as the mean of a group of levels, cut off at the widest spacing that starts within 71 meV of the edge and ends beyond 35 meV. That is the mean of 8 levels within 0.067 eV for the valence edge, at 2.6623 eV, and one level for the conduction edge, at 3.6299 eV. Their separation at rest is 0.9676 eV, and its change is taken as the gap's shift.

#### Main supercell at 0 K

Pattern 1, forward: 31 cycles, energy −2122.7966 eV, root mean square force 0.473 eV/Å.

```
 k-point     2 :       0.0000    0.0000    0.0000
  band No.  band energies     occupation
    607       2.6419      2.00000
    608       2.6738      2.00000
    609       2.7183      2.00000
    610       2.7342      2.00000
    611       2.8325      2.00000
    612       2.9792      2.00000
    613       3.5422      0.00000
    614       3.6207      0.00000
    615       3.7215      0.00000
    616       3.8643      0.00000
    617       4.0120      0.00000
    618       4.1919      0.00000
 k-point     3 :      -0.1667    0.0000   -0.3333
  band No.  band energies     occupation
    607       2.6191      2.00000
    608       2.6911      2.00000
    609       2.7215      2.00000
    610       2.7373      2.00000
    611       2.8350      2.00000
    612       2.9793      2.00000
    613       3.4896      0.00000
    614       3.6840      0.00000
    615       3.7506      0.00000
    616       3.8460      0.00000
    617       4.0161      0.00000
    618       4.1849      0.00000
```
The first 12 valence levels, from the gap outwards: 2.9792 2.8325 2.7342 2.7183 2.6738 2.6419 2.5382 2.5088 2.4872 2.4667 2.4360 2.3926

Pattern 1, reversed: 22 cycles, energy −2122.8050 eV, root mean square force 0.470 eV/Å.

```
 k-point     2 :       0.0000    0.0000    0.0000
  band No.  band energies     occupation
    607       2.6804      2.00000
    608       2.7617      2.00000
    609       2.8241      2.00000
    610       2.8438      2.00000
    611       2.8803      2.00000
    612       3.0023      2.00000
    613       3.3762      0.00000
    614       3.6715      0.00000
    615       3.7680      0.00000
    616       3.9243      0.00000
    617       4.0321      0.00000
    618       4.1277      0.00000
 k-point     3 :      -0.1667    0.0000   -0.3333
  band No.  band energies     occupation
    607       2.6653      2.00000
    608       2.7761      2.00000
    609       2.8245      2.00000
    610       2.8455      2.00000
    611       2.8825      2.00000
    612       3.0027      2.00000
    613       3.3671      0.00000
    614       3.6610      0.00000
    615       3.8129      0.00000
    616       3.9046      0.00000
    617       4.0795      0.00000
    618       4.1304      0.00000
```
The first 12 valence levels, from the gap outwards: 3.0023 2.8803 2.8438 2.8241 2.7617 2.6804 2.6336 2.5842 2.5346 2.4621 2.4168 2.3575

Pattern 2, forward: 17 cycles, energy −2122.8420 eV, root mean square force 0.472 eV/Å.

```
 k-point     2 :       0.0000    0.0000    0.0000
  band No.  band energies     occupation
    607       2.6286      2.00000
    608       2.6608      2.00000
    609       2.6648      2.00000
    610       2.6855      2.00000
    611       2.7201      2.00000
    612       2.7871      2.00000
    613       3.6059      0.00000
    614       3.6907      0.00000
    615       3.7418      0.00000
    616       3.8015      0.00000
    617       3.9186      0.00000
    618       4.1703      0.00000
 k-point     3 :      -0.1667    0.0000   -0.3333
  band No.  band energies     occupation
    607       2.6312      2.00000
    608       2.6609      2.00000
    609       2.6666      2.00000
    610       2.6853      2.00000
    611       2.7216      2.00000
    612       2.7873      2.00000
    613       3.5561      0.00000
    614       3.6798      0.00000
    615       3.7721      0.00000
    616       3.8838      0.00000
    617       3.9586      0.00000
    618       4.0726      0.00000
```
The first 12 valence levels, from the gap outwards: 2.7871 2.7201 2.6855 2.6648 2.6608 2.6286 2.6062 2.6020 2.5433 2.5241 2.4877 2.4643

Pattern 2, reversed: 16 cycles, energy −2122.9225 eV, root mean square force 0.440 eV/Å.

```
 k-point     2 :       0.0000    0.0000    0.0000
  band No.  band energies     occupation
    607       2.6574      2.00000
    608       2.6867      2.00000
    609       2.6924      2.00000
    610       2.7084      2.00000
    611       2.7378      2.00000
    612       2.8423      2.00000
    613       3.6351      0.00000
    614       3.8016      0.00000
    615       3.8256      0.00000
    616       3.8435      0.00000
    617       3.9738      0.00000
    618       4.2200      0.00000
 k-point     3 :      -0.1667    0.0000   -0.3333
  band No.  band energies     occupation
    607       2.6655      2.00000
    608       2.6853      2.00000
    609       2.6921      2.00000
    610       2.7101      2.00000
    611       2.7390      2.00000
    612       2.8426      2.00000
    613       3.6006      0.00000
    614       3.7719      0.00000
    615       3.8424      0.00000
    616       3.9352      0.00000
    617       4.0237      0.00000
    618       4.1188      0.00000
```
The first 12 valence levels, from the gap outwards: 2.8423 2.7378 2.7084 2.6924 2.6867 2.6574 2.6496 2.6336 2.5782 2.5649 2.5160 2.5074

Pattern 3, forward: 25 cycles, energy −2122.8488 eV, root mean square force 0.467 eV/Å.

```
 k-point     2 :       0.0000    0.0000    0.0000
  band No.  band energies     occupation
    607       2.6793      2.00000
    608       2.6927      2.00000
    609       2.7129      2.00000
    610       2.7803      2.00000
    611       2.7902      2.00000
    612       2.8684      2.00000
    613       3.5463      0.00000
    614       3.6829      0.00000
    615       3.8546      0.00000
    616       3.8764      0.00000
    617       3.9481      0.00000
    618       4.2094      0.00000
 k-point     3 :      -0.1667    0.0000   -0.3333
  band No.  band energies     occupation
    607       2.6823      2.00000
    608       2.6957      2.00000
    609       2.7133      2.00000
    610       2.7831      2.00000
    611       2.7908      2.00000
    612       2.8686      2.00000
    613       3.5051      0.00000
    614       3.7262      0.00000
    615       3.8348      0.00000
    616       3.9179      0.00000
    617       3.9927      0.00000
    618       4.1500      0.00000
```
The first 12 valence levels, from the gap outwards: 2.8684 2.7902 2.7803 2.7129 2.6927 2.6793 2.6670 2.6136 2.5723 2.5014 2.4994 2.3290

Pattern 3, reversed: 41 cycles, energy −2122.8282 eV, root mean square force 0.471 eV/Å.

```
 k-point     2 :       0.0000    0.0000    0.0000
  band No.  band energies     occupation
    607       2.6405      2.00000
    608       2.6550      2.00000
    609       2.6738      2.00000
    610       2.7110      2.00000
    611       2.8151      2.00000
    612       2.8465      2.00000
    613       3.5866      0.00000
    614       3.6951      0.00000
    615       3.7394      0.00000
    616       3.8121      0.00000
    617       3.9653      0.00000
    618       4.1455      0.00000
 k-point     3 :      -0.1667    0.0000   -0.3333
  band No.  band energies     occupation
    607       2.6409      2.00000
    608       2.6639      2.00000
    609       2.6773      2.00000
    610       2.7142      2.00000
    611       2.8153      2.00000
    612       2.8479      2.00000
    613       3.5382      0.00000
    614       3.7356      0.00000
    615       3.7491      0.00000
    616       3.8630      0.00000
    617       3.9632      0.00000
    618       4.0953      0.00000
```
The first 12 valence levels, from the gap outwards: 2.8465 2.8151 2.7110 2.6738 2.6550 2.6405 2.6205 2.5877 2.5730 2.5073 2.4767 2.3977

| Pattern | Separation, forward (eV) | Reversed (eV) | Their mean (eV) | Less that at rest (meV) | Valence edge's shift (meV) | Conduction edge's shift (meV) |
| --- | --- | --- | --- | --- | --- | --- |
| 1 | 0.7862 | 0.5908 | 0.6885 | −279.1 | +77.5 | −201.6 |
| 2 | 0.8867 | 0.8996 | 0.8931 | −74.5 | +22.9 | −51.6 |
| 3 | 0.7795 | 0.8444 | 0.8120 | −155.6 | +47.4 | −108.2 |

The mean shift of the gap is −169.7 meV, with a standard error of 59.5 meV over the 3 patterns.

#### Main supercell at 300 K

Pattern 1, forward: 29 cycles, energy −2119.9666 eV, root mean square force 0.580 eV/Å.

```
 k-point     2 :       0.0000    0.0000    0.0000
  band No.  band energies     occupation
    607       2.6472      2.00000
    608       2.6989      2.00000
    609       2.7248      2.00000
    610       2.7423      2.00000
    611       2.8926      2.00000
    612       3.0686      2.00000
    613       3.3929      0.00000
    614       3.5143      0.00000
    615       3.6230      0.00000
    616       3.8510      0.00000
    617       3.9863      0.00000
    618       4.0418      0.00000
 k-point     3 :      -0.1667    0.0000   -0.3333
  band No.  band energies     occupation
    607       2.6299      2.00000
    608       2.7067      2.00000
    609       2.7258      2.00000
    610       2.7525      2.00000
    611       2.8935      2.00000
    612       3.0683      2.00000
    613       3.3564      0.00000
    614       3.5757      0.00000
    615       3.6379      0.00000
    616       3.8295      0.00000
    617       4.0046      0.00000
    618       4.0288      0.00000
```
The first 12 valence levels, from the gap outwards: 3.0686 2.8926 2.7423 2.7248 2.6989 2.6472 2.5694 2.4735 2.4278 2.4149 2.3813 2.2927

Pattern 1, reversed: 30 cycles, energy −2119.6960 eV, root mean square force 0.594 eV/Å.

```
 k-point     2 :       0.0000    0.0000    0.0000
  band No.  band energies     occupation
    607       2.7252      2.00000
    608       2.8055      2.00000
    609       2.8638      2.00000
    610       2.8797      2.00000
    611       2.9779      2.00000
    612       3.0921      1.98944
    613       3.1550      0.05912
    614       3.5509      0.00000
    615       3.6684      0.00000
    616       3.8943      0.00000
    617       3.9573      0.00000
    618       4.0880      0.00000
 k-point     3 :      -0.1667    0.0000   -0.3333
  band No.  band energies     occupation
    607       2.7154      2.00000
    608       2.8129      2.00000
    609       2.8644      2.00000
    610       2.8824      2.00000
    611       2.9816      2.00000
    612       3.0932      1.98685
    613       3.1541      0.06816
    614       3.5371      0.00000
    615       3.7156      0.00000
    616       3.8911      0.00000
    617       3.9569      0.00000
    618       4.0756      0.00000
```
The first 12 valence levels, from the gap outwards: 3.0921 2.9779 2.8797 2.8638 2.8055 2.7252 2.6007 2.4855 2.4729 2.4096 2.3718 2.3691

Pattern 2, forward: 33 cycles, energy −2120.1306 eV, root mean square force 0.567 eV/Å.

```
 k-point     2 :       0.0000    0.0000    0.0000
  band No.  band energies     occupation
    607       2.6349      2.00000
    608       2.6424      2.00000
    609       2.6662      2.00000
    610       2.7333      2.00000
    611       2.7704      2.00000
    612       2.7883      2.00000
    613       3.5039      0.00000
    614       3.5441      0.00000
    615       3.6377      0.00000
    616       3.7195      0.00000
    617       3.9049      0.00000
    618       4.0966      0.00000
 k-point     3 :      -0.1667    0.0000   -0.3333
  band No.  band energies     occupation
    607       2.6332      2.00000
    608       2.6444      2.00000
    609       2.6683      2.00000
    610       2.7353      2.00000
    611       2.7706      2.00000
    612       2.7893      2.00000
    613       3.4606      0.00000
    614       3.5499      0.00000
    615       3.6752      0.00000
    616       3.7750      0.00000
    617       3.8970      0.00000
    618       4.0770      0.00000
```
The first 12 valence levels, from the gap outwards: 2.7883 2.7704 2.7333 2.6662 2.6424 2.6349 2.5764 2.5608 2.5007 2.4413 2.4286 2.3580

Pattern 2, reversed: 18 cycles, energy −2119.9407 eV, root mean square force 0.560 eV/Å.

```
 k-point     2 :       0.0000    0.0000    0.0000
  band No.  band energies     occupation
    607       2.6399      2.00000
    608       2.6792      2.00000
    609       2.7146      2.00000
    610       2.7375      2.00000
    611       2.7388      2.00000
    612       2.9309      2.00000
    613       3.4624      0.00000
    614       3.7699      0.00000
    615       3.8279      0.00000
    616       3.8816      0.00000
    617       4.0215      0.00000
    618       4.2000      0.00000
 k-point     3 :      -0.1667    0.0000   -0.3333
  band No.  band energies     occupation
    607       2.6389      2.00000
    608       2.6874      2.00000
    609       2.7177      2.00000
    610       2.7383      2.00000
    611       2.7431      2.00000
    612       2.9310      2.00000
    613       3.4562      0.00000
    614       3.7539      0.00000
    615       3.8249      0.00000
    616       3.9427      0.00000
    617       4.0691      0.00000
    618       4.1362      0.00000
```
The first 12 valence levels, from the gap outwards: 2.9309 2.7388 2.7375 2.7146 2.6792 2.6399 2.6257 2.5906 2.5513 2.5138 2.4828 2.4039

Pattern 3, forward: 19 cycles, energy −2119.8738 eV, root mean square force 0.587 eV/Å.

```
 k-point     2 :       0.0000    0.0000    0.0000
  band No.  band energies     occupation
    607       2.6569      2.00000
    608       2.6682      2.00000
    609       2.6790      2.00000
    610       2.8284      2.00000
    611       2.9067      2.00000
    612       3.0175      2.00000
    613       3.4199      0.00000
    614       3.5782      0.00000
    615       3.7976      0.00000
    616       3.8505      0.00000
    617       4.0124      0.00000
    618       4.2100      0.00000
 k-point     3 :      -0.1667    0.0000   -0.3333
  band No.  band energies     occupation
    607       2.6585      2.00000
    608       2.6742      2.00000
    609       2.6819      2.00000
    610       2.8288      2.00000
    611       2.9097      2.00000
    612       3.0176      2.00000
    613       3.3885      0.00000
    614       3.6188      0.00000
    615       3.8134      0.00000
    616       3.8621      0.00000
    617       4.0187      0.00000
    618       4.2052      0.00000
```
The first 12 valence levels, from the gap outwards: 3.0175 2.9067 2.8284 2.6790 2.6682 2.6569 2.6346 2.6255 2.4959 2.4270 2.4113 2.3518

Pattern 3, reversed: 30 cycles, energy −2119.9884 eV, root mean square force 0.571 eV/Å.

```
 k-point     2 :       0.0000    0.0000    0.0000
  band No.  band energies     occupation
    607       2.6591      2.00000
    608       2.6652      2.00000
    609       2.7252      2.00000
    610       2.7881      2.00000
    611       2.8337      2.00000
    612       2.8795      2.00000
    613       3.4579      0.00000
    614       3.5966      0.00000
    615       3.6928      0.00000
    616       3.7618      0.00000
    617       3.9362      0.00000
    618       4.0834      0.00000
 k-point     3 :      -0.1667    0.0000   -0.3333
  band No.  band energies     occupation
    607       2.6589      2.00000
    608       2.6622      2.00000
    609       2.7274      2.00000
    610       2.7903      2.00000
    611       2.8328      2.00000
    612       2.8810      2.00000
    613       3.4255      0.00000
    614       3.6227      0.00000
    615       3.7232      0.00000
    616       3.7887      0.00000
    617       3.9028      0.00000
    618       4.0999      0.00000
```
The first 12 valence levels, from the gap outwards: 2.8795 2.8337 2.7881 2.7252 2.6652 2.6591 2.6045 2.5218 2.4957 2.4627 2.3554 2.3188

| Pattern | Separation, forward (eV) | Reversed (eV) | Their mean (eV) | Less that at rest (meV) | Valence edge's shift (meV) | Conduction edge's shift (meV) |
| --- | --- | --- | --- | --- | --- | --- |
| 1 | 0.6292 | 0.3503 | 0.4898 | −477.8 | +103.2 | −374.6 |
| 2 | 0.7890 | 0.7490 | 0.7690 | −198.6 | +27.1 | −171.5 |
| 3 | 0.6364 | 0.7159 | 0.6761 | −291.5 | +68.6 | −222.9 |

The mean shift of the gap is −322.6 meV, with a standard error of 82.1 meV over the 3 patterns.

#### Main supercell at 600 K

Pattern 1, forward: 33 cycles, energy −2115.2828 eV, root mean square force 0.777 eV/Å.

```
 k-point     2 :       0.0000    0.0000    0.0000
  band No.  band energies     occupation
    607       2.6939      2.00000
    608       2.7129      2.00000
    609       2.7243      2.00000
    610       2.7563      2.00000
    611       2.9587      2.00000
    612       3.1785      1.99763
    613       3.2607      0.00555
    614       3.3970      0.00000
    615       3.5038      0.00000
    616       3.7994      0.00000
    617       3.8546      0.00000
    618       3.9153      0.00000
 k-point     3 :      -0.1667    0.0000   -0.3333
  band No.  band energies     occupation
    607       2.6984      2.00000
    608       2.7136      2.00000
    609       2.7217      2.00000
    610       2.7703      2.00000
    611       2.9586      2.00000
    612       3.1767      1.99844
    613       3.2350      0.33826
    614       3.4459      0.00000
    615       3.5181      0.00000
    616       3.7780      0.00000
    617       3.8631      0.00000
    618       3.9273      0.00000
```
The first 12 valence levels, from the gap outwards: 3.1785 2.9587 2.7563 2.7243 2.7129 2.6939 2.6482 2.4148 2.3761 2.3433 2.3250 2.2264

Pattern 1, reversed: 36 cycles, energy −2114.5046 eV, root mean square force 0.812 eV/Å.

```
 k-point     2 :       0.0000    0.0000    0.0000
  band No.  band energies     occupation
    607       2.7073      2.00000
    608       2.7906      2.00000
    609       2.8563      2.00000
    610       2.8622      2.00000
    611       2.9141      2.00000
    612       2.9987      1.95084
    613       3.0441      0.21229
    614       3.4897      0.00000
    615       3.5918      0.00000
    616       3.7892      0.00000
    617       3.8719      0.00000
    618       4.0272      0.00000
 k-point     3 :      -0.1667    0.0000   -0.3333
  band No.  band energies     occupation
    607       2.7012      2.00000
    608       2.7949      2.00000
    609       2.8563      2.00000
    610       2.8674      2.00000
    611       2.9166      2.00000
    612       3.0000      1.93916
    613       3.0477      0.13317
    614       3.4623      0.00000
    615       3.6523      0.00000
    616       3.7877      0.00000
    617       3.8683      0.00000
    618       4.0086      0.00000
```
The first 12 valence levels, from the gap outwards: 2.9987 2.9141 2.8622 2.8563 2.7906 2.7073 2.6708 2.5148 2.4403 2.4278 2.3354 2.3322

Pattern 2, forward: 40 cycles, energy −2115.6459 eV, root mean square force 0.750 eV/Å.

```
 k-point     2 :       0.0000    0.0000    0.0000
  band No.  band energies     occupation
    607       2.6260      2.00000
    608       2.6750      2.00000
    609       2.6865      2.00000
    610       2.7212      2.00000
    611       2.7657      2.00000
    612       2.8201      2.00000
    613       3.3424      0.00000
    614       3.4885      0.00000
    615       3.5432      0.00000
    616       3.6654      0.00000
    617       3.8695      0.00000
    618       3.9138      0.00000
 k-point     3 :      -0.1667    0.0000   -0.3333
  band No.  band energies     occupation
    607       2.6257      2.00000
    608       2.6738      2.00000
    609       2.6869      2.00000
    610       2.7231      2.00000
    611       2.7671      2.00000
    612       2.8200      2.00000
    613       3.3385      0.00000
    614       3.4637      0.00000
    615       3.5586      0.00000
    616       3.7233      0.00000
    617       3.8764      0.00000
    618       3.9137      0.00000
```
The first 12 valence levels, from the gap outwards: 2.8201 2.7657 2.7212 2.6865 2.6750 2.6260 2.5798 2.4856 2.4626 2.4309 2.3678 2.3589

Pattern 2, reversed: 20 cycles, energy −2115.0235 eV, root mean square force 0.760 eV/Å.

```
 k-point     2 :       0.0000    0.0000    0.0000
  band No.  band energies     occupation
    607       2.6198      2.00000
    608       2.7035      2.00000
    609       2.7346      2.00000
    610       2.7455      2.00000
    611       2.7515      2.00000
    612       2.9653      2.00000
    613       3.3118      0.00000
    614       3.7222      0.00000
    615       3.7990      0.00000
    616       3.8858      0.00000
    617       4.0316      0.00000
    618       4.0707      0.00000
 k-point     3 :      -0.1667    0.0000   -0.3333
  band No.  band energies     occupation
    607       2.6222      2.00000
    608       2.7105      2.00000
    609       2.7379      2.00000
    610       2.7476      2.00000
    611       2.7576      2.00000
    612       2.9648      2.00000
    613       3.3133      0.00000
    614       3.7238      0.00000
    615       3.7878      0.00000
    616       3.9173      0.00000
    617       4.0450      0.00000
    618       4.0967      0.00000
```
The first 12 valence levels, from the gap outwards: 2.9653 2.7515 2.7455 2.7346 2.7035 2.6198 2.5946 2.5797 2.4930 2.4796 2.4309 2.3196

Pattern 3, forward: 29 cycles, energy −2114.9786 eV, root mean square force 0.800 eV/Å.

```
 k-point     2 :       0.0000    0.0000    0.0000
  band No.  band energies     occupation
    607       2.6274      2.00000
    608       2.6579      2.00000
    609       2.7099      2.00000
    610       2.8498      2.00000
    611       2.9794      2.00000
    612       3.1038      2.00000
    613       3.2934      0.00000
    614       3.4680      0.00000
    615       3.7567      0.00000
    616       3.8039      0.00000
    617       4.0115      0.00000
    618       4.1126      0.00000
 k-point     3 :      -0.1667    0.0000   -0.3333
  band No.  band energies     occupation
    607       2.6304      2.00000
    608       2.6617      2.00000
    609       2.7105      2.00000
    610       2.8502      2.00000
    611       2.9816      2.00000
    612       3.1039      2.00000
    613       3.2730      0.00000
    614       3.4962      0.00000
    615       3.7711      0.00000
    616       3.8224      0.00000
    617       4.0035      0.00000
    618       4.1146      0.00000
```
The first 12 valence levels, from the gap outwards: 3.1038 2.9794 2.8498 2.7099 2.6579 2.6274 2.6175 2.5979 2.4710 2.4285 2.3726 2.3536

Pattern 3, reversed: 17 cycles, energy −2115.3014 eV, root mean square force 0.770 eV/Å.

```
 k-point     2 :       0.0000    0.0000    0.0000
  band No.  band energies     occupation
    607       2.6398      2.00000
    608       2.6751      2.00000
    609       2.7751      2.00000
    610       2.8566      2.00000
    611       2.8666      2.00000
    612       2.9246      2.00000
    613       3.3339      0.00000
    614       3.5059      0.00000
    615       3.6243      0.00000
    616       3.6859      0.00000
    617       3.8469      0.00000
    618       3.9699      0.00000
 k-point     3 :      -0.1667    0.0000   -0.3333
  band No.  band energies     occupation
    607       2.6405      2.00000
    608       2.6754      2.00000
    609       2.7757      2.00000
    610       2.8553      2.00000
    611       2.8657      2.00000
    612       2.9260      2.00000
    613       3.3145      0.00000
    614       3.5149      0.00000
    615       3.6551      0.00000
    616       3.7189      0.00000
    617       3.8108      0.00000
    618       3.9622      0.00000
```
The first 12 valence levels, from the gap outwards: 2.9246 2.8666 2.8566 2.7751 2.6751 2.6398 2.5617 2.4739 2.4447 2.4303 2.4221 2.2889

| Pattern | Separation, forward (eV) | Reversed (eV) | Their mean (eV) | Less that at rest (meV) | Valence edge's shift (meV) | Conduction edge's shift (meV) |
| --- | --- | --- | --- | --- | --- | --- |
| 1 | 0.4740 | 0.2584 | 0.3662 | −601.4 | +112.8 | −488.6 |
| 2 | 0.6685 | 0.6015 | 0.6350 | −332.6 | +28.6 | −304.0 |
| 3 | 0.5050 | 0.5928 | 0.5489 | −418.7 | +82.5 | −336.1 |

The mean shift of the gap is −450.9 meV, with a standard error of 79.3 meV over the 3 patterns.

### The small supercell, of 40 atoms

At rest its 408 electrons fill 204 bands. VASP's settings, its cycles and its levels round the gap were:

```
ENCUT = 500
EDIFF = 1.2e-05
NBANDS = 240
ISMEAR = 0
SIGMA = 0.02
METAGGA = R2SCAN
LUSE_VDW = True
BPARAM = 11.95
CPARAM = 0.0093
ISYM = -1
```

```
       N       E                     dE             d eps       ncg     rms          rms(c)
DAV:   1    -0.708735228637E+03   -0.70874E+03   -0.87775E+00  1980   0.207E+01    0.539E+00
DAV:   2    -0.708868837648E+03   -0.13361E+00   -0.53778E+00  2160   0.151E+01    0.694E+00
DAV:   3    -0.708400489725E+03    0.46835E+00   -0.34795E+00  2295   0.676E+00    0.278E+00
DAV:   4    -0.708406055745E+03   -0.55660E-02   -0.19476E-01  2610   0.210E+00    0.241E+00
DAV:   5    -0.708407640797E+03   -0.15851E-02   -0.31128E-02  2775   0.757E-01    0.214E+00
DAV:   6    -0.708405417180E+03    0.22236E-02   -0.23420E-02  2430   0.975E-01    0.787E-01
DAV:   7    -0.708404301967E+03    0.11152E-02   -0.35413E-02  2475   0.983E-01    0.566E-01
DAV:   8    -0.708401456490E+03    0.28455E-02   -0.12971E-02  2430   0.587E-01    0.221E-01
DAV:   9    -0.708401778561E+03   -0.32207E-03   -0.24467E-03  2580   0.172E-01    0.195E-01
DAV:  10    -0.708401624246E+03    0.15432E-03   -0.38434E-04  2445   0.897E-02    0.115E-01
DAV:  11    -0.708401481465E+03    0.14278E-03   -0.16332E-04  1980   0.582E-02    0.613E-02
DAV:  12    -0.708401335730E+03    0.14573E-03   -0.37101E-05  1500   0.265E-02    0.203E-02
DAV:  13    -0.708401388248E+03   -0.52517E-04   -0.98003E-06  1230   0.250E-02    0.254E-02
DAV:  14    -0.708401311665E+03    0.76583E-04   -0.51502E-06  1110   0.146E-02    0.135E-02
DAV:  15    -0.708401374025E+03   -0.62361E-04   -0.29815E-06  1125   0.143E-02    0.190E-02
DAV:  16    -0.708401355116E+03    0.18910E-04   -0.22646E-06  1095   0.841E-03    0.113E-02
DAV:  17    -0.708401349333E+03    0.57822E-05   -0.17400E-06  1080   0.910E-03
   1 F= -.70840135E+03 E0= -.70840135E+03  d E =-.176621E-49
```

```
 k-point     2 :       0.0000    0.0000    0.0000
  band No.  band energies     occupation
    199       1.9732      2.00000
    200       1.9983      2.00000
    201       2.6408      2.00000
    202       2.6414      2.00000
    203       2.6739      2.00000
    204       2.7116      2.00000
    205       3.8337      0.00000
    206       4.1832      0.00000
    207       4.4816      0.00000
    208       4.6025      0.00000
    209       5.6533      0.00000
    210       5.6626      0.00000
 k-point     3 :      -0.5000    0.3333   -0.5000
  band No.  band energies     occupation
    199       2.0851      2.00000
    200       2.1120      2.00000
    201       2.5194      2.00000
    202       2.5413      2.00000
    203       2.6575      2.00000
    204       2.7041      2.00000
    205       3.6381      0.00000
    206       3.8134      0.00000
    207       4.4833      0.00000
    208       4.6478      0.00000
    209       4.8515      0.00000
    210       5.2645      0.00000
```

In the supercell's zone the valence edge lies at Γ, and the conduction edge at (−0.5, 0.333, −0.5). The gap at rest is 3.6381 − 2.7116 = 0.9265 eV, the energy is −708.4013 eV, and the root mean square force 0.019 eV/Å.

Vibrations mix levels that are closer than a phonon's energy, which here reaches 71 meV. So each edge is followed as the mean of a group of levels, cut off at the widest spacing that starts within 71 meV of the edge and ends beyond 35 meV. That is the mean of 4 levels within 0.071 eV for the valence edge, at 2.6669 eV, and one level for the conduction edge, at 3.6381 eV. Their separation at rest is 0.9712 eV, and its change is taken as the gap's shift.

#### Small supercell at 300 K

Pattern 1, forward: 17 cycles, energy −706.5137 eV, root mean square force 0.586 eV/Å.

```
 k-point     2 :       0.0000    0.0000    0.0000
  band No.  band energies     occupation
    199       1.8493      2.00000
    200       2.1244      2.00000
    201       2.6107      2.00000
    202       2.6559      2.00000
    203       2.7260      2.00000
    204       2.7851      2.00000
    205       3.5984      0.00000
    206       4.0061      0.00000
    207       4.4634      0.00000
    208       4.6894      0.00000
    209       5.5665      0.00000
    210       5.6312      0.00000
 k-point     3 :      -0.5000    0.3333   -0.5000
  band No.  band energies     occupation
    199       1.9256      2.00000
    200       2.1834      2.00000
    201       2.5253      2.00000
    202       2.6397      2.00000
    203       2.6615      2.00000
    204       2.7794      2.00000
    205       3.3342      0.00000
    206       3.7473      0.00000
    207       4.4277      0.00000
    208       4.5803      0.00000
    209       4.7355      0.00000
    210       5.2643      0.00000
```

Pattern 1, reversed: 14 cycles, energy −706.6826 eV, root mean square force 0.525 eV/Å.

```
 k-point     2 :       0.0000    0.0000    0.0000
  band No.  band energies     occupation
    199       2.0106      2.00000
    200       2.2530      2.00000
    201       2.5620      2.00000
    202       2.6152      2.00000
    203       2.7430      2.00000
    204       2.7725      2.00000
    205       3.8482      0.00000
    206       4.3822      0.00000
    207       4.4323      0.00000
    208       4.5883      0.00000
    209       5.6186      0.00000
    210       5.7206      0.00000
 k-point     3 :      -0.5000    0.3333   -0.5000
  band No.  band energies     occupation
    199       2.0722      2.00000
    200       2.3429      2.00000
    201       2.4267      2.00000
    202       2.6019      2.00000
    203       2.6256      2.00000
    204       2.7661      2.00000
    205       3.5941      0.00000
    206       4.0539      0.00000
    207       4.3705      0.00000
    208       4.7003      0.00000
    209       4.9480      0.00000
    210       5.3717      0.00000
```

Pattern 2, forward: 18 cycles, energy −706.5555 eV, root mean square force 0.714 eV/Å.

```
 k-point     2 :       0.0000    0.0000    0.0000
  band No.  band energies     occupation
    199       2.0265      2.00000
    200       2.2250      2.00000
    201       2.5172      2.00000
    202       2.6074      2.00000
    203       2.7486      2.00000
    204       2.8002      2.00000
    205       3.8552      0.00000
    206       4.2164      0.00000
    207       4.4985      0.00000
    208       4.7082      0.00000
    209       5.5402      0.00000
    210       5.7189      0.00000
 k-point     3 :      -0.5000    0.3333   -0.5000
  band No.  band energies     occupation
    199       2.0089      2.00000
    200       2.2538      2.00000
    201       2.3035      2.00000
    202       2.5938      2.00000
    203       2.6982      2.00000
    204       2.7966      2.00000
    205       3.6400      0.00000
    206       3.8395      0.00000
    207       4.4826      0.00000
    208       4.7291      0.00000
    209       4.8901      0.00000
    210       5.2138      0.00000
```

Pattern 2, reversed: 21 cycles, energy −706.6164 eV, root mean square force 0.589 eV/Å.

```
 k-point     2 :       0.0000    0.0000    0.0000
  band No.  band energies     occupation
    199       1.9519      2.00000
    200       2.1254      2.00000
    201       2.4431      2.00000
    202       2.4698      2.00000
    203       2.6517      2.00000
    204       2.7570      2.00000
    205       3.6157      0.00000
    206       3.9374      0.00000
    207       4.1948      0.00000
    208       4.4565      0.00000
    209       5.3211      0.00000
    210       5.5643      0.00000
 k-point     3 :      -0.5000    0.3333   -0.5000
  band No.  band energies     occupation
    199       1.8765      2.00000
    200       2.1651      2.00000
    201       2.2752      2.00000
    202       2.4449      2.00000
    203       2.6466      2.00000
    204       2.7147      2.00000
    205       3.4957      0.00000
    206       3.6290      0.00000
    207       4.1839      0.00000
    208       4.4225      0.00000
    209       4.6385      0.00000
    210       5.1791      0.00000
```

| Pattern | Separation, forward (eV) | Reversed (eV) | Their mean (eV) | Less that at rest (meV) | Valence edge's shift (meV) | Conduction edge's shift (meV) |
| --- | --- | --- | --- | --- | --- | --- |
| 1 | 0.6398 | 0.9209 | 0.7804 | −190.8 | +16.9 | −174.0 |
| 2 | 0.9716 | 0.9153 | 0.9435 | −27.7 | −42.6 | −70.3 |

The mean shift of the gap is −109.3 meV, with a standard error of 81.6 meV over the 2 patterns.

### Wider groups of levels

Displacements also make the edge's levels repel those a little further out. That narrows the gap in the real crystal too, but a supercell holds only a few of those levels, and one that happens to lie close can push far too hard. In a flat band the outermost level is also just that of the site which the displacements favour most. The mean of a wider group, cut off at the widest spacing between 0.15 and 0.35 eV from the edge, has none of these effects among its own levels, real or not, though it keeps those with deeper ones, and may take in other bands that move differently. Its difference from the edge's own shift is counted as an error. In the main supercell the wide groups have 12 and 1 of the valence and conduction levels, whose means lie 1.0015 eV apart at rest. In the small supercell the wide groups have 4 and 2 of the valence and conduction levels, whose means lie 1.0588 eV apart at rest.

| Supercell | T (K) | Pattern | Separation, forward (eV) | Reversed (eV) | Their mean less that at rest (meV) |
| --- | --- | --- | --- | --- | --- |
| Main | 0 | 1 | 0.8721 | 0.7020 | −214.4 |
| Main | 0 | 2 | 0.9416 | 0.9527 | −54.3 |
| Main | 0 | 3 | 0.8629 | 0.9128 | −113.6 |
| Main | 300 | 1 | 0.7452 | 0.4829 | −387.4 |
| Main | 300 | 2 | 0.8688 | 0.8221 | −156.0 |
| Main | 300 | 3 | 0.7466 | 0.8164 | −220.0 |
| Main | 600 | 1 | 0.6218 | 0.3935 | −493.8 |
| Main | 600 | 2 | 0.7568 | 0.6952 | −275.5 |
| Main | 600 | 3 | 0.6256 | 0.7012 | −338.1 |
| Small | 300 | 1 | 0.8463 | 1.1508 | −60.2 |
| Small | 300 | 2 | 1.0714 | 0.9819 | −32.1 |

### The amplitudes against DFT's forces

The displaced supercells also test the amplitudes. DFT's forces F do the work W = −F·u against the displacements u, which for harmonic motion is twice the energy E above rest. So 2E − W/2 is the quadratic part of DFT's energy, which should equal the potential's harmonic energy, and W/2 − E is the quartic part.

| T (K) | Pattern | Potential's harmonic energy (eV) | E, mean of the pair (eV) | W, mean of the pair (eV) | Quadratic part (eV) | Quartic part (eV) |
| --- | --- | --- | --- | --- | --- | --- |
| 0 | 1 | 2.545 | 2.616 | 5.256 | 2.603 | 0.013 |
| 0 | 2 | 2.545 | 2.534 | 5.107 | 2.515 | 0.019 |
| 0 | 3 | 2.545 | 2.578 | 5.190 | 2.561 | 0.017 |
| 300 | 1 | 5.248 | 5.585 | 11.501 | 5.419 | 0.166 |
| 300 | 2 | 5.248 | 5.381 | 11.028 | 5.247 | 0.134 |
| 300 | 3 | 5.248 | 5.485 | 11.209 | 5.366 | 0.119 |
| 600 | 1 | 9.560 | 10.523 | 22.355 | 9.868 | 0.655 |
| 600 | 2 | 9.560 | 10.082 | 21.126 | 9.600 | 0.481 |
| 600 | 3 | 9.560 | 10.276 | 21.579 | 9.763 | 0.513 |

The mean work over twice the potential's mean harmonic energy is r = 1.018 at 0 K, r = 1.071 at 300 K and r = 1.134 at 600 K. A ratio above 1, from either part, means that DFT's own amplitudes would be smaller. Their squares, and with them the shift, go as 1/√r at 0 K and nearer to 1/r when warm.

### Polar waves longer than the supercell

A periodic supercell holds no wave longer than itself, and so misses the long-range field of those longitudinal optical phonons, which binds a free electron and a free hole. That part is added by Fröhlich's model, to lowest order, over a sphere of wave vectors with the volume of the supercell's zone. Its radius is q = (6π²/1855)^(1/3) = 0.3172 Å⁻¹. A phonon of energy ħω and strength s moves an edge of mass m into the gap by s (e²k/π) [(n + 1) arctan(q/k) + (n/2) ln|(q − k)/(q + k)|], where k = √(2mω/ħ), n is its Bose occupation and e² = 14.400 eV Å. The second term, for absorption, works against the first, so this part need not grow on warming. Its singularity at q = k is rounded off over a tenth of k.

The phonons and strengths are the poles of the inverse of the direction-averaged permittivity, from this structure's Born charges, modes at Γ and electronic permittivity, ε∞ = 4.288. Those three are taken from the calculation of the permittivity and Born charges, by perturbation theory and finite displacements. The strengths add up to 0.1632, which is 1/ε∞ less the inverse of the static permittivity. The bands' curvatures are second differences of VASP's r²SCAN levels in the relaxed structure, at each edge and 0.05 Å⁻¹ to either side of it:

| Inverse mass (1/mₑ) | Along x | Along y | Along z |
| --- | --- | --- | --- |
| Holes | 0.000 | 0.052 | 0.084 |
| Electrons | 0.835 | 0.525 | 0.483 |

The masses are the inverses of these, and are capped at 50 electron masses. An inverse mass under 0.1 means that the level moves by under 1 meV over that step, or the wrong way, so it shows little more than that the band is flat there. The formula is averaged over 400 directions d, along each of which the inverse mass is the sum of d²/m over x, y and z.

| Phonon (meV) | Strength s | Hole at 0 K (meV) | Electron at 0 K (meV) | Hole at 300 K (meV) | Electron at 300 K (meV) | Hole at 600 K (meV) | Electron at 600 K (meV) |
| --- | --- | --- | --- | --- | --- | --- | --- |
| 3.08 | 0.0025 | 1.7 | 0.6 | 10.1 | 5.0 | 19.0 | 9.7 |
| 3.51 | 0.0030 | 2.2 | 0.8 | 10.8 | 5.7 | 20.0 | 10.9 |
| 4.23 | 0.0005 | 0.4 | 0.1 | 1.4 | 0.8 | 2.5 | 1.5 |
| 5.03 | 0.0004 | 0.3 | 0.1 | 0.9 | 0.6 | 1.6 | 1.1 |
| 5.17 | 0.0010 | 0.8 | 0.3 | 2.3 | 1.5 | 4.0 | 2.9 |
| 5.57 | 0.0012 | 1.0 | 0.4 | 2.6 | 1.8 | 4.4 | 3.4 |
| 6.67 | 0.0028 | 2.5 | 1.0 | 4.7 | 3.8 | 7.1 | 7.1 |
| 7.19 | 0.0013 | 1.2 | 0.5 | 1.9 | 1.7 | 2.7 | 3.1 |
| 7.49 | 0.0009 | 0.9 | 0.3 | 1.3 | 1.2 | 1.8 | 2.2 |
| 9.11 | 0.0050 | 4.9 | 2.0 | 5.0 | 6.0 | 5.1 | 10.8 |
| 9.56 | 0.0010 | 1.0 | 0.4 | 0.9 | 1.1 | 0.8 | 2.0 |
| 10.50 | 0.0058 | 5.8 | 2.4 | 4.5 | 6.5 | 2.9 | 11.5 |
| 11.40 | 0.0007 | 0.7 | 0.3 | 0.5 | 0.7 | 0.2 | 1.3 |
| 11.77 | 0.0034 | 3.5 | 1.5 | 2.2 | 3.7 | 0.6 | 6.4 |
| 12.31 | 0.0029 | 3.0 | 1.3 | 1.8 | 3.1 | 0.2 | 5.3 |
| 13.43 | 0.0023 | 2.4 | 1.1 | 1.3 | 2.3 | −0.2 | 4.0 |
| 13.96 | 0.0054 | 5.8 | 2.6 | 2.9 | 5.4 | −0.9 | 9.2 |
| 14.99 | 0.0050 | 5.4 | 2.4 | 2.5 | 4.9 | −1.4 | 8.2 |
| 15.67 | 0.0022 | 2.5 | 1.1 | 1.1 | 2.2 | −0.7 | 3.6 |
| 16.08 | 0.0106 | 11.8 | 5.4 | 5.2 | 10.3 | −3.7 | 17.0 |
| 17.62 | 0.0051 | 5.7 | 2.7 | 2.5 | 4.8 | −2.0 | 7.7 |
| 19.28 | 0.0002 | 0.2 | 0.1 | 0.1 | 0.2 | −0.1 | 0.3 |
| 20.28 | 0.0003 | 0.4 | 0.2 | 0.2 | 0.3 | −0.1 | 0.5 |
| 20.64 | 0.0006 | 0.6 | 0.3 | 0.3 | 0.5 | −0.2 | 0.8 |
| 21.64 | 0.0005 | 0.6 | 0.3 | 0.3 | 0.5 | −0.1 | 0.7 |
| 23.26 | 0.0007 | 0.8 | 0.4 | 0.5 | 0.6 | −0.1 | 0.9 |
| 23.76 | 0.0002 | 0.3 | 0.1 | 0.1 | 0.2 | 0.0 | 0.3 |
| 24.19 | 0.0013 | 1.5 | 0.8 | 0.9 | 1.1 | −0.1 | 1.7 |
| 25.19 | 0.0004 | 0.5 | 0.3 | 0.3 | 0.4 | 0.0 | 0.6 |
| 25.91 | 0.0001 | 0.1 | 0.1 | 0.1 | 0.1 | 0.0 | 0.2 |
| 26.12 | 0.0001 | 0.2 | 0.1 | 0.1 | 0.1 | 0.0 | 0.2 |
| 27.06 | 0.0005 | 0.6 | 0.3 | 0.4 | 0.5 | 0.1 | 0.7 |
| 27.92 | 0.0003 | 0.4 | 0.2 | 0.3 | 0.3 | 0.1 | 0.4 |
| 28.48 | 0.0019 | 2.3 | 1.2 | 1.6 | 1.6 | 0.4 | 2.4 |
| 28.97 | 0.0003 | 0.3 | 0.2 | 0.2 | 0.2 | 0.1 | 0.3 |
| 30.72 | 0.0002 | 0.2 | 0.1 | 0.2 | 0.2 | 0.1 | 0.2 |
| 31.17 | 0.0016 | 2.0 | 1.1 | 1.5 | 1.4 | 0.7 | 1.9 |
| 32.23 | 0.0002 | 0.2 | 0.1 | 0.2 | 0.2 | 0.1 | 0.2 |
| 32.57 | 0.0008 | 1.0 | 0.5 | 0.8 | 0.7 | 0.4 | 0.9 |
| 33.17 | 0.0008 | 1.0 | 0.5 | 0.8 | 0.7 | 0.4 | 0.9 |
| 33.62 | 0.0034 | 4.2 | 2.2 | 3.4 | 2.8 | 1.9 | 3.9 |
| 34.79 | 0.0046 | 5.8 | 3.1 | 4.8 | 3.9 | 2.9 | 5.3 |
| 35.46 | 0.0044 | 5.5 | 3.0 | 4.6 | 3.7 | 2.9 | 5.0 |
| 36.80 | 0.0013 | 1.7 | 0.9 | 1.5 | 1.1 | 1.0 | 1.5 |
| 38.46 | 0.0007 | 0.9 | 0.5 | 0.8 | 0.6 | 0.6 | 0.8 |
| 39.71 | 0.0224 | 28.4 | 15.9 | 25.3 | 18.6 | 18.6 | 24.5 |
| 45.03 | 0.0017 | 2.2 | 1.3 | 2.1 | 1.4 | 1.7 | 1.8 |
| 46.05 | 0.0047 | 6.0 | 3.5 | 5.6 | 3.9 | 4.6 | 4.9 |
| 47.45 | 0.0048 | 6.2 | 3.6 | 5.9 | 4.0 | 4.9 | 5.0 |
| 48.63 | 0.0002 | 0.2 | 0.1 | 0.2 | 0.2 | 0.2 | 0.2 |
| 49.72 | 0.0019 | 2.4 | 1.4 | 2.3 | 1.6 | 2.0 | 1.9 |
| 54.23 | 0.0029 | 3.7 | 2.2 | 3.6 | 2.4 | 3.2 | 2.9 |
| 58.55 | 0.0014 | 1.9 | 1.1 | 1.8 | 1.2 | 1.7 | 1.4 |
| 60.03 | 0.0060 | 8.0 | 4.9 | 7.8 | 5.2 | 7.1 | 6.0 |
| 61.81 | 0.0026 | 3.5 | 2.2 | 3.4 | 2.3 | 3.1 | 2.6 |
| 62.77 | 0.0054 | 7.1 | 4.4 | 7.0 | 4.6 | 6.5 | 5.3 |
| 63.71 | 0.0008 | 1.0 | 0.6 | 1.0 | 0.7 | 0.9 | 0.8 |
| 64.30 | 0.0057 | 7.5 | 4.7 | 7.4 | 4.9 | 6.9 | 5.6 |
| 66.72 | 0.0003 | 0.4 | 0.3 | 0.4 | 0.3 | 0.4 | 0.3 |
| 67.90 | 0.0066 | 8.8 | 5.5 | 8.6 | 5.7 | 8.1 | 6.4 |
| 68.70 | 0.0075 | 10.0 | 6.3 | 9.8 | 6.5 | 9.3 | 7.3 |
| Sum | 0.1632 | 192.3 | 102.1 | 182.5 | 158.2 | 153.8 | 236.3 |

Both edges move into the gap, so its shift is minus their sum. A band isn't parabolic over the whole sphere, so the sum is repeated with every mass halved and doubled, and the larger change is its error bar.

| T (K) | Shift of the gap (meV) | With the masses halved | Doubled | Error bar |
| --- | --- | --- | --- | --- |
| 0 | −294.4 | −249.1 | −337.4 | 45.3 |
| 300 | −340.8 | −327.9 | −344.0 | 12.9 |
| 600 | −390.2 | −415.5 | −346.9 | 43.2 |

Fröhlich's coupling constant, the sum of s e²k/2ħω averaged over directions, is 18.61 for holes and 5.22 for electrons with these masses. The carriers' calculation uses its own bands' thermally averaged masses and one effective phonon, so its constants differ.

### Thermal expansion

The supercells keep the static lattice. In the calculation of compression and biaxial strain, VASP's relaxations under pressure changed this polymorph's gap by dE/d ln V = −1.95 eV. The calculation of thermal expansion and heat capacity works to first order in the phonons' Grüneisen tensors, in the structure search's learned potential, which isn't PET-MAD. It gave the volume's expansion coefficient, in 10⁻⁶/K, as 44.0 at 100 K, 54.8 at 200 K, 58.8 at 300 K, 60.6 at 400 K and 62.0 at 600 K. That is joined by straight lines from zero at 0 K and integrated. This leaves out the expansion by zero-point motion, and takes the cell to swell in the shape in which it shrinks under pressure.

| T (K) | ΔV/V | Shift of the gap (meV) |
| --- | --- | --- |
| 300 | 0.01282 | −1.95 eV × 0.01282 = −25.1 |
| 600 | 0.03105 | −1.95 eV × 0.03105 = −60.7 |

### Error bars and the sum

The sampling error is the standard error over the patterns. The error from the choice of levels is the difference from the wide groups' mean shifts, of −127.5 meV at 0 K, −254.5 meV at 300 K and −369.1 meV at 600 K. The error from the size is the difference between the two supercells' wide groups at 300 K, |−254.5 − (−46.2)| = 208.3 meV, or that difference's standard error of 70.4 meV if it is more. It includes the smaller supercell's sampling noise and its coarser sum over the electrons' wave vectors, and tests no direction in which the two are equally long. At another temperature it is multiplied by the ratio of the wide groups' shifts, capped at 2. The error from the amplitudes is the shift times |1/√r − 1| at 0 K, and times |1/r − 1| above.

| T (K) | Sampling (meV) | Choice of levels (meV) | Supercell's size, by the wider groups (meV) | Amplitudes (meV) | In quadrature (meV) | DFT's restoring work over the harmonic one |
| --- | --- | --- | --- | --- | --- | --- |
| 0 | 59.5 | 42.3 | 104.3 | 1.5 | 127.3 | 1.02 |
| 300 | 82.1 | 68.2 | 208.3 | 21.5 | 235.0 | 1.07 |
| 600 | 79.3 | 81.8 | 302.1 | 53.4 | 327.2 | 1.13 |

The parts add up as follows, and their bars in quadrature.

| T (K) | In the supercell (meV) | By longer polar waves (meV) | By expansion (meV) | In all (meV) |
| --- | --- | --- | --- | --- |
| 0 | −170 ± 127 | −294 ± 45 | 0 | −464 ± 135 |
| 300 | −323 ± 235 | −341 ± 13 | −25 | −689 ± 235 |
| 600 | −451 ± 327 | −390 ± 43 | −61 | −902 ± 330 |

Between 300 and 600 K the slope is (−902 − (−689))/300 = −0.710 meV/K. The patterns' own slopes in the supercell are −0.412, −0.447 and −0.424 meV/K, with a standard error of 0.010. The errors from the levels, the size and the amplitudes change between those temperatures by 0.045, 0.313 and 0.106 meV/K, and all four in quadrature give ±0.334 meV/K.

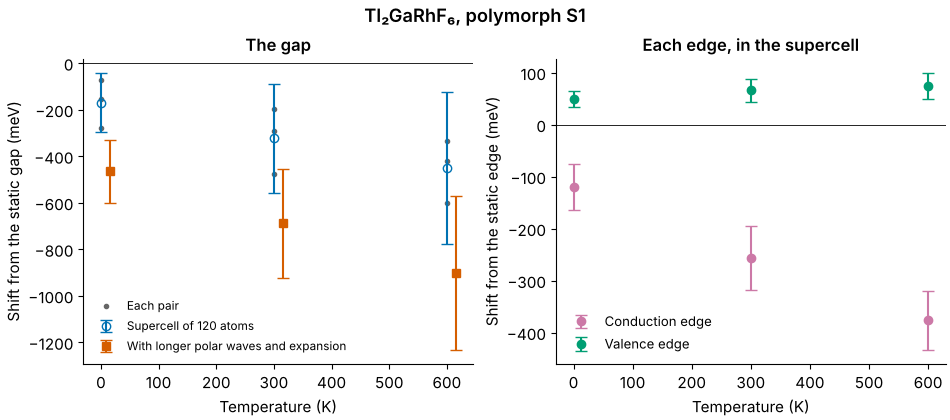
The gap's shift from its value with the atoms at rest, with its error bars (left), and each edge's shift in the main supercell, with its standard error (right). Points of one temperature are set a little apart.

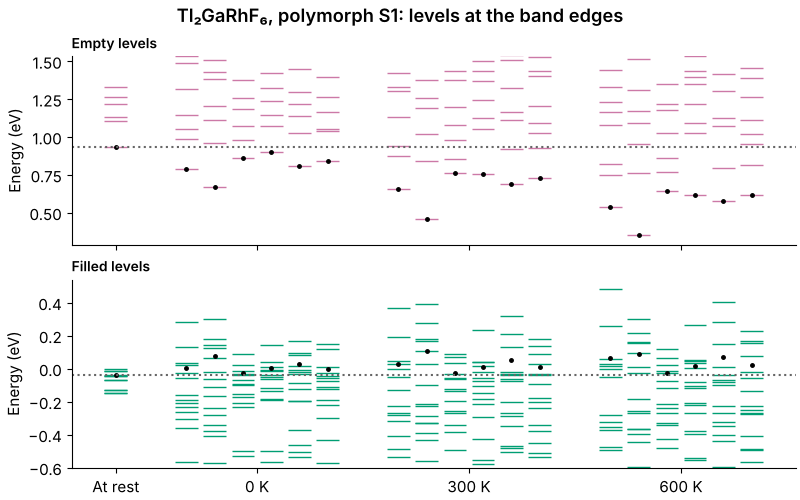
The levels at each band edge's wave vector in the main supercell, at rest and in each displaced arrangement that is used, measured from the highest filled level at rest. Black dots are the means that stand for the edges, and the dotted lines are those at rest.

### Limits

The whole shift at 600 K is over three quarters of the gap at rest. The treatment assumes a shift that is small beside the gap, so such a value is only formal. It shows a strong coupling, and isn't a prediction that the gap closes.

No bar covers the functional's error in the coupling, or the error of the expansion's part. Self-trapping and spin–orbit coupling are left out. Each edge is followed at one wave vector, and another may pass it.

The highest filled and the lowest empty level come within 0.15 eV of each other in 1 of 6 arrangements at 300 K and 2 of 6 arrangements at 600 K. The least gap among them is 0.04 eV. So those rows are beyond what frozen displacements can describe well.

Fröhlich's coupling constant is 18.6 for holes and 5.2 for electrons, from the masses at the very edges and summed over all polar phonons (thermally averaged masses and one effective phonon, as used for mobility, give other values). The longer polar waves are taken only to lowest order, which no bar covers.

The longer polar waves' part is for a free electron and a free hole, and would be smaller for a bound pair. Its bar is from halving and doubling the masses.

The expansion by zero-point motion is left out.

### Wall time and hardware

Phonons by finite displacements in PET-MAD, supercells of 120 and 40 atoms: 110 s of wall time on 16 virtual x86-64 CPUs (AMD EPYC), loading included

## Absorption with the atoms in motion, of Tl2GaRhF6 in polymorph S1

Structure: S1 (P-1), 40 atoms

Displacing a supercell's atoms lets light drive transitions that the static crystal forbids, by momentum or by symmetry, and it shifts and smears the allowed ones. So the independent-particle spectrum of the main supercell of 120 atoms, from the calculation of the gap against temperature, is compared at rest and as displaced for 300 K. Each is VASP's, in r²SCAN+rVV10 at the held density, on a 3×2×3 mesh of 9 distinct wave vectors, with Gaussians of 0.1 eV. It is used up to 4.95 eV, within which the empty bands cover every transition. The density comes from one wave vector and the mesh need not have the crystal's symmetry, so directions that should be alike can differ a little.

### At rest

The least gap on the mesh is 0.9533 eV. VASP printed these diagonal components:

```
  frequency dependent IMAGINARY DIELECTRIC FUNCTION (independent particle, no local field effects) density-density
     E(ev)      X         Y         Z
    0.000000   -0.000000    0.000000    0.000000
    0.100000    0.000000    0.000000    0.000000
    0.200000    0.000000    0.000000    0.000000
    0.300000    0.000000    0.000000    0.000000
    0.400000    0.000000    0.000000    0.000000
    0.500000    0.000000    0.000000    0.000000
    0.600000    0.000000    0.000000    0.000000
    0.700000    0.000001    0.000002    0.000001
    0.800000    0.000130    0.000365    0.000106
    0.900000    0.005059    0.012329    0.003829
    1.000000    0.093999    0.142978    0.065148
    1.100000    0.856833    0.829634    0.489302
    1.200000    2.504417    1.612538    1.009153
    1.300000    2.591691    1.123448    0.697062
    1.400000    1.205108    0.367395    0.232441
    1.500000    0.377664    0.082543    0.057471
    1.600000    0.085132    0.020544    0.020560
    1.700000    0.076798    0.035517    0.047368
    1.800000    0.173639    0.068004    0.081070
    1.900000    0.321353    0.096603    0.093927
    2.000000    1.205754    0.170538    0.160535
    2.100000    6.751958    0.647443    0.505485
    2.200000   22.406263    1.793279    1.203115
    2.300000   35.603727    2.450311    1.621735
    2.400000   21.144665    1.700770    1.136791
    2.500000    4.275396    0.966334    0.686975
    2.600000    1.075507    1.704845    1.164570
    2.700000    1.847141    2.631654    1.740195
    2.800000    2.976785    2.504521    1.617883
    2.900000    2.787326    1.692813    1.084988
    3.000000    2.234420    1.332286    0.837761
    3.100000    1.935164    1.462660    0.882398
    3.200000    2.058770    1.841006    1.103155
    3.300000    2.514401    3.236708    1.891468
    3.400000    3.239851    6.273606    3.571233
    3.500000    3.520812    6.496137    3.723341
    3.600000    2.555266    3.776744    2.183916
    3.700000    1.404644    1.706435    1.014804
    3.800000    1.423707    1.232924    0.813107
    3.900000    1.692198    1.123012    0.877923
    4.000000    1.686636    0.940629    0.882616
    4.100000    1.460955    0.761081    0.766863
    4.200000    1.295117    0.699724    0.701267
    4.300000    1.307371    0.764655    0.634439
    4.400000    1.542088    1.022699    0.683076
    4.500000    1.800754    1.280093    0.871501
    4.600000    2.038032    1.331619    1.077413
    4.700000    2.437492    1.418651    1.611020
    4.800000    2.790967    1.959723    2.230052
    4.900000    2.948022    2.735376    2.418498
```

### At 300 K, pattern 1, forward

The least gap on the mesh is 0.2870 eV. VASP printed these diagonal components:

```
  frequency dependent IMAGINARY DIELECTRIC FUNCTION (independent particle, no local field effects) density-density
     E(ev)      X         Y         Z
    0.000000   -0.000000   -0.000000   -0.000000
    0.100000    0.327081    0.002057    0.002408
    0.200000    0.314463    0.007888    0.011417
    0.300000    0.097243    0.020196    0.030031
    0.400000    0.026174    0.048258    0.049384
    0.500000    0.022085    0.083581    0.073502
    0.600000    0.047798    0.107772    0.082694
    0.700000    0.108361    0.156117    0.107779
    0.800000    0.161094    0.129995    0.094708
    0.900000    0.526560    0.183031    0.128901
    1.000000    1.042634    0.554947    0.327746
    1.100000    1.492317    1.218277    0.680723
    1.200000    1.670999    0.956141    0.555707
    1.300000    2.029002    0.475857    0.293863
    1.400000    1.527447    0.353430    0.223458
    1.500000    0.701594    0.272227    0.178274
    1.600000    1.208919    0.305674    0.195854
    1.700000    4.091932    0.645126    0.382878
    1.800000    5.526276    0.812610    0.533315
    1.900000    4.864273    0.615280    0.507827
    2.000000    8.461400    0.885305    0.602360
    2.100000   11.842870    1.023490    0.679933
    2.200000   12.510273    1.147396    0.854426
    2.300000   14.158982    1.685754    1.180311
    2.400000   11.746484    2.037323    1.366787
    2.500000    8.505950    1.984418    1.253191
    2.600000    5.910764    1.540478    0.992677
    2.700000    3.184465    1.916687    1.163260
    2.800000    3.253739    2.337817    1.395297
    2.900000    3.946671    2.870613    1.622890
    3.000000    3.191565    4.299116    2.329828
    3.100000    2.540753    3.488058    1.981976
    3.200000    2.619519    2.957701    1.626854
    3.300000    2.270314    2.146567    1.216087
    3.400000    2.257100    2.420557    1.410931
    3.500000    2.340363    2.271734    1.411306
    3.600000    2.167830    1.661965    1.167170
    3.700000    2.312692    2.654605    1.775035
    3.800000    2.186190    2.686757    1.754035
    3.900000    1.793316    1.615981    1.066370
    4.000000    1.688006    1.318694    0.942300
    4.100000    1.647764    1.210914    0.915642
    4.200000    1.726037    1.199575    0.908100
    4.300000    1.795185    1.315292    1.016424
    4.400000    1.858837    1.440780    1.067397
    4.500000    2.013416    1.558714    1.144507
    4.600000    2.218835    1.721274    1.283200
    4.700000    2.547679    1.996542    1.472387
    4.800000    2.596682    2.295974    1.769965
    4.900000    2.534540    2.521189    2.018686
```

### At 300 K, pattern 1, reversed

The least gap on the mesh is 0.0652 eV. VASP printed these diagonal components:

```
  frequency dependent IMAGINARY DIELECTRIC FUNCTION (independent particle, no local field effects) density-density
     E(ev)      X         Y         Z
    0.000000    0.000000   -0.000000   -0.000000
    0.100000    0.219504    0.209070    0.334099
    0.200000    0.251867    0.178848    0.177860
    0.300000    1.529167    0.259887    0.187929
    0.400000    3.521452    0.261958    0.189166
    0.500000    1.538384    0.210417    0.159391
    0.600000    0.566111    0.192632    0.136647
    0.700000    0.582931    0.317995    0.216159
    0.800000    0.577410    0.289295    0.188190
    0.900000    0.453871    0.241094    0.157182
    1.000000    0.738678    0.209745    0.126926
    1.100000    1.348689    0.544213    0.354793
    1.200000    1.228263    0.940409    0.597161
    1.300000    1.222961    0.635949    0.399723
    1.400000    1.793582    0.460324    0.326897
    1.500000    2.024067    0.352568    0.282442
    1.600000    1.710484    0.280928    0.223411
    1.700000    1.482095    0.313119    0.252710
    1.800000    1.412889    0.664878    0.477665
    1.900000    3.839177    0.990114    0.696229
    2.000000    8.529338    0.887441    0.590370
    2.100000   13.991178    1.276347    0.768929
    2.200000   12.587130    1.412279    0.893246
    2.300000   15.083736    1.846017    1.309003
    2.400000   18.006925    1.961967    1.496931
    2.500000   11.987752    1.380164    1.147579
    2.600000    4.794907    1.391479    1.042600
    2.700000    2.931810    1.842351    1.190463
    2.800000    2.212906    1.953155    1.189836
    2.900000    1.990167    2.143385    1.316991
    3.000000    2.151420    2.442274    1.427005
    3.100000    2.441733    3.006859    1.781795
    3.200000    2.537057    2.866543    1.701752
    3.300000    2.210241    2.347559    1.448363
    3.400000    2.209585    2.842043    1.685343
    3.500000    1.912230    2.278219    1.292737
    3.600000    1.993555    2.319221    1.323769
    3.700000    2.103417    2.799779    1.718295
    3.800000    1.812714    1.710822    1.234986
    3.900000    1.898892    2.124033    1.528852
    4.000000    2.278991    3.247342    2.295777
    4.100000    2.095192    2.126096    1.667057
    4.200000    1.863529    1.358204    1.224555
    4.300000    1.773492    1.385440    1.188341
    4.400000    1.977018    1.680069    1.243453
    4.500000    2.301343    1.909572    1.447228
    4.600000    2.404216    1.918011    1.676428
    4.700000    2.492808    2.202548    1.907744
    4.800000    2.475288    2.738123    2.140444
    4.900000    2.491788    3.122882    2.207942
```

### At 300 K, pattern 2, forward

The least gap on the mesh is 0.6592 eV. VASP printed these diagonal components:

```
  frequency dependent IMAGINARY DIELECTRIC FUNCTION (independent particle, no local field effects) density-density
     E(ev)      X         Y         Z
    0.000000   -0.000000   -0.000000   -0.000000
    0.100000    0.000016    0.000009    0.000009
    0.200000    0.000013    0.000004    0.000004
    0.300000    0.000003    0.000001    0.000001
    0.400000    0.000019    0.000003    0.000005
    0.500000    0.001562    0.000316    0.000401
    0.600000    0.029044    0.007055    0.006240
    0.700000    0.203048    0.053408    0.032349
    0.800000    0.605485    0.239123    0.141065
    0.900000    1.509562    0.559052    0.324254
    1.000000    2.011675    1.004170    0.564905
    1.100000    1.303867    1.151755    0.649789
    1.200000    0.667403    0.595472    0.336965
    1.300000    0.574657    0.345147    0.190095
    1.400000    0.991466    0.335878    0.201787
    1.500000    1.331459    0.330826    0.235453
    1.600000    0.963284    0.193195    0.147550
    1.700000    0.928232    0.173745    0.125945
    1.800000    1.963167    0.286075    0.251124
    1.900000    4.611430    0.475667    0.452920
    2.000000   10.295874    0.776747    0.596641
    2.100000   19.899296    1.503835    0.931263
    2.200000   22.395170    2.224259    1.320586
    2.300000   17.288147    2.352319    1.426921
    2.400000   10.147011    2.137946    1.279451
    2.500000    5.549187    2.115789    1.270458
    2.600000    3.395637    1.835583    1.127517
    2.700000    2.196451    1.559970    0.979282
    2.800000    1.986151    1.559112    0.973623
    2.900000    2.152730    1.758956    1.079284
    3.000000    2.435463    2.696396    1.490087
    3.100000    2.653210    3.858739    2.013781
    3.200000    2.703176    3.583619    1.908067
    3.300000    2.863031    4.860679    2.445269
    3.400000    2.615560    4.808204    2.376401
    3.500000    2.124290    3.328799    1.725100
    3.600000    1.970960    2.945814    1.604264
    3.700000    1.643885    1.710130    1.108541
    3.800000    1.667361    1.101054    0.877414
    3.900000    1.586753    1.015563    0.794445
    4.000000    1.532832    0.994464    0.776993
    4.100000    1.499385    0.967648    0.819310
    4.200000    1.519458    1.025093    0.843332
    4.300000    1.710046    1.263046    0.893744
    4.400000    1.971364    1.525291    1.007296
    4.500000    2.207993    1.603211    1.207465
    4.600000    2.436353    1.756443    1.516448
    4.700000    2.766113    2.128716    1.940130
    4.800000    2.807678    2.609270    2.166102
    4.900000    2.586037    3.253397    2.160989
```

### At 300 K, pattern 2, reversed

The least gap on the mesh is 0.5379 eV. VASP printed these diagonal components:

```
  frequency dependent IMAGINARY DIELECTRIC FUNCTION (independent particle, no local field effects) density-density
     E(ev)      X         Y         Z
    0.000000    0.000000   -0.000000   -0.000000
    0.100000    0.000001    0.000010    0.000014
    0.200000    0.000024    0.000049    0.000053
    0.300000    0.000147    0.000101    0.000091
    0.400000    0.000527    0.000190    0.000131
    0.500000    0.004363    0.001180    0.000741
    0.600000    0.093720    0.007477    0.005430
    0.700000    0.565051    0.056748    0.042225
    0.800000    0.762749    0.182866    0.128119
    0.900000    0.513000    0.218714    0.141682
    1.000000    0.614971    0.322331    0.200217
    1.100000    1.105221    0.523336    0.332453
    1.200000    1.447417    0.628492    0.397867
    1.300000    2.043275    0.736951    0.488266
    1.400000    2.751289    0.623701    0.437753
    1.500000    2.001095    0.470331    0.362237
    1.600000    0.843896    0.238839    0.210348
    1.700000    0.745960    0.165325    0.153262
    1.800000    1.077290    0.189980    0.151725
    1.900000    1.452991    0.293041    0.219418
    2.000000    3.705673    0.444494    0.326429
    2.100000   12.431239    0.963829    0.672051
    2.200000   20.994266    1.726153    1.260839
    2.300000   22.358762    2.039619    1.612559
    2.400000   15.165743    1.574176    1.267078
    2.500000    6.002468    1.167582    0.980345
    2.600000    3.353727    1.010668    0.888668
    2.700000    2.609758    1.266641    0.982901
    2.800000    2.816053    2.065157    1.432309
    2.900000    2.674657    2.005213    1.310894
    3.000000    2.048333    1.866658    1.192045
    3.100000    2.022084    2.462290    1.672535
    3.200000    2.222747    3.129895    2.158489
    3.300000    2.384036    3.051490    2.028631
    3.400000    2.915608    3.240142    2.228337
    3.500000    3.710552    4.734126    3.366081
    3.600000    3.230041    4.137420    2.923971
    3.700000    2.442954    2.876719    1.972899
    3.800000    2.071160    2.042607    1.524786
    3.900000    1.970493    1.501791    1.192201
    4.000000    1.831747    1.142397    0.963236
    4.100000    1.636287    1.008995    0.896466
    4.200000    1.655203    0.994672    0.948721
    4.300000    1.915620    1.151961    1.067209
    4.400000    2.056244    1.328104    1.167458
    4.500000    2.216134    1.532047    1.456136
    4.600000    2.473088    1.729180    1.833764
    4.700000    2.526398    1.922908    1.886090
    4.800000    2.604244    2.346220    1.919826
    4.900000    2.855469    2.692007    1.979265
```

### The onset and the weight

VASP's data file has the same curves more finely. Averaged over the three directions, over steps of 0.02 eV, and over each pair of arrangements, they are:

```
E (eV), at rest, pattern 1, pattern 2
0.02 0.0000 0.0533 0.0000
0.04 0.0000 0.1016 0.0000
0.06 0.0000 0.1404 0.0000
0.08 0.0000 0.1673 0.0000
0.10 0.0000 0.1817 0.0000
0.12 0.0000 0.1848 0.0000
0.14 0.0000 0.1797 0.0000
0.16 0.0000 0.1705 0.0000
0.18 0.0000 0.1615 0.0000
0.20 0.0000 0.1577 0.0000
0.22 0.0000 0.1635 0.0000
0.24 0.0000 0.1834 0.0000
0.26 0.0000 0.2211 0.0000
0.28 0.0000 0.2786 0.0000
0.30 0.0000 0.3549 0.0001
0.32 0.0000 0.4442 0.0001
0.34 0.0000 0.5356 0.0001
0.36 0.0000 0.6145 0.0001
0.38 0.0000 0.6662 0.0001
0.40 0.0000 0.6802 0.0001
0.42 0.0000 0.6541 0.0002
0.44 0.0000 0.5944 0.0003
0.46 0.0000 0.5141 0.0005
0.48 0.0000 0.4280 0.0008
0.50 0.0000 0.3489 0.0015
0.52 0.0000 0.2845 0.0026
0.54 0.0000 0.2379 0.0046
0.56 0.0000 0.2081 0.0084
0.58 0.0000 0.1930 0.0148
0.60 0.0000 0.1895 0.0251
0.62 0.0000 0.1951 0.0406
0.64 0.0000 0.2068 0.0621
0.66 0.0000 0.2215 0.0897
0.68 0.0000 0.2362 0.1225
0.70 0.0000 0.2479 0.1589
0.72 0.0000 0.2548 0.1969
0.74 0.0000 0.2562 0.2347
0.76 0.0000 0.2529 0.2716
0.78 0.0001 0.2467 0.3076
0.80 0.0002 0.2403 0.3433
0.82 0.0005 0.2365 0.3796
0.84 0.0010 0.2378 0.4173
0.86 0.0021 0.2458 0.4571
0.88 0.0039 0.2608 0.4994
0.90 0.0072 0.2821 0.5446
0.92 0.0128 0.3093 0.5924
0.94 0.0221 0.3424 0.6420
0.96 0.0375 0.3835 0.6922
0.98 0.0624 0.4354 0.7410
1.00 0.1020 0.5010 0.7860
1.02 0.1627 0.5813 0.8241
1.04 0.2514 0.6732 0.8518
1.06 0.3741 0.7699 0.8653
1.08 0.5335 0.8615 0.8626
1.10 0.7268 0.9384 0.8436
1.12 0.9445 0.9933 0.8117
1.14 1.1709 1.0231 0.7729
1.16 1.3862 1.0294 0.7340
1.18 1.5700 1.0166 0.7015
1.20 1.7049 0.9910 0.6797
1.22 1.7789 0.9586 0.6703
1.24 1.7874 0.9244 0.6726
1.26 1.7323 0.8923 0.6848
1.28 1.6219 0.8648 0.7046
1.30 1.4691 0.8433 0.7300
1.32 1.2899 0.8275 0.7599
1.34 1.1009 0.8160 0.7932
1.36 0.9170 0.8063 0.8282
1.38 0.7491 0.7954 0.8619
1.40 0.6031 0.7805 0.8896
1.42 0.4803 0.7598 0.9057
1.44 0.3789 0.7332 0.9054
1.46 0.2958 0.7016 0.8853
1.48 0.2281 0.6678 0.8453
1.50 0.1733 0.6356 0.7878
1.52 0.1296 0.6094 0.7177
1.54 0.0958 0.5941 0.6411
1.56 0.0708 0.5942 0.5645
1.58 0.0534 0.6137 0.4937
1.60 0.0424 0.6558 0.4338
1.62 0.0369 0.7226 0.3886
1.64 0.0360 0.8145 0.3607
1.66 0.0390 0.9288 0.3510
1.68 0.0449 1.0589 0.3591
1.70 0.0533 1.1941 0.3829
1.72 0.0634 1.3210 0.4195
1.74 0.0745 1.4265 0.4660
1.76 0.0858 1.5022 0.5203
1.78 0.0969 1.5474 0.5825
1.80 0.1075 1.5709 0.6540
1.82 0.1179 1.5880 0.7381
1.84 0.1285 1.6174 0.8380
1.86 0.1399 1.6759 0.9559
1.88 0.1534 1.7753 1.0934
1.90 0.1711 1.9219 1.2525
1.92 0.1961 2.1169 1.4377
1.94 0.2336 2.3589 1.6583
1.96 0.2914 2.6447 1.9291
1.98 0.3806 2.9699 2.2691
2.00 0.5164 3.3273 2.6974
2.02 0.7177 3.7042 3.2266
2.04 1.0073 4.0807 3.8557
2.06 1.4098 4.4295 4.5654
2.08 1.9492 4.7196 5.3179
2.10 2.6457 4.9241 6.0631
2.12 3.5117 5.0297 6.7492
2.14 4.5490 5.0440 7.3335
2.16 5.7450 4.9970 7.7909
2.18 7.0688 4.9345 8.1148
2.20 8.4675 4.9055 8.3133
2.22 9.8624 4.9494 8.4013
2.24 11.1503 5.0849 8.3929
2.26 12.2113 5.3062 8.2966
2.28 12.9252 5.5845 8.1136
2.30 13.1935 5.8748 7.8405
2.32 12.9609 6.1260 7.4736
2.34 12.2320 6.2928 7.0151
2.36 11.0747 6.3457 6.4767
2.38 9.6110 6.2766 5.8817
2.40 7.9946 6.0974 5.2627
2.42 6.3827 5.8325 4.6558
2.44 4.9089 5.5093 4.0940
2.46 3.6640 5.1500 3.6008
2.48 2.6912 4.7693 3.1871
2.50 1.9917 4.3763 2.8520
2.52 1.5378 3.9794 2.5853
2.54 1.2876 3.5901 2.3730
2.56 1.1953 3.2231 2.2012
2.58 1.2180 2.8940 2.0583
2.60 1.3177 2.6159 1.9363
2.62 1.4621 2.3960 1.8311
2.64 1.6252 2.2353 1.7421
2.66 1.7879 2.1290 1.6714
2.68 1.9387 2.0677 1.6230
2.70 2.0718 2.0395 1.6010
2.72 2.1849 2.0318 1.6071
2.74 2.2757 2.0340 1.6392
2.76 2.3400 2.0396 1.6903
2.78 2.3713 2.0466 1.7495
2.80 2.3638 2.0577 1.8044
2.82 2.3149 2.0780 1.8444
2.84 2.2282 2.1125 1.8638
2.86 2.1136 2.1642 1.8632
2.88 1.9846 2.2331 1.8489
2.90 1.8558 2.3156 1.8307
2.92 1.7389 2.4051 1.8190
2.94 1.6410 2.4922 1.8220
2.96 1.5647 2.5659 1.8449
2.98 1.5085 2.6165 1.8897
3.00 1.4689 2.6384 1.9561
3.02 1.4420 2.6331 2.0416
3.04 1.4247 2.6090 2.1416
3.06 1.4158 2.5787 2.2489
3.08 1.4161 2.5541 2.3538
3.10 1.4276 2.5408 2.4457
3.12 1.4518 2.5361 2.5162
3.14 1.4890 2.5297 2.5620
3.16 1.5381 2.5081 2.5869
3.18 1.5976 2.4605 2.6013
3.20 1.6687 2.3833 2.6187
3.22 1.7577 2.2821 2.6510
3.24 1.8764 2.1704 2.7044
3.26 2.0404 2.0659 2.7769
3.28 2.2633 1.9859 2.8592
3.30 2.5513 1.9425 2.9378
3.32 2.8981 1.9397 2.9998
3.34 3.2836 1.9726 3.0369
3.36 3.6773 2.0282 3.0486
3.38 4.0453 2.0887 3.0424
3.40 4.3565 2.1358 3.0313
3.42 4.5886 2.1548 3.0292
3.44 4.7290 2.1383 3.0454
3.46 4.7726 2.0870 3.0803
3.48 4.7201 2.0090 3.1251
3.50 4.5746 1.9180 3.1632
3.52 4.3424 1.8300 3.1764
3.54 4.0337 1.7609 3.1497
3.56 3.6647 1.7241 3.0757
3.58 3.2578 1.7280 2.9561
3.60 2.8397 1.7746 2.8007
3.62 2.4383 1.8577 2.6237
3.64 2.0785 1.9637 2.4402
3.66 1.7780 2.0736 2.2631
3.68 1.5452 2.1664 2.1016
3.70 1.3789 2.2244 1.9606
3.72 1.2701 2.2363 1.8418
3.74 1.2056 2.2000 1.7443
3.76 1.1720 2.1218 1.6654
3.78 1.1582 2.0153 1.6013
3.80 1.1571 1.8981 1.5478
3.82 1.1645 1.7884 1.5011
3.84 1.1781 1.7026 1.4585
3.86 1.1957 1.6524 1.4182
3.88 1.2145 1.6432 1.3799
3.90 1.2306 1.6732 1.3437
3.92 1.2399 1.7337 1.3101
3.94 1.2391 1.8101 1.2796
3.96 1.2264 1.8844 1.2523
3.98 1.2024 1.9386 1.2282
4.00 1.1696 1.9593 1.2071
4.02 1.1318 1.9403 1.1888
4.04 1.0931 1.8842 1.1728
4.06 1.0566 1.8012 1.1589
4.08 1.0243 1.7055 1.1473
4.10 0.9966 1.6113 1.1382
4.12 0.9727 1.5292 1.1325
4.14 0.9516 1.4652 1.1313
4.16 0.9324 1.4207 1.1357
4.18 0.9147 1.3937 1.1468
4.20 0.8989 1.3806 1.1648
4.22 0.8864 1.3777 1.1898
4.24 0.8790 1.3813 1.2207
4.26 0.8784 1.3891 1.2561
4.28 0.8862 1.3995 1.2943
4.30 0.9027 1.4126 1.3336
4.32 0.9273 1.4289 1.3724
4.34 0.9589 1.4497 1.4097
4.36 0.9961 1.4761 1.4448
4.38 1.0377 1.5081 1.4776
4.40 1.0828 1.5448 1.5093
4.42 1.1303 1.5842 1.5414
4.44 1.1793 1.6240 1.5757
4.46 1.2280 1.6621 1.6138
4.48 1.2746 1.6973 1.6567
4.50 1.3171 1.7289 1.7040
4.52 1.3546 1.7577 1.7546
4.54 1.3873 1.7847 1.8065
4.56 1.4172 1.8114 1.8582
4.58 1.4478 1.8394 1.9086
4.60 1.4829 1.8706 1.9575
4.62 1.5262 1.9064 2.0052
4.64 1.5807 1.9479 2.0527
4.66 1.6482 1.9954 2.1003
4.68 1.7292 2.0478 2.1479
4.70 1.8230 2.1033 2.1950
4.72 1.9268 2.1589 2.2406
4.74 2.0355 2.2117 2.2844
4.76 2.1422 2.2593 2.3266
4.78 2.2404 2.3005 2.3679
4.80 2.3261 2.3358 2.4089
4.82 2.4002 2.3665 2.4496
4.84 2.4679 2.3946 2.4892
4.86 2.5371 2.4224 2.5263
4.88 2.6144 2.4515 2.5594
4.90 2.7009 2.4830 2.5875
4.92 2.7910 2.5171 2.6106
```

Each is summed from zero, a row standing for 0.01 eV on either side, and the table gives the photon energy by which the area reaches each value. Areas are used since the mesh leaves spikes in the curve itself.

| Area under ε₂ from zero (eV) | Reached at rest by (eV) | At 300 K, pattern 1 (eV) | At 300 K, pattern 2 (eV) | Shift (meV) |
| --- | --- | --- | --- | --- |
| 0.01 | 1.037 | 0.094 | 0.706 | −637 ± 306 |
| 0.03 | 1.087 | 0.210 | 0.787 | −588 ± 288 |
| 0.1 | 1.158 | 0.391 | 0.937 | −494 ± 273 |
| 0.3 | 1.278 | 1.014 | 1.193 | −174 ± 90 |
| 1 | 2.174 | 1.798 | 2.012 | −269 ± 107 |
| 3 | 2.352 | 2.321 | 2.305 | −39 ± 8 |

The area in each window, in eV, shows how the motion changes the absorption there.

| Window (eV) | At rest | At 300 K |
| --- | --- | --- |
| 0.0 to 0.5 | 0.0000 | 0.0801 ± 0.0800 |
| 0.5 to 1.0 | 0.0040 | 0.1387 ± 0.0061 |
| 1.0 to 1.5 | 0.4679 | 0.4069 ± 0.0095 |
| 1.5 to 2.0 | 0.0638 | 0.5705 ± 0.1455 |
| 2.0 to 2.5 | 3.3838 | 2.8262 ± 0.2298 |
| 2.5 to 3.0 | 0.9132 | 1.0901 ± 0.1473 |
| 3.0 to 3.5 | 1.3091 | 1.2466 ± 0.1143 |
| 3.5 to 4.0 | 0.9417 | 0.9665 ± 0.0197 |
| 4.0 to 4.5 | 0.5093 | 0.7178 ± 0.0604 |

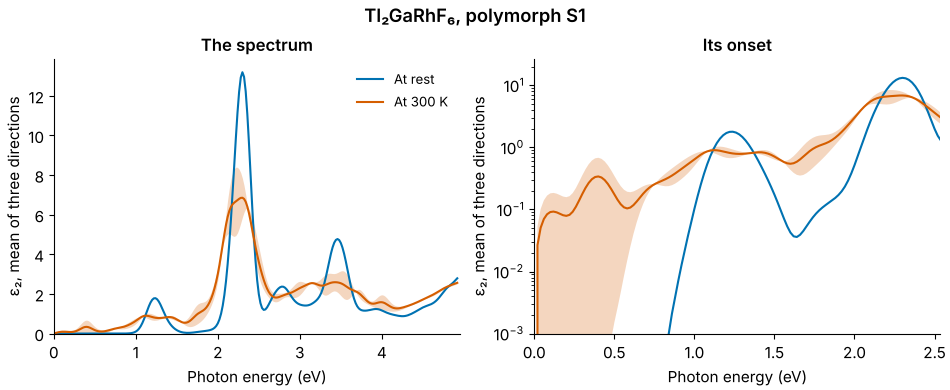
The imaginary part of the permittivity in a supercell of 120 atoms, at rest and displaced as at 300 K, on a linear and a logarithmic scale. The shading spans the two pairs of arrangements. Both curves have the same Gaussian smearing of 0.1 eV.

### Limits

In 1 of the 4 displaced arrangements the gap closes to 0.2 eV or less. Transitions across it, and among the levels that the smearing partly fills, give the weight near zero energy, which is beyond what frozen displacements can describe. The shifts count that weight, so they are only formal, and their bars don't cover this.

The mesh's least gap at rest is 0.95 eV, against 0.93 eV at the wave vectors that the calculation of the gap against temperature follows, and 0.93 eV in the crystal's own cell, whose run has its own cutoff and wave vectors. A mesh this coarse can leave false peaks in either curve, and no finer one was tried.

The smallest areas can follow the smearing's tail and each arrangement's outermost levels, whose least gaps on the mesh are 0.29, 0.07, 0.66 and 0.54 eV. Those depend on the supercell's size, so these shifts aren't the gap's.

Electrons and holes don't interact, the gap is that of r²SCAN+rVV10, and spin–orbit coupling, thermal expansion and polar waves longer than the supercell are left out.

The bars are half the difference between two pairs of arrangements, and at least one in the last digit. They cover sampling alone, and two pairs can agree by chance.

The displacements are those of PET-MAD's harmonic phonons, and DFT's restoring work on them is 1.07 times the harmonic one.

These arrangements are among those used for the gap against temperature, so agreement with its shifts is no independent check.

### Wall time and hardware

The supercells ran on VASP 6.6.1 with local patches, in revisions r8 and r10 of those patches

## Molecular dynamics of Tl2GaRhF6, polymorph S1

Classical molecular dynamics in a learned interatomic potential, by velocity Verlet with stochastic rescaling of the velocities and of the cell, which sample the constant-temperature, constant-pressure ensemble. It asks whether the structure survives heat, where it melts, and how its atoms move. The nuclei are classical, which overstates the heat capacity and the expansion of light or stiffly bound atoms near room temperature, and understates their motion. The potential has no explicit electrons. The runs last tens of picoseconds in small boxes, so surviving them shows that nothing happens quickly, and says nothing of slow decomposition.

### The box

Relaxed again in the learned potential, the cell has 40 atoms, with a = 5.546, b = 10.434 and c = 11.174 Å, α = 105.1°, β = 95.4° and γ = 93.8°. Its volume is 15.470 Å³ per atom, 0.1% more than in r²SCAN+rVV10. This is the smallest cell with its shortest edges, and all directions below refer to it.

| Atom | Element | x | y | z |
| --- | --- | --- | --- | --- |
| 1 | F | 0.1660 | 0.3421 | 0.4702 |
| 2 | F | 0.8340 | 0.6579 | 0.5298 |
| 3 | F | 0.8233 | 0.1068 | 0.4103 |
| 4 | F | 0.1767 | 0.8932 | 0.5897 |
| 5 | F | 0.0315 | 0.0145 | 0.1741 |
| 6 | F | 0.9685 | 0.9855 | 0.8259 |
| 7 | F | 0.0973 | 0.1481 | 0.6338 |
| 8 | F | 0.9027 | 0.8519 | 0.3662 |
| 9 | F | 0.2973 | 0.5981 | 0.5401 |
| 10 | F | 0.7027 | 0.4019 | 0.4599 |
| 11 | F | 0.7256 | 0.9577 | 0.5760 |
| 12 | F | 0.2744 | 0.0423 | 0.4240 |
| 13 | F | 0.1333 | 0.8320 | 0.9729 |
| 14 | F | 0.8667 | 0.1680 | 0.0271 |
| 15 | F | 0.2034 | 0.5513 | 0.9379 |
| 16 | F | 0.7966 | 0.4487 | 0.0621 |
| 17 | F | 0.9976 | 0.5033 | 0.6727 |
| 18 | F | 0.0024 | 0.4967 | 0.3273 |
| 19 | F | 0.6767 | 0.5775 | 0.8940 |
| 20 | F | 0.3233 | 0.4225 | 0.1060 |
| 21 | F | 0.3061 | 0.0867 | 0.0180 |
| 22 | F | 0.6939 | 0.9133 | 0.9820 |
| 23 | F | 0.5540 | 0.6619 | 0.1254 |
| 24 | F | 0.4460 | 0.3381 | 0.8746 |
| 25 | Ga | 0.0000 | 0.5000 | 0.5000 |
| 26 | Ga | 0.0000 | 0.0000 | 0.5000 |
| 27 | Ga | 0.0000 | 0.0000 | 0.0000 |
| 28 | Ga | 0.5000 | 0.5000 | 0.0000 |
| 29 | Rh | 0.1121 | 0.1862 | 0.3153 |
| 30 | Rh | 0.8879 | 0.8138 | 0.6847 |
| 31 | Rh | 0.0700 | 0.6726 | 0.8174 |
| 32 | Rh | 0.9300 | 0.3274 | 0.1826 |
| 33 | Tl | 0.5388 | 0.9303 | 0.1965 |
| 34 | Tl | 0.4612 | 0.0697 | 0.8035 |
| 35 | Tl | 0.9679 | 0.3180 | 0.8419 |
| 36 | Tl | 0.5009 | 0.2715 | 0.2360 |
| 37 | Tl | 0.5442 | 0.2508 | 0.5836 |
| 38 | Tl | 0.4558 | 0.7492 | 0.4164 |
| 39 | Tl | 0.0321 | 0.6820 | 0.1581 |
| 40 | Tl | 0.4991 | 0.7285 | 0.7640 |

It was repeated 3×2×2 times, which gives 480 atoms and a box 16.5 Å wide at its narrowest. The time step was 2 fs, set by the lightest atom.

### Heating until it flows

Three independent runs began at 100 K and were heated at 20 K/ps at zero pressure, with the cell free to change size and shape. The first run's table has every element. Each row is a mean over 2 ps. An element's order is the projection of its 20 strongest Bragg amplitudes on those of the crystal at rest, Re Σ F(hkl) F₀(hkl)* / Σ |F₀(hkl)|². Vibration lowers it gently, and melting takes it to 0. Its move is the mean squared shift, in Å², of its atoms' mean positions since two rows before. The order counts as lost from where its mean over the atoms stays under 0.25, which sliding layers or turning groups can bring about too. The box flows from where every element's move stays over 1.5 Å².

| T (K) | Enthalpy (meV/atom) | V (Å³/atom) | F order | Ga order | Rh order | Tl order | Mean order | F move | Ga move | Rh move | Tl move |
| --- | --- | --- | --- | --- | --- | --- | --- | --- | --- | --- | --- |
| 120 | 0.0 | 15.573 | 0.98 | 0.99 | 1.00 | 0.98 | 0.99 | 0.00 | 0.00 | 0.00 | 0.00 |
| 160 | 10.5 | 15.581 | 0.97 | 0.99 | 1.00 | 0.98 | 0.98 | 0.00 | 0.00 | 0.00 | 0.00 |
| 200 | 21.0 | 15.657 | 0.97 | 0.98 | 0.99 | 0.97 | 0.97 | 0.00 | 0.00 | 0.00 | 0.00 |
| 240 | 31.8 | 15.651 | 0.96 | 0.98 | 0.99 | 0.96 | 0.96 | 0.00 | 0.00 | 0.00 | 0.00 |
| 280 | 41.1 | 15.700 | 0.95 | 0.98 | 0.99 | 0.96 | 0.96 | 0.00 | 0.00 | 0.00 | 0.00 |
| 320 | 52.6 | 15.708 | 0.94 | 0.97 | 0.99 | 0.95 | 0.95 | 0.00 | 0.00 | 0.00 | 0.01 |
| 360 | 66.7 | 15.781 | 0.93 | 0.97 | 0.99 | 0.94 | 0.94 | 0.00 | 0.00 | 0.00 | 0.01 |
| 400 | 75.7 | 15.852 | 0.93 | 0.97 | 0.99 | 0.93 | 0.94 | 0.00 | 0.00 | 0.00 | 0.01 |
| 440 | 83.6 | 15.899 | 0.91 | 0.96 | 0.98 | 0.92 | 0.93 | 0.00 | 0.00 | 0.00 | 0.01 |
| 480 | 93.8 | 15.936 | 0.91 | 0.96 | 0.98 | 0.92 | 0.92 | 0.00 | 0.00 | 0.00 | 0.01 |
| 520 | 104.6 | 15.990 | 0.90 | 0.96 | 0.98 | 0.91 | 0.92 | 0.00 | 0.00 | 0.00 | 0.01 |
| 560 | 116.2 | 15.965 | 0.89 | 0.95 | 0.98 | 0.90 | 0.91 | 0.00 | 0.00 | 0.00 | 0.01 |
| 600 | 123.3 | 15.982 | 0.89 | 0.95 | 0.98 | 0.88 | 0.90 | 0.01 | 0.00 | 0.00 | 0.02 |
| 640 | 139.0 | 16.103 | 0.87 | 0.95 | 0.98 | 0.87 | 0.89 | 0.01 | 0.00 | 0.00 | 0.02 |
| 680 | 149.1 | 16.196 | 0.87 | 0.94 | 0.97 | 0.87 | 0.88 | 0.01 | 0.00 | 0.00 | 0.02 |
| 720 | 162.3 | 16.139 | 0.85 | 0.93 | 0.97 | 0.84 | 0.87 | 0.01 | 0.00 | 0.00 | 0.03 |
| 760 | 179.2 | 16.358 | 0.83 | 0.92 | 0.97 | 0.84 | 0.86 | 0.01 | 0.00 | 0.00 | 0.04 |
| 800 | 181.7 | 16.358 | 0.82 | 0.92 | 0.96 | 0.84 | 0.85 | 0.01 | 0.01 | 0.00 | 0.03 |
| 840 | 196.4 | 16.371 | 0.81 | 0.92 | 0.96 | 0.82 | 0.84 | 0.01 | 0.01 | 0.00 | 0.04 |
| 880 | 213.9 | 16.374 | 0.82 | 0.92 | 0.96 | 0.82 | 0.84 | 0.02 | 0.01 | 0.01 | 0.03 |
| 920 | 220.3 | 16.550 | 0.80 | 0.90 | 0.96 | 0.81 | 0.83 | 0.02 | 0.01 | 0.01 | 0.04 |
| 960 | 235.0 | 16.605 | 0.77 | 0.89 | 0.94 | 0.80 | 0.80 | 0.02 | 0.01 | 0.01 | 0.05 |
| 1000 | 251.3 | 16.933 | 0.70 | 0.85 | 0.93 | 0.74 | 0.75 | 0.13 | 0.02 | 0.02 | 0.05 |
| 1040 | 262.5 | 16.867 | 0.69 | 0.86 | 0.90 | 0.74 | 0.74 | 0.61 | 0.02 | 0.06 | 0.10 |
| 1080 | 288.1 | 17.125 | 0.63 | 0.83 | 0.85 | 0.70 | 0.69 | 0.45 | 0.06 | 0.15 | 0.12 |
| 1120 | 309.9 | 17.649 | 0.58 | 0.82 | 0.85 | 0.68 | 0.65 | 0.66 | 0.05 | 0.14 | 0.18 |
| 1160 | 342.0 | 18.087 | 0.37 | 0.73 | 0.69 | 0.55 | 0.48 | 1.37 | 0.14 | 0.36 | 0.38 |
| 1200 | 378.3 | 18.832 | 0.27 | 0.63 | 0.60 | 0.43 | 0.37 | 2.25 | 0.26 | 0.80 | 0.74 |
| 1240 | 398.8 | 19.375 | 0.15 | 0.44 | 0.43 | 0.32 | 0.24 | 3.65 | 0.93 | 1.25 | 1.23 |
| 1280 | 416.3 | 19.915 | 0.08 | 0.29 | 0.27 | 0.21 | 0.15 | 5.13 | 1.40 | 2.83 | 2.96 |
| 1320 | 462.5 | 20.867 | 0.05 | 0.09 | 0.10 | 0.08 | 0.06 | 8.63 | 4.04 | 7.17 | 6.59 |
| 1360 | 471.1 | 21.956 | 0.01 | 0.00 | 0.01 | 0.01 | 0.01 | 11.96 | 7.45 | 9.50 | 12.28 |
| 1400 | 479.8 | 22.736 | 0.01 | 0.01 | 0.03 | -0.01 | 0.01 | 14.51 | 9.16 | 12.58 | 12.41 |
| 1440 | 480.1 | 23.440 | 0.01 | 0.02 | 0.03 | -0.02 | 0.01 | 17.65 | 11.14 | 13.94 | 15.34 |
| 1480 | 493.1 | 24.197 | 0.00 | 0.01 | 0.03 | 0.01 | 0.01 | 19.73 | 12.51 | 10.25 | 15.69 |

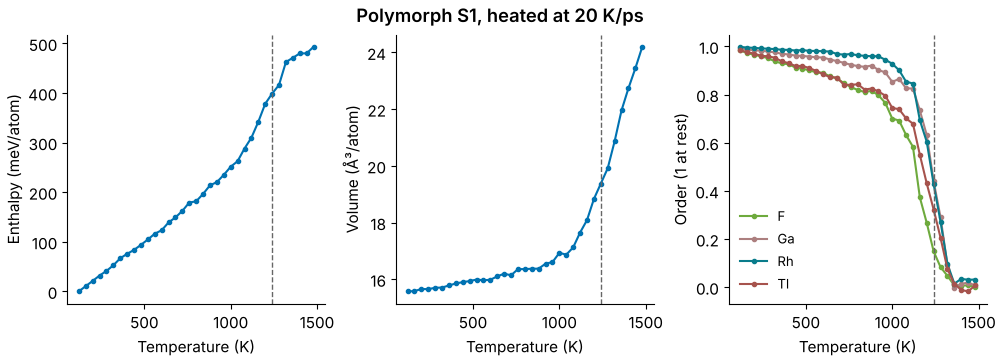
The enthalpy (from the first point), volume and each element's order as polymorph S1 is heated at 20 K/ps in the learned potential. The dashed line, at 1240 K, is where the order's mean over the atoms falls under 0.25 for good.

Heated at 20 K/ps, the crystal lost its order at about 1240 K, and all its atoms flowed from about 1320 K. A perfect crystal with no surface superheats at this rate, so it would melt below where it flowed.

Another run, with the order's mean over the atoms, and the least move among the elements:

| T (K) | Enthalpy (meV/atom) | V (Å³/atom) | Mean order | Move |
| --- | --- | --- | --- | --- |
| 120 | 0.0 | 15.576 | 0.98 | 0.00 |
| 160 | 10.8 | 15.590 | 0.98 | 0.00 |
| 200 | 22.2 | 15.657 | 0.97 | 0.00 |
| 240 | 30.9 | 15.689 | 0.96 | 0.00 |
| 280 | 40.9 | 15.728 | 0.96 | 0.00 |
| 320 | 51.3 | 15.826 | 0.95 | 0.00 |
| 360 | 61.6 | 15.850 | 0.94 | 0.00 |
| 400 | 72.5 | 15.866 | 0.94 | 0.00 |
| 440 | 84.1 | 15.907 | 0.93 | 0.00 |
| 480 | 95.2 | 15.942 | 0.92 | 0.00 |
| 520 | 101.0 | 15.982 | 0.92 | 0.00 |
| 560 | 120.2 | 16.064 | 0.90 | 0.00 |
| 600 | 128.5 | 16.035 | 0.90 | 0.00 |
| 640 | 138.8 | 16.075 | 0.89 | 0.00 |
| 680 | 151.2 | 16.172 | 0.88 | 0.00 |
| 720 | 159.1 | 16.221 | 0.87 | 0.00 |
| 760 | 174.7 | 16.343 | 0.85 | 0.00 |
| 800 | 187.9 | 16.382 | 0.85 | 0.00 |
| 840 | 201.1 | 16.382 | 0.83 | 0.01 |
| 880 | 210.9 | 16.508 | 0.81 | 0.01 |
| 920 | 220.0 | 16.636 | 0.80 | 0.01 |
| 960 | 236.2 | 16.724 | 0.76 | 0.02 |
| 1000 | 255.3 | 16.956 | 0.72 | 0.03 |
| 1040 | 277.5 | 17.313 | 0.66 | 0.03 |
| 1080 | 294.9 | 17.562 | 0.55 | 0.08 |
| 1120 | 306.8 | 17.992 | 0.47 | 0.17 |
| 1160 | 346.3 | 18.402 | 0.40 | 0.26 |
| 1200 | 360.1 | 18.475 | 0.32 | 0.35 |
| 1240 | 395.6 | 19.264 | 0.26 | 1.04 |
| 1280 | 434.1 | 19.887 | 0.18 | 1.51 |
| 1320 | 462.4 | 20.568 | 0.06 | 4.24 |
| 1360 | 484.9 | 21.721 | 0.02 | 6.78 |
| 1400 | 496.5 | 22.821 | 0.02 | 8.70 |
| 1440 | 508.3 | 23.726 | 0.01 | 11.96 |
| 1480 | 519.8 | 24.513 | 0.00 | 14.53 |

Another run, with the order's mean over the atoms, and the least move among the elements:

| T (K) | Enthalpy (meV/atom) | V (Å³/atom) | Mean order | Move |
| --- | --- | --- | --- | --- |
| 120 | 0.0 | 15.568 | 0.98 | 0.00 |
| 160 | 10.7 | 15.629 | 0.98 | 0.00 |
| 200 | 21.3 | 15.629 | 0.97 | 0.00 |
| 240 | 32.6 | 15.643 | 0.96 | 0.00 |
| 280 | 44.6 | 15.726 | 0.95 | 0.00 |
| 320 | 54.4 | 15.781 | 0.95 | 0.00 |
| 360 | 63.5 | 15.795 | 0.94 | 0.00 |
| 400 | 74.5 | 15.835 | 0.94 | 0.00 |
| 440 | 84.2 | 15.888 | 0.93 | 0.00 |
| 480 | 91.9 | 15.934 | 0.93 | 0.00 |
| 520 | 106.7 | 15.995 | 0.91 | 0.00 |
| 560 | 120.0 | 16.103 | 0.91 | 0.00 |
| 600 | 133.4 | 16.109 | 0.90 | 0.00 |
| 640 | 137.9 | 16.137 | 0.90 | 0.00 |
| 680 | 156.1 | 16.174 | 0.88 | 0.00 |
| 720 | 165.5 | 16.291 | 0.86 | 0.00 |
| 760 | 175.6 | 16.314 | 0.85 | 0.00 |
| 800 | 180.2 | 16.309 | 0.85 | 0.01 |
| 840 | 198.5 | 16.389 | 0.85 | 0.01 |
| 880 | 214.3 | 16.456 | 0.83 | 0.01 |
| 920 | 229.8 | 16.634 | 0.80 | 0.01 |
| 960 | 241.7 | 16.702 | 0.80 | 0.01 |
| 1000 | 260.7 | 16.643 | 0.77 | 0.01 |
| 1040 | 272.2 | 16.997 | 0.72 | 0.03 |
| 1080 | 296.8 | 17.488 | 0.66 | 0.07 |
| 1120 | 329.0 | 17.965 | 0.50 | 0.11 |
| 1160 | 340.1 | 18.448 | 0.43 | 0.14 |
| 1200 | 367.5 | 18.987 | 0.36 | 0.30 |
| 1240 | 380.4 | 19.191 | 0.32 | 0.52 |
| 1280 | 403.8 | 19.713 | 0.24 | 1.10 |
| 1320 | 447.8 | 20.534 | 0.14 | 1.84 |
| 1360 | 472.6 | 21.261 | 0.03 | 5.74 |
| 1400 | 499.0 | 22.213 | 0.01 | 10.90 |
| 1440 | 510.5 | 23.263 | 0.00 | 12.31 |
| 1480 | 509.8 | 24.216 | 0.00 | 15.32 |
| 1520 | 516.0 | 25.444 | 0.01 | 12.63 |

Read in the same way, the runs give:

| Run | Order lost (K) | Flows (K) |
| --- | --- | --- |
| 1 | 1240 | 1320 |
| 2 | 1280 | 1280 |
| 3 | 1280 | 1320 |

Over 3 independent heating runs the order was lost at 1267 ± 20 K. That error is the runs' scatter, and leaves out the potential's own. It is the standard error of the mean, or half the step between rows if that is larger.

### The crystal beside its own melt

A second copy of the box was melted, and cooled to 920 K. That melt and the crystal were each followed there for 8 ps at zero pressure. The enthalpy is from the crystal at rest. Errors are from five blocks, and are doubled, since blocks so short are correlated.

|  | Enthalpy (meV/atom) | V (Å³/atom) |
| --- | --- | --- |
| Crystal | 259.2 ± 2.8 | 16.593 ± 0.061 |
| Melt | 316.2 ± 5.9 | 20.553 ± 0.190 |

So the heat of melting at that temperature is 316.2 − 259.2 = 57 ± 7 meV per atom, and the volume changes by 20.553/16.593 − 1 = 24%. A melt that is thick at that temperature may not have had time to settle, which those errors leave out.

A surface takes away the barrier to melting, so such a melt was stacked on a slab of the crystal 40.9 Å thick, cut across the b axis where that leaves the least dipole. That gave 1440 atoms, 67.4 Å long, with two interfaces of 389 Å². Copies settled for 4 ps at each temperature and then ran for 40 ps at zero pressure. Melting takes up heat and freezing gives it out, so the enthalpy shows which side grows. The table has it in meV per atom, from the mean of each run's first three values.

| Time (ps) | 740 K | 830 K | 920 K | 1020 K | 1110 K | 1200 K |
| --- | --- | --- | --- | --- | --- | --- |
| 1 | 1.7 | 1.9 | 0.3 | -4.6 | -9.0 | -9.5 |
| 3 | -0.5 | -0.4 | 0.1 | -1.9 | 3.4 | 0.7 |
| 5 | -1.3 | -1.4 | -0.4 | 6.5 | 5.6 | 8.7 |
| 7 | -1.0 | 2.2 | 0.8 | 12.0 | 10.1 | 7.9 |
| 9 | -5.0 | -1.7 | 3.8 | 12.9 | 12.1 | 9.8 |
| 11 | -8.6 | -0.9 | 4.3 | 13.2 | 11.5 | 12.1 |
| 13 | -7.3 | -5.9 | 4.3 | 22.1 | 17.1 | 16.2 |
| 15 | -6.8 | -8.9 | 12.4 | 24.5 | 19.3 | 22.2 |
| 17 | -10.3 | -9.5 | 10.9 | 20.1 | 23.6 | 16.2 |
| 19 | -8.9 | -4.5 | 13.1 | 19.1 | 22.2 | 22.8 |
| 21 | -7.6 | -8.4 | 10.0 | 22.0 | 18.7 | 18.4 |
| 23 | -6.2 | -3.5 | 7.2 | 18.3 | 11.8 | 7.8 |
| 25 | -10.4 | -5.6 | 10.9 | 20.1 | 16.7 | 11.8 |
| 27 | -10.1 | -5.0 | 8.4 | 18.6 | 15.2 | 10.8 |
| 29 | -11.0 | -7.3 | 7.7 | 20.7 | 12.7 | 5.7 |
| 31 | -8.8 | -6.4 | 9.5 | 22.7 | 9.8 | 0.6 |
| 33 | -16.5 | -10.7 | 9.8 | 25.5 | 7.9 | -2.5 |
| 35 | -14.4 | -8.9 | 16.7 | 20.8 | 5.9 | -2.7 |
| 37 | -16.1 | -11.2 | 14.6 | 18.0 | 8.3 | -4.0 |
| 39 | -19.0 | -8.1 | 11.3 | 17.1 | 7.3 | -9.4 |

The mean of the last three values, over the heat of melting of 57 meV per atom, is the run's rise, which is about the share of the box that melted between those times. It misses what melted sooner, so it can be small in a hot run whose slab has gone. Its error is from the scatter between successive values, taken 1.6 times since they are correlated. The table also gives the share of each element's atoms in the slab that ended within 1.5 Å of where they began, and the share of the melt's atoms within 0.7 Å of the crystal's lattice, carried on beyond its faces, at the start and at the end. A run melts if its rise is over 6% and over twice its error. If instead no element kept 30% of its places, its slab counts as gone, by melting while it settled, provided that a colder run melted. Otherwise it has only left its places, as sliding would do too. It grows if half the melt ends on the lattice, or if the enthalpy fell by 6% and the share on the lattice rose by 10 points, since a cold melt also gives out heat by relaxing.

| T (K) | Rise (%) | F kept (%) | Ga kept (%) | Rh kept (%) | Tl kept (%) | Melt on the lattice (%) | Verdict |
| --- | --- | --- | --- | --- | --- | --- | --- |
| 740 | -29 ± 4 | 90 | 95 | 97 | 90 | 5 to 3 | steady |
| 830 | -17 ± 5 | 78 | 91 | 93 | 82 | 4 to 2 | steady |
| 920 | 25 ± 5 | 32 | 60 | 56 | 57 | 4 to 2 | melts |
| 1020 | 33 ± 6 | 12 | 31 | 19 | 23 | 3 to 4 | melts |
| 1110 | 13 ± 7 | 1 | 1 | 1 | 1 | 3 to 4 | slab gone |
| 1200 | -9 ± 9 | 1 | 0 | 1 | 1 | 3 to 2 | slab gone |

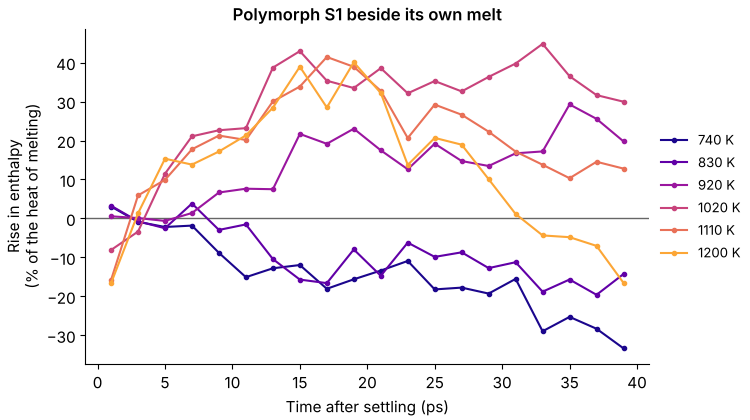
The enthalpy of a box of polymorph S1 and its melt against time, at 6 temperatures, from each run's start and as a share of the heat of melting. A rising line is melting, and a falling one is growth or a relaxing melt. A level line is a slab that neither melts nor grows, or one that has already gone. At 1110 and 1200 K the slab had gone, but any rise from the run's start to its end is too small or too uncertain to show by itself that it melted.

Beside its own melt it melted from 920 K, and at 830 K did not clearly melt in 40 ps. It was never seen to grow, so the melting point may be well below 920 K, and below runs in which the slab stood. A complex crystal grows far more slowly than it melts, and a slab this thin can melt a little below the bulk. This is melting to a liquid of the same composition, and a real sample may first split into other compounds, which takes longer than any of these runs.

### Runs at fixed temperatures

Independent runs began from the crystal at rest. Each settled for 10 ps and was measured for 20 ps at zero pressure, and then ran for 20 ps in its mean cell with a weak thermostat, so that the vibrations are undisturbed. The temperatures were chosen from the runs above. The enthalpy is measured from the crystal at rest, and errors are from five blocks.

| T set (K) | T found (K) | Enthalpy (meV/atom) | V (Å³/atom) | a (Å) | b (Å) | c (Å) | α (°) | β (°) | γ (°) |
| --- | --- | --- | --- | --- | --- | --- | --- | --- | --- |
| 300 | 297 | 78.1 ± 0.8 | 15.778 ± 0.008 | 5.592 ± 0.004 | 10.498 ± 0.013 | 11.251 ± 0.016 | 105.41 ± 0.05 | 95.74 ± 0.14 | 93.27 ± 0.03 |
| 450 | 444 | 117.6 ± 0.9 | 15.905 ± 0.009 | 5.606 ± 0.005 | 10.521 ± 0.003 | 11.289 ± 0.023 | 105.40 ± 0.10 | 95.40 ± 0.04 | 93.77 ± 0.11 |
| 575 | 578 | 154.5 ± 1.2 | 16.082 ± 0.018 | 5.627 ± 0.007 | 10.614 ± 0.016 | 11.277 ± 0.017 | 105.65 ± 0.10 | 95.29 ± 0.17 | 93.29 ± 0.22 |
| 700 | 698 | 188.2 ± 1.0 | 16.223 ± 0.017 | 5.638 ± 0.003 | 10.657 ± 0.011 | 11.310 ± 0.007 | 105.57 ± 0.07 | 95.23 ± 0.27 | 93.70 ± 0.21 |
| 850 | 858 | 236.3 ± 1.7 | 16.484 ± 0.018 | 5.670 ± 0.008 | 10.795 ± 0.032 | 11.291 ± 0.020 | 105.90 ± 0.12 | 95.11 ± 0.22 | 93.39 ± 0.04 |

A run that is still changing shows a drift. These are successive tenths of each measured stretch, as the enthalpy in meV per atom and V in Å³ per atom.

| Tenth | 300 K | 450 K | 575 K | 700 K | 850 K |
| --- | --- | --- | --- | --- | --- |
| 1 | 80.2, 15.768 | 120.5, 15.908 | 150.5, 16.095 | 192.0, 16.194 | 235.5, 16.502 |
| 2 | 80.2, 15.764 | 118.6, 15.894 | 151.7, 16.025 | 189.8, 16.125 | 241.7, 16.507 |
| 3 | 76.8, 15.771 | 117.0, 15.932 | 153.6, 15.996 | 183.9, 16.243 | 244.1, 16.446 |
| 4 | 78.0, 15.745 | 117.5, 15.947 | 161.3, 16.113 | 187.4, 16.209 | 237.2, 16.440 |
| 5 | 79.6, 15.791 | 118.8, 15.905 | 156.0, 16.128 | 189.2, 16.275 | 235.1, 16.574 |
| 6 | 79.0, 15.811 | 119.1, 15.879 | 152.6, 16.104 | 184.3, 16.191 | 235.1, 16.510 |
| 7 | 77.2, 15.805 | 113.6, 15.974 | 155.6, 16.149 | 188.4, 16.250 | 239.9, 16.564 |
| 8 | 77.5, 15.783 | 115.6, 15.810 | 158.7, 16.120 | 192.2, 16.239 | 232.9, 16.368 |
| 9 | 76.3, 15.770 | 120.0, 15.929 | 155.5, 16.040 | 189.4, 16.278 | 230.4, 16.485 |
| 10 | 75.8, 15.777 | 114.8, 15.873 | 149.6, 16.051 | 185.8, 16.226 | 231.2, 16.446 |

Straight lines were put through the runs at 300, 450, 575, 700 and 850 K. They take the two coldest runs, and further ones for as long as the framework stands, no element diffuses and the relaxed frame stays within 3 meV per atom of the coldest's (below). A line's slope is Σ (T − T̄) y / Σ (T − T̄)², where T is the temperature found and Σ (T − T̄)² = 189672 K². With y = ln V, the volume's expansion is 14.811/189672 = 78 ± 5 × 10⁻⁶/K. The same for a, b and c gives 24 ± 2, 50 ± 7 and 6 ± 4 × 10⁻⁶/K. With y the enthalpy in meV, the heat capacity is 53388/189672 = 0.2815 meV/K per atom, or 3.27 ± 0.04 k. The errors are from the blocks' errors, or from the points' scatter about the line where that is larger. These are means over that range with classical nuclei, and a classical harmonic crystal has exactly 3 k.

### Whether it survives

The last frame of each run was relaxed at 0 K, cell and all. A crystal that only vibrated returns to its starting energy, one that gathered defects ends above it, and an end below it is a lower structure or distortion that this box can hold. The framework counts as standing if the order's mean over the atoms is over 0.2 and some element's is over 0.3.

| T (K) | F order | Ga order | Rh order | Tl order | Mean order | Relaxed energy (meV/atom) | Relaxed V (Å³/atom) | Atoms off their sites |
| --- | --- | --- | --- | --- | --- | --- | --- | --- |
| 300 | 0.94 | 0.97 | 0.99 | 0.94 | 0.95 | 0.0 | 15.471 | 0 |
| 450 | 0.91 | 0.96 | 0.98 | 0.92 | 0.92 | 0.0 | 15.471 | 0 |
| 575 | 0.87 | 0.94 | 0.97 | 0.87 | 0.89 | 0.0 | 15.470 | 0 |
| 700 | 0.86 | 0.94 | 0.97 | 0.86 | 0.88 | 0.0 | 15.470 | 0 |
| 850 | 0.80 | 0.91 | 0.96 | 0.82 | 0.83 | 0.0 | 15.471 | 0 |

The framework stood for 50 ps at 300, 450, 575, 700 and 850 K. Relaxed at 0 K, the last frame from 300, 450, 575, 700 and 850 K returned to the starting structure. F changed place at 850 K without travelling far, whether by hops, by groups that turn or by a part that slid.

### Thermal motion

The atoms' paths were followed over the last 40 ps of each run.

The mean squared displacement of F, in Å²:

| Time (ps) | 300 K | 450 K | 575 K | 700 K | 850 K |
| --- | --- | --- | --- | --- | --- |
| 0.05 | 0.052 | 0.078 | 0.103 | 0.122 | 0.154 |
| 0.10 | 0.086 | 0.132 | 0.175 | 0.209 | 0.270 |
| 0.15 | 0.105 | 0.161 | 0.219 | 0.262 | 0.347 |
| 0.25 | 0.109 | 0.168 | 0.236 | 0.285 | 0.390 |
| 0.45 | 0.121 | 0.183 | 0.254 | 0.307 | 0.424 |
| 0.75 | 0.114 | 0.174 | 0.237 | 0.299 | 0.421 |
| 1.35 | 0.096 | 0.148 | 0.214 | 0.266 | 0.386 |
| 2.30 | 0.109 | 0.165 | 0.229 | 0.297 | 0.424 |
| 4.00 | 0.105 | 0.161 | 0.221 | 0.303 | 0.444 |
| 6.00 | 0.106 | 0.164 | 0.226 | 0.324 | 0.473 |
| 8.00 | 0.109 | 0.161 | 0.215 | 0.357 | 0.499 |
| 10.00 | 0.101 | 0.164 | 0.222 | 0.367 | 0.553 |
| 12.00 | 0.099 | 0.160 | 0.219 | 0.388 | 0.579 |
| 14.00 | 0.107 | 0.165 | 0.224 | 0.417 | 0.626 |
| 16.00 | 0.106 | 0.167 | 0.225 | 0.470 | 0.629 |

The mean squared displacement of Ga, in Å²:

| Time (ps) | 300 K | 450 K | 575 K | 700 K | 850 K |
| --- | --- | --- | --- | --- | --- |
| 0.05 | 0.016 | 0.025 | 0.032 | 0.038 | 0.048 |
| 0.10 | 0.033 | 0.049 | 0.065 | 0.077 | 0.098 |
| 0.15 | 0.047 | 0.071 | 0.095 | 0.113 | 0.143 |
| 0.25 | 0.055 | 0.082 | 0.114 | 0.137 | 0.180 |
| 0.45 | 0.067 | 0.101 | 0.138 | 0.164 | 0.220 |
| 0.75 | 0.062 | 0.094 | 0.126 | 0.157 | 0.215 |
| 1.35 | 0.045 | 0.071 | 0.101 | 0.121 | 0.173 |
| 2.30 | 0.058 | 0.087 | 0.117 | 0.143 | 0.196 |
| 4.00 | 0.055 | 0.081 | 0.111 | 0.135 | 0.192 |
| 6.00 | 0.054 | 0.082 | 0.116 | 0.138 | 0.193 |
| 8.00 | 0.055 | 0.080 | 0.110 | 0.147 | 0.180 |
| 10.00 | 0.052 | 0.083 | 0.113 | 0.132 | 0.196 |
| 12.00 | 0.050 | 0.076 | 0.114 | 0.140 | 0.187 |
| 14.00 | 0.057 | 0.082 | 0.113 | 0.134 | 0.199 |
| 16.00 | 0.052 | 0.084 | 0.115 | 0.142 | 0.184 |

The mean squared displacement of Rh, in Å²:

| Time (ps) | 300 K | 450 K | 575 K | 700 K | 850 K |
| --- | --- | --- | --- | --- | --- |
| 0.05 | 0.013 | 0.020 | 0.027 | 0.032 | 0.040 |
| 0.10 | 0.029 | 0.044 | 0.061 | 0.073 | 0.093 |
| 0.15 | 0.035 | 0.052 | 0.074 | 0.089 | 0.116 |
| 0.25 | 0.044 | 0.066 | 0.094 | 0.112 | 0.147 |
| 0.45 | 0.048 | 0.072 | 0.104 | 0.126 | 0.172 |
| 0.75 | 0.051 | 0.076 | 0.102 | 0.130 | 0.178 |
| 1.35 | 0.036 | 0.055 | 0.083 | 0.099 | 0.141 |
| 2.30 | 0.047 | 0.069 | 0.093 | 0.117 | 0.159 |
| 4.00 | 0.045 | 0.065 | 0.089 | 0.109 | 0.150 |
| 6.00 | 0.045 | 0.064 | 0.095 | 0.112 | 0.151 |
| 8.00 | 0.046 | 0.067 | 0.085 | 0.119 | 0.148 |
| 10.00 | 0.041 | 0.064 | 0.091 | 0.110 | 0.156 |
| 12.00 | 0.042 | 0.062 | 0.089 | 0.109 | 0.151 |
| 14.00 | 0.045 | 0.065 | 0.092 | 0.107 | 0.153 |
| 16.00 | 0.044 | 0.069 | 0.097 | 0.117 | 0.147 |

The mean squared displacement of Tl, in Å²:

| Time (ps) | 300 K | 450 K | 575 K | 700 K | 850 K |
| --- | --- | --- | --- | --- | --- |
| 0.05 | 0.009 | 0.013 | 0.018 | 0.021 | 0.026 |
| 0.10 | 0.033 | 0.048 | 0.065 | 0.075 | 0.093 |
| 0.15 | 0.066 | 0.095 | 0.129 | 0.150 | 0.187 |
| 0.25 | 0.133 | 0.193 | 0.265 | 0.309 | 0.391 |
| 0.45 | 0.189 | 0.280 | 0.391 | 0.467 | 0.618 |
| 0.75 | 0.166 | 0.256 | 0.355 | 0.445 | 0.613 |
| 1.35 | 0.102 | 0.168 | 0.254 | 0.312 | 0.445 |
| 2.30 | 0.142 | 0.222 | 0.315 | 0.383 | 0.520 |
| 4.00 | 0.131 | 0.204 | 0.285 | 0.356 | 0.501 |
| 6.00 | 0.140 | 0.206 | 0.300 | 0.367 | 0.489 |
| 8.00 | 0.132 | 0.206 | 0.290 | 0.368 | 0.490 |
| 10.00 | 0.131 | 0.215 | 0.291 | 0.365 | 0.503 |
| 12.00 | 0.133 | 0.208 | 0.284 | 0.373 | 0.487 |
| 14.00 | 0.132 | 0.215 | 0.282 | 0.353 | 0.498 |
| 16.00 | 0.124 | 0.212 | 0.314 | 0.372 | 0.508 |

U is the variance of an atom's position along one direction, for the atoms that kept to one site, with their mean position over each picosecond within 1 Å of it, and B = 8π²U is the thermal factor that diffraction would measure. Their errors are from the scatter among copies of one site, and from how far the run was off its temperature, and are doubled, since the copies don't move independently. The counts and the furthest move compare an atom's mean position in the last picosecond with that in the first, so they leave out vibration and fast turning. D is a sixth of the slope of the mean squared displacement, between a tenth and four tenths of the run. It is resolved if it's over three times its error, from resampling the atoms, and ten atoms went beyond 2 Å, or if it's over twice its error and five went beyond 6 Å. The element then diffuses if two went beyond 6 Å, and otherwise D is an upper limit. Short of that, it changes place if any atom went beyond 2 Å, and strays if over a quarter of its atoms didn't keep to one site. Otherwise it vibrates, off its site if half its atoms ended over 0.5 Å from any.

| T (K) | Element | Atoms | Kept one site | Median from a site (Å) | U (Å²) | B (Å²) | Over 2 Å | Over 6 Å | Furthest (Å) | D (cm²/s) | Verdict |
| --- | --- | --- | --- | --- | --- | --- | --- | --- | --- | --- | --- |
| 300 | F | 288 | 288 | 0.05 | 0.0174 ± 0.0004 | 1.37 ± 0.03 | 0 | 0 | 0.2 | not resolved | vibrates |
| 300 | Ga | 48 | 48 | 0.03 | 0.0089 ± 0.0003 | 0.71 ± 0.02 | 0 | 0 | 0.2 | not resolved | vibrates |
| 300 | Rh | 48 | 48 | 0.04 | 0.0071 ± 0.0002 | 0.56 ± 0.02 | 0 | 0 | 0.1 | not resolved | vibrates |
| 300 | Tl | 96 | 96 | 0.06 | 0.0221 ± 0.0007 | 1.74 ± 0.06 | 0 | 0 | 0.5 | not resolved | vibrates |
| 450 | F | 288 | 288 | 0.06 | 0.0267 ± 0.0007 | 2.11 ± 0.06 | 0 | 0 | 0.3 | not resolved | vibrates |
| 450 | Ga | 48 | 48 | 0.03 | 0.0136 ± 0.0004 | 1.07 ± 0.04 | 0 | 0 | 0.2 | not resolved | vibrates |
| 450 | Rh | 48 | 48 | 0.04 | 0.0106 ± 0.0003 | 0.84 ± 0.03 | 0 | 0 | 0.1 | not resolved | vibrates |
| 450 | Tl | 96 | 91 | 0.06 | 0.0329 ± 0.0013 | 2.60 ± 0.10 | 0 | 0 | 1.1 | not resolved | vibrates |
| 575 | F | 288 | 288 | 0.08 | 0.0372 ± 0.0004 | 2.94 ± 0.04 | 0 | 0 | 0.3 | not resolved | vibrates |
| 575 | Ga | 48 | 48 | 0.05 | 0.0187 ± 0.0004 | 1.47 ± 0.03 | 0 | 0 | 0.2 | not resolved | vibrates |
| 575 | Rh | 48 | 48 | 0.07 | 0.0149 ± 0.0002 | 1.18 ± 0.02 | 0 | 0 | 0.1 | not resolved | vibrates |
| 575 | Tl | 96 | 88 | 0.10 | 0.0456 ± 0.0012 | 3.60 ± 0.10 | 0 | 0 | 0.8 | not resolved | vibrates |
| 700 | F | 288 | 280 | 0.10 | 0.0447 ± 0.0004 | 3.53 ± 0.03 | 8 | 0 | 3.8 | not resolved | changes place |
| 700 | Ga | 48 | 48 | 0.08 | 0.0228 ± 0.0004 | 1.80 ± 0.03 | 0 | 0 | 0.3 | not resolved | vibrates |
| 700 | Rh | 48 | 48 | 0.08 | 0.0185 ± 0.0003 | 1.46 ± 0.02 | 0 | 0 | 0.2 | not resolved | vibrates |
| 700 | Tl | 96 | 78 | 0.13 | 0.0520 ± 0.0014 | 4.11 ± 0.11 | 0 | 0 | 1.3 | not resolved | vibrates |
| 850 | F | 288 | 264 | 0.16 | 0.0614 ± 0.0013 | 4.85 ± 0.10 | 24 | 0 | 2.9 | at most 2.81e-7 ± 6.06e-8 | changes place |
| 850 | Ga | 48 | 48 | 0.10 | 0.0315 ± 0.0011 | 2.49 ± 0.08 | 0 | 0 | 0.5 | not resolved | vibrates |
| 850 | Rh | 48 | 48 | 0.12 | 0.0256 ± 0.0007 | 2.02 ± 0.06 | 0 | 0 | 0.3 | not resolved | vibrates |
| 850 | Tl | 96 | 79 | 0.19 | 0.0704 ± 0.0024 | 5.56 ± 0.19 | 0 | 0 | 1.3 | not resolved | vibrates |

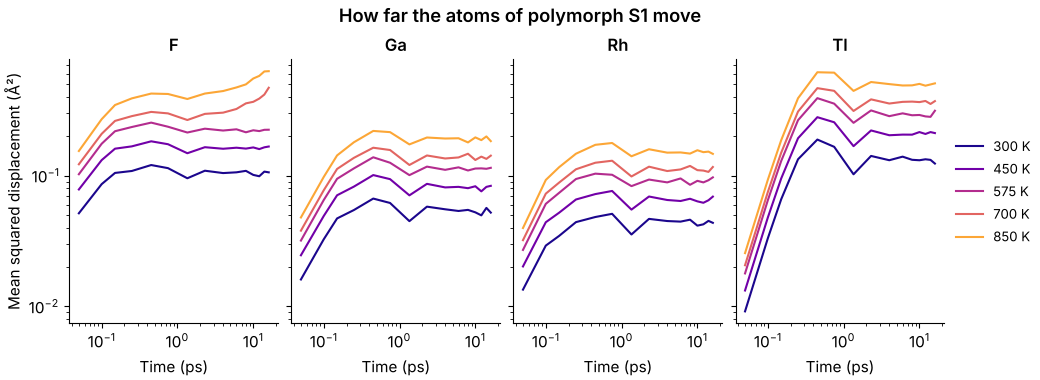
Each element's mean squared displacement against time in polymorph S1, with no defects put in. A level line is bounded motion, such as vibration or a group's turning, and one that keeps rising is hopping, diffusion or the sliding of layers or chains.

### Radial distributions

g(r) is the density of one element's atoms at a distance r from another's, over their mean density. It was gathered in the mean cell in steps of 0.05 Å, and is printed in steps of 0.1 Å from the first that isn't empty.

At 300 K:

| r (Å) | F–F | F–Ga | F–Rh | F–Tl | Ga–Ga | Ga–Rh | Ga–Tl | Rh–Rh | Rh–Tl | Tl–Tl |
| --- | --- | --- | --- | --- | --- | --- | --- | --- | --- | --- |
| 1.75 | 0 | 1.90 | 0 | 0 | 0 | 0 | 0 | 0 | 0 | 0 |
| 1.85 | 0 | 17.69 | 0 | 0 | 0 | 0 | 0 | 0 | 0 | 0 |
| 1.95 | 0 | 13.48 | 1.63 | 0 | 0 | 0 | 0 | 0 | 0 | 0 |
| 2.05 | 0 | 1.80 | 7.08 | 0 | 0 | 0 | 0 | 0 | 0 | 0 |
| 2.15 | 0 | 0.08 | 3.22 | 0 | 0 | 0 | 0 | 0 | 0 | 0 |
| 2.25 | 0 | 0 | 2.18 | 0.01 | 0 | 0 | 0 | 0 | 0 | 0 |
| 2.35 | 0.02 | 0 | 1.30 | 0.19 | 0 | 0 | 0 | 0.02 | 0 | 0 |
| 2.45 | 0.37 | 0 | 0.61 | 0.86 | 0 | 0 | 0 | 4.59 | 0.26 | 0 |
| 2.55 | 2.31 | 0 | 0.37 | 1.96 | 0 | 0 | 0 | 12.35 | 4.15 | 0 |
| 2.65 | 4.54 | 0 | 0.32 | 2.68 | 0 | 0 | 0 | 2.45 | 4.26 | 0 |
| 2.75 | 3.57 | 0 | 0.31 | 2.73 | 0 | 0 | 0 | 0.06 | 0.56 | 0 |
| 2.85 | 1.87 | 0 | 0.25 | 2.39 | 0 | 0 | 0 | 0 | 0.01 | 0 |
| 2.95 | 1.38 | 0 | 0.16 | 2.04 | 0 | 0 | 0 | 0 | 0 | 0 |
| 3.05 | 1.26 | 0 | 0.10 | 1.76 | 0 | 0.04 | 0 | 0 | 0.06 | 0.01 |
| 3.15 | 1.12 | 0 | 0.47 | 1.57 | 0 | 0.75 | 0.01 | 0 | 0.46 | 0.13 |
| 3.25 | 0.90 | 0 | 1.41 | 1.58 | 0 | 2.74 | 0.11 | 0 | 0.98 | 0.42 |
| 3.35 | 0.62 | 0 | 2.02 | 1.43 | 0 | 2.57 | 0.68 | 0 | 1.13 | 1.24 |
| 3.45 | 0.45 | 0.02 | 1.61 | 1.26 | 0 | 6.33 | 1.41 | 0 | 1.18 | 2.14 |
| 3.55 | 0.35 | 0.12 | 1.22 | 0.93 | 0 | 9.61 | 2.12 | 0 | 1.65 | 2.49 |
| 3.65 | 0.50 | 0.38 | 1.12 | 0.63 | 0 | 3.69 | 2.97 | 0 | 2.49 | 2.11 |
| 3.75 | 0.74 | 0.55 | 1.09 | 0.55 | 0 | 1.47 | 3.77 | 0 | 2.72 | 1.72 |
| 3.85 | 0.66 | 0.54 | 1.01 | 0.62 | 0 | 1.88 | 3.74 | 0 | 2.24 | 1.37 |
| 3.95 | 0.39 | 0.68 | 0.89 | 0.72 | 0 | 0.88 | 4.03 | 0 | 1.65 | 1.13 |
| 4.05 | 0.48 | 0.90 | 0.80 | 0.77 | 0 | 0.19 | 3.48 | 0 | 0.98 | 0.83 |
| 4.15 | 0.53 | 1.05 | 0.84 | 0.90 | 0 | 0.02 | 2.42 | 0 | 0.44 | 0.50 |
| 4.25 | 0.52 | 1.01 | 1.01 | 0.98 | 0 | 0.19 | 1.77 | 0 | 0.24 | 0.42 |
| 4.35 | 0.66 | 0.81 | 1.20 | 0.95 | 0 | 0.36 | 1.72 | 0 | 0.35 | 0.53 |
| 4.45 | 0.82 | 0.75 | 1.29 | 0.91 | 0 | 0.67 | 1.98 | 0 | 0.59 | 0.72 |
| 4.55 | 0.89 | 0.81 | 1.27 | 0.79 | 0 | 0.73 | 2.15 | 0 | 0.81 | 0.87 |
| 4.65 | 0.95 | 1.13 | 1.25 | 0.77 | 0 | 0.61 | 2.04 | 0 | 0.88 | 1.09 |
| 4.75 | 1.02 | 1.49 | 1.09 | 0.87 | 0 | 0.32 | 1.39 | 0 | 0.86 | 1.07 |
| 4.85 | 1.11 | 1.58 | 0.95 | 1.09 | 0.01 | 0.13 | 0.89 | 0 | 0.71 | 0.95 |
| 4.95 | 1.22 | 1.39 | 0.75 | 1.23 | 0.06 | 0.03 | 0.47 | 0.05 | 0.72 | 0.95 |
| 5.05 | 1.24 | 1.11 | 0.56 | 1.37 | 0.40 | 0 | 0.28 | 0.78 | 0.71 | 0.85 |
| 5.15 | 1.27 | 0.79 | 0.65 | 1.55 | 1.13 | 0 | 0.23 | 2.18 | 0.78 | 0.89 |
| 5.25 | 1.22 | 0.55 | 1.12 | 1.55 | 1.63 | 0.01 | 0.29 | 1.39 | 0.89 | 0.94 |
| 5.35 | 1.26 | 0.60 | 1.12 | 1.42 | 1.46 | 0.13 | 0.49 | 0.61 | 1.07 | 1.23 |
| 5.45 | 1.32 | 0.93 | 0.79 | 1.23 | 2.20 | 0.62 | 0.66 | 1.32 | 1.22 | 1.45 |
| 5.55 | 1.36 | 0.95 | 0.74 | 1.11 | 3.95 | 1.14 | 0.39 | 2.63 | 1.41 | 1.55 |
| 5.65 | 1.29 | 0.84 | 0.92 | 1.07 | 3.99 | 1.48 | 0.14 | 2.50 | 1.45 | 1.32 |
| 5.75 | 1.14 | 1.02 | 1.17 | 0.99 | 3.18 | 1.78 | 0.03 | 1.08 | 1.33 | 0.83 |
| 5.85 | 0.96 | 1.40 | 1.36 | 0.88 | 2.06 | 1.81 | 0 | 0.17 | 1.23 | 0.50 |
| 5.95 | 0.85 | 1.57 | 1.33 | 0.83 | 2.15 | 1.42 | 0.03 | 0.03 | 1.26 | 0.47 |

At 450 K:

| r (Å) | F–F | F–Ga | F–Rh | F–Tl | Ga–Ga | Ga–Rh | Ga–Tl | Rh–Rh | Rh–Tl | Tl–Tl |
| --- | --- | --- | --- | --- | --- | --- | --- | --- | --- | --- |
| 1.65 | 0 | 0.02 | 0 | 0 | 0 | 0 | 0 | 0 | 0 | 0 |
| 1.75 | 0 | 2.94 | 0 | 0 | 0 | 0 | 0 | 0 | 0 | 0 |
| 1.85 | 0 | 16.17 | 0.03 | 0 | 0 | 0 | 0 | 0 | 0 | 0 |
| 1.95 | 0 | 12.85 | 2.08 | 0 | 0 | 0 | 0 | 0 | 0 | 0 |
| 2.05 | 0 | 2.81 | 5.93 | 0 | 0 | 0 | 0 | 0 | 0 | 0 |
| 2.15 | 0 | 0.30 | 3.71 | 0 | 0 | 0 | 0 | 0 | 0 | 0 |
| 2.25 | 0 | 0.02 | 2.14 | 0.04 | 0 | 0 | 0 | 0 | 0 | 0 |
| 2.35 | 0.09 | 0 | 1.32 | 0.32 | 0 | 0 | 0 | 0.28 | 0 | 0 |
| 2.45 | 0.71 | 0 | 0.73 | 1.07 | 0 | 0 | 0 | 4.66 | 0.56 | 0 |
| 2.55 | 2.41 | 0 | 0.44 | 1.88 | 0 | 0 | 0 | 10.72 | 3.91 | 0 |
| 2.65 | 3.87 | 0 | 0.36 | 2.48 | 0 | 0 | 0 | 3.47 | 3.85 | 0 |
| 2.75 | 3.37 | 0 | 0.31 | 2.51 | 0 | 0 | 0 | 0.37 | 0.91 | 0 |
| 2.85 | 2.16 | 0 | 0.22 | 2.33 | 0 | 0 | 0 | 0.03 | 0.08 | 0 |
| 2.95 | 1.42 | 0 | 0.17 | 1.99 | 0 | 0.01 | 0 | 0 | 0.03 | 0 |
| 3.05 | 1.23 | 0 | 0.20 | 1.71 | 0 | 0.13 | 0 | 0 | 0.12 | 0.02 |
| 3.15 | 1.09 | 0 | 0.63 | 1.58 | 0 | 0.91 | 0.02 | 0 | 0.46 | 0.21 |
| 3.25 | 0.88 | 0 | 1.34 | 1.55 | 0 | 2.17 | 0.23 | 0 | 0.85 | 0.59 |
| 3.35 | 0.66 | 0.01 | 1.81 | 1.44 | 0 | 2.84 | 0.69 | 0 | 1.13 | 1.23 |
| 3.45 | 0.47 | 0.04 | 1.51 | 1.27 | 0 | 5.97 | 1.44 | 0 | 1.24 | 2.00 |
| 3.55 | 0.41 | 0.15 | 1.28 | 1.04 | 0 | 8.33 | 2.14 | 0 | 1.64 | 2.25 |
| 3.65 | 0.54 | 0.33 | 1.10 | 0.78 | 0 | 4.77 | 2.80 | 0 | 2.28 | 2.02 |
| 3.75 | 0.71 | 0.50 | 1.06 | 0.68 | 0 | 1.85 | 3.47 | 0 | 2.70 | 1.61 |
| 3.85 | 0.64 | 0.59 | 1.02 | 0.66 | 0 | 1.59 | 3.69 | 0 | 2.15 | 1.33 |
| 3.95 | 0.48 | 0.67 | 0.91 | 0.73 | 0 | 1.14 | 3.73 | 0 | 1.59 | 1.11 |
| 4.05 | 0.52 | 0.85 | 0.87 | 0.76 | 0 | 0.42 | 3.45 | 0 | 1.03 | 0.96 |
| 4.15 | 0.53 | 0.97 | 0.85 | 0.83 | 0 | 0.12 | 2.72 | 0 | 0.66 | 0.71 |
| 4.25 | 0.54 | 0.96 | 0.99 | 0.89 | 0 | 0.24 | 2.02 | 0 | 0.43 | 0.59 |
| 4.35 | 0.65 | 0.87 | 1.15 | 0.91 | 0 | 0.48 | 1.81 | 0 | 0.43 | 0.63 |
| 4.45 | 0.76 | 0.84 | 1.26 | 0.88 | 0 | 0.60 | 2.02 | 0 | 0.58 | 0.68 |
| 4.55 | 0.87 | 0.89 | 1.29 | 0.81 | 0 | 0.68 | 2.08 | 0 | 0.73 | 0.86 |
| 4.65 | 0.93 | 1.15 | 1.26 | 0.83 | 0 | 0.48 | 1.79 | 0 | 0.84 | 0.95 |
| 4.75 | 1.02 | 1.35 | 1.12 | 0.94 | 0 | 0.33 | 1.41 | 0 | 0.82 | 0.97 |
| 4.85 | 1.11 | 1.45 | 0.98 | 1.06 | 0.02 | 0.13 | 0.96 | 0 | 0.74 | 0.88 |
| 4.95 | 1.17 | 1.35 | 0.76 | 1.25 | 0.13 | 0.06 | 0.61 | 0.13 | 0.78 | 0.91 |
| 5.05 | 1.22 | 1.13 | 0.61 | 1.35 | 0.49 | 0.01 | 0.34 | 0.87 | 0.77 | 0.87 |
| 5.15 | 1.24 | 0.80 | 0.72 | 1.43 | 0.96 | 0.01 | 0.28 | 1.88 | 0.79 | 0.97 |
| 5.25 | 1.27 | 0.64 | 1.00 | 1.48 | 1.54 | 0.03 | 0.32 | 1.39 | 0.83 | 1.05 |
| 5.35 | 1.28 | 0.66 | 1.06 | 1.38 | 1.58 | 0.16 | 0.49 | 0.83 | 1.01 | 1.18 |
| 5.45 | 1.33 | 0.90 | 0.87 | 1.27 | 2.42 | 0.54 | 0.52 | 1.35 | 1.15 | 1.37 |
| 5.55 | 1.32 | 0.97 | 0.83 | 1.15 | 3.42 | 1.02 | 0.39 | 2.30 | 1.26 | 1.37 |
| 5.65 | 1.25 | 0.96 | 0.96 | 1.08 | 3.72 | 1.52 | 0.22 | 2.12 | 1.40 | 1.24 |
| 5.75 | 1.13 | 1.06 | 1.14 | 0.99 | 3.20 | 1.67 | 0.08 | 1.35 | 1.38 | 0.91 |
| 5.85 | 0.99 | 1.26 | 1.26 | 0.92 | 2.28 | 1.66 | 0.04 | 0.48 | 1.32 | 0.65 |
| 5.95 | 0.87 | 1.46 | 1.24 | 0.85 | 2.01 | 1.44 | 0.07 | 0.10 | 1.27 | 0.53 |

At 575 K:

| r (Å) | F–F | F–Ga | F–Rh | F–Tl | Ga–Ga | Ga–Rh | Ga–Tl | Rh–Rh | Rh–Tl | Tl–Tl |
| --- | --- | --- | --- | --- | --- | --- | --- | --- | --- | --- |
| 1.65 | 0 | 0.07 | 0 | 0 | 0 | 0 | 0 | 0 | 0 | 0 |
| 1.75 | 0 | 3.61 | 0 | 0 | 0 | 0 | 0 | 0 | 0 | 0 |
| 1.85 | 0 | 15.41 | 0.09 | 0 | 0 | 0 | 0 | 0 | 0 | 0 |
| 1.95 | 0 | 12.16 | 2.30 | 0 | 0 | 0 | 0 | 0 | 0 | 0 |
| 2.05 | 0 | 3.35 | 5.64 | 0 | 0 | 0 | 0 | 0 | 0 | 0 |
| 2.15 | 0 | 0.63 | 3.77 | 0 | 0 | 0 | 0 | 0 | 0 | 0 |
| 2.25 | 0.01 | 0.10 | 2.01 | 0.07 | 0 | 0 | 0 | 0.02 | 0 | 0 |
| 2.35 | 0.18 | 0.02 | 1.31 | 0.42 | 0 | 0 | 0 | 0.34 | 0.01 | 0 |
| 2.45 | 0.96 | 0.01 | 0.76 | 1.12 | 0 | 0 | 0 | 5.14 | 0.66 | 0 |
| 2.55 | 2.39 | 0.01 | 0.50 | 1.89 | 0 | 0 | 0 | 9.40 | 3.43 | 0 |
| 2.65 | 3.54 | 0 | 0.34 | 2.31 | 0 | 0 | 0 | 4.26 | 3.70 | 0 |
| 2.75 | 3.24 | 0 | 0.29 | 2.37 | 0 | 0 | 0 | 0.56 | 1.23 | 0 |
| 2.85 | 2.26 | 0 | 0.23 | 2.26 | 0 | 0 | 0 | 0 | 0.27 | 0 |
| 2.95 | 1.51 | 0 | 0.22 | 1.94 | 0 | 0.02 | 0 | 0 | 0.07 | 0.01 |
| 3.05 | 1.16 | 0 | 0.38 | 1.78 | 0 | 0.13 | 0.01 | 0 | 0.19 | 0.07 |
| 3.15 | 0.96 | 0 | 0.78 | 1.60 | 0 | 0.80 | 0.05 | 0 | 0.51 | 0.28 |
| 3.25 | 0.85 | 0 | 1.24 | 1.50 | 0 | 2.08 | 0.29 | 0 | 0.85 | 0.64 |
| 3.35 | 0.67 | 0.02 | 1.64 | 1.39 | 0 | 3.15 | 0.76 | 0 | 1.05 | 1.10 |
| 3.45 | 0.53 | 0.06 | 1.51 | 1.26 | 0 | 5.90 | 1.41 | 0 | 1.32 | 1.59 |
| 3.55 | 0.47 | 0.17 | 1.22 | 1.08 | 0 | 7.82 | 2.12 | 0 | 1.69 | 1.90 |
| 3.65 | 0.60 | 0.31 | 1.05 | 0.89 | 0 | 4.84 | 2.76 | 0 | 2.13 | 2.02 |
| 3.75 | 0.69 | 0.45 | 0.99 | 0.80 | 0 | 2.24 | 2.95 | 0 | 2.16 | 1.71 |
| 3.85 | 0.66 | 0.58 | 1.01 | 0.73 | 0 | 1.51 | 3.49 | 0 | 2.04 | 1.54 |
| 3.95 | 0.52 | 0.66 | 0.94 | 0.72 | 0 | 1.10 | 3.61 | 0 | 1.71 | 1.29 |
| 4.05 | 0.54 | 0.76 | 0.92 | 0.78 | 0 | 0.63 | 3.39 | 0 | 1.15 | 0.98 |
| 4.15 | 0.54 | 0.85 | 0.92 | 0.83 | 0 | 0.24 | 3.04 | 0 | 0.81 | 0.91 |
| 4.25 | 0.56 | 0.96 | 1.01 | 0.84 | 0 | 0.27 | 2.37 | 0 | 0.61 | 0.73 |
| 4.35 | 0.62 | 0.89 | 1.10 | 0.83 | 0 | 0.34 | 2.02 | 0 | 0.56 | 0.74 |
| 4.45 | 0.74 | 0.92 | 1.18 | 0.83 | 0 | 0.52 | 2.06 | 0 | 0.60 | 0.79 |
| 4.55 | 0.83 | 0.99 | 1.29 | 0.86 | 0 | 0.58 | 2.00 | 0 | 0.63 | 0.78 |
| 4.65 | 0.94 | 1.14 | 1.31 | 0.89 | 0 | 0.47 | 1.73 | 0 | 0.75 | 0.82 |
| 4.75 | 1.01 | 1.26 | 1.17 | 0.98 | 0 | 0.36 | 1.37 | 0.01 | 0.78 | 0.83 |
| 4.85 | 1.09 | 1.32 | 0.93 | 1.10 | 0.02 | 0.22 | 0.98 | 0.02 | 0.78 | 0.87 |
| 4.95 | 1.16 | 1.26 | 0.74 | 1.23 | 0.19 | 0.13 | 0.67 | 0.19 | 0.80 | 0.85 |
| 5.05 | 1.21 | 1.06 | 0.68 | 1.32 | 0.47 | 0.06 | 0.39 | 0.82 | 0.76 | 0.86 |
| 5.15 | 1.24 | 0.90 | 0.76 | 1.37 | 0.82 | 0.03 | 0.35 | 1.51 | 0.83 | 0.99 |
| 5.25 | 1.27 | 0.75 | 0.94 | 1.35 | 1.19 | 0.04 | 0.35 | 1.45 | 0.90 | 0.99 |
| 5.35 | 1.26 | 0.81 | 1.07 | 1.37 | 1.78 | 0.18 | 0.41 | 1.20 | 0.99 | 1.16 |
| 5.45 | 1.28 | 0.92 | 0.96 | 1.26 | 2.55 | 0.51 | 0.45 | 1.15 | 1.10 | 1.26 |
| 5.55 | 1.25 | 0.98 | 0.88 | 1.18 | 3.11 | 0.91 | 0.42 | 1.92 | 1.32 | 1.25 |
| 5.65 | 1.22 | 0.97 | 0.96 | 1.07 | 3.26 | 1.31 | 0.29 | 2.10 | 1.32 | 1.18 |
| 5.75 | 1.11 | 1.09 | 1.10 | 1.01 | 3.11 | 1.45 | 0.14 | 1.43 | 1.38 | 1.02 |
| 5.85 | 1.02 | 1.17 | 1.15 | 0.95 | 2.46 | 1.64 | 0.07 | 0.70 | 1.27 | 0.77 |
| 5.95 | 0.91 | 1.34 | 1.14 | 0.89 | 2.22 | 1.37 | 0.08 | 0.30 | 1.29 | 0.59 |

At 700 K:

| r (Å) | F–F | F–Ga | F–Rh | F–Tl | Ga–Ga | Ga–Rh | Ga–Tl | Rh–Rh | Rh–Tl | Tl–Tl |
| --- | --- | --- | --- | --- | --- | --- | --- | --- | --- | --- |
| 1.65 | 0 | 0.08 | 0 | 0 | 0 | 0 | 0 | 0 | 0 | 0 |
| 1.75 | 0 | 4.15 | 0 | 0 | 0 | 0 | 0 | 0 | 0 | 0 |
| 1.85 | 0 | 14.59 | 0.13 | 0 | 0 | 0 | 0 | 0 | 0 | 0 |
| 1.95 | 0 | 11.94 | 2.32 | 0 | 0 | 0 | 0 | 0 | 0 | 0 |
| 2.05 | 0 | 3.81 | 5.16 | 0 | 0 | 0 | 0 | 0 | 0 | 0 |
| 2.15 | 0 | 0.81 | 3.99 | 0.01 | 0 | 0 | 0 | 0 | 0 | 0 |
| 2.25 | 0.03 | 0.15 | 2.18 | 0.11 | 0 | 0 | 0 | 0.02 | 0 | 0 |
| 2.35 | 0.25 | 0.03 | 1.30 | 0.48 | 0 | 0 | 0 | 0.77 | 0.02 | 0 |
| 2.45 | 0.99 | 0.01 | 0.78 | 1.11 | 0 | 0 | 0 | 5.53 | 0.69 | 0 |
| 2.55 | 2.43 | 0.01 | 0.53 | 1.85 | 0 | 0 | 0 | 8.35 | 3.26 | 0 |
| 2.65 | 3.33 | 0 | 0.35 | 2.27 | 0 | 0 | 0 | 4.13 | 3.67 | 0 |
| 2.75 | 3.14 | 0 | 0.29 | 2.31 | 0 | 0 | 0 | 0.98 | 1.34 | 0 |
| 2.85 | 2.29 | 0 | 0.23 | 2.15 | 0 | 0 | 0 | 0.11 | 0.37 | 0 |
| 2.95 | 1.56 | 0 | 0.25 | 1.94 | 0 | 0.02 | 0 | 0 | 0.10 | 0.02 |
| 3.05 | 1.18 | 0 | 0.41 | 1.76 | 0 | 0.19 | 0.02 | 0 | 0.17 | 0.08 |
| 3.15 | 0.99 | 0 | 0.78 | 1.59 | 0 | 0.80 | 0.09 | 0 | 0.42 | 0.31 |
| 3.25 | 0.81 | 0 | 1.28 | 1.52 | 0 | 1.77 | 0.29 | 0 | 0.81 | 0.67 |
| 3.35 | 0.69 | 0.02 | 1.49 | 1.39 | 0 | 3.19 | 0.75 | 0 | 1.20 | 1.12 |
| 3.45 | 0.55 | 0.06 | 1.48 | 1.27 | 0 | 5.63 | 1.46 | 0 | 1.43 | 1.56 |
| 3.55 | 0.51 | 0.17 | 1.22 | 1.09 | 0 | 7.16 | 2.05 | 0 | 1.60 | 1.85 |
| 3.65 | 0.60 | 0.28 | 1.07 | 0.95 | 0 | 5.25 | 2.64 | 0 | 1.83 | 1.88 |
| 3.75 | 0.69 | 0.43 | 1.03 | 0.82 | 0 | 2.62 | 3.10 | 0 | 2.22 | 1.68 |
| 3.85 | 0.65 | 0.58 | 0.98 | 0.79 | 0 | 1.55 | 3.45 | 0 | 2.05 | 1.48 |
| 3.95 | 0.56 | 0.62 | 0.94 | 0.75 | 0 | 1.23 | 3.48 | 0 | 1.56 | 1.27 |
| 4.05 | 0.54 | 0.76 | 0.93 | 0.77 | 0 | 0.73 | 3.19 | 0 | 1.21 | 1.04 |
| 4.15 | 0.56 | 0.85 | 0.90 | 0.82 | 0 | 0.31 | 2.87 | 0 | 0.96 | 1.01 |
| 4.25 | 0.55 | 0.92 | 0.98 | 0.84 | 0 | 0.33 | 2.46 | 0 | 0.70 | 0.75 |
| 4.35 | 0.63 | 0.90 | 1.11 | 0.85 | 0 | 0.33 | 2.10 | 0 | 0.61 | 0.73 |
| 4.45 | 0.71 | 0.93 | 1.22 | 0.84 | 0 | 0.54 | 2.03 | 0 | 0.65 | 0.75 |
| 4.55 | 0.82 | 1.01 | 1.27 | 0.85 | 0 | 0.52 | 1.98 | 0 | 0.64 | 0.82 |
| 4.65 | 0.91 | 1.14 | 1.31 | 0.91 | 0 | 0.48 | 1.76 | 0 | 0.72 | 0.84 |
| 4.75 | 1.00 | 1.22 | 1.19 | 0.99 | 0.02 | 0.36 | 1.54 | 0 | 0.76 | 0.87 |
| 4.85 | 1.07 | 1.30 | 0.97 | 1.07 | 0.02 | 0.24 | 1.02 | 0.02 | 0.72 | 0.83 |
| 4.95 | 1.15 | 1.24 | 0.80 | 1.19 | 0.19 | 0.13 | 0.71 | 0.21 | 0.76 | 0.83 |
| 5.05 | 1.21 | 1.06 | 0.69 | 1.29 | 0.39 | 0.07 | 0.47 | 0.72 | 0.82 | 0.93 |
| 5.15 | 1.23 | 0.90 | 0.74 | 1.36 | 0.68 | 0.04 | 0.40 | 1.69 | 0.79 | 0.93 |
| 5.25 | 1.29 | 0.79 | 0.90 | 1.36 | 1.29 | 0.05 | 0.35 | 1.37 | 0.89 | 1.04 |
| 5.35 | 1.27 | 0.82 | 1.01 | 1.32 | 1.75 | 0.18 | 0.43 | 1.14 | 0.97 | 1.14 |
| 5.45 | 1.27 | 0.93 | 0.95 | 1.27 | 2.34 | 0.57 | 0.44 | 1.23 | 1.14 | 1.20 |
| 5.55 | 1.25 | 1.00 | 0.92 | 1.18 | 3.03 | 0.89 | 0.40 | 1.70 | 1.22 | 1.24 |
| 5.65 | 1.19 | 0.99 | 0.97 | 1.11 | 3.36 | 1.22 | 0.26 | 2.04 | 1.28 | 1.18 |
| 5.75 | 1.12 | 1.05 | 1.10 | 1.01 | 3.06 | 1.46 | 0.18 | 1.52 | 1.32 | 1.01 |
| 5.85 | 1.02 | 1.18 | 1.17 | 0.97 | 2.57 | 1.51 | 0.12 | 0.83 | 1.35 | 0.81 |
| 5.95 | 0.94 | 1.30 | 1.16 | 0.87 | 2.12 | 1.36 | 0.09 | 0.36 | 1.27 | 0.67 |

At 850 K:

| r (Å) | F–F | F–Ga | F–Rh | F–Tl | Ga–Ga | Ga–Rh | Ga–Tl | Rh–Rh | Rh–Tl | Tl–Tl |
| --- | --- | --- | --- | --- | --- | --- | --- | --- | --- | --- |
| 1.65 | 0 | 0.19 | 0 | 0 | 0 | 0 | 0 | 0 | 0 | 0 |
| 1.75 | 0 | 4.84 | 0 | 0 | 0 | 0 | 0 | 0 | 0 | 0 |
| 1.85 | 0 | 13.78 | 0.22 | 0 | 0 | 0 | 0 | 0 | 0 | 0 |
| 1.95 | 0 | 11.06 | 2.46 | 0 | 0 | 0 | 0 | 0 | 0 | 0 |
| 2.05 | 0 | 4.28 | 4.89 | 0 | 0 | 0 | 0 | 0 | 0 | 0 |
| 2.15 | 0 | 1.30 | 3.80 | 0.02 | 0 | 0 | 0 | 0 | 0 | 0 |
| 2.25 | 0.06 | 0.32 | 2.20 | 0.17 | 0 | 0 | 0 | 0.04 | 0 | 0 |
| 2.35 | 0.37 | 0.11 | 1.43 | 0.61 | 0 | 0 | 0 | 1.18 | 0.03 | 0 |
| 2.45 | 1.22 | 0.03 | 0.80 | 1.23 | 0 | 0 | 0 | 5.46 | 0.68 | 0 |
| 2.55 | 2.37 | 0.02 | 0.57 | 1.77 | 0 | 0 | 0 | 8.07 | 2.75 | 0 |
| 2.65 | 3.00 | 0.01 | 0.37 | 2.10 | 0 | 0 | 0 | 4.07 | 3.26 | 0 |
| 2.75 | 2.98 | 0.01 | 0.31 | 2.19 | 0 | 0 | 0 | 1.12 | 1.70 | 0 |
| 2.85 | 2.31 | 0 | 0.24 | 2.03 | 0 | 0 | 0 | 0.20 | 0.77 | 0.01 |
| 2.95 | 1.61 | 0 | 0.30 | 1.92 | 0 | 0.04 | 0 | 0.05 | 0.31 | 0.02 |
| 3.05 | 1.21 | 0 | 0.51 | 1.73 | 0 | 0.30 | 0.03 | 0 | 0.34 | 0.15 |
| 3.15 | 0.92 | 0 | 0.87 | 1.60 | 0 | 0.70 | 0.12 | 0 | 0.53 | 0.31 |
| 3.25 | 0.80 | 0.01 | 1.23 | 1.50 | 0 | 1.67 | 0.34 | 0 | 0.84 | 0.67 |
| 3.35 | 0.65 | 0.03 | 1.47 | 1.38 | 0 | 3.12 | 0.81 | 0 | 1.01 | 0.98 |
| 3.45 | 0.55 | 0.07 | 1.42 | 1.27 | 0 | 5.60 | 1.38 | 0 | 1.30 | 1.39 |
| 3.55 | 0.57 | 0.17 | 1.17 | 1.14 | 0 | 6.66 | 1.92 | 0 | 1.61 | 1.61 |
| 3.65 | 0.65 | 0.28 | 1.05 | 0.99 | 0 | 5.47 | 2.48 | 0 | 1.69 | 1.71 |
| 3.75 | 0.74 | 0.42 | 0.95 | 0.91 | 0 | 2.80 | 2.91 | 0 | 1.86 | 1.66 |
| 3.85 | 0.67 | 0.48 | 0.99 | 0.81 | 0 | 1.68 | 3.09 | 0 | 1.88 | 1.53 |
| 3.95 | 0.59 | 0.61 | 0.92 | 0.83 | 0 | 1.25 | 3.32 | 0 | 1.64 | 1.42 |
| 4.05 | 0.60 | 0.70 | 0.90 | 0.80 | 0 | 0.83 | 3.47 | 0 | 1.33 | 1.25 |
| 4.15 | 0.57 | 0.78 | 0.98 | 0.78 | 0 | 0.53 | 2.97 | 0 | 1.00 | 1.02 |
| 4.25 | 0.57 | 0.85 | 1.06 | 0.81 | 0 | 0.39 | 2.65 | 0 | 0.86 | 0.93 |
| 4.35 | 0.61 | 0.91 | 1.03 | 0.84 | 0 | 0.39 | 2.29 | 0 | 0.71 | 0.88 |
| 4.45 | 0.71 | 0.99 | 1.18 | 0.85 | 0 | 0.44 | 2.11 | 0 | 0.75 | 0.84 |
| 4.55 | 0.79 | 1.07 | 1.27 | 0.88 | 0.01 | 0.46 | 1.97 | 0 | 0.66 | 0.83 |
| 4.65 | 0.90 | 1.14 | 1.31 | 0.93 | 0 | 0.39 | 1.77 | 0 | 0.72 | 0.81 |
| 4.75 | 0.98 | 1.19 | 1.23 | 1.02 | 0 | 0.29 | 1.44 | 0 | 0.71 | 0.76 |
| 4.85 | 1.07 | 1.21 | 1.00 | 1.09 | 0.06 | 0.30 | 1.04 | 0.05 | 0.74 | 0.85 |
| 4.95 | 1.14 | 1.16 | 0.83 | 1.19 | 0.14 | 0.23 | 0.81 | 0.20 | 0.71 | 0.85 |
| 5.05 | 1.18 | 1.03 | 0.74 | 1.25 | 0.31 | 0.11 | 0.55 | 0.75 | 0.82 | 0.87 |
| 5.15 | 1.20 | 0.92 | 0.76 | 1.29 | 0.63 | 0.10 | 0.43 | 1.21 | 0.79 | 0.94 |
| 5.25 | 1.24 | 0.89 | 0.89 | 1.31 | 1.11 | 0.11 | 0.38 | 1.34 | 0.86 | 0.94 |
| 5.35 | 1.25 | 0.88 | 0.99 | 1.28 | 1.81 | 0.21 | 0.40 | 1.39 | 0.98 | 1.06 |
| 5.45 | 1.24 | 1.01 | 0.98 | 1.25 | 2.22 | 0.41 | 0.37 | 1.34 | 1.11 | 1.13 |
| 5.55 | 1.21 | 1.05 | 0.95 | 1.17 | 2.97 | 0.75 | 0.40 | 1.45 | 1.25 | 1.09 |
| 5.65 | 1.14 | 1.04 | 0.99 | 1.12 | 2.87 | 1.05 | 0.32 | 1.67 | 1.30 | 1.10 |
| 5.75 | 1.11 | 1.05 | 1.00 | 1.04 | 3.03 | 1.31 | 0.22 | 1.44 | 1.29 | 0.99 |
| 5.85 | 1.04 | 1.13 | 1.06 | 0.98 | 2.58 | 1.39 | 0.16 | 1.09 | 1.29 | 0.88 |
| 5.95 | 0.98 | 1.21 | 1.08 | 0.90 | 2.26 | 1.31 | 0.14 | 0.64 | 1.28 | 0.73 |

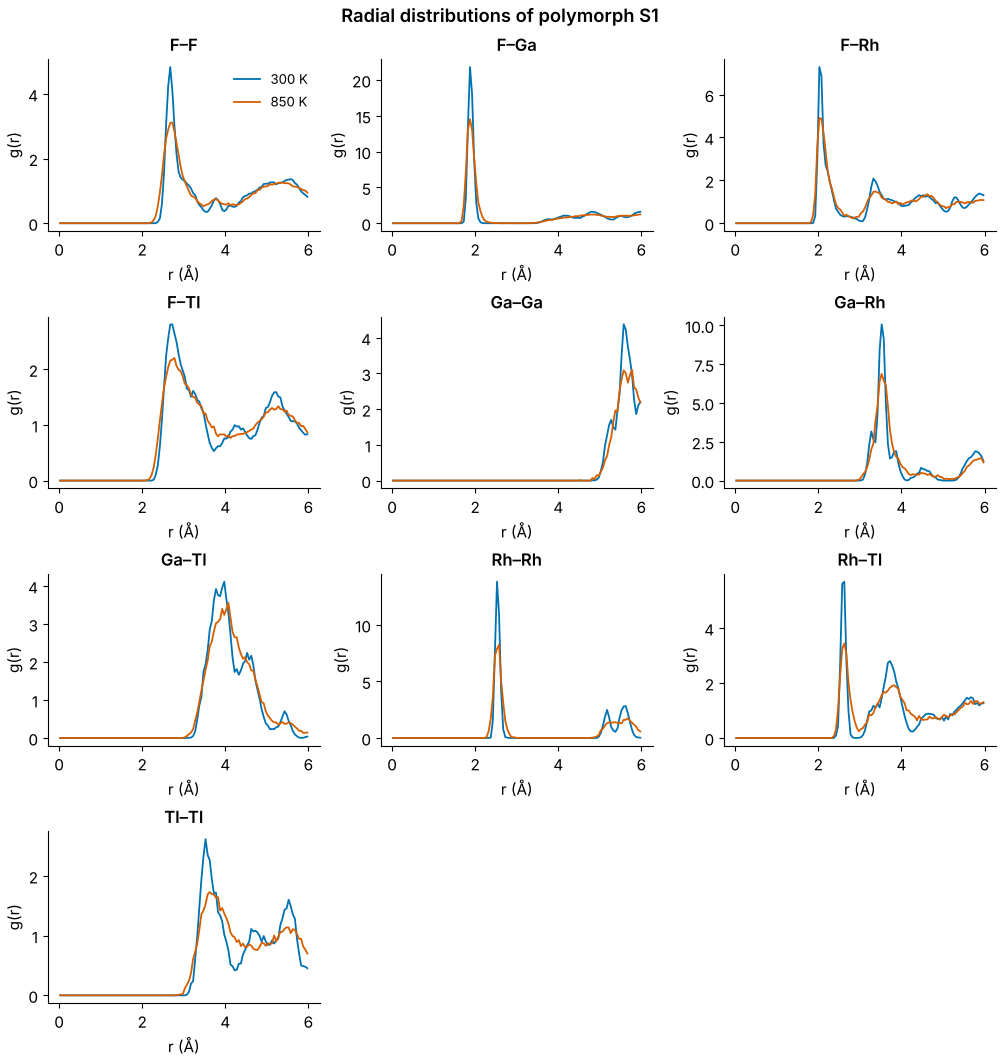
The radial distribution of each pair of elements in polymorph S1, at 300 and 850 K.

The number of neighbours is the integral of 4πr²ρ g(r) out to the minimum after the first peak, on the finer steps. A peak under 0.8 doesn't count, and a pair is left out unless g(r), smoothed, then falls to under 1 and under 0.6 of the peak within the range gathered.

| T (K) | Pair | Peak (Å) | Height | Minimum (Å) | Of the second round the first | Of the first round the second |
| --- | --- | --- | --- | --- | --- | --- |
| 300 | F–F | 2.68 | 4.8 | 3.55 | 7.18 | 7.18 |
| 450 | F–F | 2.68 | 4.0 | 3.55 | 7.12 | 7.12 |
| 575 | F–F | 2.68 | 3.7 | 3.55 | 6.99 | 6.99 |
| 700 | F–F | 2.68 | 3.4 | 3.55 | 6.94 | 6.94 |
| 850 | F–F | 2.73 | 3.1 | 3.50 | 6.60 | 6.60 |
| 300 | F–Ga | 1.88 | 21.8 | 2.40 | 1.00 | 6.00 |
| 450 | F–Ga | 1.88 | 18.6 | 2.65 | 1.00 | 6.00 |
| 575 | F–Ga | 1.88 | 17.4 | 2.85 | 1.00 | 6.00 |
| 700 | F–Ga | 1.88 | 15.9 | 3.05 | 1.00 | 6.00 |
| 850 | F–Ga | 1.88 | 14.5 | 3.00 | 1.00 | 6.00 |
| 300 | F–Rh | 2.02 | 7.3 | 3.05 | 0.67 | 3.99 |
| 450 | F–Rh | 2.02 | 6.1 | 3.00 | 0.66 | 3.96 |
| 575 | F–Rh | 2.08 | 5.7 | 2.95 | 0.65 | 3.89 |
| 700 | F–Rh | 2.08 | 5.3 | 2.90 | 0.64 | 3.82 |
| 850 | F–Rh | 2.02 | 4.9 | 2.85 | 0.62 | 3.73 |
| 300 | F–Tl | 2.73 | 2.8 | 3.75 | 3.17 | 9.51 |
| 450 | F–Tl | 2.68 | 2.5 | 3.85 | 3.32 | 9.97 |
| 575 | F–Tl | 2.68 | 2.4 | 3.95 | 3.49 | 10.46 |
| 700 | F–Tl | 2.73 | 2.3 | 4.00 | 3.56 | 10.69 |
| 850 | F–Tl | 2.78 | 2.2 | 4.15 | 3.83 | 11.49 |
| 300 | Ga–Rh | 3.53 | 10.1 | 5.15 | 3.50 | 3.50 |
| 450 | Ga–Rh | 3.53 | 8.7 | 5.15 | 3.50 | 3.50 |
| 575 | Ga–Rh | 3.53 | 8.0 | 5.20 | 3.50 | 3.50 |
| 700 | Ga–Rh | 3.58 | 7.5 | 5.20 | 3.50 | 3.50 |
| 850 | Ga–Rh | 3.53 | 6.9 | 5.20 | 3.50 | 3.50 |
| 300 | Ga–Tl | 3.98 | 4.1 | 5.85 | 11.00 | 5.50 |
| 300 | Rh–Rh | 2.53 | 13.8 | 2.95 | 1.00 | 1.00 |
| 450 | Rh–Rh | 2.53 | 11.5 | 3.00 | 1.00 | 1.00 |
| 575 | Rh–Rh | 2.53 | 9.8 | 2.95 | 1.00 | 1.00 |
| 700 | Rh–Rh | 2.53 | 8.9 | 3.05 | 1.00 | 1.00 |
| 850 | Rh–Rh | 2.58 | 8.2 | 3.15 | 1.00 | 1.00 |
| 300 | Rh–Tl | 2.62 | 5.7 | 2.95 | 1.00 | 0.50 |
| 450 | Rh–Tl | 2.58 | 5.0 | 2.95 | 1.00 | 0.50 |
| 575 | Rh–Tl | 2.58 | 4.1 | 3.00 | 1.01 | 0.50 |
| 700 | Rh–Tl | 2.62 | 4.3 | 3.00 | 1.01 | 0.51 |
| 850 | Rh–Tl | 2.62 | 3.4 | 3.05 | 1.04 | 0.52 |
| 300 | Tl–Tl | 3.53 | 2.6 | 4.25 | 3.07 | 3.07 |
| 450 | Tl–Tl | 3.53 | 2.3 | 4.35 | 3.25 | 3.25 |
| 575 | Tl–Tl | 3.62 | 2.1 | 4.35 | 3.31 | 3.31 |
| 700 | Tl–Tl | 3.53 | 1.9 | 4.35 | 3.25 | 3.25 |
| 850 | Tl–Tl | 3.62 | 1.7 | 4.75 | 4.30 | 4.30 |

### Vibrational spectra

Each element's spectrum is the power of the Fourier transform of its velocities, in overlapping windows of 4 ps, with the frequencies corrected for the time step. For comparison the 1440 harmonic modes of the same box were found at 0 K by finite displacements, up to 17.7 THz, and none is imaginary beyond 0.3i THz. The difference between the two is from expansion and anharmonic motion.

The spectrum of F in 1/THz, smoothed by a Gaussian of σ = 0.15 THz, up to 20.4 THz and without the empty rows:

| THz | Harmonic | 300 K | 450 K | 575 K | 700 K | 850 K |
| --- | --- | --- | --- | --- | --- | --- |
| 0.12 | 0.001 | 0.000 | 0.000 | 0.000 | 0.001 | 0.001 |
| 0.38 | 0.001 | 0.003 | 0.003 | 0.003 | 0.003 | 0.004 |
| 0.62 | 0.007 | 0.009 | 0.008 | 0.009 | 0.009 | 0.011 |
| 0.88 | 0.013 | 0.015 | 0.014 | 0.016 | 0.016 | 0.018 |
| 1.12 | 0.015 | 0.018 | 0.018 | 0.023 | 0.021 | 0.024 |
| 1.38 | 0.021 | 0.023 | 0.024 | 0.029 | 0.028 | 0.030 |
| 1.62 | 0.024 | 0.028 | 0.030 | 0.034 | 0.036 | 0.036 |
| 1.88 | 0.030 | 0.034 | 0.036 | 0.039 | 0.042 | 0.045 |
| 2.12 | 0.034 | 0.043 | 0.044 | 0.048 | 0.050 | 0.057 |
| 2.38 | 0.045 | 0.054 | 0.052 | 0.060 | 0.059 | 0.067 |
| 2.62 | 0.057 | 0.065 | 0.062 | 0.070 | 0.070 | 0.074 |
| 2.88 | 0.063 | 0.076 | 0.077 | 0.077 | 0.079 | 0.081 |
| 3.12 | 0.082 | 0.085 | 0.087 | 0.083 | 0.082 | 0.083 |
| 3.38 | 0.093 | 0.084 | 0.086 | 0.084 | 0.081 | 0.083 |
| 3.62 | 0.081 | 0.077 | 0.078 | 0.079 | 0.078 | 0.079 |
| 3.88 | 0.069 | 0.075 | 0.070 | 0.073 | 0.075 | 0.074 |
| 4.12 | 0.077 | 0.074 | 0.067 | 0.072 | 0.073 | 0.070 |
| 4.38 | 0.062 | 0.068 | 0.068 | 0.071 | 0.070 | 0.068 |
| 4.62 | 0.060 | 0.065 | 0.068 | 0.069 | 0.070 | 0.069 |
| 4.88 | 0.062 | 0.068 | 0.071 | 0.072 | 0.072 | 0.071 |
| 5.12 | 0.076 | 0.077 | 0.077 | 0.075 | 0.074 | 0.072 |
| 5.38 | 0.082 | 0.082 | 0.080 | 0.074 | 0.074 | 0.072 |
| 5.62 | 0.087 | 0.078 | 0.077 | 0.072 | 0.072 | 0.069 |
| 5.88 | 0.092 | 0.073 | 0.069 | 0.069 | 0.067 | 0.066 |
| 6.12 | 0.068 | 0.068 | 0.064 | 0.066 | 0.063 | 0.064 |
| 6.38 | 0.070 | 0.060 | 0.062 | 0.062 | 0.061 | 0.066 |
| 6.62 | 0.053 | 0.055 | 0.065 | 0.064 | 0.066 | 0.071 |
| 6.88 | 0.053 | 0.068 | 0.078 | 0.075 | 0.078 | 0.078 |
| 7.12 | 0.095 | 0.083 | 0.086 | 0.083 | 0.086 | 0.084 |
| 7.38 | 0.080 | 0.085 | 0.084 | 0.087 | 0.090 | 0.093 |
| 7.62 | 0.090 | 0.096 | 0.097 | 0.102 | 0.100 | 0.106 |
| 7.88 | 0.126 | 0.115 | 0.118 | 0.116 | 0.115 | 0.115 |
| 8.12 | 0.142 | 0.129 | 0.127 | 0.121 | 0.122 | 0.115 |
| 8.38 | 0.133 | 0.121 | 0.115 | 0.113 | 0.114 | 0.107 |
| 8.62 | 0.095 | 0.092 | 0.095 | 0.094 | 0.098 | 0.095 |
| 8.88 | 0.061 | 0.073 | 0.080 | 0.081 | 0.086 | 0.085 |
| 9.12 | 0.059 | 0.069 | 0.075 | 0.077 | 0.077 | 0.077 |
| 9.38 | 0.050 | 0.074 | 0.075 | 0.073 | 0.069 | 0.072 |
| 9.62 | 0.068 | 0.076 | 0.069 | 0.065 | 0.065 | 0.069 |
| 9.88 | 0.083 | 0.066 | 0.060 | 0.060 | 0.065 | 0.068 |
| 10.12 | 0.079 | 0.054 | 0.057 | 0.062 | 0.067 | 0.067 |
| 10.38 | 0.046 | 0.056 | 0.062 | 0.065 | 0.070 | 0.065 |
| 10.62 | 0.048 | 0.068 | 0.069 | 0.066 | 0.068 | 0.059 |
| 10.88 | 0.063 | 0.073 | 0.069 | 0.061 | 0.059 | 0.053 |
| 11.12 | 0.065 | 0.067 | 0.061 | 0.054 | 0.051 | 0.047 |
| 11.38 | 0.064 | 0.058 | 0.049 | 0.045 | 0.044 | 0.043 |
| 11.62 | 0.055 | 0.047 | 0.039 | 0.038 | 0.039 | 0.040 |
| 11.88 | 0.050 | 0.034 | 0.031 | 0.034 | 0.038 | 0.041 |
| 12.12 | 0.041 | 0.025 | 0.030 | 0.037 | 0.041 | 0.044 |
| 12.38 | 0.017 | 0.026 | 0.038 | 0.044 | 0.045 | 0.045 |
| 12.62 | 0.010 | 0.043 | 0.046 | 0.048 | 0.046 | 0.045 |
| 12.88 | 0.043 | 0.053 | 0.046 | 0.048 | 0.046 | 0.044 |
| 13.12 | 0.068 | 0.043 | 0.045 | 0.046 | 0.044 | 0.043 |
| 13.38 | 0.025 | 0.040 | 0.046 | 0.044 | 0.043 | 0.041 |
| 13.62 | 0.012 | 0.048 | 0.047 | 0.042 | 0.042 | 0.039 |
| 13.88 | 0.061 | 0.049 | 0.045 | 0.042 | 0.041 | 0.038 |
| 14.12 | 0.062 | 0.043 | 0.042 | 0.041 | 0.039 | 0.038 |
| 14.38 | 0.053 | 0.040 | 0.040 | 0.040 | 0.039 | 0.037 |
| 14.62 | 0.037 | 0.038 | 0.038 | 0.040 | 0.039 | 0.036 |
| 14.88 | 0.035 | 0.038 | 0.042 | 0.041 | 0.038 | 0.035 |
| 15.12 | 0.041 | 0.048 | 0.047 | 0.042 | 0.037 | 0.035 |
| 15.38 | 0.033 | 0.056 | 0.046 | 0.041 | 0.037 | 0.035 |
| 15.62 | 0.072 | 0.049 | 0.041 | 0.038 | 0.036 | 0.036 |
| 15.88 | 0.086 | 0.038 | 0.039 | 0.037 | 0.035 | 0.037 |
| 16.12 | 0.032 | 0.039 | 0.040 | 0.036 | 0.035 | 0.034 |
| 16.38 | 0.052 | 0.043 | 0.037 | 0.033 | 0.032 | 0.031 |
| 16.62 | 0.060 | 0.033 | 0.030 | 0.030 | 0.029 | 0.028 |
| 16.88 | 0.018 | 0.023 | 0.029 | 0.029 | 0.026 | 0.025 |
| 17.12 | 0.003 | 0.028 | 0.029 | 0.026 | 0.022 | 0.021 |
| 17.38 | 0.035 | 0.030 | 0.023 | 0.020 | 0.018 | 0.017 |
| 17.62 | 0.060 | 0.019 | 0.014 | 0.014 | 0.013 | 0.013 |
| 17.88 | 0.012 | 0.008 | 0.008 | 0.009 | 0.009 | 0.010 |
| 18.12 | 0.000 | 0.005 | 0.005 | 0.006 | 0.007 | 0.008 |
| 18.38 | 0.000 | 0.003 | 0.004 | 0.005 | 0.005 | 0.006 |
| 18.62 | 0.000 | 0.003 | 0.003 | 0.004 | 0.004 | 0.005 |
| 18.88 | 0.000 | 0.002 | 0.003 | 0.003 | 0.004 | 0.004 |
| 19.12 | 0.000 | 0.002 | 0.002 | 0.003 | 0.003 | 0.004 |
| 19.38 | 0.000 | 0.001 | 0.002 | 0.003 | 0.003 | 0.004 |
| 19.62 | 0.000 | 0.001 | 0.002 | 0.002 | 0.003 | 0.003 |
| 19.88 | 0.000 | 0.001 | 0.002 | 0.002 | 0.002 | 0.003 |
| 20.12 | 0.000 | 0.001 | 0.002 | 0.002 | 0.002 | 0.003 |
| 20.38 | 0.000 | 0.001 | 0.001 | 0.002 | 0.002 | 0.003 |

The spectrum of Ga in 1/THz, smoothed by a Gaussian of σ = 0.15 THz, up to 20.4 THz and without the empty rows:

| THz | Harmonic | 300 K | 450 K | 575 K | 700 K | 850 K |
| --- | --- | --- | --- | --- | --- | --- |
| 0.12 | 0.004 | 0.001 | 0.001 | 0.001 | 0.001 | 0.002 |
| 0.38 | 0.002 | 0.009 | 0.008 | 0.009 | 0.009 | 0.012 |
| 0.62 | 0.021 | 0.027 | 0.025 | 0.026 | 0.026 | 0.030 |
| 0.88 | 0.038 | 0.039 | 0.038 | 0.042 | 0.041 | 0.045 |
| 1.12 | 0.038 | 0.044 | 0.046 | 0.054 | 0.050 | 0.053 |
| 1.38 | 0.048 | 0.055 | 0.055 | 0.064 | 0.059 | 0.062 |
| 1.62 | 0.057 | 0.062 | 0.060 | 0.066 | 0.066 | 0.065 |
| 1.88 | 0.054 | 0.063 | 0.063 | 0.064 | 0.070 | 0.072 |
| 2.12 | 0.055 | 0.074 | 0.071 | 0.077 | 0.083 | 0.090 |
| 2.38 | 0.075 | 0.099 | 0.093 | 0.106 | 0.105 | 0.109 |
| 2.62 | 0.125 | 0.127 | 0.117 | 0.127 | 0.123 | 0.124 |
| 2.88 | 0.140 | 0.139 | 0.133 | 0.134 | 0.135 | 0.131 |
| 3.12 | 0.146 | 0.139 | 0.136 | 0.135 | 0.130 | 0.127 |
| 3.38 | 0.155 | 0.131 | 0.127 | 0.127 | 0.116 | 0.113 |
| 3.62 | 0.114 | 0.116 | 0.115 | 0.108 | 0.103 | 0.096 |
| 3.88 | 0.104 | 0.097 | 0.092 | 0.084 | 0.083 | 0.080 |
| 4.12 | 0.072 | 0.074 | 0.068 | 0.064 | 0.066 | 0.066 |
| 4.38 | 0.047 | 0.054 | 0.053 | 0.055 | 0.056 | 0.060 |
| 4.62 | 0.030 | 0.044 | 0.050 | 0.056 | 0.055 | 0.060 |
| 4.88 | 0.044 | 0.048 | 0.053 | 0.062 | 0.057 | 0.057 |
| 5.12 | 0.060 | 0.056 | 0.056 | 0.059 | 0.055 | 0.050 |
| 5.38 | 0.055 | 0.054 | 0.051 | 0.048 | 0.048 | 0.043 |
| 5.62 | 0.044 | 0.042 | 0.042 | 0.039 | 0.040 | 0.040 |
| 5.88 | 0.042 | 0.034 | 0.036 | 0.037 | 0.037 | 0.040 |
| 6.12 | 0.031 | 0.034 | 0.036 | 0.038 | 0.037 | 0.045 |
| 6.38 | 0.035 | 0.036 | 0.040 | 0.042 | 0.043 | 0.054 |
| 6.62 | 0.038 | 0.043 | 0.053 | 0.055 | 0.061 | 0.070 |
| 6.88 | 0.061 | 0.069 | 0.080 | 0.074 | 0.084 | 0.088 |
| 7.12 | 0.109 | 0.087 | 0.095 | 0.086 | 0.097 | 0.102 |
| 7.38 | 0.070 | 0.085 | 0.094 | 0.097 | 0.107 | 0.116 |
| 7.62 | 0.068 | 0.103 | 0.114 | 0.121 | 0.130 | 0.138 |
| 7.88 | 0.127 | 0.145 | 0.153 | 0.154 | 0.159 | 0.157 |
| 8.12 | 0.210 | 0.175 | 0.176 | 0.174 | 0.167 | 0.156 |
| 8.38 | 0.202 | 0.160 | 0.163 | 0.156 | 0.147 | 0.133 |
| 8.62 | 0.140 | 0.119 | 0.129 | 0.116 | 0.118 | 0.103 |
| 8.88 | 0.079 | 0.084 | 0.091 | 0.084 | 0.088 | 0.078 |
| 9.12 | 0.058 | 0.060 | 0.061 | 0.063 | 0.064 | 0.062 |
| 9.38 | 0.042 | 0.046 | 0.046 | 0.049 | 0.047 | 0.051 |
| 9.62 | 0.034 | 0.038 | 0.036 | 0.039 | 0.039 | 0.044 |
| 9.88 | 0.036 | 0.030 | 0.031 | 0.035 | 0.038 | 0.042 |
| 10.12 | 0.020 | 0.025 | 0.031 | 0.037 | 0.039 | 0.043 |
| 10.38 | 0.016 | 0.027 | 0.037 | 0.040 | 0.043 | 0.043 |
| 10.62 | 0.013 | 0.037 | 0.047 | 0.044 | 0.046 | 0.041 |
| 10.88 | 0.034 | 0.051 | 0.054 | 0.046 | 0.043 | 0.038 |
| 11.12 | 0.058 | 0.061 | 0.053 | 0.044 | 0.038 | 0.034 |
| 11.38 | 0.073 | 0.060 | 0.044 | 0.039 | 0.034 | 0.029 |
| 11.62 | 0.072 | 0.047 | 0.034 | 0.032 | 0.028 | 0.025 |
| 11.88 | 0.039 | 0.033 | 0.026 | 0.025 | 0.023 | 0.022 |
| 12.12 | 0.046 | 0.023 | 0.021 | 0.021 | 0.021 | 0.020 |
| 12.38 | 0.024 | 0.020 | 0.019 | 0.021 | 0.021 | 0.022 |
| 12.62 | 0.015 | 0.023 | 0.019 | 0.022 | 0.021 | 0.023 |
| 12.88 | 0.039 | 0.024 | 0.019 | 0.022 | 0.023 | 0.024 |
| 13.12 | 0.021 | 0.020 | 0.020 | 0.023 | 0.026 | 0.026 |
| 13.38 | 0.003 | 0.020 | 0.025 | 0.027 | 0.029 | 0.029 |
| 13.62 | 0.001 | 0.031 | 0.034 | 0.031 | 0.033 | 0.030 |
| 13.88 | 0.011 | 0.041 | 0.040 | 0.036 | 0.035 | 0.031 |
| 14.12 | 0.057 | 0.044 | 0.041 | 0.038 | 0.034 | 0.032 |
| 14.38 | 0.071 | 0.042 | 0.038 | 0.037 | 0.033 | 0.031 |
| 14.62 | 0.049 | 0.036 | 0.034 | 0.035 | 0.032 | 0.030 |
| 14.88 | 0.037 | 0.031 | 0.034 | 0.034 | 0.031 | 0.030 |
| 15.12 | 0.037 | 0.039 | 0.036 | 0.033 | 0.029 | 0.030 |
| 15.38 | 0.034 | 0.044 | 0.031 | 0.030 | 0.028 | 0.030 |
| 15.62 | 0.070 | 0.032 | 0.027 | 0.029 | 0.029 | 0.032 |
| 15.88 | 0.041 | 0.025 | 0.034 | 0.033 | 0.033 | 0.035 |
| 16.12 | 0.014 | 0.042 | 0.047 | 0.037 | 0.038 | 0.032 |
| 16.38 | 0.047 | 0.063 | 0.047 | 0.034 | 0.033 | 0.026 |
| 16.62 | 0.100 | 0.046 | 0.030 | 0.024 | 0.023 | 0.019 |
| 16.88 | 0.039 | 0.018 | 0.015 | 0.015 | 0.015 | 0.014 |
| 17.12 | 0.002 | 0.007 | 0.008 | 0.009 | 0.010 | 0.011 |
| 17.38 | 0.000 | 0.004 | 0.006 | 0.007 | 0.008 | 0.009 |
| 17.62 | 0.001 | 0.003 | 0.004 | 0.005 | 0.006 | 0.008 |
| 17.88 | 0.000 | 0.002 | 0.003 | 0.004 | 0.005 | 0.006 |
| 18.12 | 0.000 | 0.002 | 0.003 | 0.004 | 0.004 | 0.005 |
| 18.38 | 0.000 | 0.002 | 0.003 | 0.003 | 0.004 | 0.004 |
| 18.62 | 0.000 | 0.002 | 0.002 | 0.003 | 0.003 | 0.004 |
| 18.88 | 0.000 | 0.001 | 0.002 | 0.002 | 0.003 | 0.003 |
| 19.12 | 0.000 | 0.001 | 0.002 | 0.002 | 0.002 | 0.003 |
| 19.38 | 0.000 | 0.001 | 0.001 | 0.002 | 0.002 | 0.003 |
| 19.62 | 0.000 | 0.001 | 0.001 | 0.002 | 0.002 | 0.002 |
| 19.88 | 0.000 | 0.001 | 0.001 | 0.002 | 0.002 | 0.002 |
| 20.12 | 0.000 | 0.001 | 0.001 | 0.001 | 0.002 | 0.002 |
| 20.38 | 0.000 | 0.001 | 0.001 | 0.001 | 0.002 | 0.002 |

The spectrum of Rh in 1/THz, smoothed by a Gaussian of σ = 0.15 THz, up to 20.4 THz and without the empty rows:

| THz | Harmonic | 300 K | 450 K | 575 K | 700 K | 850 K |
| --- | --- | --- | --- | --- | --- | --- |
| 0.12 | 0.006 | 0.001 | 0.001 | 0.001 | 0.002 | 0.002 |
| 0.38 | 0.004 | 0.011 | 0.011 | 0.010 | 0.011 | 0.014 |
| 0.62 | 0.026 | 0.031 | 0.030 | 0.027 | 0.030 | 0.035 |
| 0.88 | 0.036 | 0.042 | 0.042 | 0.044 | 0.046 | 0.050 |
| 1.12 | 0.039 | 0.050 | 0.049 | 0.066 | 0.059 | 0.064 |
| 1.38 | 0.060 | 0.068 | 0.065 | 0.085 | 0.075 | 0.083 |
| 1.62 | 0.077 | 0.085 | 0.082 | 0.094 | 0.089 | 0.094 |
| 1.88 | 0.092 | 0.096 | 0.091 | 0.095 | 0.099 | 0.100 |
| 2.12 | 0.095 | 0.098 | 0.090 | 0.092 | 0.101 | 0.107 |
| 2.38 | 0.084 | 0.094 | 0.086 | 0.095 | 0.096 | 0.105 |
| 2.62 | 0.087 | 0.093 | 0.088 | 0.095 | 0.096 | 0.102 |
| 2.88 | 0.084 | 0.092 | 0.097 | 0.095 | 0.098 | 0.104 |
| 3.12 | 0.085 | 0.091 | 0.104 | 0.101 | 0.100 | 0.110 |
| 3.38 | 0.099 | 0.095 | 0.106 | 0.108 | 0.108 | 0.120 |
| 3.62 | 0.095 | 0.107 | 0.113 | 0.121 | 0.125 | 0.144 |
| 3.88 | 0.108 | 0.141 | 0.133 | 0.154 | 0.157 | 0.177 |
| 4.12 | 0.150 | 0.185 | 0.165 | 0.195 | 0.191 | 0.197 |
| 4.38 | 0.181 | 0.193 | 0.191 | 0.204 | 0.199 | 0.193 |
| 4.62 | 0.191 | 0.177 | 0.187 | 0.189 | 0.187 | 0.174 |
| 4.88 | 0.149 | 0.166 | 0.169 | 0.173 | 0.169 | 0.154 |
| 5.12 | 0.143 | 0.157 | 0.152 | 0.148 | 0.147 | 0.144 |
| 5.38 | 0.148 | 0.138 | 0.131 | 0.126 | 0.142 | 0.143 |
| 5.62 | 0.122 | 0.121 | 0.125 | 0.124 | 0.149 | 0.151 |
| 5.88 | 0.110 | 0.125 | 0.136 | 0.143 | 0.156 | 0.164 |
| 6.12 | 0.116 | 0.146 | 0.170 | 0.165 | 0.162 | 0.163 |
| 6.38 | 0.145 | 0.170 | 0.195 | 0.170 | 0.157 | 0.145 |
| 6.62 | 0.203 | 0.166 | 0.177 | 0.149 | 0.137 | 0.117 |
| 6.88 | 0.175 | 0.143 | 0.139 | 0.119 | 0.112 | 0.089 |
| 7.12 | 0.173 | 0.119 | 0.105 | 0.092 | 0.086 | 0.067 |
| 7.38 | 0.128 | 0.087 | 0.073 | 0.065 | 0.061 | 0.051 |
| 7.62 | 0.063 | 0.060 | 0.051 | 0.047 | 0.045 | 0.042 |
| 7.88 | 0.076 | 0.049 | 0.044 | 0.042 | 0.041 | 0.039 |
| 8.12 | 0.057 | 0.045 | 0.041 | 0.039 | 0.038 | 0.036 |
| 8.38 | 0.048 | 0.035 | 0.034 | 0.032 | 0.031 | 0.030 |
| 8.62 | 0.025 | 0.024 | 0.026 | 0.025 | 0.026 | 0.025 |
| 8.88 | 0.015 | 0.021 | 0.022 | 0.022 | 0.023 | 0.023 |
| 9.12 | 0.020 | 0.022 | 0.023 | 0.022 | 0.022 | 0.023 |
| 9.38 | 0.023 | 0.024 | 0.025 | 0.022 | 0.021 | 0.022 |
| 9.62 | 0.029 | 0.024 | 0.023 | 0.020 | 0.020 | 0.021 |
| 9.88 | 0.028 | 0.020 | 0.019 | 0.019 | 0.022 | 0.022 |
| 10.12 | 0.016 | 0.018 | 0.020 | 0.020 | 0.023 | 0.023 |
| 10.38 | 0.013 | 0.020 | 0.023 | 0.022 | 0.026 | 0.024 |
| 10.62 | 0.023 | 0.025 | 0.026 | 0.024 | 0.026 | 0.023 |
| 10.88 | 0.032 | 0.029 | 0.028 | 0.024 | 0.024 | 0.021 |
| 11.12 | 0.029 | 0.029 | 0.027 | 0.022 | 0.020 | 0.020 |
| 11.38 | 0.028 | 0.027 | 0.022 | 0.019 | 0.018 | 0.018 |
| 11.62 | 0.034 | 0.019 | 0.016 | 0.015 | 0.016 | 0.017 |
| 11.88 | 0.022 | 0.012 | 0.012 | 0.014 | 0.015 | 0.017 |
| 12.12 | 0.007 | 0.008 | 0.011 | 0.015 | 0.017 | 0.018 |
| 12.38 | 0.002 | 0.008 | 0.014 | 0.017 | 0.018 | 0.018 |
| 12.62 | 0.001 | 0.013 | 0.017 | 0.018 | 0.018 | 0.017 |
| 12.88 | 0.010 | 0.016 | 0.018 | 0.019 | 0.017 | 0.015 |
| 13.12 | 0.023 | 0.015 | 0.019 | 0.017 | 0.015 | 0.013 |
| 13.38 | 0.007 | 0.018 | 0.018 | 0.014 | 0.012 | 0.011 |
| 13.62 | 0.008 | 0.020 | 0.015 | 0.012 | 0.010 | 0.009 |
| 13.88 | 0.040 | 0.016 | 0.011 | 0.009 | 0.008 | 0.008 |
| 14.12 | 0.022 | 0.010 | 0.008 | 0.008 | 0.007 | 0.007 |
| 14.38 | 0.011 | 0.007 | 0.007 | 0.007 | 0.007 | 0.007 |
| 14.62 | 0.005 | 0.006 | 0.007 | 0.007 | 0.007 | 0.006 |
| 14.88 | 0.004 | 0.007 | 0.009 | 0.007 | 0.006 | 0.005 |
| 15.12 | 0.005 | 0.010 | 0.009 | 0.006 | 0.005 | 0.004 |
| 15.38 | 0.006 | 0.010 | 0.006 | 0.005 | 0.004 | 0.004 |
| 15.62 | 0.017 | 0.006 | 0.004 | 0.003 | 0.003 | 0.003 |
| 15.88 | 0.012 | 0.003 | 0.003 | 0.003 | 0.003 | 0.003 |
| 16.12 | 0.002 | 0.002 | 0.002 | 0.002 | 0.002 | 0.003 |
| 16.38 | 0.002 | 0.002 | 0.002 | 0.002 | 0.002 | 0.003 |
| 16.62 | 0.001 | 0.002 | 0.002 | 0.003 | 0.003 | 0.003 |
| 16.88 | 0.000 | 0.002 | 0.003 | 0.003 | 0.003 | 0.003 |
| 17.12 | 0.000 | 0.004 | 0.004 | 0.003 | 0.003 | 0.003 |
| 17.38 | 0.004 | 0.005 | 0.003 | 0.003 | 0.002 | 0.002 |
| 17.62 | 0.011 | 0.003 | 0.002 | 0.002 | 0.002 | 0.002 |
| 17.88 | 0.003 | 0.001 | 0.001 | 0.001 | 0.001 | 0.001 |
| 18.12 | 0.000 | 0.001 | 0.001 | 0.001 | 0.001 | 0.001 |
| 18.38 | 0.000 | 0.001 | 0.001 | 0.001 | 0.001 | 0.001 |
| 18.62 | 0.000 | 0.000 | 0.001 | 0.001 | 0.001 | 0.001 |
| 18.88 | 0.000 | 0.000 | 0.000 | 0.001 | 0.001 | 0.001 |
| 19.12 | 0.000 | 0.000 | 0.000 | 0.000 | 0.001 | 0.001 |
| 19.38 | 0.000 | 0.000 | 0.000 | 0.000 | 0.001 | 0.001 |
| 19.62 | 0.000 | 0.000 | 0.000 | 0.000 | 0.000 | 0.001 |
| 19.88 | 0.000 | 0.000 | 0.000 | 0.000 | 0.000 | 0.001 |

The spectrum of Tl in 1/THz, smoothed by a Gaussian of σ = 0.15 THz, up to 20.4 THz and without the empty rows:

| THz | Harmonic | 300 K | 450 K | 575 K | 700 K | 850 K |
| --- | --- | --- | --- | --- | --- | --- |
| 0.12 | 0.013 | 0.009 | 0.014 | 0.019 | 0.021 | 0.030 |
| 0.38 | 0.017 | 0.087 | 0.099 | 0.107 | 0.116 | 0.150 |
| 0.62 | 0.230 | 0.319 | 0.315 | 0.308 | 0.322 | 0.361 |
| 0.88 | 0.540 | 0.504 | 0.503 | 0.499 | 0.506 | 0.517 |
| 1.12 | 0.543 | 0.516 | 0.536 | 0.576 | 0.568 | 0.572 |
| 1.38 | 0.497 | 0.531 | 0.521 | 0.581 | 0.574 | 0.583 |
| 1.62 | 0.527 | 0.539 | 0.522 | 0.531 | 0.536 | 0.509 |
| 1.88 | 0.489 | 0.454 | 0.457 | 0.413 | 0.415 | 0.358 |
| 2.12 | 0.366 | 0.308 | 0.302 | 0.267 | 0.262 | 0.227 |
| 2.38 | 0.208 | 0.182 | 0.167 | 0.158 | 0.147 | 0.142 |
| 2.62 | 0.122 | 0.107 | 0.100 | 0.097 | 0.090 | 0.093 |
| 2.88 | 0.063 | 0.071 | 0.072 | 0.068 | 0.068 | 0.070 |
| 3.12 | 0.054 | 0.055 | 0.058 | 0.055 | 0.053 | 0.055 |
| 3.38 | 0.049 | 0.044 | 0.046 | 0.044 | 0.041 | 0.043 |
| 3.62 | 0.034 | 0.034 | 0.035 | 0.035 | 0.033 | 0.035 |
| 3.88 | 0.025 | 0.027 | 0.027 | 0.028 | 0.027 | 0.027 |
| 4.12 | 0.020 | 0.022 | 0.020 | 0.021 | 0.021 | 0.021 |
| 4.38 | 0.014 | 0.016 | 0.016 | 0.016 | 0.016 | 0.017 |
| 4.62 | 0.012 | 0.013 | 0.014 | 0.013 | 0.014 | 0.016 |
| 4.88 | 0.010 | 0.011 | 0.012 | 0.011 | 0.013 | 0.016 |
| 5.12 | 0.009 | 0.010 | 0.011 | 0.012 | 0.014 | 0.018 |
| 5.38 | 0.008 | 0.010 | 0.012 | 0.014 | 0.017 | 0.020 |
| 5.62 | 0.011 | 0.013 | 0.015 | 0.018 | 0.020 | 0.020 |
| 5.88 | 0.013 | 0.017 | 0.020 | 0.021 | 0.021 | 0.018 |
| 6.12 | 0.014 | 0.022 | 0.025 | 0.020 | 0.018 | 0.014 |
| 6.38 | 0.024 | 0.022 | 0.022 | 0.015 | 0.012 | 0.010 |
| 6.62 | 0.032 | 0.014 | 0.013 | 0.008 | 0.007 | 0.006 |
| 6.88 | 0.013 | 0.006 | 0.006 | 0.005 | 0.005 | 0.005 |
| 7.12 | 0.005 | 0.004 | 0.004 | 0.004 | 0.004 | 0.004 |
| 7.38 | 0.005 | 0.003 | 0.003 | 0.003 | 0.003 | 0.003 |
| 7.62 | 0.003 | 0.003 | 0.003 | 0.003 | 0.003 | 0.003 |
| 7.88 | 0.003 | 0.003 | 0.003 | 0.003 | 0.003 | 0.003 |
| 8.12 | 0.003 | 0.003 | 0.003 | 0.002 | 0.003 | 0.003 |
| 8.38 | 0.003 | 0.002 | 0.002 | 0.002 | 0.002 | 0.002 |
| 8.62 | 0.002 | 0.002 | 0.002 | 0.002 | 0.002 | 0.002 |
| 8.88 | 0.001 | 0.001 | 0.002 | 0.002 | 0.002 | 0.002 |
| 9.12 | 0.001 | 0.001 | 0.001 | 0.001 | 0.001 | 0.002 |
| 9.38 | 0.001 | 0.001 | 0.001 | 0.001 | 0.001 | 0.001 |
| 9.62 | 0.000 | 0.001 | 0.001 | 0.001 | 0.001 | 0.001 |
| 9.88 | 0.001 | 0.001 | 0.001 | 0.001 | 0.001 | 0.001 |
| 10.12 | 0.000 | 0.001 | 0.001 | 0.001 | 0.001 | 0.001 |
| 10.38 | 0.000 | 0.000 | 0.001 | 0.001 | 0.001 | 0.001 |
| 10.62 | 0.000 | 0.000 | 0.001 | 0.001 | 0.001 | 0.001 |
| 10.88 | 0.000 | 0.000 | 0.001 | 0.001 | 0.001 | 0.001 |
| 11.12 | 0.000 | 0.000 | 0.001 | 0.001 | 0.001 | 0.001 |

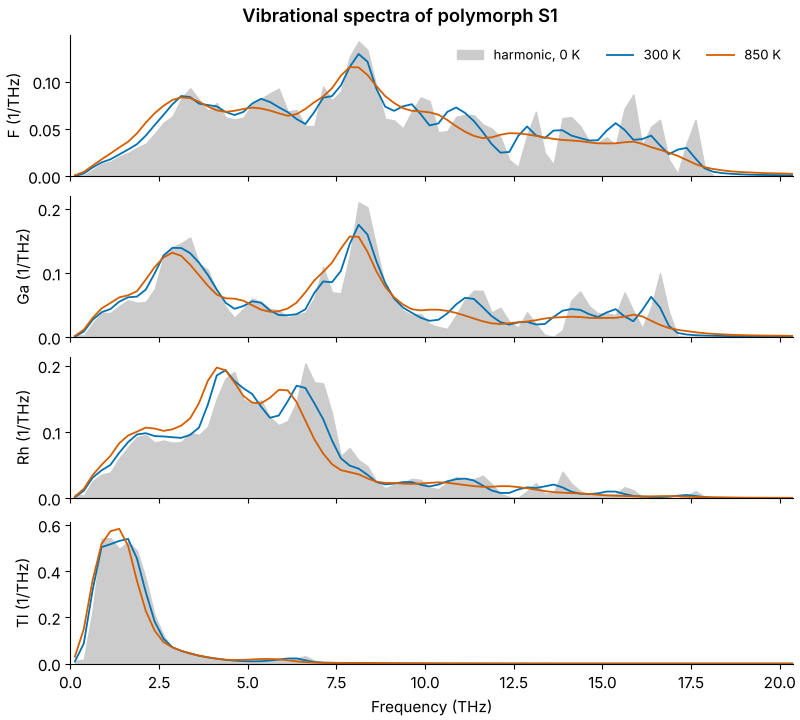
Each element's vibrational spectrum in polymorph S1, from its velocities at 300 and 850 K, over the harmonic spectrum of the same box at 0 K (grey). Each curve has an area of 1.

Each element's mean frequency is the first moment of its spectrum before smoothing, from 0.2 THz to a quarter above the highest harmonic mode. Broad tails count in it, so it can rise while the peaks fall. The table has it in THz, with the error from the scatter between parts of the run, and its change from the harmonic one.

| Element | Harmonic | 300 K | 450 K | 575 K | 700 K | 850 K |
| --- | --- | --- | --- | --- | --- | --- |
| F | 8.79 | 8.61 ± 0.10 (−2.0%) | 8.57 ± 0.04 (−2.5%) | 8.47 ± 0.01 (−3.7%) | 8.42 ± 0.06 (−4.2%) | 8.34 ± 0.02 (−5.1%) |
| Ga | 7.72 | 7.52 ± 0.09 (−2.6%) | 7.47 ± 0.04 (−3.2%) | 7.33 ± 0.04 (−5.1%) | 7.34 ± 0.03 (−5.0%) | 7.27 ± 0.02 (−5.8%) |
| Rh | 5.83 | 5.59 ± 0.07 (−4.1%) | 5.59 ± 0.03 (−4.0%) | 5.41 ± 0.01 (−7.1%) | 5.39 ± 0.04 (−7.4%) | 5.27 ± 0.02 (−9.6%) |
| Tl | 1.83 | 1.77 ± 0.02 (−3.2%) | 1.77 ± 0.01 (−2.8%) | 1.74 ± 0.01 (−4.9%) | 1.73 ± 0.01 (−5.5%) | 1.70 ± 0.01 (−7.0%) |

## Core-level photoemission of Tl2GaRhF6, polymorph S1

A core electron's binding energy is the cost of taking it out, and has two parts. The first is the depth of its level in the ground state, which follows the electrostatic potential at the atom. The second is the energy that the other electrons gain as they screen the hole. The second's change between crystals can outweigh the first's, so both are calculated. What the hole adds to the depth is E(hole) − E(ground) + the level in that supercell + the images' correction, or in a metal less the Fermi level in place of that correction. Softer PAW files move the zero of all levels, so a supercell's level differs from that in the crystal's own cell.

The depths come from the crystal's own cell, in r²SCAN at a cutoff of 500 eV, on the structure that r²SCAN+rVV10 relaxed. They are repeated in LAK, a meta-GGA of another design, for an error bar. A level includes exchange and correlation, and feels the potential over its own shell, so its shifts differ from shell to shell, and from those of the electrostatic potential at the core. The holes are made one at a time in supercells, in the same functional at 450 eV with the atoms held, and with softer PAW files for the atoms that only screen. They are made on sites that are picked to differ in depth and in neighbours, and each other site takes the screening of the one that is most like it in both.

Every energy with a hole holds a constant of that atom's PAW file, so the sums below aren't binding energies, and only their differences between crystals or sites have meaning. Each crystal's energies are counted from its own valence top, or from its Fermi level if it has no gap. A spectrometer counts from the Fermi level, whose place in a gap depends on the sample, so a measurement would shift all of one insulator's lines together, and their spacings are the safer test. Spin–orbit partners, multiplets and satellites aren't calculated.

Polymorph S1 has the space group P-1 and 40 atoms in its cell. Taken as metals: Rh.

For reference, TlGaF4, Tl3RhF6 and Rh are relaxed in the same way and put through the same calculation. They made up the lowest mixture of competing phases at 0 K in the learned potential of the structure search. DFT may favour another mixture, so a sample that split could hold other phases, with other spectra.

### Tl2GaRhF6, polymorph S1

Within 0.02 Å its space group is P-1, and its cell of 40 atoms has these vectors in Å, which fix x, y and z: a₁ = (5.5525, 0.0125, -0.0151); a₂ = (-0.6693, 10.3721, 0.0231); a₃ = (-1.0840, -2.9509, 10.7336). Each atom's number in VASP's tables for this cell (a supercell has its own), its site and its fractional coordinates are:

```
  1 F1    0.17022 0.34155 0.47051
  2 F1    0.82978 0.65845 0.52949
  3 F2    0.82381 0.11008 0.41013
  4 F2    0.17619 0.88992 0.58987
  5 F3    0.03142 0.01262 0.17506
  6 F3    0.96858 0.98738 0.82494
  7 F4    0.10093 0.14811 0.63506
  8 F4    0.89907 0.85189 0.36494
  9 F5    0.29929 0.59785 0.54028
 10 F5    0.70071 0.40215 0.45972
 11 F6    0.72094 0.96053 0.57499
 12 F6    0.27906 0.03947 0.42501
 13 F7    0.13738 0.83153 0.97240
 14 F7    0.86262 0.16847 0.02760
 15 F8    0.19955 0.55037 0.93743
 16 F8    0.80045 0.44963 0.06257
 17 F9    0.99761 0.50134 0.67306
 18 F9    0.00239 0.49866 0.32694
 19 F10   0.67726 0.57832 0.89378
 20 F10   0.32274 0.42168 0.10622
 21 F11   0.30665 0.08833 0.01898
 22 F11   0.69335 0.91167 0.98102
 23 F12   0.55132 0.66331 0.12583
 24 F12   0.44868 0.33669 0.87417
 25 Ga1   0.00000 0.50000 0.50000
 26 Ga2   0.00000 0.00000 0.50000
 27 Ga3   0.00000 0.00000 0.00000
 28 Ga4   0.50000 0.50000 0.00000
 29 Rh1   0.11674 0.18596 0.31529
 30 Rh1   0.88326 0.81404 0.68471
 31 Rh2   0.06830 0.67288 0.81591
 32 Rh2   0.93170 0.32712 0.18409
 33 Tl1   0.54052 0.93196 0.19736
 34 Tl1   0.45948 0.06804 0.80264
 35 Tl2   0.96775 0.31552 0.84487
 36 Tl3   0.50504 0.27048 0.23716
 37 Tl4   0.54665 0.25005 0.58561
 38 Tl4   0.45335 0.74995 0.41439
 39 Tl2   0.03225 0.68448 0.15513
 40 Tl3   0.49496 0.72952 0.76284
```

| Site | Atoms in the cell | Neighbours (within 1.2 times either atom's nearest, as they are or scaled by covalent radii, with no atom but hydrogen between; a cation among anions lists only those) |
| --- | --- | --- |
| F1 | 2 | 1 Ga at 1.92 Å; 1 Rh at 2.03 Å; 1 Tl at 2.70 Å |
| F2 | 2 | 1 Ga at 1.95 Å; 1 Rh at 2.24 Å; 2 Tl at 2.79–2.86 Å |
| F3 | 2 | 1 Ga at 1.92 Å; 1 Rh at 2.06 Å; 2 Tl at 2.86–3.00 Å |
| F4 | 2 | 1 Ga at 1.87 Å; 3 Tl at 2.74–2.90 Å |
| F5 | 2 | 1 Ga at 1.85 Å; 2 Tl at 2.53–2.61 Å |
| F6 | 2 | 1 Ga at 1.91 Å; 1 Rh at 2.35 Å; 1 Tl at 2.70 Å; 1 Tl at 3.05 Å |
| F7 | 2 | 1 Ga at 1.92 Å; 1 Rh at 2.06 Å; 2 Tl at 2.93–3.11 Å |
| F8 | 2 | 1 Ga at 1.90 Å; 1 Rh at 2.19 Å; 2 Tl at 2.60–2.76 Å |
| F9 | 2 | 1 Ga at 1.93 Å; 1 Rh at 2.05 Å; 1 Tl at 3.06 Å |
| F10 | 2 | 1 Ga at 1.92 Å; 1 Tl at 2.59 Å |
| F11 | 2 | 1 Ga at 1.85 Å; 2 Tl at 2.61–2.76 Å; 1 Tl at 3.12 Å |
| F12 | 2 | 1 Ga at 1.89 Å; 3 Tl at 2.65–2.95 Å |
| Ga1 | 1 | 6 F at 1.85–1.93 Å |
| Ga2 | 1 | 6 F at 1.87–1.95 Å |
| Ga3 | 1 | 6 F at 1.85–1.92 Å |
| Ga4 | 1 | 6 F at 1.89–1.92 Å |
| Rh1 | 2 | 4 F at 2.03–2.35 Å |
| Rh2 | 2 | 3 F at 2.05–2.19 Å |
| Tl1 | 2 | 9 F at 2.61–3.12 Å |
| Tl2 | 2 | 7 F at 2.60–3.06 Å |
| Tl3 | 2 | 3 F at 2.59–2.76 Å |
| Tl4 | 2 | 5 F at 2.53–2.79 Å |

The ground state in r²SCAN, on a 4×3×2 mesh, where the highest filled level is at 2.5123 and the lowest empty one at 3.4532 eV. Its core levels, by atom, are:

```
       N       E                     dE             d eps       ncg     rms          rms(c)
DAV:   9    -0.722200449597E+03    0.33657E-05   -0.31766E-05  6152   0.401E-02
   1 F= -.72220045E+03 E0= -.72220045E+03  d E =-.706392E-22

the core state eigenenergies are
   1-  1s   -668.1568
   2-  1s   -668.1568
   3-  1s   -667.6126
   4-  1s   -667.6126
   5-  1s   -668.4312
   6-  1s   -668.4312
   7-  1s   -667.0637
   8-  1s   -667.0637
   9-  1s   -667.3234
  10-  1s   -667.3234
  11-  1s   -667.4772
  12-  1s   -667.4772
  13-  1s   -668.2038
  14-  1s   -668.2038
  15-  1s   -667.8017
  16-  1s   -667.8017
  17-  1s   -668.0179
  18-  1s   -668.0179
  19-  1s   -667.1100
  20-  1s   -667.1100
  21-  1s   -667.4088
  22-  1s   -667.4088
  23-  1s   -667.2287
  24-  1s   -667.2287
  25-  1s -10287.8113  2s  -1276.1855  2p  -1113.9795  3s   -149.8979  3p    -99.8623
  26-  1s -10287.5355  2s  -1275.9126  2p  -1113.7066  3s   -149.6143  3p    -99.5784
  27-  1s -10287.9482  2s  -1276.3326  2p  -1114.1255  3s   -150.0556  3p   -100.0210
  28-  1s -10287.5407  2s  -1275.9149  2p  -1113.7090  3s   -149.6234  3p    -99.5876
  29-  1s -23132.1189  2s  -3370.2337  2p  -3025.4446  3s   -606.7036  3p   -492.0785
       3d   -308.6634
  30-  1s -23132.1189  2s  -3370.2337  2p  -3025.4446  3s   -606.7036  3p   -492.0785
       3d   -308.6634
  31-  1s -23131.9167  2s  -3370.0209  2p  -3025.2323  3s   -606.4920  3p   -491.8668
       3d   -308.4510
  32-  1s -23131.9167  2s  -3370.0209  2p  -3025.2323  3s   -606.4920  3p   -491.8668
       3d   -308.4510
  33-  1s -85808.0842  2s -15316.3941  2p -13180.3161  3s  -3671.4028  3p  -3054.9842
       3d  -2418.4736  4s   -826.5889  4p   -623.4653  4d   -385.1988  4f   -121.4290
       5p    -75.0771
  34-  1s -85808.0842  2s -15316.3941  2p -13180.3161  3s  -3671.4028  3p  -3054.9842
       3d  -2418.4736  4s   -826.5889  4p   -623.4653  4d   -385.1988  4f   -121.4290
       5p    -75.0771
  35-  1s -85807.8513  2s -15316.1621  2p -13180.0840  3s  -3671.1725  3p  -3054.7540
       3d  -2418.2431  4s   -826.3613  4p   -623.2379  4d   -384.9717  4f   -121.2023
       5p    -74.8570
  36-  1s -85808.1366  2s -15316.4529  2p -13180.3737  3s  -3671.4695  3p  -3055.0509
       3d  -2418.5403  4s   -826.6600  4p   -623.5363  4d   -385.2699  4f   -121.5007
       5p    -75.1273
  37-  1s -85807.8941  2s -15316.2030  2p -13180.1250  3s  -3671.2128  3p  -3054.7943
       3d  -2418.2835  4s   -826.4005  4p   -623.2770  4d   -385.0105  4f   -121.2409
       5p    -74.8922
  38-  1s -85807.8941  2s -15316.2030  2p -13180.1250  3s  -3671.2128  3p  -3054.7943
       3d  -2418.2835  4s   -826.4005  4p   -623.2770  4d   -385.0105  4f   -121.2409
       5p    -74.8922
  39-  1s -85807.8513  2s -15316.1621  2p -13180.0840  3s  -3671.1725  3p  -3054.7540
       3d  -2418.2431  4s   -826.3613  4p   -623.2379  4d   -384.9717  4f   -121.2023
       5p    -74.8570
  40-  1s -85808.1366  2s -15316.4529  2p -13180.3737  3s  -3671.4695  3p  -3055.0509
       3d  -2418.5403  4s   -826.6600  4p   -623.5363  4d   -385.2699  4f   -121.5007
       5p    -75.1273
```

The ground state in LAK, on a 4×3×2 mesh, where the highest filled level is at 2.5523 and the lowest empty one at 3.7310 eV. Its core levels, by atom, are:

```
       N       E                     dE             d eps       ncg     rms          rms(c)
DAV:  13     0.467380463224E+03   -0.38947E-06   -0.37065E-06  3704   0.133E-02
   1 F= 0.46738046E+03 E0= 0.46738046E+03  d E =-.294894E-63

the core state eigenenergies are
   1-  1s   -668.9165
   2-  1s   -668.9165
   3-  1s   -668.4159
   4-  1s   -668.4159
   5-  1s   -669.2048
   6-  1s   -669.2048
   7-  1s   -667.8915
   8-  1s   -667.8915
   9-  1s   -668.1334
  10-  1s   -668.1334
  11-  1s   -668.2713
  12-  1s   -668.2713
  13-  1s   -668.9825
  14-  1s   -668.9825
  15-  1s   -668.5681
  16-  1s   -668.5681
  17-  1s   -668.7870
  18-  1s   -668.7870
  19-  1s   -667.9453
  20-  1s   -667.9453
  21-  1s   -668.2390
  22-  1s   -668.2390
  23-  1s   -668.0482
  24-  1s   -668.0482
  25-  1s -10299.9544  2s  -1281.9987  2p  -1120.5237  3s   -152.6148  3p   -102.2259
  26-  1s -10299.7225  2s  -1281.7697  2p  -1120.2950  3s   -152.3769  3p   -101.9880
  27-  1s -10300.1123  2s  -1282.1676  2p  -1120.6913  3s   -152.8028  3p   -102.4152
  28-  1s -10299.7086  2s  -1281.7530  2p  -1120.2781  3s   -152.3669  3p   -101.9779
  29-  1s -23152.3200  2s  -3381.1641  2p  -3037.4048  3s   -611.1453  3p   -496.4773
       3d   -313.1408
  30-  1s -23152.3200  2s  -3381.1641  2p  -3037.4048  3s   -611.1453  3p   -496.4773
       3d   -313.1408
  31-  1s -23152.1320  2s  -3380.9666  2p  -3037.2078  3s   -610.9465  3p   -496.2783
       3d   -312.9415
  32-  1s -23152.1320  2s  -3380.9666  2p  -3037.2078  3s   -610.9465  3p   -496.2783
       3d   -312.9415
  33-  1s -85842.8511  2s -15338.5473  2p -13204.7989  3s  -3681.3773  3p  -3065.5679
       3d  -2430.3872  4s   -831.2901  4p   -628.1055  4d   -389.9106  4f   -125.5857
       5p    -76.4292
  34-  1s -85842.8511  2s -15338.5473  2p -13204.7989  3s  -3681.3773  3p  -3065.5679
       3d  -2430.3872  4s   -831.2901  4p   -628.1055  4d   -389.9106  4f   -125.5857
       5p    -76.4292
  35-  1s -85842.5970  2s -15338.2937  2p -13204.5452  3s  -3681.1253  3p  -3065.3159
       3d  -2430.1350  4s   -831.0404  4p   -627.8560  4d   -389.6613  4f   -125.3368
       5p    -76.1866
  36-  1s -85842.8329  2s -15338.5448  2p -13204.7947  3s  -3681.3922  3p  -3065.5830
       3d  -2430.4013  4s   -831.3257  4p   -628.1423  4d   -389.9489  4f   -125.6279
       5p    -76.5246
  37-  1s -85842.6444  2s -15338.3391  2p -13204.5906  3s  -3681.1707  3p  -3065.3613
       3d  -2430.1804  4s   -831.0856  4p   -627.9010  4d   -389.7061  4f   -125.3816
       5p    -76.2310
  38-  1s -85842.6444  2s -15338.3391  2p -13204.5906  3s  -3681.1707  3p  -3065.3613
       3d  -2430.1804  4s   -831.0856  4p   -627.9010  4d   -389.7061  4f   -125.3816
       5p    -76.2310
  39-  1s -85842.5970  2s -15338.2937  2p -13204.5452  3s  -3681.1253  3p  -3065.3159
       3d  -2430.1350  4s   -831.0404  4p   -627.8560  4d   -389.6613  4f   -125.3368
       5p    -76.1866
  40-  1s -85842.8329  2s -15338.5448  2p -13204.7947  3s  -3681.3922  3p  -3065.5830
       3d  -2430.4013  4s   -831.3257  4p   -628.1423  4d   -389.9489  4f   -125.6279
       5p    -76.5246
```

A level's depth is the highest filled level less its own energy:

| Site | Shell | Depth in r²SCAN (eV) | Depth in LAK (eV) |
| --- | --- | --- | --- |
| F1 | 1s | 670.669 | 671.469 |
| F2 | 1s | 670.125 | 670.968 |
| F3 | 1s | 670.943 | 671.757 |
| F4 | 1s | 669.576 | 670.444 |
| F5 | 1s | 669.836 | 670.686 |
| F6 | 1s | 669.990 | 670.824 |
| F7 | 1s | 670.716 | 671.535 |
| F8 | 1s | 670.314 | 671.120 |
| F9 | 1s | 670.530 | 671.339 |
| F10 | 1s | 669.622 | 670.498 |
| F11 | 1s | 669.921 | 670.791 |
| F12 | 1s | 669.741 | 670.600 |
| Ga1 | 2p | 1116.492 | 1123.076 |
| Ga2 | 2p | 1116.219 | 1122.847 |
| Ga3 | 2p | 1116.638 | 1123.244 |
| Ga4 | 2p | 1116.221 | 1122.830 |
| Rh1 | 3d | 311.176 | 315.693 |
| Rh2 | 3d | 310.963 | 315.494 |
| Tl1 | 4f | 123.941 | 128.138 |
| Tl2 | 4f | 123.715 | 127.889 |
| Tl3 | 4f | 124.013 | 128.180 |
| Tl4 | 4f | 123.753 | 127.934 |

Its holes are made in a supercell of 80 atoms, in which a hole's images lie at least 11.1 Å away. The electron leaves the cell, whose charge a uniform background cancels.

The charge's images are screened by the electrons' permittivity, which r²SCAN gives, for independent particles and at zero frequency, as:

```
  frequency dependent      REAL DIELECTRIC FUNCTION (independent particle, no local field effects) density-density
     E(ev)        X           Y           Z          XY          YZ          ZX
  --------------------------------------------------------------------------------------------------------------
    0.000000    6.635048    4.313485    3.885130    0.862979   -0.785642   -0.585442
```

With it, Ewald's sum for a point charge in this supercell gives 0.401 eV, which the images have taken off the hole's energy and is added back.

A hole in F2's 1s shell, on a 3×2×2 mesh. The settings with the hole are below, and then the last cycles without it and with it.

```
ENCUT = 450
LREAL = Auto
NBANDS = 252
ISMEAR = 0
SIGMA = 0.03
METAGGA = R2SCAN
ICORELEVEL = 2
CLNT = 1
CLN = 1
CLL = 0
CLZ = 1
NELECT = 480.0

       N       E                     dE             d eps       ncg     rms          rms(c)
DAV:   8    -0.145724440887E+04    0.92246E-05   -0.12636E-03  4410   0.123E-01    0.761E-02
DAV:   9    -0.145724443430E+04   -0.25428E-04   -0.49648E-04  4090   0.839E-02
   1 F= -.14572444E+04 E0= -.14572444E+04  d E =-.640835E-26
the core state eigenenergies are
   1-  1s   -667.9759

       N       E                     dE             d eps       ncg     rms          rms(c)
DAV:  13    -0.163560647752E+04    0.70238E-04   -0.18331E-03  5190   0.122E-01    0.120E-01
DAV:  14    -0.163560646792E+04    0.96093E-05   -0.64017E-04  4260   0.825E-02
   1 F= -.16356065E+04 E0= -.16356065E+04  d E =-.407250E-18
```

VASP's list of core levels for the supercell without the hole has it at -667.9759 eV. So the hole adds (-1635.606) − (-1457.244) + (-667.976) + 0.401 = -845.937 eV to the level's depth.

A hole in F3's 1s shell, on a 3×2×2 mesh. The settings with the hole are below, and then the last cycles without it and with it.

```
ENCUT = 450
LREAL = Auto
NBANDS = 252
ISMEAR = 0
SIGMA = 0.03
METAGGA = R2SCAN
ICORELEVEL = 2
CLNT = 1
CLN = 1
CLL = 0
CLZ = 1
NELECT = 480.0

       N       E                     dE             d eps       ncg     rms          rms(c)
DAV:   8    -0.145724478720E+04   -0.50782E-04   -0.13420E-03  4700   0.118E-01    0.729E-02
DAV:   9    -0.145724481724E+04   -0.30047E-04   -0.36192E-04  3280   0.726E-02
   1 F= -.14572448E+04 E0= -.14572448E+04  d E =-.461613E-13
the core state eigenenergies are
   1-  1s   -668.8262

       N       E                     dE             d eps       ncg     rms          rms(c)
DAV:  13    -0.163461604566E+04    0.16630E-03   -0.17105E-03  4810   0.125E-01    0.674E-02
DAV:  14    -0.163461597325E+04    0.72401E-04   -0.36070E-04  3640   0.665E-02
   1 F= -.16346160E+04 E0= -.16346160E+04  d E =-.283297E-12
```

VASP's list of core levels for the supercell without the hole has it at -668.8262 eV. So the hole adds (-1634.616) − (-1457.245) + (-668.826) + 0.401 = -845.796 eV to the level's depth.

A hole in F4's 1s shell, on a 3×2×2 mesh. The settings with the hole are below, and then the last cycles without it and with it.

```
ENCUT = 450
LREAL = Auto
NBANDS = 252
ISMEAR = 0
SIGMA = 0.03
METAGGA = R2SCAN
ICORELEVEL = 2
CLNT = 1
CLN = 1
CLL = 0
CLZ = 1
NELECT = 480.0

       N       E                     dE             d eps       ncg     rms          rms(c)
DAV:   8    -0.145724848333E+04   -0.41985E-04   -0.11391E-03  4930   0.119E-01    0.556E-02
DAV:   9    -0.145724850045E+04   -0.17119E-04   -0.24458E-04  2840   0.563E-02
   1 F= -.14572485E+04 E0= -.14572485E+04  d E =-.158019E-11
the core state eigenenergies are
   1-  1s   -667.4412

       N       E                     dE             d eps       ncg     rms          rms(c)
DAV:  13    -0.163582828403E+04    0.97199E-04   -0.10434E-03  4700   0.897E-02    0.575E-02
DAV:  14    -0.163582825281E+04    0.31223E-04   -0.64739E-04  4010   0.996E-02
   1 F= -.16358283E+04 E0= -.16358283E+04  d E =-.306591E-17
```

VASP's list of core levels for the supercell without the hole has it at -667.4412 eV. So the hole adds (-1635.828) − (-1457.249) + (-667.441) + 0.401 = -845.620 eV to the level's depth.

A hole in F6's 1s shell, on a 3×2×2 mesh. The settings with the hole are below, and then the last cycles without it and with it.

```
ENCUT = 450
LREAL = Auto
NBANDS = 252
ISMEAR = 0
SIGMA = 0.03
METAGGA = R2SCAN
ICORELEVEL = 2
CLNT = 1
CLN = 1
CLL = 0
CLZ = 1
NELECT = 480.0

       N       E                     dE             d eps       ncg     rms          rms(c)
DAV:   8    -0.145724768553E+04   -0.68512E-04   -0.12273E-03  4680   0.107E-01    0.621E-02
DAV:   9    -0.145724771883E+04   -0.33296E-04   -0.28075E-04  2820   0.638E-02
   1 F= -.14572477E+04 E0= -.14572477E+04  d E =-.241148E-12
the core state eigenenergies are
   1-  1s   -667.8520

       N       E                     dE             d eps       ncg     rms          rms(c)
DAV:  14    -0.163564435351E+04    0.17874E-03   -0.36601E-04  3520   0.976E-02    0.380E-02
DAV:  15    -0.163564433600E+04    0.17517E-04   -0.39116E-04  3600   0.618E-02
   1 F= -.16356443E+04 E0= -.16356443E+04  d E =-.129395E-15
```

VASP's list of core levels for the supercell without the hole has it at -667.8520 eV. So the hole adds (-1635.644) − (-1457.248) + (-667.852) + 0.401 = -845.847 eV to the level's depth.

A hole in F8's 1s shell, on a 3×2×2 mesh. The settings with the hole are below, and then the last cycles without it and with it.

```
ENCUT = 450
LREAL = Auto
NBANDS = 252
ISMEAR = 0
SIGMA = 0.03
METAGGA = R2SCAN
ICORELEVEL = 2
CLNT = 1
CLN = 1
CLL = 0
CLZ = 1
NELECT = 480.0

       N       E                     dE             d eps       ncg     rms          rms(c)
DAV:   8    -0.145724372916E+04   -0.10449E-03   -0.10756E-03  4490   0.105E-01    0.730E-02
DAV:   9    -0.145724373195E+04   -0.27853E-05   -0.31515E-04  2890   0.677E-02
   1 F= -.14572437E+04 E0= -.14572437E+04  d E =-.548053E-12
the core state eigenenergies are
   1-  1s   -668.1366

       N       E                     dE             d eps       ncg     rms          rms(c)
DAV:  12    -0.163533439054E+04    0.16833E-03   -0.17163E-03  5060   0.121E-01    0.790E-02
DAV:  13    -0.163533436392E+04    0.26622E-04   -0.28346E-04  3350   0.640E-02
   1 F= -.16353344E+04 E0= -.16353344E+04  d E =-.341798E-25
```

VASP's list of core levels for the supercell without the hole has it at -668.1366 eV. So the hole adds (-1635.334) − (-1457.244) + (-668.137) + 0.401 = -845.826 eV to the level's depth.

A hole in F9's 1s shell, on a 3×2×2 mesh. The settings with the hole are below, and then the last cycles without it and with it.

```
ENCUT = 450
LREAL = Auto
NBANDS = 252
ISMEAR = 0
SIGMA = 0.03
METAGGA = R2SCAN
ICORELEVEL = 2
CLNT = 1
CLN = 1
CLL = 0
CLZ = 1
NELECT = 480.0

       N       E                     dE             d eps       ncg     rms          rms(c)
DAV:   8    -0.145724886528E+04   -0.61984E-04   -0.11897E-03  4720   0.108E-01    0.648E-02
DAV:   9    -0.145724888727E+04   -0.21984E-04   -0.28252E-04  2830   0.657E-02
   1 F= -.14572489E+04 E0= -.14572489E+04  d E =-.648552E-27
the core state eigenenergies are
   1-  1s   -668.3987

       N       E                     dE             d eps       ncg     rms          rms(c)
DAV:  20    -0.163499886917E+04    0.15365E-03   -0.78191E-04  4250   0.875E-02    0.496E-02
DAV:  21    -0.163499886113E+04    0.80452E-05   -0.15001E-04  2550   0.377E-02
   1 F= -.16349989E+04 E0= -.16349989E+04  d E =-.552095E-12
```

VASP's list of core levels for the supercell without the hole has it at -668.3987 eV. So the hole adds (-1634.999) − (-1457.249) + (-668.399) + 0.401 = -845.748 eV to the level's depth.

A hole in F10's 1s shell, on a 3×2×2 mesh. The settings with the hole are below, and then the last cycles without it and with it.

```
ENCUT = 450
LREAL = Auto
NBANDS = 252
ISMEAR = 0
SIGMA = 0.03
METAGGA = R2SCAN
ICORELEVEL = 2
CLNT = 1
CLN = 1
CLL = 0
CLZ = 1
NELECT = 480.0

       N       E                     dE             d eps       ncg     rms          rms(c)
DAV:   8    -0.145724495081E+04   -0.34414E-04   -0.14253E-03  4540   0.125E-01    0.814E-02
DAV:   9    -0.145724496126E+04   -0.10449E-04   -0.40065E-04  3340   0.802E-02
   1 F= -.14572450E+04 E0= -.14572450E+04  d E =-.687970E-16
the core state eigenenergies are
   1-  1s   -667.4410

       N       E                     dE             d eps       ncg     rms          rms(c)
DAV:  17    -0.163597857844E+04    0.10061E-03   -0.26943E-04  2980   0.627E-02    0.357E-02
DAV:  18    -0.163597855090E+04    0.27543E-04   -0.16176E-04  2450   0.542E-02
   1 F= -.16359786E+04 E0= -.16359786E+04  d E =-.417506E-18
```

VASP's list of core levels for the supercell without the hole has it at -667.4410 eV. So the hole adds (-1635.979) − (-1457.245) + (-667.441) + 0.401 = -845.773 eV to the level's depth.

A hole in F11's 1s shell, on a 3×2×2 mesh. The settings with the hole are below, and then the last cycles without it and with it.

```
ENCUT = 450
LREAL = Auto
NBANDS = 252
ISMEAR = 0
SIGMA = 0.03
METAGGA = R2SCAN
ICORELEVEL = 2
CLNT = 1
CLN = 1
CLL = 0
CLZ = 1
NELECT = 480.0

       N       E                     dE             d eps       ncg     rms          rms(c)
DAV:   8    -0.145725097741E+04   -0.73476E-04   -0.11563E-03  4530   0.108E-01    0.750E-02
DAV:   9    -0.145725098694E+04   -0.95323E-05   -0.30403E-04  2920   0.756E-02
   1 F= -.14572510E+04 E0= -.14572510E+04  d E =-.249546E-26
the core state eigenenergies are
   1-  1s   -667.7646

       N       E                     dE             d eps       ncg     rms          rms(c)
DAV:  12    -0.163548865291E+04    0.10752E-03   -0.14761E-03  5040   0.129E-01    0.812E-02
DAV:  13    -0.163548861089E+04    0.42023E-04   -0.68870E-04  4710   0.879E-02
   1 F= -.16354886E+04 E0= -.16354886E+04  d E =-.109714E-19
```

VASP's list of core levels for the supercell without the hole has it at -667.7646 eV. So the hole adds (-1635.489) − (-1457.251) + (-667.765) + 0.401 = -845.601 eV to the level's depth.

A hole in Ga1's 2p shell, on a 3×2×2 mesh. The settings with the hole are below, and then the last cycles without it and with it.

```
ENCUT = 450
LREAL = Auto
NBANDS = 257
ISMEAR = 0
SIGMA = 0.03
NELECT = 490.0
METAGGA = R2SCAN
ICORELEVEL = 2
CLNT = 2
CLN = 2
CLL = 1
CLZ = 1

       N       E                     dE             d eps       ncg     rms          rms(c)
DAV:   9    -0.145706446536E+04   -0.57815E-04   -0.80271E-04  4576   0.938E-02    0.477E-02
DAV:  10    -0.145706444827E+04    0.17095E-04   -0.81078E-05  2352   0.357E-02
   1 F= -.14570644E+04 E0= -.14570644E+04  d E =-.125071E-20
the core state eigenenergies are
  49-  1s -10287.8766  2s  -1276.2523  2p  -1114.0461  3s   -149.9669  3p    -99.9314

       N       E                     dE             d eps       ncg     rms          rms(c)
DAV:  12    -0.181440890371E+04    0.22226E-03   -0.14664E-03  4976   0.125E-01    0.653E-02
DAV:  13    -0.181440889106E+04    0.12647E-04   -0.44112E-04  3920   0.713E-02
   1 F= -.18144089E+04 E0= -.18144089E+04  d E =-.121514E-23
```

VASP's list of core levels for the supercell without the hole has it at -1114.0461 eV. So the hole adds (-1814.409) − (-1457.064) + (-1114.046) + 0.401 = -1470.989 eV to the level's depth.

A hole in Ga2's 2p shell, on a 3×2×2 mesh. The settings with the hole are below, and then the last cycles without it and with it.

```
ENCUT = 450
LREAL = Auto
NBANDS = 257
ISMEAR = 0
SIGMA = 0.03
NELECT = 490.0
METAGGA = R2SCAN
ICORELEVEL = 2
CLNT = 2
CLN = 2
CLL = 1
CLZ = 1

       N       E                     dE             d eps       ncg     rms          rms(c)
DAV:   9    -0.145705404407E+04   -0.87040E-04   -0.84569E-04  4466   0.889E-02    0.473E-02
DAV:  10    -0.145705401370E+04    0.30367E-04   -0.73670E-05  2296   0.331E-02
   1 F= -.14570540E+04 E0= -.14570540E+04  d E =-.105038E-21
the core state eigenenergies are
  49-  1s -10287.6239  2s  -1276.0026  2p  -1113.7965  3s   -149.7061  3p    -99.6703

       N       E                     dE             d eps       ncg     rms          rms(c)
DAV:  12    -0.181467906783E+04   -0.39589E-04   -0.80469E-04  4792   0.928E-02    0.420E-02
DAV:  13    -0.181467907259E+04   -0.47580E-05   -0.84248E-05  2424   0.336E-02
   1 F= -.18146791E+04 E0= -.18146791E+04  d E =-.112803E-19
```

VASP's list of core levels for the supercell without the hole has it at -1113.7965 eV. So the hole adds (-1814.679) − (-1457.054) + (-1113.796) + 0.401 = -1471.020 eV to the level's depth.

A hole in Ga3's 2p shell, on a 3×2×2 mesh. The settings with the hole are below, and then the last cycles without it and with it.

```
ENCUT = 450
LREAL = Auto
NBANDS = 257
ISMEAR = 0
SIGMA = 0.03
NELECT = 490.0
METAGGA = R2SCAN
ICORELEVEL = 2
CLNT = 2
CLN = 2
CLL = 1
CLZ = 1

       N       E                     dE             d eps       ncg     rms          rms(c)
DAV:   9    -0.145705747347E+04   -0.94114E-04   -0.80955E-04  4784   0.901E-02    0.487E-02
DAV:  10    -0.145705744867E+04    0.24799E-04   -0.72564E-05  2464   0.347E-02
   1 F= -.14570574E+04 E0= -.14570574E+04  d E =-.144970E-20
the core state eigenenergies are
  49-  1s -10288.0370  2s  -1276.4231  2p  -1114.2157  3s   -150.1479  3p   -100.1134

       N       E                     dE             d eps       ncg     rms          rms(c)
DAV:  12    -0.181423500474E+04    0.10434E-03   -0.13817E-03  5208   0.130E-01    0.604E-02
DAV:  13    -0.181423504428E+04   -0.39545E-04   -0.33110E-04  3488   0.533E-02
   1 F= -.18142350E+04 E0= -.18142350E+04  d E =-.110950E-11
```

VASP's list of core levels for the supercell without the hole has it at -1114.2157 eV. So the hole adds (-1814.235) − (-1457.057) + (-1114.216) + 0.401 = -1470.992 eV to the level's depth.

A hole in Rh1's 3d shell, on a 3×2×2 mesh. The hole pulls an empty level down to the valence top or below it, and the gap, which is negative if an empty level of one spin lies under a filled one of the other, goes from 0.89 to 0.05 eV. Electrons flow into that level, and the charge may spread. The settings with the hole are below, and then the last cycles without it and with it.

```
ENCUT = 450
LREAL = Auto
NBANDS = 256
ISMEAR = 0
SIGMA = 0.03
NELECT = 488.0
METAGGA = R2SCAN
ICORELEVEL = 2
CLNT = 3
CLN = 3
CLL = 2
CLZ = 1

       N       E                     dE             d eps       ncg     rms          rms(c)
DAV:  22    -0.145640518993E+04    0.14014E-03   -0.90163E-04  4616   0.115E-01    0.951E-02
DAV:  23    -0.145640517424E+04    0.15689E-04   -0.28947E-04  3168   0.585E-02
   1 F= -.14564052E+04 E0= -.14564052E+04  d E =-.143906E-17
the core state eigenenergies are
  57-  1s -23132.1836  2s  -3370.3101  2p  -3025.5187  3s   -606.8095  3p   -492.1844
       3d   -308.7671

       N       E                     dE             d eps       ncg     rms          rms(c)
DAV:  38    -0.180229540644E+04    0.28028E-03   -0.24305E-05  2240   0.215E-02    0.143E+00
DAV:  39    -0.180229534165E+04    0.64798E-04   -0.16588E-05  2240   0.179E-02
   1 F= -.18022953E+04 E0= -.18022921E+04  d E =-.649508E-02
```

VASP's list of core levels for the supercell without the hole has it at -308.7671 eV. So the hole adds (-1802.292) − (-1456.405) + (-308.767) + 0.401 = -654.253 eV to the level's depth.

A hole in Rh2's 3d shell, on a 3×2×2 mesh. The hole pulls an empty level down to the valence top or below it, and the gap, which is negative if an empty level of one spin lies under a filled one of the other, goes from 0.89 to 0.06 eV. Electrons flow into that level, and the charge may spread. The settings with the hole are below, and then the last cycles without it and with it.

```
ENCUT = 450
LREAL = Auto
NBANDS = 256
ISMEAR = 0
SIGMA = 0.03
NELECT = 488.0
METAGGA = R2SCAN
ICORELEVEL = 2
CLNT = 3
CLN = 3
CLL = 2
CLZ = 1

       N       E                     dE             d eps       ncg     rms          rms(c)
DAV:  33    -0.145640059608E+04   -0.12419E-04   -0.18493E-03  4696   0.134E-01    0.123E-01
DAV:  34    -0.145640052072E+04    0.75364E-04   -0.21896E-04  2648   0.761E-02
   1 F= -.14564005E+04 E0= -.14564005E+04  d E =-.514108E-20
the core state eigenenergies are
  57-  1s -23131.9704  2s  -3370.0860  2p  -3025.2952  3s   -606.5858  3p   -491.9607
       3d   -308.5427

       N       E                     dE             d eps       ncg     rms          rms(c)
DAV:  54    -0.180240121688E+04    0.10129E-03   -0.68927E-05  2272   0.388E-02    0.586E-01
DAV:  55    -0.180240126865E+04   -0.51767E-04   -0.29056E-05  2240   0.217E-02
   1 F= -.18024013E+04 E0= -.18023970E+04  d E =-.849353E-02
```

VASP's list of core levels for the supercell without the hole has it at -308.5427 eV. So the hole adds (-1802.397) − (-1456.401) + (-308.543) + 0.401 = -654.138 eV to the level's depth.

A hole in Tl1's 4f shell, on a 3×2×2 mesh. The settings with the hole are below, and then the last cycles without it and with it.

```
ENCUT = 450
LREAL = Auto
NBANDS = 258
ISMEAR = 0
SIGMA = 0.03
NELECT = 492.0
METAGGA = R2SCAN
ICORELEVEL = 2
CLNT = 4
CLN = 4
CLL = 3
CLZ = 1

       N       E                     dE             d eps       ncg     rms          rms(c)
DAV:   8    -0.145699670740E+04    0.17939E-03   -0.18320E-03  5360   0.161E-01    0.873E-02
DAV:   9    -0.145699667993E+04    0.27470E-04   -0.66070E-04  4364   0.947E-02
   1 F= -.14569967E+04 E0= -.14569967E+04  d E =-.711736E-80
the core state eigenenergies are
  65-  1s -85808.2074  2s -15316.5200  2p -13180.4418  3s  -3671.5326  3p  -3055.1141
       3d  -2418.6030  4s   -826.7247  4p   -623.6018  4d   -385.3358  4f   -121.5666
       5p    -75.2231

       N       E                     dE             d eps       ncg     rms          rms(c)
DAV:  12    -0.170347010636E+04   -0.40491E-04   -0.21830E-03  4648   0.129E-01    0.862E-02
DAV:  13    -0.170347005867E+04    0.47686E-04   -0.15966E-04  2640   0.556E-02
   1 F= -.17034701E+04 E0= -.17034701E+04  d E =-.423824E-20
```

VASP's list of core levels for the supercell without the hole has it at -121.5666 eV. So the hole adds (-1703.470) − (-1456.997) + (-121.567) + 0.401 = -367.639 eV to the level's depth.

A hole in Tl2's 4f shell, on a 3×2×2 mesh. The settings with the hole are below, and then the last cycles without it and with it.

```
ENCUT = 450
LREAL = Auto
NBANDS = 258
ISMEAR = 0
SIGMA = 0.03
NELECT = 492.0
METAGGA = R2SCAN
ICORELEVEL = 2
CLNT = 4
CLN = 4
CLL = 3
CLZ = 1

       N       E                     dE             d eps       ncg     rms          rms(c)
DAV:   8    -0.145697766343E+04   -0.87988E-04   -0.17505E-03  5964   0.152E-01    0.748E-02
DAV:   9    -0.145697767290E+04   -0.94714E-05   -0.42987E-04  3368   0.745E-02
   1 F= -.14569777E+04 E0= -.14569777E+04  d E =-.734547E-13
the core state eigenenergies are
  65-  1s -85807.9654  2s -15316.2788  2p -13180.2005  3s  -3671.2928  3p  -3054.8744
       3d  -2418.3631  4s   -826.4871  4p   -623.3644  4d   -385.0986  4f   -121.3297
       5p    -74.9919

       N       E                     dE             d eps       ncg     rms          rms(c)
DAV:  13    -0.170362631759E+04    0.89736E-04   -0.26502E-04  2984   0.632E-02    0.434E-02
DAV:  14    -0.170362629041E+04    0.27187E-04   -0.39893E-04  3816   0.620E-02
   1 F= -.17036263E+04 E0= -.17036263E+04  d E =-.546803E-60
```

VASP's list of core levels for the supercell without the hole has it at -121.3297 eV. So the hole adds (-1703.626) − (-1456.978) + (-121.330) + 0.401 = -367.577 eV to the level's depth.

A hole in Tl3's 4f shell, on a 3×2×2 mesh. The hole pulls an empty level down to the valence top or below it, and the gap, which is negative if an empty level of one spin lies under a filled one of the other, goes from 0.90 to 0.06 eV. Electrons flow into that level, and the charge may spread. The settings with the hole are below, and then the last cycles without it and with it.

```
ENCUT = 450
LREAL = Auto
NBANDS = 258
ISMEAR = 0
SIGMA = 0.03
NELECT = 492.0
METAGGA = R2SCAN
ICORELEVEL = 2
CLNT = 4
CLN = 4
CLL = 3
CLZ = 1

       N       E                     dE             d eps       ncg     rms          rms(c)
DAV:   8    -0.145697577470E+04    0.86539E-04   -0.18948E-03  5824   0.163E-01    0.778E-02
DAV:   9    -0.145697577573E+04   -0.10267E-05   -0.61181E-04  4360   0.890E-02
   1 F= -.14569758E+04 E0= -.14569758E+04  d E =-.540959E-81
the core state eigenenergies are
  65-  1s -85808.2483  2s -15316.5676  2p -13180.4881  3s  -3671.5885  3p  -3055.1700
       3d  -2418.6589  4s   -826.7856  4p   -623.6626  4d   -385.3968  4f   -121.6282
       5p    -75.2642

       N       E                     dE             d eps       ncg     rms          rms(c)
DAV:  24    -0.170407103824E+04    0.13291E-02   -0.10146E-03  3536   0.880E-02    0.178E-01
DAV:  25    -0.170407098699E+04    0.51243E-04   -0.16985E-04  2536   0.356E-02
   1 F= -.17040710E+04 E0= -.17040675E+04  d E =-.692259E-02
```

VASP's list of core levels for the supercell without the hole has it at -121.6282 eV. So the hole adds (-1704.068) − (-1456.976) + (-121.628) + 0.401 = -368.319 eV to the level's depth.

A hole in Tl4's 4f shell, on a 3×2×2 mesh. The settings with the hole are below, and then the last cycles without it and with it.

```
ENCUT = 450
LREAL = Auto
NBANDS = 258
ISMEAR = 0
SIGMA = 0.03
NELECT = 492.0
METAGGA = R2SCAN
ICORELEVEL = 2
CLNT = 4
CLN = 4
CLL = 3
CLZ = 1

       N       E                     dE             d eps       ncg     rms          rms(c)
DAV:   8    -0.145699618488E+04    0.83122E-04   -0.16014E-03  5712   0.150E-01    0.736E-02
DAV:   9    -0.145699618996E+04   -0.50730E-05   -0.63477E-04  4308   0.905E-02
   1 F= -.14569962E+04 E0= -.14569962E+04  d E =-.860975E-12
the core state eigenenergies are
  65-  1s -85808.0063  2s -15316.3179  2p -13180.2396  3s  -3671.3317  3p  -3054.9132
       3d  -2418.4019  4s   -826.5253  4p   -623.4024  4d   -385.1365  4f   -121.3675
       5p    -75.0273

       N       E                     dE             d eps       ncg     rms          rms(c)
DAV:  14    -0.170362841830E+04    0.10576E-03   -0.47013E-04  4096   0.749E-02    0.479E-02
DAV:  15    -0.170362838459E+04    0.33717E-04   -0.26914E-04  3064   0.664E-02
   1 F= -.17036284E+04 E0= -.17036284E+04  d E =-.156226E-42
```

VASP's list of core levels for the supercell without the hole has it at -121.3675 eV. So the hole adds (-1703.628) − (-1456.996) + (-121.368) + 0.401 = -367.599 eV to the level's depth.

| Site | Depth (eV) | Hole taken from | What it adds (eV) | Sum (eV) |
| --- | --- | --- | --- | --- |
| F1 | 670.669 | F3 | -845.796 | -175.127 |
| F2 | 670.125 | F2 | -845.937 | -175.812 |
| F3 | 670.943 | F3 | -845.796 | -174.853 |
| F4 | 669.576 | F4 | -845.620 | -176.044 |
| F5 | 669.836 | F11 | -845.601 | -175.765 |
| F6 | 669.990 | F6 | -845.847 | -175.858 |
| F7 | 670.716 | F9 | -845.748 | -175.031 |
| F8 | 670.314 | F8 | -845.826 | -175.512 |
| F9 | 670.530 | F9 | -845.748 | -175.217 |
| F10 | 669.622 | F10 | -845.773 | -176.151 |
| F11 | 669.921 | F11 | -845.601 | -175.680 |
| F12 | 669.741 | F4 | -845.620 | -175.879 |
| Ga1 | 1116.492 | Ga1 | -1470.989 | -354.498 |
| Ga2 | 1116.219 | Ga2 | -1471.020 | -354.801 |
| Ga3 | 1116.638 | Ga3 | -1470.992 | -354.354 |
| Ga4 | 1116.221 | Ga2 | -1471.020 | -354.799 |
| Rh1 | 311.176 | Rh1 | -654.253 | -343.077 |
| Rh2 | 310.963 | Rh2 | -654.138 | -343.175 |
| Tl1 | 123.941 | Tl1 | -367.639 | -243.698 |
| Tl2 | 123.715 | Tl2 | -367.577 | -243.863 |
| Tl3 | 124.013 | Tl3 | -368.319 | -244.306 |
| Tl4 | 123.753 | Tl4 | -367.599 | -243.845 |

### TlGaF4, a competing phase

Within 0.02 Å its space group is C2/c, and its cell of 12 atoms has these vectors in Å, which fix x, y and z: a₁ = (0.0000, 5.1796, 0.0000); a₂ = (-1.9795, 0.0000, 4.8152); a₃ = (6.8122, -2.5898, -0.0253). Each atom's number in VASP's tables for this cell (a supercell has its own), its site and its fractional coordinates are:

```
  1 F1    0.05701 0.12168 0.78340
  2 F1    0.27361 0.37832 0.21660
  3 F1    0.94299 0.87833 0.21660
  4 F1    0.72639 0.62167 0.78340
  5 F2    0.34193 0.84000 0.56251
  6 F2    0.77941 0.66000 0.43749
  7 F2    0.65807 0.16000 0.43749
  8 F2    0.22058 0.34000 0.56251
  9 Ga1   0.00000 0.00000 0.50000
 10 Ga1   0.50000 0.50000 0.50000
 11 Tl1   0.26950 0.75000 0.00000
 12 Tl1   0.73050 0.25000 0.00000
```

| Site | Atoms in the cell | Neighbours (within 1.2 times either atom's nearest, as they are or scaled by covalent radii, with no atom but hydrogen between; a cation among anions lists only those) |
| --- | --- | --- |
| F1 | 4 | 1 Ga at 1.84 Å; 3 Tl at 2.63–3.08 Å |
| F2 | 4 | 2 Ga at 1.92–1.93 Å; 1 Tl at 3.05 Å |
| Ga1 | 2 | 6 F at 1.84–1.93 Å |
| Tl1 | 2 | 8 F at 2.63–3.08 Å |

The ground state in r²SCAN, on a 5×5×4 mesh, where the highest filled level is at 0.0920 and the lowest empty one at 4.6667 eV. Its core levels, by atom, are:

```
       N       E                     dE             d eps       ncg     rms          rms(c)
DAV:   8    -0.185465944077E+03    0.61337E-06   -0.22839E-06  4316   0.169E-02
   1 F= -.18546594E+03 E0= -.18546594E+03  d E =-.272843E-23

the core state eigenenergies are
   1-  1s   -667.4598
   2-  1s   -667.4597
   3-  1s   -667.4598
   4-  1s   -667.4597
   5-  1s   -668.1630
   6-  1s   -668.1630
   7-  1s   -668.1630
   8-  1s   -668.1630
   9-  1s -10288.0603  2s  -1276.4292  2p  -1114.2235  3s   -150.1456  3p   -100.1100
  10-  1s -10288.0601  2s  -1276.4290  2p  -1114.2233  3s   -150.1453  3p   -100.1097
  11-  1s -85808.0105  2s -15316.3195  2p -13180.2416  3s  -3671.3277  3p  -3054.9092
       3d  -2418.3985  4s   -826.5134  4p   -623.3897  4d   -385.1231  4f   -121.3533
       5p    -75.0017
  12-  1s -85808.0105  2s -15316.3195  2p -13180.2416  3s  -3671.3277  3p  -3054.9092
       3d  -2418.3985  4s   -826.5134  4p   -623.3897  4d   -385.1231  4f   -121.3533
       5p    -75.0017
```

The ground state in LAK, on a 5×5×4 mesh, where the highest filled level is at 0.2025 and the lowest empty one at 4.8262 eV. Its core levels, by atom, are:

```
       N       E                     dE             d eps       ncg     rms          rms(c)
DAV:  10     0.940975778425E+02   -0.14217E-05   -0.69763E-07  3988   0.110E-02
   1 F= 0.94097578E+02 E0= 0.94097578E+02  d E =-.594149E-22

the core state eigenenergies are
   1-  1s   -668.3138
   2-  1s   -668.3137
   3-  1s   -668.3138
   4-  1s   -668.3137
   5-  1s   -669.0473
   6-  1s   -669.0473
   7-  1s   -669.0473
   8-  1s   -669.0473
   9-  1s -10300.2588  2s  -1282.2975  2p  -1120.8229  3s   -152.9137  3p   -102.5246
  10-  1s -10300.2586  2s  -1282.2974  2p  -1120.8228  3s   -152.9135  3p   -102.5245
  11-  1s -85842.7737  2s -15338.4680  2p -13204.7197  3s  -3681.2968  3p  -3065.4874
       3d  -2430.3068  4s   -831.2079  4p   -628.0231  4d   -389.8279  4f   -125.5028
       5p    -76.3411
  12-  1s -85842.7737  2s -15338.4680  2p -13204.7197  3s  -3681.2968  3p  -3065.4874
       3d  -2430.3068  4s   -831.2079  4p   -628.0231  4d   -389.8279  4f   -125.5028
       5p    -76.3411
```

A level's depth is the highest filled level less its own energy:

| Site | Shell | Depth in r²SCAN (eV) | Depth in LAK (eV) |
| --- | --- | --- | --- |
| F1 | 1s | 667.552 | 668.516 |
| F2 | 1s | 668.255 | 669.250 |
| Ga1 | 2p | 1114.315 | 1121.025 |
| Tl1 | 4f | 121.445 | 125.705 |

Its holes are made in a supercell of 60 atoms, in which a hole's images lie at least 10.3 Å away. The electron leaves the cell, whose charge a uniform background cancels.

The charge's images are screened by the electrons' permittivity, which r²SCAN gives, for independent particles and at zero frequency, as:

```
  frequency dependent      REAL DIELECTRIC FUNCTION (independent particle, no local field effects) density-density
     E(ev)        X           Y           Z          XY          YZ          ZX
  --------------------------------------------------------------------------------------------------------------
    0.000000    2.730544    2.860568    2.834974    0.000000    0.000000   -0.060885
```

With it, Ewald's sum for a point charge in this supercell gives 0.782 eV, which the images have taken off the hole's energy and is added back.

A hole in F1's 1s shell, on a 2×2×2 mesh. The settings with the hole are below, and then the last cycles without it and with it.

```
ENCUT = 450
LREAL = Auto
NBANDS = 179
ISMEAR = 0
SIGMA = 0.03
METAGGA = R2SCAN
ICORELEVEL = 2
CLNT = 1
CLN = 1
CLL = 0
CLZ = 1
NELECT = 340.0

       N       E                     dE             d eps       ncg     rms          rms(c)
DAV:   8    -0.931682433463E+03   -0.19181E-03   -0.42362E-03  3112   0.205E-01    0.280E-02
DAV:   9    -0.931682399854E+03    0.33609E-04   -0.15309E-04  1816   0.583E-02
   1 F= -.93168240E+03 E0= -.93168240E+03  d E =-.481131E-26
the core state eigenenergies are
   1-  1s   -668.2780

       N       E                     dE             d eps       ncg     rms          rms(c)
DAV:  14    -0.110938005614E+04    0.66343E-04   -0.22150E-04  2520   0.722E-02    0.182E-02
DAV:  15    -0.110938008120E+04   -0.25057E-04   -0.24011E-04  2568   0.611E-02
   1 F= -.11093801E+04 E0= -.11093801E+04  d E =-.108461E-10
```

VASP's list of core levels for the supercell without the hole has it at -668.2780 eV. So the hole adds (-1109.380) − (-931.682) + (-668.278) + 0.782 = -845.193 eV to the level's depth.

A hole in F2's 1s shell, on a 2×2×2 mesh. The settings with the hole are below, and then the last cycles without it and with it.

```
ENCUT = 450
LREAL = Auto
NBANDS = 179
ISMEAR = 0
SIGMA = 0.03
METAGGA = R2SCAN
ICORELEVEL = 2
CLNT = 1
CLN = 1
CLL = 0
CLZ = 1
NELECT = 340.0

       N       E                     dE             d eps       ncg     rms          rms(c)
DAV:   8    -0.931673355241E+03    0.21323E-03   -0.61501E-03  3136   0.271E-01    0.302E-02
DAV:   9    -0.931673317094E+03    0.38147E-04   -0.38156E-04  2800   0.590E-02
   1 F= -.93167332E+03 E0= -.93167332E+03  d E =-.269836E-25
the core state eigenenergies are
   1-  1s   -668.9834

       N       E                     dE             d eps       ncg     rms          rms(c)
DAV:  13    -0.110839633948E+04   -0.94661E-04   -0.72347E-04  2816   0.999E-02    0.451E-02
DAV:  14    -0.110839632634E+04    0.13140E-04   -0.50220E-05  1752   0.330E-02
   1 F= -.11083963E+04 E0= -.11083963E+04  d E =-.230736E-29
```

VASP's list of core levels for the supercell without the hole has it at -668.9834 eV. So the hole adds (-1108.396) − (-931.673) + (-668.983) + 0.782 = -844.924 eV to the level's depth.

A hole in Ga1's 2p shell, on a 2×2×2 mesh. The settings with the hole are below, and then the last cycles without it and with it.

```
ENCUT = 450
LREAL = Auto
NBANDS = 184
ISMEAR = 0
SIGMA = 0.03
NELECT = 350.0
METAGGA = R2SCAN
ICORELEVEL = 2
CLNT = 2
CLN = 2
CLL = 1
CLZ = 1

       N       E                     dE             d eps       ncg     rms          rms(c)
DAV:   8    -0.931506115278E+03   -0.15578E-04   -0.19686E-03  3432   0.139E-01    0.176E-02
DAV:   9    -0.931506120733E+03   -0.54553E-05   -0.69214E-05  1736   0.450E-02
   1 F= -.93150612E+03 E0= -.93150612E+03  d E =-.142387E-25
the core state eigenenergies are
  41-  1s -10288.5777  2s  -1276.9477  2p  -1114.7419  3s   -150.6665  3p   -100.6310

       N       E                     dE             d eps       ncg     rms          rms(c)
DAV:  11    -0.128806557371E+04   -0.25818E-04   -0.13873E-03  3128   0.107E-01    0.605E-02
DAV:  12    -0.128806556969E+04    0.40209E-05   -0.10393E-04  2136   0.488E-02
   1 F= -.12880656E+04 E0= -.12880656E+04  d E =-.316100E-23
```

VASP's list of core levels for the supercell without the hole has it at -1114.7419 eV. So the hole adds (-1288.066) − (-931.506) + (-1114.742) + 0.782 = -1470.519 eV to the level's depth.

A hole in Tl1's 4f shell, on a 2×2×2 mesh. The settings with the hole are below, and then the last cycles without it and with it.

```
ENCUT = 450
LREAL = Auto
NBANDS = 185
ISMEAR = 0
SIGMA = 0.03
NELECT = 352.0
METAGGA = R2SCAN
ICORELEVEL = 2
CLNT = 3
CLN = 4
CLL = 3
CLZ = 1

       N       E                     dE             d eps       ncg     rms          rms(c)
DAV:   8    -0.931434341419E+03    0.77133E-04   -0.14116E-03  3944   0.129E-01    0.268E-02
DAV:   9    -0.931434306627E+03    0.34792E-04   -0.91206E-05  1678   0.473E-02
   1 F= -.93143431E+03 E0= -.93143431E+03  d E =-.576737E-66
the core state eigenenergies are
  51-  1s -85808.5849  2s -15316.8965  2p -13180.8183  3s  -3671.9081  3p  -3055.4897
       3d  -2418.9786  4s   -827.0991  4p   -623.9760  4d   -385.7100  4f   -121.9406
       5p    -75.5960

       N       E                     dE             d eps       ncg     rms          rms(c)
DAV:  12    -0.117746044048E+04   -0.32584E-04   -0.21759E-03  3684   0.149E-01    0.533E-02
DAV:  13    -0.117746046742E+04   -0.26941E-04   -0.22197E-04  2296   0.683E-02
   1 F= -.11774605E+04 E0= -.11774605E+04  d E =-.747068E-17
```

VASP's list of core levels for the supercell without the hole has it at -121.9406 eV. So the hole adds (-1177.460) − (-931.434) + (-121.941) + 0.782 = -367.184 eV to the level's depth.

| Site | Depth (eV) | Hole taken from | What it adds (eV) | Sum (eV) |
| --- | --- | --- | --- | --- |
| F1 | 667.552 | F1 | -845.193 | -177.642 |
| F2 | 668.255 | F2 | -844.924 | -176.669 |
| Ga1 | 1114.315 | Ga1 | -1470.519 | -356.204 |
| Tl1 | 121.445 | Tl1 | -367.184 | -245.739 |

### Tl3RhF6, a competing phase

Within 0.02 Å its space group is C2/m, and its cell of 10 atoms has these vectors in Å, which fix x, y and z: a₁ = (0.0000, -5.9180, 0.0000); a₂ = (-5.1826, 2.9590, 0.0019); a₃ = (-1.7308, 2.9590, -5.7765). Each atom's number in VASP's tables for this cell (a supercell has its own), its site and its fractional coordinates are:

```
  1 F1    0.66924 0.22920 0.63558
  2 F1    0.19554 0.22920 0.63558
  3 F2    0.70150 0.61783 0.78516
  4 F2    0.29850 0.38217 0.21484
  5 F1    0.80446 0.77080 0.36443
  6 F1    0.33076 0.77080 0.36443
  7 Rh1   0.50000 0.50000 0.50000
  8 Tl1   0.23716 0.74267 0.73164
  9 Tl2   0.00000 0.00000 0.00000
 10 Tl1   0.76284 0.25733 0.26836
```

| Site | Atoms in the cell | Neighbours (within 1.2 times either atom's nearest, as they are or scaled by covalent radii, with no atom but hydrogen between; a cation among anions lists only those) |
| --- | --- | --- |
| F1 | 4 | 1 Rh at 1.99 Å; 3 Tl at 2.68–2.80 Å |
| F2 | 2 | 1 Rh at 1.98 Å; 4 Tl at 2.66–3.03 Å |
| Rh1 | 1 | 6 F at 1.98 Å |
| Tl1 | 2 | 7 F at 2.68–3.03 Å |
| Tl2 | 1 | 6 F at 2.66–2.68 Å |

The ground state in r²SCAN, on a 5×5×4 mesh, where the highest filled level is at 1.1589 and the lowest empty one at 3.4413 eV. Its core levels, by atom, are:

```
       N       E                     dE             d eps       ncg     rms          rms(c)
DAV:   9    -0.220567445477E+03   -0.77348E-06   -0.97335E-07  3893   0.137E-02
   1 F= -.22056745E+03 E0= -.22056745E+03  d E =-.269773E-11

the core state eigenenergies are
   1-  1s   -668.2278
   2-  1s   -668.2278
   3-  1s   -667.9191
   4-  1s   -667.9191
   5-  1s   -668.2278
   6-  1s   -668.2278
   7-  1s -23134.0962  2s  -3372.3259  2p  -3027.5291  3s   -608.8109  3p   -494.1862
       3d   -310.7752
   8-  1s -85808.6514  2s -15316.9599  2p -13180.8819  3s  -3671.9676  3p  -3055.5491
       3d  -2419.0385  4s   -827.1524  4p   -624.0287  4d   -385.7620  4f   -121.9920
       5p    -75.6377
   9-  1s -85808.6005  2s -15316.9108  2p -13180.8326  3s  -3671.9228  3p  -3055.5044
       3d  -2418.9932  4s   -827.1140  4p   -623.9909  4d   -385.7248  4f   -121.9557
       5p    -75.6171
  10-  1s -85808.6514  2s -15316.9599  2p -13180.8819  3s  -3671.9676  3p  -3055.5491
       3d  -2419.0385  4s   -827.1524  4p   -624.0287  4d   -385.7620  4f   -121.9920
       5p    -75.6377
```

The ground state in LAK, on a 5×5×4 mesh, where the highest filled level is at 1.1123 and the lowest empty one at 3.6443 eV. Its core levels, by atom, are:

```
       N       E                     dE             d eps       ncg     rms          rms(c)
DAV:  10     0.160462960987E+03   -0.55646E-06   -0.59904E-07  3821   0.965E-03
   1 F= 0.16046296E+03 E0= 0.16046296E+03  d E =-.214004E-24

the core state eigenenergies are
   1-  1s   -669.0400
   2-  1s   -669.0400
   3-  1s   -668.7460
   4-  1s   -668.7460
   5-  1s   -669.0400
   6-  1s   -669.0400
   7-  1s -23154.4766  2s  -3383.4315  2p  -3039.6681  3s   -613.4432  3p   -498.7756
       3d   -315.4392
   8-  1s -85843.4426  2s -15339.1361  2p -13205.3878  3s  -3681.9647  3p  -3066.1553
       3d  -2430.9747  4s   -831.8753  4p   -628.6903  4d   -390.4951  4f   -126.1699
       5p    -77.0081
   9-  1s -85843.3506  2s -15339.0469  2p -13205.2983  3s  -3681.8804  3p  -3066.0710
       3d  -2430.8898  4s   -831.7982  4p   -628.6140  4d   -390.4195  4f   -126.0954
       5p    -76.9577
  10-  1s -85843.4426  2s -15339.1361  2p -13205.3878  3s  -3681.9647  3p  -3066.1553
       3d  -2430.9747  4s   -831.8753  4p   -628.6903  4d   -390.4951  4f   -126.1699
       5p    -77.0081
```

A level's depth is the highest filled level less its own energy:

| Site | Shell | Depth in r²SCAN (eV) | Depth in LAK (eV) |
| --- | --- | --- | --- |
| F1 | 1s | 669.387 | 670.152 |
| F2 | 1s | 669.078 | 669.858 |
| Rh1 | 3d | 311.934 | 316.552 |
| Tl1 | 4f | 123.151 | 127.282 |
| Tl2 | 4f | 123.115 | 127.208 |

Its holes are made in a supercell of 40 atoms, in which a hole's images lie at least 9.0 Å away. The electron leaves the cell, whose charge a uniform background cancels.

The charge's images are screened by the electrons' permittivity, which r²SCAN gives, for independent particles and at zero frequency, as:

```
  frequency dependent      REAL DIELECTRIC FUNCTION (independent particle, no local field effects) density-density
     E(ev)        X           Y           Z          XY          YZ          ZX
  --------------------------------------------------------------------------------------------------------------
    0.000000    3.769622    3.677171    3.728678    0.000000    0.000000    0.013212
```

With it, Ewald's sum for a point charge in this supercell gives 0.622 eV, which the images have taken off the hole's energy and is added back.

A hole in F1's 1s shell, on a 2×2×2 mesh. The settings with the hole are below, and then the last cycles without it and with it.

```
ENCUT = 450
LREAL = Auto
NBANDS = 128
ISMEAR = 0
SIGMA = 0.03
METAGGA = R2SCAN
ICORELEVEL = 2
CLNT = 1
CLN = 1
CLL = 0
CLZ = 1
NELECT = 240.0

       N       E                     dE             d eps       ncg     rms          rms(c)
DAV:   6    -0.888520937616E+03   -0.63627E-05   -0.57119E-04  2648   0.102E-01    0.395E-02
DAV:   7    -0.888520906319E+03    0.31297E-04   -0.73650E-05  1296   0.411E-02
   1 F= -.88852091E+03 E0= -.88852091E+03  d E =-.894163E-24
the core state eigenenergies are
   1-  1s   -668.0857

       N       E                     dE             d eps       ncg     rms          rms(c)
DAV:  13    -0.106700956395E+04    0.12910E-03   -0.96310E-04  2272   0.164E-01    0.310E-02
DAV:  14    -0.106700958984E+04   -0.25885E-04   -0.13567E-04  1624   0.458E-02
   1 F= -.10670096E+04 E0= -.10670096E+04  d E =-.187815E-21
```

VASP's list of core levels for the supercell without the hole has it at -668.0857 eV. So the hole adds (-1067.010) − (-888.521) + (-668.086) + 0.622 = -845.953 eV to the level's depth.

A hole in F2's 1s shell, on a 2×2×2 mesh. The settings with the hole are below, and then the last cycles without it and with it.

```
ENCUT = 450
LREAL = Auto
NBANDS = 128
ISMEAR = 0
SIGMA = 0.03
METAGGA = R2SCAN
ICORELEVEL = 2
CLNT = 1
CLN = 1
CLL = 0
CLZ = 1
NELECT = 240.0

       N       E                     dE             d eps       ncg     rms          rms(c)
DAV:   6    -0.888518636206E+03   -0.61471E-05   -0.64922E-04  2080   0.106E-01    0.398E-02
DAV:   7    -0.888518598515E+03    0.37691E-04   -0.82808E-05   936   0.508E-02
   1 F= -.88851860E+03 E0= -.88851860E+03  d E =-.106235E-22
the core state eigenenergies are
   1-  1s   -667.7958

       N       E                     dE             d eps       ncg     rms          rms(c)
DAV:  13    -0.106729690609E+04    0.12879E-03   -0.83350E-04  1760   0.141E-01    0.486E-02
DAV:  14    -0.106729689160E+04    0.14484E-04   -0.22073E-04  1440   0.677E-02
   1 F= -.10672969E+04 E0= -.10672969E+04  d E =-.274809E-22
```

VASP's list of core levels for the supercell without the hole has it at -667.7958 eV. So the hole adds (-1067.297) − (-888.519) + (-667.796) + 0.622 = -845.952 eV to the level's depth.

A hole in Rh1's 3d shell, on a 2×2×2 mesh. The hole pulls an empty level down to the valence top or below it, and the gap, which is negative if an empty level of one spin lies under a filled one of the other, goes from 2.18 to 0.03 eV. Electrons flow into that level, and the charge may spread. The settings with the hole are below, and then the last cycles without it and with it.

```
ENCUT = 450
LREAL = Auto
NBANDS = 132
ISMEAR = 0
SIGMA = 0.03
NELECT = 248.0
METAGGA = R2SCAN
ICORELEVEL = 2
CLNT = 2
CLN = 3
CLL = 2
CLZ = 1

       N       E                     dE             d eps       ncg     rms          rms(c)
DAV:  35    -0.887762476896E+03    0.25138E-04   -0.40698E-04  1984   0.846E-02    0.859E-02
DAV:  36    -0.887762478914E+03   -0.20184E-05   -0.31522E-05  1000   0.290E-02
   1 F= -.88776248E+03 E0= -.88776248E+03  d E =-.814553E-32
the core state eigenenergies are
  25-  1s -23133.6588  2s  -3371.9024  2p  -3027.1034  3s   -608.4146  3p   -493.7900
       3d   -310.3771

       N       E                     dE             d eps       ncg     rms          rms(c)
DAV:  37    -0.123110792217E+04   -0.39296E-03   -0.33207E-04  1588   0.651E-02    0.521E-01
DAV:  38    -0.123110794366E+04   -0.21481E-04   -0.12666E-05   944   0.181E-02
   1 F= -.12311079E+04 E0= -.12311049E+04  d E =-.616837E-02
```

VASP's list of core levels for the supercell without the hole has it at -310.3771 eV. So the hole adds (-1231.105) − (-887.762) + (-310.377) + 0.622 = -653.098 eV to the level's depth.

A hole in Tl1's 4f shell, on a 2×2×2 mesh. The settings with the hole are below, and then the last cycles without it and with it.

```
ENCUT = 450
LREAL = Auto
NBANDS = 134
ISMEAR = 0
SIGMA = 0.03
NELECT = 252.0
METAGGA = R2SCAN
ICORELEVEL = 2
CLNT = 3
CLN = 4
CLL = 3
CLZ = 1

       N       E                     dE             d eps       ncg     rms          rms(c)
DAV:   7    -0.888286882618E+03    0.57524E-04   -0.21440E-04  1506   0.668E-02    0.266E-02
DAV:   8    -0.888286909208E+03   -0.26590E-04   -0.48132E-05  1014   0.365E-02
   1 F= -.88828691E+03 E0= -.88828691E+03  d E =-.965125E-26
the core state eigenenergies are
  29-  1s -85808.2856  2s -15316.5966  2p -13180.5185  3s  -3671.6080  3p  -3055.1895
       3d  -2418.6785  4s   -826.7984  4p   -623.6752  4d   -385.4090  4f   -121.6395
       5p    -75.2926

       N       E                     dE             d eps       ncg     rms          rms(c)
DAV:  12    -0.113471989505E+04    0.75724E-04   -0.75830E-04  2232   0.155E-01    0.179E-01
DAV:  13    -0.113471986177E+04    0.33275E-04   -0.32850E-04  1700   0.846E-02
   1 F= -.11347199E+04 E0= -.11347199E+04  d E =-.220531E-35
```

VASP's list of core levels for the supercell without the hole has it at -121.6395 eV. So the hole adds (-1134.720) − (-888.287) + (-121.639) + 0.622 = -367.451 eV to the level's depth.

A hole in Tl2's 4f shell, on a 2×2×2 mesh. The settings with the hole are below, and then the last cycles without it and with it.

```
ENCUT = 450
LREAL = Auto
NBANDS = 134
ISMEAR = 0
SIGMA = 0.03
NELECT = 252.0
METAGGA = R2SCAN
ICORELEVEL = 2
CLNT = 3
CLN = 4
CLL = 3
CLZ = 1

       N       E                     dE             d eps       ncg     rms          rms(c)
DAV:   7    -0.888249065167E+03    0.63032E-04   -0.21491E-04  1512   0.662E-02    0.252E-02
DAV:   8    -0.888249088695E+03   -0.23528E-04   -0.39148E-05  1024   0.340E-02
   1 F= -.88824909E+03 E0= -.88824909E+03  d E =-.612003E-22
the core state eigenenergies are
  29-  1s -85808.2417  2s -15316.5545  2p -13180.4761  3s  -3671.5701  3p  -3055.1517
       3d  -2418.6401  4s   -826.7666  4p   -623.6441  4d   -385.3784  4f   -121.6098
       5p    -75.2783

       N       E                     dE             d eps       ncg     rms          rms(c)
DAV:  12    -0.113482976932E+04    0.62484E-04   -0.91092E-04  2066   0.169E-01    0.524E-02
DAV:  13    -0.113482976141E+04    0.79185E-05   -0.11142E-04  1250   0.430E-02
   1 F= -.11348298E+04 E0= -.11348298E+04  d E =-.217948E-19
```

VASP's list of core levels for the supercell without the hole has it at -121.6098 eV. So the hole adds (-1134.830) − (-888.249) + (-121.610) + 0.622 = -367.569 eV to the level's depth.

| Site | Depth (eV) | Hole taken from | What it adds (eV) | Sum (eV) |
| --- | --- | --- | --- | --- |
| F1 | 669.387 | F1 | -845.953 | -176.566 |
| F2 | 669.078 | F2 | -845.952 | -176.874 |
| Rh1 | 311.934 | Rh1 | -653.098 | -341.164 |
| Tl1 | 123.151 | Tl1 | -367.451 | -244.300 |
| Tl2 | 123.115 | Tl2 | -367.569 | -244.454 |

### Rh, a competing phase

Within 0.02 Å its space group is Fm-3m, and its cell of 1 atom has these vectors in Å, which fix x, y and z: a₁ = (0.0000, 1.8945, 1.8945); a₂ = (1.8945, 0.0000, 1.8945); a₃ = (1.8945, 1.8945, 0.0000). Each atom's number in VASP's tables for this cell (a supercell has its own), its site and its fractional coordinates are:

```
  1 Rh1   0.00000 0.00000 0.00000
```

| Site | Atoms in the cell | Neighbours (within 1.2 times either atom's nearest, as they are or scaled by covalent radii, with no atom but hydrogen between; a cation among anions lists only those) |
| --- | --- | --- |
| Rh1 | 1 | 12 Rh at 2.68 Å |

The ground state in r²SCAN, on a 15×15×15 mesh, where the Fermi level is at 10.8864 eV. Its core levels, by atom, are:

```
       N       E                     dE             d eps       ncg     rms          rms(c)
DAV:   7    -0.232775661226E+02   -0.10496E-07   -0.80309E-08  4224   0.508E-03
   1 F= -.23277566E+02 E0= -.23274478E+02  d E =-.617593E-02

the core state eigenenergies are
   1-  1s -23124.8681  2s  -3363.0934  2p  -3018.3003  3s   -599.5269  3p   -484.9030
       3d   -301.4975
```

The ground state in LAK, on a 15×15×15 mesh, where the Fermi level is at 11.1889 eV. Its core levels, by atom, are:

```
       N       E                     dE             d eps       ncg     rms          rms(c)
DAV:   9     0.229749758739E+02    0.82493E-07   -0.16720E-08  2560   0.211E-03
   1 F= 0.22974976E+02 E0= 0.22978172E+02  d E =-.639191E-02

the core state eigenenergies are
   1-  1s -23144.8373  2s  -3373.7801  2p  -3030.0184  3s   -603.7395  3p   -489.0731
       3d   -305.7440
```

A level's depth is the Fermi level less its own energy:

| Site | Shell | Depth in r²SCAN (eV) | Depth in LAK (eV) |
| --- | --- | --- | --- |
| Rh1 | 3d | 312.384 | 316.933 |

Its holes are made in a supercell of 27 atoms, in which a hole's images lie at least 8.0 Å away. It has no gap, so the electron stays in the cell, at the Fermi level.

A hole in Rh1's 3d shell, on a 5×5×5 mesh. The settings with the hole are below, and then the last cycles without it and with it.

```
ENCUT = 450
LREAL = Auto
NBANDS = 159
ISMEAR = 0
SIGMA = 0.1
NELECT = 252.0
METAGGA = R2SCAN
ICORELEVEL = 2
CLNT = 1
CLN = 3
CLL = 2
CLZ = 1

       N       E                     dE             d eps       ncg     rms          rms(c)
DAV:   4    -0.651423303366E+03   -0.29922E-03   -0.22056E-03  4272   0.197E-02    0.901E-03
DAV:   5    -0.651423313191E+03   -0.98251E-05   -0.97602E-05  4591   0.159E-02
   1 F= -.65142331E+03 E0= -.65134656E+03  d E =-.153500E+00
the core state eigenenergies are
   1-  1s -23123.8929  2s  -3362.1309  2p  -3017.3356  3s   -598.5936  3p   -483.9698
       3d   -300.5621

       N       E                     dE             d eps       ncg     rms          rms(c)
DAV:  22    -0.994528717961E+03    0.71211E-04   -0.40279E-04  6872   0.190E-01    0.816E-02
DAV:  23    -0.994528738343E+03   -0.20381E-04   -0.50202E-05  3607   0.258E-02
   1 F= -.99452874E+03 E0= -.99444205E+03  d E =-.173376E+00
```

VASP's list of core levels for the supercell without the hole has it at -300.5621 eV, and that run has its Fermi level at 11.7772 eV. So the hole adds (-994.442) − (-651.347) + (-300.562) − (11.777) = -655.435 eV to the level's depth.

| Site | Depth (eV) | Hole taken from | What it adds (eV) | Sum (eV) |
| --- | --- | --- | --- | --- |
| Rh1 | 312.384 | Rh1 | -655.435 | -343.051 |

### Shifts

The mean of F's sums in TlGaF4, weighted by atoms, is -177.155 eV. So F1's line lies at -175.127 − (-177.155) = +2.03 eV from it. The column without the hole is the same difference of the depths alone, and the error bar is how much that changes in LAK.

| Element | Reference | Mean of its sums (eV) |
| --- | --- | --- |
| F | TlGaF4 | -177.155 |
| Ga | TlGaF4 | -356.204 |
| Rh | Tl3RhF6 | -341.164 |
| Tl | TlGaF4 | -245.739 |

| Line | Phase | Site | Atoms | Reference | Shift (eV) | That shell's level, without the hole (eV) | Own hole |
| --- | --- | --- | --- | --- | --- | --- | --- |
| F 1s | S1 | F1 | 2 | TlGaF4 | +2.03 ± 0.18 | +2.77 | no |
| F 1s | S1 | F2 | 2 | TlGaF4 | +1.34 ± 0.14 | +2.22 | yes |
| F 1s | S1 | F3 | 2 | TlGaF4 | +2.30 ± 0.17 | +3.04 | yes |
| F 1s | S1 | F4 | 2 | TlGaF4 | +1.11 ± 0.11 | +1.67 | yes |
| F 1s | S1 | F5 | 2 | TlGaF4 | +1.39 ± 0.13 | +1.93 | no |
| F 1s | S1 | F6 | 2 | TlGaF4 | +1.30 ± 0.15 | +2.09 | yes |
| F 1s | S1 | F7 | 2 | TlGaF4 | +2.12 ± 0.16 | +2.81 | no |
| F 1s | S1 | F8 | 2 | TlGaF4 | +1.64 ± 0.17 | +2.41 | yes |
| F 1s | S1 | F9 | 2 | TlGaF4 | +1.94 ± 0.17 | +2.63 | yes |
| F 1s | S1 | F10 | 2 | TlGaF4 | +1.00 ± 0.10 | +1.72 | yes |
| F 1s | S1 | F11 | 2 | TlGaF4 | +1.48 ± 0.11 | +2.02 | yes |
| F 1s | S1 | F12 | 2 | TlGaF4 | +1.28 ± 0.12 | +1.84 | no |
| F 1s | TlGaF4 | F1 | 4 | TlGaF4 | -0.49 ± 0.02 | -0.35 | yes |
| F 1s | TlGaF4 | F2 | 4 | TlGaF4 | +0.49 ± 0.02 | +0.35 | yes |
| F 1s | Tl3RhF6 | F1 | 4 | TlGaF4 | +0.59 ± 0.21 | +1.48 | yes |
| F 1s | Tl3RhF6 | F2 | 2 | TlGaF4 | +0.28 ± 0.20 | +1.17 | yes |
| Ga 2p | S1 | Ga1 | 1 | TlGaF4 | +1.71 ± 0.13 | +2.18 | yes |
| Ga 2p | S1 | Ga2 | 1 | TlGaF4 | +1.40 ± 0.08 | +1.90 | yes |
| Ga 2p | S1 | Ga3 | 1 | TlGaF4 | +1.85 ± 0.10 | +2.32 | yes |
| Ga 2p | S1 | Ga4 | 1 | TlGaF4 | +1.40 ± 0.10 | +1.91 | no |
| Rh 3d | S1 | Rh1 | 2 | Tl3RhF6 | -1.91 ± 0.32 | -0.76 | yes |
| Rh 3d | S1 | Rh2 | 2 | Tl3RhF6 | -2.01 ± 0.31 | -0.97 | yes |
| Rh 3d | Rh | Rh1 | 1 | Tl3RhF6 | -1.89 ± 0.69 | +0.45 | yes |
| Tl 4f | S1 | Tl1 | 2 | TlGaF4 | +2.04 ± 0.46 | +2.50 | yes |
| Tl 4f | S1 | Tl2 | 2 | TlGaF4 | +1.88 ± 0.49 | +2.27 | yes |
| Tl 4f | S1 | Tl3 | 2 | TlGaF4 | +1.43 ± 0.49 | +2.57 | yes |
| Tl 4f | S1 | Tl4 | 2 | TlGaF4 | +1.89 ± 0.48 | +2.31 | yes |
| Tl 4f | Tl3RhF6 | Tl1 | 2 | TlGaF4 | +1.44 ± 0.13 | +1.71 | yes |
| Tl 4f | Tl3RhF6 | Tl2 | 1 | TlGaF4 | +1.28 ± 0.17 | +1.67 | yes |

Where a hole closes the gap in one of two crystals that are compared, that crystal's correction for images is added to the ± of that line's shifts and spacings, and where it does in both, the difference between their corrections is.

The spacing of two elements' lines needs no valence top, and no correction for images while both holes stay compact, so its change from a competing phase is the surer mark. Its error bar is how much the same change, taken from the depths alone, differs in LAK.

| Lines | Phase | Competing phase | Difference of the mean sums (eV) | The same in the competing phase (eV) | Change (eV) |
| --- | --- | --- | --- | --- | --- |
| Ga 2p − F 1s | S1 | TlGaF4 | -179.036 | -179.048 | +0.01 ± 0.04 |
| Rh 3d − F 1s | S1 | Tl3RhF6 | -167.548 | -164.495 | -3.05 ± 0.38 |
| Tl 4f − F 1s | S1 | TlGaF4 | -68.350 | -68.584 | +0.23 ± 0.46 |
| Tl 4f − F 1s | S1 | Tl3RhF6 | -68.350 | -67.683 | -0.67 ± 0.41 |
| Tl 4f − Ga 2p | S1 | TlGaF4 | 110.685 | 110.464 | +0.22 ± 0.42 |
| Tl 4f − Rh 3d | S1 | Tl3RhF6 | 99.198 | 96.812 | +2.39 ± 0.78 |

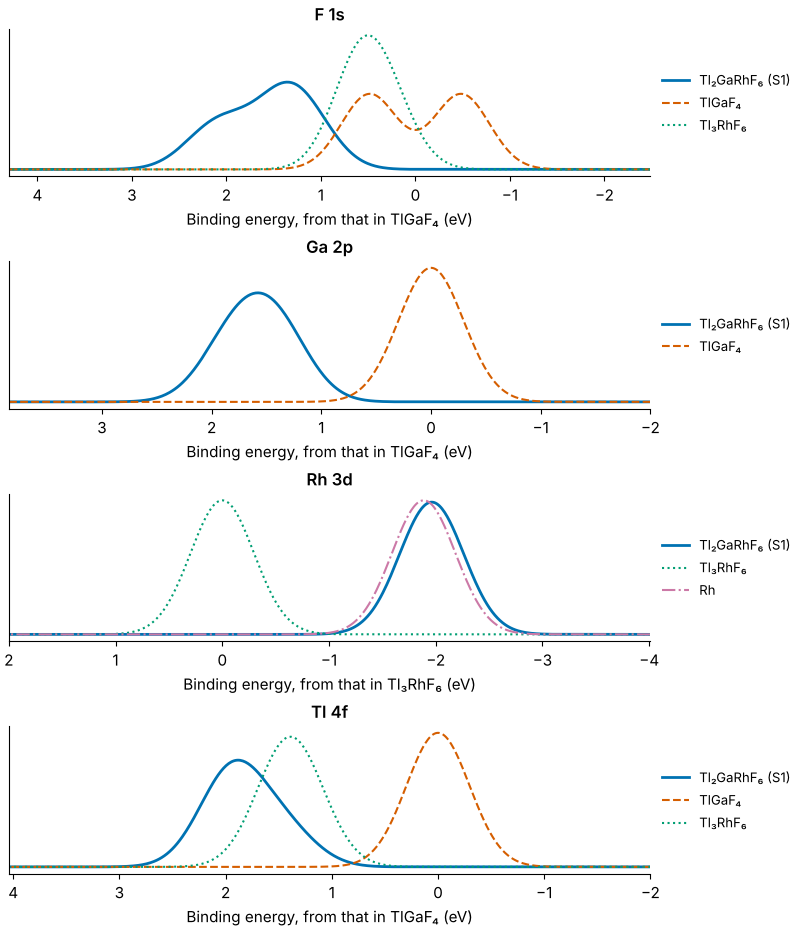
The core-level photoemission lines of Tl2GaRhF6 (S1) and of its competing phases, with a core hole, in r²SCAN. Each crystal's energies are counted from its own valence top, or Fermi level if it has no gap, so unless both are metals, an offset between two crystals' lines includes the difference between those zeros. Each panel's zero is the mean line of the phase that its axis names. Lines are drawn 0.7 eV wide, without spin–orbit partners or satellites.

Each is the whole time from the start to the converged result. Like runs can differ several times over from one machine to another.

```
```

## Valence photoemission of Tl2GaRhF6, polymorph S1

An X-ray ejects a valence electron from close to a nucleus, where its orbital is much as in the free atom. So the spectrum is the density of filled states, with each element's s, p, d and f parts weighted by that atomic shell's cross-section: I(E) = Σ (σ/s) × D(E), with s the share that is explained below. The weights fall at different rates as the photons harden, so two photon energies tell the orbitals apart.

The states are from r²SCAN, at a cutoff of 500 eV, on the structure that r²SCAN+rVV10 relaxed, and are repeated in LAK, a meta-GGA of another design, for an error bar. Their energies are Kohn–Sham levels, which put localised bands at too small a binding energy. Spin–orbit splitting, satellites, lifetimes and the angle of emission are left out. Spectra are broadened to 0.6 eV at half height.

A cross-section is for a whole electron, while D(E) counts only the part of each state that lies inside the atoms' spheres. So each cross-section is divided by the share of the free atom's orbital that lies inside the same sphere. That is rough where the share is small, as for a cation's empty outer shells.

Nothing bound by more than 34 eV is shown.

Polymorph S1 has the space group P-1 and 40 atoms in its cell. Taken as metals: Rh.

For reference, TlGaF4, Tl3RhF6 and Rh are relaxed in the same way and put through the same calculation. They made up the lowest mixture of competing phases at 0 K in the learned potential of the structure search. DFT may favour another mixture, so a sample that split could hold other phases, with other spectra.

The cross-sections are calculated for free atoms in their ground configurations, in the Hartree–Fock–Slater model, without relativity. For each electron of a shell l they are σ = (4π²αω/3)[l R(l − 1)² + (l + 1) R(l + 1)²]/(2l + 1), with R the radial dipole integral to the continuum. Each orbital is given the cross-section of the element's outermost shell of that kind. Where the filled s or p shell beneath is in the valence too, states within 6 eV of that deep band's peak are given the deep shell's cross-section instead. A d or f part with no such shell in the valence is mostly the neighbours' tails, and gets no weight.

| Shell | Level in the free atom (eV) | Barns per electron at 1.5 keV | Barns per electron at 6 keV | Radius set for the sphere (Å) | Share inside it |
| --- | --- | --- | --- | --- | --- |
| F 2s | -35.9 | 1400 | 29.8 | 0.85 | 0.908 |
| F 2p | -17.0 | 126 | 0.679 | 0.85 | 0.846 |
| Ga 4s | -11.4 | 585 | 32.7 | 1.22 | 0.576 |
| Ga 4p | -4.9 | 236 | 5.33 | 1.22 | 0.267 |
| Ga 3d | -27.8 | 1440 | 7.24 | 1.22 | 0.994 |
| Rh 5s | -6.2 | 253 | 16.9 | 1.42 | 0.314 |
| Rh 5p | -3.2 | 84.4 | 3.27 | 1.42 | 0.0814 |
| Rh 4d | -10.5 | 1540 | 16.3 | 1.42 | 0.943 |
| Tl 6s | -10.0 | 470 | 36.6 | 1.45 | 0.576 |
| Tl 6p | -4.6 | 237 | 17.1 | 1.45 | 0.273 |
| Tl 5d | -24.0 | 3410 | 132 | 1.45 | 0.985 |

### Tl2GaRhF6, polymorph S1

In r²SCAN, on a 5×3×3 mesh, the highest filled level is at 2.7164 eV. The settings and the last cycles are below, and then, as a sample of VASP's projections, those of the highest filled band at the first k-point. The atoms are 24 F, 4 Ga, 4 Rh, 8 Tl, in that order.

```
ENCUT = 500
ISMEAR = 0
SIGMA = 0.03
METAGGA = R2SCAN
LORBIT = 1
RWIGS = 0.85 1.22 1.42 1.45

       N       E                     dE             d eps       ncg     rms          rms(c)
DAV:  12    -0.722135464566E+03    0.60618E-04   -0.18840E-05  8288   0.274E-02    0.585E-03
DAV:  13    -0.722135493540E+03   -0.28974E-04   -0.12386E-05  8208   0.288E-02
   1 F= -.72213549E+03 E0= -.72213549E+03  d E =-.525868E-45

band   204 # energy    2.71642587 # occ.  2.00000000
ion      s     py     pz     px    dxy    dyz    dz2    dxz  x2-y2  fy3x2   fxyz   fyz2    fz3   fxz2   fzx2    fx3    tot
    1  0.000  0.005  0.001  0.001  0.000  0.000  0.000  0.000  0.000  0.000  0.000  0.000  0.000  0.000  0.000  0.000  0.006
    2  0.000  0.005  0.001  0.001  0.000  0.000  0.000  0.000  0.000  0.000  0.000  0.000  0.000  0.000  0.000  0.000  0.006
    3  0.000  0.000  0.000  0.001  0.000  0.000  0.000  0.000  0.000  0.000  0.000  0.000  0.000  0.000  0.000  0.000  0.001
    4  0.000  0.000  0.000  0.001  0.000  0.000  0.000  0.000  0.000  0.000  0.000  0.000  0.000  0.000  0.000  0.000  0.001
    5  0.000  0.001  0.003  0.001  0.000  0.000  0.000  0.000  0.000  0.000  0.000  0.000  0.000  0.000  0.000  0.000  0.005
    6  0.000  0.001  0.003  0.001  0.000  0.000  0.000  0.000  0.000  0.000  0.000  0.000  0.000  0.000  0.000  0.000  0.005
    7  0.000  0.000  0.000  0.000  0.000  0.000  0.000  0.000  0.000  0.000  0.000  0.000  0.000  0.000  0.000  0.000  0.000
    8  0.000  0.000  0.000  0.000  0.000  0.000  0.000  0.000  0.000  0.000  0.000  0.000  0.000  0.000  0.000  0.000  0.000
    9  0.000  0.000  0.000  0.000  0.000  0.000  0.000  0.000  0.000  0.000  0.000  0.000  0.000  0.000  0.000  0.000  0.000
   10  0.000  0.000  0.000  0.000  0.000  0.000  0.000  0.000  0.000  0.000  0.000  0.000  0.000  0.000  0.000  0.000  0.000
   11  0.000  0.000  0.002  0.000  0.000  0.000  0.000  0.000  0.000  0.000  0.000  0.000  0.000  0.000  0.000  0.000  0.002
   12  0.000  0.000  0.002  0.000  0.000  0.000  0.000  0.000  0.000  0.000  0.000  0.000  0.000  0.000  0.000  0.000  0.002
   13  0.000  0.005  0.000  0.000  0.000  0.000  0.000  0.000  0.000  0.000  0.000  0.000  0.000  0.000  0.000  0.000  0.006
   14  0.000  0.005  0.000  0.000  0.000  0.000  0.000  0.000  0.000  0.000  0.000  0.000  0.000  0.000  0.000  0.000  0.006
   15  0.000  0.001  0.002  0.000  0.000  0.000  0.000  0.000  0.000  0.000  0.000  0.000  0.000  0.000  0.000  0.000  0.004
   16  0.000  0.001  0.002  0.000  0.000  0.000  0.000  0.000  0.000  0.000  0.000  0.000  0.000  0.000  0.000  0.000  0.004
   17  0.000  0.002  0.004  0.001  0.000  0.000  0.000  0.000  0.000  0.000  0.000  0.000  0.000  0.000  0.000  0.000  0.007
   18  0.000  0.002  0.004  0.001  0.000  0.000  0.000  0.000  0.000  0.000  0.000  0.000  0.000  0.000  0.000  0.000  0.007
   19  0.000  0.000  0.000  0.000  0.000  0.000  0.000  0.000  0.000  0.000  0.000  0.000  0.000  0.000  0.000  0.000  0.000
   20  0.000  0.000  0.000  0.000  0.000  0.000  0.000  0.000  0.000  0.000  0.000  0.000  0.000  0.000  0.000  0.000  0.000
   21  0.000  0.000  0.000  0.000  0.000  0.000  0.000  0.000  0.000  0.000  0.000  0.000  0.000  0.000  0.000  0.000  0.000
   22  0.000  0.000  0.000  0.000  0.000  0.000  0.000  0.000  0.000  0.000  0.000  0.000  0.000  0.000  0.000  0.000  0.000
   23  0.000  0.000  0.000  0.000  0.000  0.000  0.000  0.000  0.000  0.000  0.000  0.000  0.000  0.000  0.000  0.000  0.000
   24  0.000  0.000  0.000  0.000  0.000  0.000  0.000  0.000  0.000  0.000  0.000  0.000  0.000  0.000  0.000  0.000  0.000
   25  0.000  0.000  0.000  0.000  0.000  0.000  0.001  0.000  0.000  0.000  0.000  0.000  0.000  0.000  0.000  0.000  0.001
   26  0.000  0.000  0.000  0.000  0.000  0.000  0.000  0.000  0.000  0.000  0.000  0.000  0.000  0.000  0.000  0.000  0.000
   27  0.000  0.000  0.000  0.000  0.000  0.000  0.001  0.000  0.000  0.000  0.000  0.000  0.000  0.000  0.000  0.000  0.001
   28  0.000  0.000  0.000  0.000  0.000  0.000  0.000  0.000  0.000  0.000  0.000  0.000  0.000  0.000  0.000  0.000  0.000
   29  0.000  0.000  0.000  0.000  0.022  0.020  0.126  0.009  0.020  0.000  0.000  0.000  0.000  0.000  0.000  0.000  0.198
   30  0.000  0.000  0.000  0.000  0.022  0.020  0.126  0.009  0.020  0.000  0.000  0.000  0.000  0.000  0.000  0.000  0.198
   31  0.000  0.000  0.000  0.000  0.025  0.018  0.159  0.008  0.027  0.000  0.000  0.000  0.000  0.000  0.000  0.000  0.237
   32  0.000  0.000  0.000  0.000  0.025  0.018  0.159  0.008  0.027  0.000  0.000  0.000  0.000  0.000  0.000  0.000  0.237
   33  0.000  0.000  0.000  0.000  0.000  0.000  0.000  0.000  0.000  0.000  0.000  0.000  0.000  0.000  0.000  0.000  0.000
   34  0.000  0.000  0.000  0.000  0.000  0.000  0.000  0.000  0.000  0.000  0.000  0.000  0.000  0.000  0.000  0.000  0.000
   35  0.000  0.000  0.000  0.000  0.000  0.000  0.000  0.000  0.000  0.000  0.000  0.000  0.000  0.000  0.000  0.000  0.000
   36  0.000  0.000  0.000  0.000  0.000  0.000  0.000  0.000  0.000  0.000  0.000  0.000  0.000  0.000  0.000  0.000  0.000
   37  0.000  0.000  0.000  0.000  0.000  0.000  0.000  0.000  0.000  0.000  0.000  0.000  0.000  0.000  0.000  0.000  0.000
   38  0.000  0.000  0.000  0.000  0.000  0.000  0.000  0.000  0.000  0.000  0.000  0.000  0.000  0.000  0.000  0.000  0.000
   39  0.000  0.000  0.000  0.000  0.000  0.000  0.000  0.000  0.000  0.000  0.000  0.000  0.000  0.000  0.000  0.000  0.000
   40  0.000  0.000  0.000  0.000  0.000  0.000  0.000  0.000  0.000  0.000  0.000  0.000  0.000  0.000  0.000  0.000  0.000
tot    0.001  0.030  0.025  0.008  0.094  0.077  0.571  0.034  0.095  0.000  0.000  0.001  0.000  0.000  0.000  0.000  0.938
```

In LAK, on a 5×3×3 mesh, the highest filled level is at 2.7550 eV. The settings and the last cycles are below, and then, as a sample of VASP's projections, those of the highest filled band at the first k-point. The atoms are 24 F, 4 Ga, 4 Rh, 8 Tl, in that order.

```
ENCUT = 500
ISMEAR = 0
SIGMA = 0.03
METAGGA = LAK
LORBIT = 1
RWIGS = 0.85 1.22 1.42 1.45

       N       E                     dE             d eps       ncg     rms          rms(c)
DAV:  15     0.467743099089E+03   -0.10615E-03   -0.85957E-06  7128   0.221E-02    0.978E-03
DAV:  16     0.467743073661E+03   -0.25428E-04   -0.69218E-06  7040   0.162E-02
   1 F= 0.46774307E+03 E0= 0.46774307E+03  d E =-.223951E-82

band   204 # energy    2.75496810 # occ.  2.00000000
ion      s     py     pz     px    dxy    dyz    dz2    dxz  x2-y2  fy3x2   fxyz   fyz2    fz3   fxz2   fzx2    fx3    tot
    1  0.000  0.003  0.000  0.000  0.000  0.000  0.000  0.000  0.000  0.000  0.000  0.000  0.000  0.000  0.000  0.000  0.004
    2  0.000  0.003  0.000  0.000  0.000  0.000  0.000  0.000  0.000  0.000  0.000  0.000  0.000  0.000  0.000  0.000  0.004
    3  0.000  0.000  0.000  0.003  0.000  0.000  0.000  0.000  0.000  0.000  0.000  0.000  0.000  0.000  0.000  0.000  0.003
    4  0.000  0.000  0.000  0.003  0.000  0.000  0.000  0.000  0.000  0.000  0.000  0.000  0.000  0.000  0.000  0.000  0.003
    5  0.000  0.001  0.002  0.001  0.000  0.000  0.000  0.000  0.000  0.000  0.000  0.000  0.000  0.000  0.000  0.000  0.003
    6  0.000  0.001  0.002  0.001  0.000  0.000  0.000  0.000  0.000  0.000  0.000  0.000  0.000  0.000  0.000  0.000  0.003
    7  0.000  0.000  0.000  0.000  0.000  0.000  0.000  0.000  0.000  0.000  0.000  0.000  0.000  0.000  0.000  0.000  0.000
    8  0.000  0.000  0.000  0.000  0.000  0.000  0.000  0.000  0.000  0.000  0.000  0.000  0.000  0.000  0.000  0.000  0.000
    9  0.000  0.000  0.000  0.000  0.000  0.000  0.000  0.000  0.000  0.000  0.000  0.000  0.000  0.000  0.000  0.000  0.000
   10  0.000  0.000  0.000  0.000  0.000  0.000  0.000  0.000  0.000  0.000  0.000  0.000  0.000  0.000  0.000  0.000  0.000
   11  0.000  0.000  0.002  0.000  0.000  0.000  0.000  0.000  0.000  0.000  0.000  0.000  0.000  0.000  0.000  0.000  0.002
   12  0.000  0.000  0.002  0.000  0.000  0.000  0.000  0.000  0.000  0.000  0.000  0.000  0.000  0.000  0.000  0.000  0.002
   13  0.000  0.003  0.000  0.000  0.000  0.000  0.000  0.000  0.000  0.000  0.000  0.000  0.000  0.000  0.000  0.000  0.004
   14  0.000  0.003  0.000  0.000  0.000  0.000  0.000  0.000  0.000  0.000  0.000  0.000  0.000  0.000  0.000  0.000  0.004
   15  0.000  0.001  0.002  0.001  0.000  0.000  0.000  0.000  0.000  0.000  0.000  0.000  0.000  0.000  0.000  0.000  0.004
   16  0.000  0.001  0.002  0.001  0.000  0.000  0.000  0.000  0.000  0.000  0.000  0.000  0.000  0.000  0.000  0.000  0.004
   17  0.000  0.002  0.002  0.001  0.000  0.000  0.000  0.000  0.000  0.000  0.000  0.000  0.000  0.000  0.000  0.000  0.005
   18  0.000  0.002  0.002  0.001  0.000  0.000  0.000  0.000  0.000  0.000  0.000  0.000  0.000  0.000  0.000  0.000  0.005
   19  0.000  0.000  0.000  0.000  0.000  0.000  0.000  0.000  0.000  0.000  0.000  0.000  0.000  0.000  0.000  0.000  0.000
   20  0.000  0.000  0.000  0.000  0.000  0.000  0.000  0.000  0.000  0.000  0.000  0.000  0.000  0.000  0.000  0.000  0.000
   21  0.000  0.000  0.000  0.000  0.000  0.000  0.000  0.000  0.000  0.000  0.000  0.000  0.000  0.000  0.000  0.000  0.000
   22  0.000  0.000  0.000  0.000  0.000  0.000  0.000  0.000  0.000  0.000  0.000  0.000  0.000  0.000  0.000  0.000  0.000
   23  0.000  0.000  0.000  0.000  0.000  0.000  0.000  0.000  0.000  0.000  0.000  0.000  0.000  0.000  0.000  0.000  0.000
   24  0.000  0.000  0.000  0.000  0.000  0.000  0.000  0.000  0.000  0.000  0.000  0.000  0.000  0.000  0.000  0.000  0.000
   25  0.000  0.000  0.000  0.000  0.000  0.000  0.000  0.000  0.000  0.000  0.000  0.000  0.000  0.000  0.000  0.000  0.001
   26  0.000  0.000  0.000  0.000  0.000  0.000  0.000  0.000  0.000  0.000  0.000  0.000  0.000  0.000  0.000  0.000  0.000
   27  0.000  0.000  0.000  0.000  0.000  0.000  0.000  0.000  0.000  0.000  0.000  0.000  0.000  0.000  0.000  0.000  0.001
   28  0.000  0.000  0.000  0.000  0.000  0.000  0.000  0.000  0.000  0.000  0.000  0.000  0.000  0.000  0.000  0.000  0.001
   29  0.000  0.000  0.000  0.000  0.055  0.034  0.114  0.000  0.000  0.000  0.000  0.000  0.000  0.000  0.000  0.000  0.204
   30  0.000  0.000  0.000  0.000  0.055  0.034  0.114  0.000  0.000  0.000  0.000  0.000  0.000  0.000  0.000  0.000  0.204
   31  0.000  0.000  0.000  0.000  0.063  0.030  0.141  0.001  0.000  0.000  0.000  0.000  0.000  0.000  0.000  0.000  0.235
   32  0.000  0.000  0.000  0.000  0.063  0.030  0.141  0.001  0.000  0.000  0.000  0.000  0.000  0.000  0.000  0.000  0.235
   33  0.000  0.000  0.000  0.000  0.000  0.000  0.000  0.000  0.000  0.000  0.000  0.000  0.000  0.000  0.000  0.000  0.000
   34  0.000  0.000  0.000  0.000  0.000  0.000  0.000  0.000  0.000  0.000  0.000  0.000  0.000  0.000  0.000  0.000  0.000
   35  0.000  0.000  0.000  0.000  0.000  0.000  0.000  0.000  0.000  0.000  0.000  0.000  0.000  0.000  0.000  0.000  0.000
   36  0.001  0.000  0.000  0.000  0.000  0.000  0.000  0.000  0.000  0.000  0.000  0.000  0.000  0.000  0.000  0.000  0.003
   37  0.000  0.000  0.000  0.000  0.000  0.000  0.000  0.000  0.000  0.000  0.000  0.000  0.000  0.000  0.000  0.000  0.000
   38  0.000  0.000  0.000  0.000  0.000  0.000  0.000  0.000  0.000  0.000  0.000  0.000  0.000  0.000  0.000  0.000  0.000
   39  0.000  0.000  0.000  0.000  0.000  0.000  0.000  0.000  0.000  0.000  0.000  0.000  0.000  0.000  0.000  0.000  0.000
   40  0.001  0.000  0.000  0.000  0.000  0.000  0.000  0.000  0.000  0.000  0.000  0.000  0.000  0.000  0.000  0.000  0.003
tot    0.003  0.019  0.018  0.014  0.237  0.127  0.512  0.002  0.001  0.001  0.000  0.001  0.000  0.000  0.000  0.000  0.936
```

The filled states of r²SCAN, per eV and atom, summed from VASP's projections with a Gaussian of standard deviation 0.15 eV, and the two spectra in barns per eV and atom, are below. Rows with next to no filled states are left out.

| Binding energy (eV) | F s | F p | Ga s | Ga p | Ga d | Rh s | Rh p | Rh d | Tl s | Tl p | Tl d | At 1.5 keV | At 6 keV |
| --- | --- | --- | --- | --- | --- | --- | --- | --- | --- | --- | --- | --- | --- |
| -0.4 | 0.000 | 0.000 | 0.000 | 0.000 | 0.000 | 0.000 | 0.000 | 0.005 | 0.000 | 0.000 | 0.000 | 87.1 | 0.946 |
| -0.2 | 0.000 | 0.006 | 0.000 | 0.000 | 0.000 | 0.000 | 0.000 | 0.105 | 0.000 | 0.000 | 0.000 | 260 | 2.83 |
| 0.0 | 0.000 | 0.022 | 0.000 | 0.001 | 0.000 | 0.000 | 0.000 | 0.397 | 0.001 | 0.001 | 0.001 | 434 | 4.75 |
| 0.2 | 0.000 | 0.015 | 0.000 | 0.000 | 0.000 | 0.000 | 0.000 | 0.307 | 0.001 | 0.002 | 0.001 | 433 | 4.78 |
| 0.4 | 0.000 | 0.007 | 0.000 | 0.000 | 0.000 | 0.000 | 0.000 | 0.101 | 0.000 | 0.001 | 0.001 | 346 | 3.89 |
| 0.6 | 0.000 | 0.019 | 0.000 | 0.000 | 0.000 | 0.000 | 0.000 | 0.211 | 0.000 | 0.001 | 0.002 | 361 | 4.28 |
| 0.8 | 0.000 | 0.028 | 0.000 | 0.000 | 0.000 | 0.003 | 0.001 | 0.273 | 0.001 | 0.008 | 0.002 | 444 | 5.68 |
| 1.0 | 0.000 | 0.036 | 0.000 | 0.000 | 0.000 | 0.011 | 0.004 | 0.314 | 0.002 | 0.019 | 0.002 | 492 | 6.74 |
| 1.2 | 0.000 | 0.031 | 0.001 | 0.000 | 0.000 | 0.014 | 0.005 | 0.241 | 0.003 | 0.017 | 0.001 | 502 | 7.03 |
| 1.4 | 0.000 | 0.043 | 0.001 | 0.001 | 0.001 | 0.010 | 0.006 | 0.307 | 0.004 | 0.008 | 0.001 | 519 | 7.09 |
| 1.6 | 0.001 | 0.046 | 0.001 | 0.001 | 0.001 | 0.010 | 0.011 | 0.336 | 0.005 | 0.005 | 0.001 | 507 | 6.93 |
| 1.8 | 0.000 | 0.029 | 0.000 | 0.000 | 0.000 | 0.007 | 0.007 | 0.230 | 0.009 | 0.006 | 0.002 | 421 | 6.49 |
| 2.0 | 0.000 | 0.033 | 0.000 | 0.000 | 0.000 | 0.003 | 0.003 | 0.146 | 0.035 | 0.005 | 0.001 | 311 | 6.7 |
| 2.2 | 0.001 | 0.070 | 0.000 | 0.000 | 0.001 | 0.001 | 0.001 | 0.061 | 0.106 | 0.003 | 0.001 | 228 | 7.78 |
| 2.4 | 0.001 | 0.091 | 0.000 | 0.000 | 0.001 | 0.000 | 0.001 | 0.019 | 0.138 | 0.002 | 0.002 | 173 | 8.28 |
| 2.6 | 0.001 | 0.078 | 0.000 | 0.000 | 0.001 | 0.000 | 0.000 | 0.011 | 0.114 | 0.002 | 0.002 | 128 | 7.09 |
| 2.8 | 0.001 | 0.050 | 0.000 | 0.000 | 0.001 | 0.000 | 0.000 | 0.005 | 0.054 | 0.001 | 0.001 | 90.2 | 5.1 |
| 3.0 | 0.001 | 0.072 | 0.000 | 0.000 | 0.001 | 0.000 | 0.000 | 0.004 | 0.047 | 0.002 | 0.001 | 74.6 | 3.96 |
| 3.2 | 0.001 | 0.089 | 0.000 | 0.001 | 0.001 | 0.001 | 0.001 | 0.006 | 0.049 | 0.002 | 0.002 | 78 | 3.77 |
| 3.4 | 0.001 | 0.119 | 0.000 | 0.001 | 0.002 | 0.001 | 0.002 | 0.009 | 0.048 | 0.002 | 0.003 | 86 | 3.7 |
| 3.6 | 0.001 | 0.189 | 0.000 | 0.001 | 0.002 | 0.002 | 0.002 | 0.008 | 0.039 | 0.002 | 0.003 | 91.1 | 3.19 |
| 3.8 | 0.001 | 0.308 | 0.000 | 0.000 | 0.002 | 0.001 | 0.001 | 0.004 | 0.017 | 0.001 | 0.002 | 103 | 2.49 |
| 4.0 | 0.000 | 0.579 | 0.000 | 0.000 | 0.006 | 0.000 | 0.000 | 0.004 | 0.008 | 0.002 | 0.004 | 138 | 2.28 |
| 4.2 | 0.000 | 0.887 | 0.000 | 0.001 | 0.014 | 0.000 | 0.000 | 0.008 | 0.008 | 0.003 | 0.007 | 186 | 2.71 |
| 4.4 | 0.001 | 0.922 | 0.001 | 0.002 | 0.020 | 0.001 | 0.001 | 0.012 | 0.011 | 0.005 | 0.009 | 223 | 3.32 |
| 4.6 | 0.001 | 0.903 | 0.001 | 0.002 | 0.021 | 0.001 | 0.001 | 0.017 | 0.014 | 0.007 | 0.009 | 244 | 3.79 |
| 4.8 | 0.001 | 0.910 | 0.001 | 0.003 | 0.021 | 0.001 | 0.002 | 0.024 | 0.016 | 0.007 | 0.008 | 251 | 4.09 |
| 5.0 | 0.001 | 0.846 | 0.001 | 0.004 | 0.017 | 0.002 | 0.003 | 0.028 | 0.019 | 0.007 | 0.008 | 244 | 4.18 |
| 5.2 | 0.001 | 0.705 | 0.001 | 0.005 | 0.013 | 0.003 | 0.005 | 0.025 | 0.018 | 0.006 | 0.007 | 225 | 4.08 |
| 5.4 | 0.002 | 0.582 | 0.001 | 0.005 | 0.011 | 0.003 | 0.006 | 0.022 | 0.018 | 0.005 | 0.006 | 208 | 4.03 |
| 5.6 | 0.002 | 0.578 | 0.001 | 0.006 | 0.012 | 0.004 | 0.007 | 0.025 | 0.022 | 0.005 | 0.006 | 206 | 4.23 |
| 5.8 | 0.003 | 0.556 | 0.001 | 0.008 | 0.012 | 0.004 | 0.008 | 0.028 | 0.027 | 0.004 | 0.006 | 211 | 4.63 |
| 6.0 | 0.003 | 0.504 | 0.001 | 0.012 | 0.010 | 0.004 | 0.007 | 0.027 | 0.034 | 0.004 | 0.006 | 216 | 5.12 |
| 6.2 | 0.004 | 0.495 | 0.001 | 0.020 | 0.009 | 0.004 | 0.006 | 0.026 | 0.041 | 0.004 | 0.007 | 222 | 5.66 |
| 6.4 | 0.004 | 0.495 | 0.001 | 0.025 | 0.008 | 0.005 | 0.005 | 0.028 | 0.048 | 0.004 | 0.007 | 225 | 6.12 |
| 6.6 | 0.004 | 0.433 | 0.001 | 0.024 | 0.006 | 0.005 | 0.004 | 0.027 | 0.056 | 0.003 | 0.006 | 217 | 6.33 |
| 6.8 | 0.004 | 0.369 | 0.001 | 0.021 | 0.005 | 0.005 | 0.003 | 0.022 | 0.059 | 0.002 | 0.006 | 200 | 6.24 |
| 7.0 | 0.003 | 0.326 | 0.001 | 0.020 | 0.004 | 0.006 | 0.003 | 0.019 | 0.059 | 0.002 | 0.005 | 178 | 5.74 |
| 7.2 | 0.002 | 0.272 | 0.001 | 0.019 | 0.003 | 0.005 | 0.003 | 0.019 | 0.046 | 0.001 | 0.004 | 151 | 4.68 |
| 7.4 | 0.001 | 0.231 | 0.000 | 0.019 | 0.001 | 0.004 | 0.003 | 0.020 | 0.023 | 0.001 | 0.003 | 115 | 3.24 |
| 7.6 | 0.000 | 0.125 | 0.000 | 0.011 | 0.001 | 0.003 | 0.001 | 0.012 | 0.007 | 0.000 | 0.001 | 78.9 | 1.96 |
| 7.8 | 0.000 | 0.091 | 0.001 | 0.008 | 0.000 | 0.003 | 0.001 | 0.011 | 0.002 | 0.000 | 0.001 | 57.6 | 1.41 |
| 8.0 | 0.002 | 0.077 | 0.011 | 0.004 | 0.000 | 0.002 | 0.000 | 0.006 | 0.002 | 0.000 | 0.001 | 55.9 | 1.68 |
| 8.2 | 0.004 | 0.099 | 0.035 | 0.001 | 0.000 | 0.001 | 0.000 | 0.002 | 0.003 | 0.000 | 0.002 | 63.1 | 2.27 |
| 8.4 | 0.004 | 0.095 | 0.035 | 0.000 | 0.000 | 0.001 | 0.000 | 0.002 | 0.003 | 0.000 | 0.003 | 64.1 | 2.45 |
| 8.6 | 0.002 | 0.057 | 0.020 | 0.000 | 0.000 | 0.000 | 0.001 | 0.002 | 0.001 | 0.000 | 0.002 | 60.8 | 2.32 |
| 8.8 | 0.003 | 0.088 | 0.030 | 0.000 | 0.000 | 0.001 | 0.001 | 0.004 | 0.002 | 0.000 | 0.003 | 62.4 | 2.34 |
| 9.0 | 0.004 | 0.099 | 0.034 | 0.000 | 0.000 | 0.002 | 0.001 | 0.005 | 0.002 | 0.000 | 0.003 | 56.4 | 2.09 |
| 9.2 | 0.001 | 0.038 | 0.013 | 0.000 | 0.000 | 0.001 | 0.000 | 0.002 | 0.001 | 0.000 | 0.001 | 34.6 | 1.27 |
| 9.4 | 0.000 | 0.003 | 0.001 | 0.000 | 0.000 | 0.000 | 0.000 | 0.000 | 0.000 | 0.000 | 0.000 | 12.8 | 0.471 |
| 10.2 | 0.000 | 0.000 | 0.000 | 0.000 | 0.000 | 0.000 | 0.000 | 0.000 | 0.000 | 0.000 | 0.001 | 308 | 11.9 |
| 10.4 | 0.000 | 0.000 | 0.000 | 0.000 | 0.000 | 0.000 | 0.000 | 0.000 | 0.000 | 0.000 | 0.074 | 1500 | 58.1 |
| 10.6 | 0.000 | 0.005 | 0.000 | 0.000 | 0.000 | 0.000 | 0.000 | 0.000 | 0.000 | 0.000 | 0.934 | 4270 | 165 |
| 10.8 | 0.001 | 0.014 | 0.001 | 0.000 | 0.001 | 0.000 | 0.000 | 0.000 | 0.000 | 0.000 | 2.742 | 7440 | 288 |
| 11.0 | 0.001 | 0.015 | 0.001 | 0.000 | 0.001 | 0.000 | 0.001 | 0.003 | 0.001 | 0.000 | 3.072 | 8340 | 323 |
| 11.2 | 0.000 | 0.008 | 0.000 | 0.000 | 0.000 | 0.001 | 0.002 | 0.006 | 0.001 | 0.000 | 1.920 | 6240 | 242 |
| 11.4 | 0.000 | 0.002 | 0.000 | 0.000 | 0.000 | 0.002 | 0.002 | 0.005 | 0.001 | 0.000 | 0.588 | 3150 | 122 |
| 11.6 | 0.000 | 0.000 | 0.000 | 0.000 | 0.000 | 0.000 | 0.001 | 0.001 | 0.000 | 0.000 | 0.084 | 1060 | 41.1 |
| 11.8 | 0.000 | 0.000 | 0.000 | 0.000 | 0.000 | 0.000 | 0.000 | 0.000 | 0.000 | 0.000 | 0.003 | 235 | 9.08 |
| 14.2 | 0.000 | 0.001 | 0.000 | 0.000 | 0.036 | 0.000 | 0.000 | 0.000 | 0.000 | 0.000 | 0.000 | 323 | 1.67 |
| 14.4 | 0.004 | 0.007 | 0.000 | 0.000 | 0.498 | 0.000 | 0.000 | 0.000 | 0.000 | 0.000 | 0.000 | 889 | 4.6 |
| 14.6 | 0.010 | 0.020 | 0.000 | 0.000 | 1.356 | 0.000 | 0.000 | 0.000 | 0.000 | 0.000 | 0.000 | 1480 | 7.67 |
| 14.8 | 0.009 | 0.019 | 0.000 | 0.000 | 1.241 | 0.000 | 0.000 | 0.000 | 0.000 | 0.000 | 0.000 | 1650 | 8.55 |
| 15.0 | 0.008 | 0.018 | 0.000 | 0.000 | 1.085 | 0.000 | 0.000 | 0.000 | 0.000 | 0.000 | 0.000 | 1350 | 7 |
| 15.2 | 0.004 | 0.009 | 0.000 | 0.000 | 0.486 | 0.000 | 0.000 | 0.000 | 0.000 | 0.000 | 0.000 | 798 | 4.14 |
| 15.4 | 0.001 | 0.001 | 0.000 | 0.000 | 0.061 | 0.000 | 0.000 | 0.000 | 0.000 | 0.000 | 0.000 | 311 | 1.61 |
| 15.6 | 0.000 | 0.000 | 0.000 | 0.000 | 0.002 | 0.000 | 0.000 | 0.000 | 0.000 | 0.000 | 0.000 | 73.6 | 0.383 |
| 24.0 | 0.018 | 0.000 | 0.000 | 0.000 | 0.000 | 0.000 | 0.000 | 0.000 | 0.000 | 0.000 | 0.000 | 143 | 3 |
| 24.2 | 0.205 | 0.000 | 0.000 | 0.002 | 0.003 | 0.000 | 0.000 | 0.000 | 0.000 | 0.000 | 0.000 | 395 | 8.32 |
| 24.4 | 0.511 | 0.001 | 0.001 | 0.005 | 0.008 | 0.000 | 0.000 | 0.000 | 0.000 | 0.000 | 0.000 | 723 | 15.2 |
| 24.6 | 0.650 | 0.002 | 0.001 | 0.006 | 0.009 | 0.000 | 0.000 | 0.000 | 0.000 | 0.000 | 0.000 | 984 | 20.8 |
| 24.8 | 0.840 | 0.002 | 0.002 | 0.008 | 0.013 | 0.000 | 0.001 | 0.001 | 0.000 | 0.000 | 0.000 | 1050 | 22.2 |
| 25.0 | 0.490 | 0.001 | 0.002 | 0.004 | 0.007 | 0.000 | 0.001 | 0.001 | 0.000 | 0.000 | 0.000 | 932 | 19.8 |
| 25.2 | 0.484 | 0.001 | 0.004 | 0.003 | 0.003 | 0.001 | 0.002 | 0.002 | 0.000 | 0.000 | 0.000 | 845 | 18 |
| 25.4 | 0.592 | 0.001 | 0.005 | 0.004 | 0.005 | 0.001 | 0.003 | 0.003 | 0.000 | 0.000 | 0.000 | 828 | 17.7 |
| 25.6 | 0.505 | 0.001 | 0.004 | 0.003 | 0.004 | 0.002 | 0.003 | 0.003 | 0.000 | 0.000 | 0.000 | 728 | 15.6 |
| 25.8 | 0.322 | 0.001 | 0.004 | 0.002 | 0.001 | 0.001 | 0.002 | 0.002 | 0.000 | 0.000 | 0.000 | 529 | 11.4 |
| 26.0 | 0.184 | 0.001 | 0.004 | 0.001 | 0.001 | 0.001 | 0.001 | 0.001 | 0.000 | 0.000 | 0.000 | 318 | 6.87 |
| 26.2 | 0.071 | 0.000 | 0.002 | 0.000 | 0.000 | 0.000 | 0.000 | 0.001 | 0.000 | 0.000 | 0.000 | 153 | 3.31 |
| 26.4 | 0.007 | 0.000 | 0.000 | 0.000 | 0.000 | 0.000 | 0.000 | 0.000 | 0.000 | 0.000 | 0.000 | 52.2 | 1.14 |

The peaks at 1.5 keV are below. A peak's place in LAK is the energy that has the same share of the electrons above it.

| Phase | Binding energy (eV) | In LAK (eV) | Height (b/eV per atom) | Made of |
| --- | --- | --- | --- | --- |
| S1 | 0.1 ± <0.1 | 0.1 | 457 | Rh d 98% |
| S1 | 1.5 ± 0.1 | 1.4 | 522 | Rh d 92% |
| S1 | 4.8 ± 0.1 | 4.7 | 251 | F p 52%, Rh d 15%, Tl d 11%, Ga d 11% |
| S1 | 11.0 ± <0.1 | 11.0 | 8340 | Tl d 100% |
| S1 | 14.8 ± <0.1 | 14.8 | 1650 | Ga d 99% |
| S1 | 24.8 ± 0.6 | 25.4 | 1050 | F s 98% |

### TlGaF4, a competing phase

In r²SCAN, on a 6×6×5 mesh, the highest filled level is at 0.4563 eV. The settings and the last cycles are below, and then, as a sample of VASP's projections, those of the highest filled band at the first k-point. The atoms are 8 F, 2 Ga, 2 Tl, in that order.

```
ENCUT = 500
ISMEAR = 0
SIGMA = 0.03
METAGGA = R2SCAN
LORBIT = 1
RWIGS = 0.85 1.22 1.45

       N       E                     dE             d eps       ncg     rms          rms(c)
DAV:  11    -0.185433781163E+03    0.29844E-04   -0.16615E-06  9056   0.147E-02    0.226E-03
DAV:  12    -0.185433789267E+03   -0.81042E-05   -0.11809E-06  9120   0.123E-02
   1 F= -.18543379E+03 E0= -.18543379E+03  d E =-.280623E-99

band    56 # energy    0.39578492 # occ.  2.00000000
ion      s     py     pz     px    dxy    dyz    dz2    dxz  x2-y2  fy3x2   fxyz   fyz2    fz3   fxz2   fzx2    fx3    tot
    1  0.000  0.027  0.001  0.000  0.000  0.000  0.000  0.000  0.000  0.000  0.000  0.000  0.000  0.000  0.000  0.000  0.028
    2  0.000  0.027  0.001  0.000  0.000  0.000  0.000  0.000  0.000  0.000  0.000  0.000  0.000  0.000  0.000  0.000  0.028
    3  0.000  0.027  0.001  0.000  0.000  0.000  0.000  0.000  0.000  0.000  0.000  0.000  0.000  0.000  0.000  0.000  0.028
    4  0.000  0.027  0.001  0.000  0.000  0.000  0.000  0.000  0.000  0.000  0.000  0.000  0.000  0.000  0.000  0.000  0.028
    5  0.000  0.000  0.006  0.001  0.000  0.000  0.000  0.000  0.000  0.000  0.000  0.000  0.000  0.000  0.000  0.000  0.008
    6  0.000  0.000  0.006  0.001  0.000  0.000  0.000  0.000  0.000  0.000  0.000  0.000  0.000  0.000  0.000  0.000  0.008
    7  0.000  0.000  0.006  0.001  0.000  0.000  0.000  0.000  0.000  0.000  0.000  0.000  0.000  0.000  0.000  0.000  0.008
    8  0.000  0.000  0.006  0.001  0.000  0.000  0.000  0.000  0.000  0.000  0.000  0.000  0.000  0.000  0.000  0.000  0.008
    9  0.000  0.000  0.000  0.001  0.000  0.000  0.000  0.000  0.000  0.000  0.000  0.000  0.000  0.000  0.000  0.000  0.002
   10  0.000  0.000  0.000  0.001  0.000  0.000  0.000  0.000  0.000  0.000  0.000  0.000  0.000  0.000  0.000  0.000  0.002
   11  0.304  0.001  0.000  0.000  0.000  0.000  0.000  0.000  0.000  0.000  0.000  0.000  0.000  0.000  0.000  0.000  0.306
   12  0.304  0.001  0.000  0.000  0.000  0.000  0.000  0.000  0.000  0.000  0.000  0.000  0.000  0.000  0.000  0.000  0.306
tot    0.611  0.112  0.026  0.008  0.000  0.000  0.000  0.001  0.001  0.000  0.000  0.000  0.000  0.000  0.000  0.000  0.761
```

In LAK, on a 6×6×5 mesh, the highest filled level is at 0.5648 eV. The settings and the last cycles are below, and then, as a sample of VASP's projections, those of the highest filled band at the first k-point. The atoms are 8 F, 2 Ga, 2 Tl, in that order.

```
ENCUT = 500
ISMEAR = 0
SIGMA = 0.03
METAGGA = LAK
LORBIT = 1
RWIGS = 0.85 1.22 1.45

       N       E                     dE             d eps       ncg     rms          rms(c)
DAV:  18     0.942796470983E+02    0.12662E-04   -0.61596E-07  7312   0.827E-03    0.162E-03
DAV:  19     0.942796485197E+02    0.14214E-05   -0.52161E-07  7160   0.602E-03
   1 F= 0.94279649E+02 E0= 0.94279649E+02  d E =-.464300-105

band    56 # energy    0.50702923 # occ.  2.00000000
ion      s     py     pz     px    dxy    dyz    dz2    dxz  x2-y2  fy3x2   fxyz   fyz2    fz3   fxz2   fzx2    fx3    tot
    1  0.000  0.026  0.001  0.000  0.000  0.000  0.000  0.000  0.000  0.000  0.000  0.000  0.000  0.000  0.000  0.000  0.027
    2  0.000  0.026  0.001  0.000  0.000  0.000  0.000  0.000  0.000  0.000  0.000  0.000  0.000  0.000  0.000  0.000  0.027
    3  0.000  0.026  0.001  0.000  0.000  0.000  0.000  0.000  0.000  0.000  0.000  0.000  0.000  0.000  0.000  0.000  0.027
    4  0.000  0.026  0.001  0.000  0.000  0.000  0.000  0.000  0.000  0.000  0.000  0.000  0.000  0.000  0.000  0.000  0.027
    5  0.000  0.000  0.006  0.001  0.000  0.000  0.000  0.000  0.000  0.000  0.000  0.000  0.000  0.000  0.000  0.000  0.008
    6  0.000  0.000  0.006  0.001  0.000  0.000  0.000  0.000  0.000  0.000  0.000  0.000  0.000  0.000  0.000  0.000  0.008
    7  0.000  0.000  0.006  0.001  0.000  0.000  0.000  0.000  0.000  0.000  0.000  0.000  0.000  0.000  0.000  0.000  0.008
    8  0.000  0.000  0.006  0.001  0.000  0.000  0.000  0.000  0.000  0.000  0.000  0.000  0.000  0.000  0.000  0.000  0.008
    9  0.000  0.000  0.000  0.001  0.000  0.000  0.000  0.000  0.000  0.000  0.000  0.000  0.000  0.000  0.000  0.000  0.002
   10  0.000  0.000  0.000  0.001  0.000  0.000  0.000  0.000  0.000  0.000  0.000  0.000  0.000  0.000  0.000  0.000  0.002
   11  0.306  0.001  0.000  0.000  0.000  0.000  0.000  0.000  0.000  0.000  0.000  0.000  0.000  0.000  0.000  0.000  0.308
   12  0.306  0.001  0.000  0.000  0.000  0.000  0.000  0.000  0.000  0.000  0.000  0.000  0.000  0.000  0.000  0.000  0.308
tot    0.614  0.107  0.025  0.008  0.000  0.000  0.000  0.001  0.001  0.000  0.000  0.000  0.000  0.000  0.000  0.000  0.758
```

The filled states of r²SCAN, per eV and atom, summed from VASP's projections with a Gaussian of standard deviation 0.15 eV, and the two spectra in barns per eV and atom, are below. Rows with next to no filled states are left out.

| Binding energy (eV) | F s | F p | Ga s | Ga p | Ga d | Ga f | Tl s | Tl p | Tl d | At 1.5 keV | At 6 keV |
| --- | --- | --- | --- | --- | --- | --- | --- | --- | --- | --- | --- |
| -0.4 | 0.000 | 0.001 | 0.000 | 0.000 | 0.000 | 0.000 | 0.002 | 0.000 | 0.000 | 20 | 1.39 |
| -0.2 | 0.000 | 0.020 | 0.000 | 0.000 | 0.000 | 0.000 | 0.041 | 0.000 | 0.000 | 63.2 | 4.38 |
| 0.0 | 0.001 | 0.088 | 0.001 | 0.001 | 0.001 | 0.000 | 0.166 | 0.001 | 0.001 | 116 | 7.98 |
| 0.2 | 0.001 | 0.104 | 0.000 | 0.001 | 0.002 | 0.000 | 0.170 | 0.002 | 0.001 | 134 | 9.08 |
| 0.4 | 0.001 | 0.089 | 0.000 | 0.000 | 0.001 | 0.000 | 0.102 | 0.002 | 0.001 | 113 | 7.45 |
| 0.6 | 0.001 | 0.084 | 0.000 | 0.000 | 0.001 | 0.000 | 0.075 | 0.002 | 0.000 | 84.6 | 5.4 |
| 0.8 | 0.001 | 0.072 | 0.000 | 0.001 | 0.001 | 0.000 | 0.055 | 0.002 | 0.000 | 62 | 3.82 |
| 1.0 | 0.001 | 0.048 | 0.000 | 0.001 | 0.001 | 0.000 | 0.034 | 0.001 | 0.000 | 43.4 | 2.57 |
| 1.2 | 0.001 | 0.034 | 0.000 | 0.000 | 0.000 | 0.000 | 0.021 | 0.001 | 0.000 | 32.8 | 1.65 |
| 1.4 | 0.001 | 0.042 | 0.000 | 0.000 | 0.001 | 0.000 | 0.011 | 0.000 | 0.000 | 45 | 1.18 |
| 1.6 | 0.000 | 0.295 | 0.000 | 0.000 | 0.005 | 0.001 | 0.005 | 0.000 | 0.001 | 103 | 1.4 |
| 1.8 | 0.001 | 1.079 | 0.001 | 0.001 | 0.018 | 0.003 | 0.005 | 0.002 | 0.005 | 199 | 2.3 |
| 2.0 | 0.001 | 1.598 | 0.002 | 0.003 | 0.031 | 0.006 | 0.008 | 0.004 | 0.010 | 277 | 3.25 |
| 2.2 | 0.001 | 1.399 | 0.002 | 0.004 | 0.034 | 0.007 | 0.010 | 0.005 | 0.010 | 294 | 3.62 |
| 2.4 | 0.001 | 1.205 | 0.001 | 0.006 | 0.029 | 0.007 | 0.012 | 0.005 | 0.008 | 269 | 3.47 |
| 2.6 | 0.001 | 1.004 | 0.001 | 0.007 | 0.025 | 0.007 | 0.012 | 0.005 | 0.006 | 233 | 3.17 |
| 2.8 | 0.002 | 0.818 | 0.002 | 0.008 | 0.024 | 0.005 | 0.013 | 0.005 | 0.005 | 202 | 2.97 |
| 3.0 | 0.002 | 0.700 | 0.002 | 0.008 | 0.020 | 0.004 | 0.015 | 0.004 | 0.005 | 177 | 2.9 |
| 3.2 | 0.003 | 0.532 | 0.003 | 0.008 | 0.017 | 0.003 | 0.016 | 0.004 | 0.004 | 158 | 2.91 |
| 3.4 | 0.004 | 0.435 | 0.005 | 0.010 | 0.016 | 0.002 | 0.016 | 0.004 | 0.004 | 154 | 3.12 |
| 3.6 | 0.005 | 0.522 | 0.007 | 0.017 | 0.018 | 0.002 | 0.022 | 0.004 | 0.004 | 167 | 3.63 |
| 3.8 | 0.007 | 0.568 | 0.007 | 0.023 | 0.019 | 0.002 | 0.028 | 0.004 | 0.004 | 186 | 4.3 |
| 4.0 | 0.007 | 0.584 | 0.006 | 0.028 | 0.019 | 0.002 | 0.040 | 0.003 | 0.005 | 194 | 4.89 |
| 4.2 | 0.006 | 0.495 | 0.004 | 0.028 | 0.015 | 0.002 | 0.050 | 0.002 | 0.005 | 187 | 5.21 |
| 4.4 | 0.004 | 0.388 | 0.003 | 0.029 | 0.011 | 0.002 | 0.053 | 0.002 | 0.005 | 169 | 5.04 |
| 4.6 | 0.003 | 0.330 | 0.002 | 0.030 | 0.010 | 0.002 | 0.043 | 0.001 | 0.005 | 140 | 4.25 |
| 4.8 | 0.002 | 0.216 | 0.002 | 0.023 | 0.007 | 0.001 | 0.023 | 0.001 | 0.004 | 105 | 3.01 |
| 5.0 | 0.001 | 0.153 | 0.003 | 0.020 | 0.005 | 0.001 | 0.007 | 0.000 | 0.002 | 75.9 | 1.87 |
| 5.2 | 0.001 | 0.163 | 0.002 | 0.024 | 0.004 | 0.001 | 0.002 | 0.000 | 0.001 | 59.1 | 1.18 |
| 5.4 | 0.001 | 0.144 | 0.001 | 0.023 | 0.002 | 0.001 | 0.001 | 0.000 | 0.001 | 46.8 | 0.829 |
| 5.6 | 0.000 | 0.090 | 0.001 | 0.015 | 0.001 | 0.001 | 0.000 | 0.000 | 0.000 | 36.1 | 0.681 |
| 5.8 | 0.001 | 0.057 | 0.004 | 0.008 | 0.001 | 0.000 | 0.001 | 0.000 | 0.000 | 34.2 | 0.843 |
| 6.0 | 0.002 | 0.076 | 0.013 | 0.008 | 0.002 | 0.000 | 0.001 | 0.000 | 0.001 | 46.2 | 1.39 |
| 6.2 | 0.004 | 0.114 | 0.028 | 0.008 | 0.004 | 0.000 | 0.002 | 0.000 | 0.001 | 64.3 | 2.1 |
| 6.4 | 0.005 | 0.133 | 0.037 | 0.008 | 0.004 | 0.001 | 0.002 | 0.000 | 0.002 | 74.9 | 2.54 |
| 6.6 | 0.004 | 0.106 | 0.032 | 0.006 | 0.003 | 0.000 | 0.001 | 0.000 | 0.002 | 74.9 | 2.63 |
| 6.8 | 0.004 | 0.104 | 0.034 | 0.006 | 0.002 | 0.000 | 0.001 | 0.000 | 0.003 | 73 | 2.66 |
| 7.0 | 0.003 | 0.094 | 0.034 | 0.004 | 0.002 | 0.000 | 0.000 | 0.000 | 0.003 | 73.4 | 2.76 |
| 7.2 | 0.003 | 0.092 | 0.037 | 0.003 | 0.002 | 0.000 | 0.000 | 0.000 | 0.005 | 71.9 | 2.76 |
| 7.4 | 0.003 | 0.073 | 0.032 | 0.001 | 0.002 | 0.000 | 0.000 | 0.000 | 0.006 | 60.5 | 2.35 |
| 7.6 | 0.001 | 0.030 | 0.014 | 0.000 | 0.001 | 0.000 | 0.000 | 0.000 | 0.003 | 54.5 | 2.12 |
| 7.8 | 0.000 | 0.004 | 0.002 | 0.000 | 0.000 | 0.000 | 0.000 | 0.000 | 0.001 | 210 | 8.14 |
| 8.0 | 0.000 | 0.000 | 0.000 | 0.000 | 0.000 | 0.000 | 0.000 | 0.000 | 0.027 | 1150 | 44.7 |
| 8.2 | 0.000 | 0.003 | 0.000 | 0.000 | 0.000 | 0.000 | 0.000 | 0.000 | 0.574 | 3820 | 148 |
| 8.4 | 0.001 | 0.015 | 0.002 | 0.000 | 0.001 | 0.000 | 0.001 | 0.000 | 2.797 | 7220 | 280 |
| 8.6 | 0.001 | 0.021 | 0.003 | 0.001 | 0.001 | 0.000 | 0.001 | 0.000 | 3.305 | 7790 | 302 |
| 8.8 | 0.000 | 0.006 | 0.001 | 0.000 | 0.000 | 0.000 | 0.000 | 0.000 | 1.054 | 4840 | 188 |
| 9.0 | 0.000 | 0.000 | 0.000 | 0.000 | 0.000 | 0.000 | 0.000 | 0.000 | 0.099 | 1740 | 67.5 |
| 9.2 | 0.000 | 0.000 | 0.000 | 0.000 | 0.000 | 0.000 | 0.000 | 0.000 | 0.003 | 366 | 14.2 |
| 12.0 | 0.000 | 0.000 | 0.000 | 0.000 | 0.003 | 0.000 | 0.000 | 0.000 | 0.000 | 142 | 0.756 |
| 12.2 | 0.002 | 0.002 | 0.000 | 0.000 | 0.098 | 0.000 | 0.000 | 0.000 | 0.000 | 664 | 3.49 |
| 12.4 | 0.013 | 0.014 | 0.000 | 0.000 | 0.924 | 0.000 | 0.000 | 0.000 | 0.000 | 1850 | 9.64 |
| 12.6 | 0.021 | 0.038 | 0.001 | 0.001 | 2.974 | 0.000 | 0.000 | 0.000 | 0.000 | 3050 | 15.8 |
| 12.8 | 0.013 | 0.040 | 0.001 | 0.001 | 2.692 | 0.000 | 0.000 | 0.000 | 0.000 | 3000 | 15.5 |
| 13.0 | 0.005 | 0.028 | 0.001 | 0.001 | 0.926 | 0.000 | 0.000 | 0.000 | 0.000 | 1830 | 9.47 |
| 13.2 | 0.001 | 0.013 | 0.000 | 0.000 | 0.280 | 0.000 | 0.000 | 0.000 | 0.000 | 754 | 3.89 |
| 13.4 | 0.000 | 0.002 | 0.000 | 0.000 | 0.039 | 0.000 | 0.000 | 0.000 | 0.000 | 223 | 1.15 |
| 13.6 | 0.000 | 0.000 | 0.000 | 0.000 | 0.001 | 0.000 | 0.000 | 0.000 | 0.000 | 46.7 | 0.241 |
| 22.0 | 0.020 | 0.000 | 0.000 | 0.000 | 0.000 | 0.000 | 0.000 | 0.000 | 0.000 | 246 | 5.19 |
| 22.2 | 0.313 | 0.001 | 0.001 | 0.005 | 0.004 | 0.001 | 0.000 | 0.000 | 0.000 | 726 | 15.3 |
| 22.4 | 1.118 | 0.004 | 0.004 | 0.015 | 0.020 | 0.004 | 0.000 | 0.000 | 0.000 | 1230 | 25.8 |
| 22.6 | 1.017 | 0.004 | 0.005 | 0.009 | 0.026 | 0.002 | 0.000 | 0.000 | 0.000 | 1210 | 25.5 |
| 22.8 | 0.243 | 0.001 | 0.002 | 0.002 | 0.007 | 0.000 | 0.000 | 0.000 | 0.000 | 824 | 17.3 |
| 23.0 | 0.241 | 0.000 | 0.000 | 0.003 | 0.006 | 0.001 | 0.000 | 0.000 | 0.000 | 727 | 15.3 |
| 23.2 | 0.791 | 0.001 | 0.002 | 0.011 | 0.014 | 0.003 | 0.000 | 0.000 | 0.000 | 953 | 20.1 |
| 23.4 | 0.768 | 0.001 | 0.007 | 0.011 | 0.009 | 0.003 | 0.000 | 0.000 | 0.000 | 1020 | 21.6 |
| 23.6 | 0.492 | 0.001 | 0.012 | 0.005 | 0.004 | 0.001 | 0.000 | 0.000 | 0.000 | 794 | 17.1 |
| 23.8 | 0.294 | 0.001 | 0.010 | 0.002 | 0.001 | 0.000 | 0.000 | 0.000 | 0.000 | 485 | 10.5 |
| 24.0 | 0.094 | 0.000 | 0.004 | 0.000 | 0.000 | 0.000 | 0.000 | 0.000 | 0.000 | 227 | 4.98 |
| 24.2 | 0.009 | 0.000 | 0.000 | 0.000 | 0.000 | 0.000 | 0.000 | 0.000 | 0.000 | 73.7 | 1.62 |

The peaks at 1.5 keV are below. A peak's place in LAK is the energy that has the same share of the electrons above it.

| Phase | Binding energy (eV) | In LAK (eV) | Height (b/eV per atom) | Made of |
| --- | --- | --- | --- | --- |
| TlGaF4 | 0.2 ± <0.1 | 0.2 | 134 | Tl s 84% |
| TlGaF4 | 2.2 ± 0.1 | 2.3 | 294 | F p 68%, Ga d 15%, Tl d 11% |
| TlGaF4 | 4.0 ± 0.1 | 4.1 | 194 | F p 41%, Tl s 16%, Ga d 13%, Ga p 12% |
| TlGaF4 | 6.5 ± <0.1 | 6.5 | 75.7 | Ga s 44%, F p 23% |
| TlGaF4 | 8.5 ± <0.1 | 8.5 | 8040 | Tl d 100% |
| TlGaF4 | 12.7 ± 0.1 | 12.8 | 3220 | Ga d 99% |
| TlGaF4 | 22.5 ± 0.7 | 23.2 | 1300 | F s 97% |
| TlGaF4 | 23.3 ± 0.7 | 24.0 | 1030 | F s 97% |

### Tl3RhF6, a competing phase

In r²SCAN, on a 6×6×5 mesh, the highest filled level is at 1.1508 eV. The settings and the last cycles are below, and then, as a sample of VASP's projections, those of the highest filled band at the first k-point. The atoms are 6 F, 1 Rh, 3 Tl, in that order.

```
ENCUT = 500
ISMEAR = 0
SIGMA = 0.03
METAGGA = R2SCAN
LORBIT = 1
RWIGS = 0.85 1.42 1.45

       N       E                     dE             d eps       ncg     rms          rms(c)
DAV:   6    -0.220567615075E+03    0.10079E-04   -0.12078E-04 15978   0.125E-01    0.169E-02
DAV:   7    -0.220567616312E+03   -0.12371E-05   -0.54656E-06  7793   0.331E-02
   1 F= -.22056762E+03 E0= -.22056762E+03  d E =-.708560E-14

band    52 # energy    0.87066305 # occ.  2.00000000
ion      s     py     pz     px    dxy    dyz    dz2    dxz  x2-y2  fy3x2   fxyz   fyz2    fz3   fxz2   fzx2    fx3    tot
    1  0.000  0.000  0.017  0.004  0.000  0.000  0.000  0.000  0.000  0.000  0.000  0.000  0.000  0.000  0.000  0.000  0.022
    2  0.000  0.000  0.017  0.004  0.000  0.000  0.000  0.000  0.000  0.000  0.000  0.000  0.000  0.000  0.000  0.000  0.022
    3  0.000  0.000  0.013  0.021  0.000  0.000  0.000  0.000  0.000  0.000  0.000  0.000  0.000  0.000  0.000  0.000  0.034
    4  0.000  0.000  0.013  0.021  0.000  0.000  0.000  0.000  0.000  0.000  0.000  0.000  0.000  0.000  0.000  0.000  0.034
    5  0.000  0.000  0.017  0.004  0.000  0.000  0.000  0.000  0.000  0.000  0.000  0.000  0.000  0.000  0.000  0.000  0.022
    6  0.000  0.000  0.017  0.004  0.000  0.000  0.000  0.000  0.000  0.000  0.000  0.000  0.000  0.000  0.000  0.000  0.022
    7  0.000  0.000  0.000  0.000  0.000  0.000  0.450  0.128  0.148  0.000  0.000  0.000  0.000  0.000  0.000  0.000  0.726
    8  0.002  0.000  0.003  0.000  0.000  0.000  0.000  0.000  0.000  0.000  0.000  0.000  0.000  0.000  0.000  0.000  0.005
    9  0.014  0.000  0.000  0.000  0.000  0.000  0.000  0.001  0.000  0.000  0.000  0.000  0.000  0.000  0.000  0.000  0.016
   10  0.002  0.000  0.003  0.000  0.000  0.000  0.000  0.000  0.000  0.000  0.000  0.000  0.000  0.000  0.000  0.000  0.005
tot    0.018  0.000  0.100  0.057  0.000  0.000  0.451  0.130  0.149  0.000  0.000  0.000  0.000  0.000  0.000  0.000  0.907
```

In LAK, on a 6×6×5 mesh, the highest filled level is at 1.1046 eV. The settings and the last cycles are below, and then, as a sample of VASP's projections, those of the highest filled band at the first k-point. The atoms are 6 F, 1 Rh, 3 Tl, in that order.

```
ENCUT = 500
ISMEAR = 0
SIGMA = 0.03
METAGGA = LAK
LORBIT = 1
RWIGS = 0.85 1.42 1.45

       N       E                     dE             d eps       ncg     rms          rms(c)
DAV:   6     0.160462820131E+03    0.26552E-04   -0.19540E-04 16594   0.193E-01    0.312E-02
DAV:   7     0.160462821825E+03    0.16935E-05   -0.18989E-05  8401   0.628E-02
   1 F= 0.16046282E+03 E0= 0.16046282E+03  d E =-.105251E-85

band    52 # energy    0.80894684 # occ.  2.00000000
ion      s     py     pz     px    dxy    dyz    dz2    dxz  x2-y2  fy3x2   fxyz   fyz2    fz3   fxz2   fzx2    fx3    tot
    1  0.000  0.000  0.020  0.004  0.000  0.000  0.000  0.000  0.000  0.000  0.000  0.000  0.000  0.000  0.000  0.000  0.024
    2  0.000  0.000  0.020  0.004  0.000  0.000  0.000  0.000  0.000  0.000  0.000  0.000  0.000  0.000  0.000  0.000  0.024
    3  0.000  0.000  0.012  0.019  0.000  0.000  0.000  0.000  0.000  0.000  0.000  0.000  0.000  0.000  0.000  0.000  0.032
    4  0.000  0.000  0.012  0.019  0.000  0.000  0.000  0.000  0.000  0.000  0.000  0.000  0.000  0.000  0.000  0.000  0.032
    5  0.000  0.000  0.020  0.004  0.000  0.000  0.000  0.000  0.000  0.000  0.000  0.000  0.000  0.000  0.000  0.000  0.024
    6  0.000  0.000  0.020  0.004  0.000  0.000  0.000  0.000  0.000  0.000  0.000  0.000  0.000  0.000  0.000  0.000  0.024
    7  0.001  0.000  0.000  0.000  0.000  0.000  0.450  0.131  0.131  0.000  0.000  0.000  0.000  0.000  0.000  0.000  0.713
    8  0.002  0.000  0.003  0.000  0.000  0.000  0.000  0.000  0.000  0.000  0.000  0.000  0.000  0.000  0.000  0.000  0.006
    9  0.021  0.000  0.000  0.000  0.000  0.000  0.000  0.001  0.000  0.000  0.000  0.000  0.000  0.000  0.000  0.000  0.022
   10  0.002  0.000  0.003  0.000  0.000  0.000  0.000  0.000  0.000  0.000  0.000  0.000  0.000  0.000  0.000  0.000  0.006
tot    0.027  0.000  0.110  0.052  0.000  0.000  0.451  0.133  0.132  0.000  0.000  0.000  0.000  0.000  0.000  0.000  0.906
```

The filled states of r²SCAN, per eV and atom, summed from VASP's projections with a Gaussian of standard deviation 0.15 eV, and the two spectra in barns per eV and atom, are below. Rows with next to no filled states are left out.

| Binding energy (eV) | F s | F p | Rh s | Rh p | Rh d | Rh f | Tl s | Tl p | Tl d | At 1.5 keV | At 6 keV |
| --- | --- | --- | --- | --- | --- | --- | --- | --- | --- | --- | --- |
| -0.4 | 0.000 | 0.000 | 0.000 | 0.000 | 0.001 | 0.000 | 0.000 | 0.000 | 0.000 | 69 | 0.81 |
| -0.2 | 0.000 | 0.014 | 0.000 | 0.000 | 0.043 | 0.000 | 0.002 | 0.000 | 0.000 | 300 | 3.49 |
| 0.0 | 0.000 | 0.123 | 0.000 | 0.000 | 0.404 | 0.000 | 0.013 | 0.002 | 0.001 | 745 | 8.6 |
| 0.2 | 0.000 | 0.269 | 0.000 | 0.000 | 0.968 | 0.000 | 0.023 | 0.005 | 0.001 | 1060 | 12.1 |
| 0.4 | 0.000 | 0.148 | 0.000 | 0.000 | 0.588 | 0.000 | 0.009 | 0.004 | 0.001 | 863 | 9.81 |
| 0.6 | 0.000 | 0.020 | 0.000 | 0.000 | 0.087 | 0.000 | 0.001 | 0.001 | 0.000 | 401 | 4.56 |
| 0.8 | 0.000 | 0.001 | 0.000 | 0.000 | 0.003 | 0.000 | 0.000 | 0.000 | 0.000 | 110 | 1.44 |
| 1.0 | 0.000 | 0.003 | 0.000 | 0.000 | 0.000 | 0.000 | 0.005 | 0.000 | 0.000 | 32.2 | 1.23 |
| 1.2 | 0.000 | 0.021 | 0.000 | 0.000 | 0.002 | 0.000 | 0.035 | 0.000 | 0.000 | 45.7 | 2.81 |
| 1.4 | 0.001 | 0.049 | 0.000 | 0.001 | 0.006 | 0.000 | 0.081 | 0.000 | 0.000 | 85.2 | 5.18 |
| 1.6 | 0.001 | 0.069 | 0.000 | 0.002 | 0.012 | 0.001 | 0.111 | 0.001 | 0.001 | 133 | 7.73 |
| 1.8 | 0.002 | 0.102 | 0.000 | 0.002 | 0.020 | 0.001 | 0.139 | 0.001 | 0.001 | 193 | 10.8 |
| 2.0 | 0.003 | 0.180 | 0.000 | 0.002 | 0.040 | 0.002 | 0.222 | 0.003 | 0.001 | 259 | 13.9 |
| 2.2 | 0.004 | 0.209 | 0.000 | 0.002 | 0.059 | 0.003 | 0.257 | 0.003 | 0.001 | 278 | 14.4 |
| 2.4 | 0.003 | 0.137 | 0.001 | 0.001 | 0.041 | 0.002 | 0.157 | 0.003 | 0.001 | 220 | 11.1 |
| 2.6 | 0.002 | 0.078 | 0.001 | 0.001 | 0.016 | 0.001 | 0.072 | 0.002 | 0.001 | 131 | 6.58 |
| 2.8 | 0.001 | 0.044 | 0.000 | 0.000 | 0.004 | 0.001 | 0.033 | 0.001 | 0.000 | 70.4 | 3.35 |
| 3.0 | 0.001 | 0.053 | 0.000 | 0.000 | 0.001 | 0.001 | 0.014 | 0.000 | 0.001 | 61.4 | 1.99 |
| 3.2 | 0.001 | 0.358 | 0.000 | 0.000 | 0.002 | 0.001 | 0.010 | 0.001 | 0.004 | 108 | 2.15 |
| 3.4 | 0.000 | 1.007 | 0.000 | 0.001 | 0.005 | 0.003 | 0.011 | 0.004 | 0.010 | 185 | 3.17 |
| 3.6 | 0.000 | 1.266 | 0.000 | 0.003 | 0.008 | 0.011 | 0.018 | 0.006 | 0.013 | 243 | 4.25 |
| 3.8 | 0.001 | 1.250 | 0.001 | 0.005 | 0.009 | 0.017 | 0.020 | 0.009 | 0.015 | 256 | 4.8 |
| 4.0 | 0.001 | 0.928 | 0.001 | 0.006 | 0.011 | 0.015 | 0.020 | 0.010 | 0.013 | 229 | 4.72 |
| 4.2 | 0.001 | 0.585 | 0.001 | 0.006 | 0.014 | 0.010 | 0.023 | 0.008 | 0.009 | 191 | 4.4 |
| 4.4 | 0.001 | 0.389 | 0.001 | 0.009 | 0.016 | 0.006 | 0.023 | 0.006 | 0.006 | 181 | 4.58 |
| 4.6 | 0.003 | 0.525 | 0.002 | 0.029 | 0.019 | 0.006 | 0.025 | 0.006 | 0.011 | 219 | 5.67 |
| 4.8 | 0.004 | 0.714 | 0.004 | 0.042 | 0.034 | 0.006 | 0.033 | 0.008 | 0.015 | 275 | 6.98 |
| 5.0 | 0.003 | 0.654 | 0.005 | 0.032 | 0.061 | 0.004 | 0.039 | 0.009 | 0.013 | 312 | 7.56 |
| 5.2 | 0.003 | 0.541 | 0.006 | 0.018 | 0.090 | 0.003 | 0.033 | 0.008 | 0.011 | 326 | 7.57 |
| 5.4 | 0.003 | 0.485 | 0.013 | 0.009 | 0.101 | 0.002 | 0.035 | 0.007 | 0.011 | 333 | 7.82 |
| 5.6 | 0.004 | 0.481 | 0.025 | 0.005 | 0.092 | 0.001 | 0.052 | 0.006 | 0.011 | 344 | 8.48 |
| 5.8 | 0.004 | 0.443 | 0.022 | 0.003 | 0.102 | 0.001 | 0.062 | 0.005 | 0.010 | 367 | 9.13 |
| 6.0 | 0.004 | 0.453 | 0.013 | 0.001 | 0.147 | 0.001 | 0.067 | 0.005 | 0.009 | 397 | 9.57 |
| 6.2 | 0.003 | 0.461 | 0.009 | 0.001 | 0.163 | 0.001 | 0.079 | 0.005 | 0.010 | 388 | 9.46 |
| 6.4 | 0.002 | 0.318 | 0.008 | 0.001 | 0.103 | 0.001 | 0.077 | 0.003 | 0.007 | 319 | 8.35 |
| 6.6 | 0.001 | 0.222 | 0.008 | 0.001 | 0.067 | 0.001 | 0.068 | 0.001 | 0.005 | 220 | 6.26 |
| 6.8 | 0.000 | 0.103 | 0.004 | 0.000 | 0.033 | 0.000 | 0.032 | 0.001 | 0.003 | 122 | 3.63 |
| 7.0 | 0.000 | 0.015 | 0.000 | 0.000 | 0.005 | 0.000 | 0.005 | 0.000 | 0.000 | 47.7 | 1.44 |
| 7.2 | 0.000 | 0.001 | 0.000 | 0.000 | 0.000 | 0.000 | 0.000 | 0.000 | 0.000 | 11.8 | 0.353 |
| 9.6 | 0.000 | 0.000 | 0.000 | 0.000 | 0.000 | 0.000 | 0.000 | 0.000 | 0.004 | 888 | 34.4 |
| 9.8 | 0.000 | 0.001 | 0.000 | 0.000 | 0.000 | 0.000 | 0.000 | 0.000 | 0.240 | 4020 | 156 |
| 10.0 | 0.001 | 0.011 | 0.000 | 0.000 | 0.001 | 0.000 | 0.000 | 0.000 | 2.710 | 10200 | 396 |
| 10.2 | 0.003 | 0.033 | 0.000 | 0.001 | 0.003 | 0.000 | 0.001 | 0.000 | 6.678 | 14700 | 568 |
| 10.4 | 0.001 | 0.022 | 0.000 | 0.000 | 0.002 | 0.000 | 0.001 | 0.000 | 3.940 | 11900 | 462 |
| 10.6 | 0.000 | 0.003 | 0.000 | 0.000 | 0.000 | 0.000 | 0.000 | 0.000 | 0.585 | 5510 | 213 |
| 10.8 | 0.000 | 0.000 | 0.000 | 0.000 | 0.000 | 0.000 | 0.000 | 0.000 | 0.021 | 1450 | 56.1 |
| 23.0 | 0.001 | 0.000 | 0.000 | 0.000 | 0.000 | 0.000 | 0.000 | 0.000 | 0.000 | 49.1 | 1.05 |
| 23.2 | 0.029 | 0.000 | 0.000 | 0.001 | 0.000 | 0.000 | 0.000 | 0.000 | 0.000 | 235 | 5.02 |
| 23.4 | 0.319 | 0.000 | 0.000 | 0.005 | 0.002 | 0.003 | 0.000 | 0.000 | 0.000 | 690 | 14.7 |
| 23.6 | 0.897 | 0.001 | 0.001 | 0.011 | 0.012 | 0.005 | 0.000 | 0.000 | 0.000 | 1340 | 28.5 |
| 23.8 | 1.388 | 0.002 | 0.002 | 0.016 | 0.019 | 0.008 | 0.000 | 0.001 | 0.001 | 1820 | 38.8 |
| 24.0 | 1.379 | 0.002 | 0.006 | 0.013 | 0.019 | 0.006 | 0.001 | 0.001 | 0.001 | 1760 | 37.5 |
| 24.2 | 0.721 | 0.001 | 0.012 | 0.002 | 0.008 | 0.001 | 0.000 | 0.000 | 0.000 | 1180 | 25.3 |
| 24.4 | 0.186 | 0.000 | 0.005 | 0.000 | 0.001 | 0.000 | 0.000 | 0.000 | 0.000 | 536 | 11.6 |
| 24.6 | 0.012 | 0.000 | 0.000 | 0.000 | 0.000 | 0.000 | 0.000 | 0.000 | 0.000 | 158 | 3.43 |

The peaks at 1.5 keV are below. A peak's place in LAK is the energy that has the same share of the electrons above it.

| Phase | Binding energy (eV) | In LAK (eV) | Height (b/eV per atom) | Made of |
| --- | --- | --- | --- | --- |
| Tl3RhF6 | 0.2 ± <0.1 | 0.2 | 1060 | Rh d 96% |
| Tl3RhF6 | 2.1 ± 0.1 | 2.0 | 279 | Tl s 61%, Rh d 25% |
| Tl3RhF6 | 3.8 ± 0.1 | 3.7 | 256 | F p 65%, Tl d 18% |
| Tl3RhF6 | 6.1 ± 0.2 | 5.9 | 400 | Rh d 56%, F p 16%, Tl s 15% |
| Tl3RhF6 | 10.2 ± 0.1 | 10.1 | 14700 | Tl d 100% |
| Tl3RhF6 | 23.9 ± 0.5 | 24.4 | 1870 | F s 98% |

### Rh, a competing phase

In r²SCAN, on a 17×17×17 mesh, the Fermi level is at 10.8774 eV. The settings and the last cycles are below, and then, as a sample of VASP's projections, those of the highest filled band at the first k-point. The atoms are 1 Rh, in that order.

```
ENCUT = 500
ISMEAR = 0
SIGMA = 0.1
METAGGA = R2SCAN
LORBIT = 1
RWIGS = 1.42

       N       E                     dE             d eps       ncg     rms          rms(c)
DAV:   6    -0.232802414410E+02   -0.55771E-05   -0.58452E-06  6008   0.204E-02    0.920E-03
DAV:   7    -0.232802414139E+02    0.27042E-07   -0.78040E-08  4224   0.446E-03
   1 F= -.23280241E+02 E0= -.23277973E+02  d E =-.453741E-02

band    10 # energy    9.79131945 # occ.  2.00000000
ion      s     py     pz     px    dxy    dyz    dz2    dxz  x2-y2  fy3x2   fxyz   fyz2    fz3   fxz2   fzx2    fx3    tot
    1  0.000  0.000  0.000  0.000  0.000  0.000  0.000  0.000  0.963  0.000  0.000  0.000  0.000  0.000  0.000  0.000  0.963
```

In LAK, on a 17×17×17 mesh, the Fermi level is at 11.1766 eV. The settings and the last cycles are below, and then, as a sample of VASP's projections, those of the highest filled band at the first k-point. The atoms are 1 Rh, in that order.

```
ENCUT = 500
ISMEAR = 0
SIGMA = 0.1
METAGGA = LAK
LORBIT = 1
RWIGS = 1.42

       N       E                     dE             d eps       ncg     rms          rms(c)
DAV:   7     0.229701794588E+02   -0.14343E-05   -0.20902E-06  6824   0.253E-02    0.140E-02
DAV:   8     0.229701798386E+02    0.37973E-06   -0.20504E-07  3504   0.731E-03
   1 F= 0.22970180E+02 E0= 0.22972743E+02  d E =-.512608E-02

band    10 # energy   10.04967313 # occ.  2.00000000
ion      s     py     pz     px    dxy    dyz    dz2    dxz  x2-y2  fy3x2   fxyz   fyz2    fz3   fxz2   fzx2    fx3    tot
    1  0.000  0.000  0.000  0.000  0.000  0.000  0.000  0.000  0.963  0.000  0.000  0.000  0.000  0.000  0.000  0.000  0.963
```

The filled states of r²SCAN, per eV and atom, summed from VASP's projections with a Gaussian of standard deviation 0.15 eV, and the two spectra in barns per eV and atom, are below. Rows with next to no filled states are left out.

| Binding energy (eV) | Rh s | Rh p | Rh d | Rh f | At 1.5 keV | At 6 keV |
| --- | --- | --- | --- | --- | --- | --- |
| -0.4 | 0.000 | 0.000 | 0.007 | 0.000 | 101 | 1.14 |
| -0.2 | 0.001 | 0.002 | 0.097 | 0.001 | 370 | 4.17 |
| 0.0 | 0.004 | 0.012 | 0.483 | 0.006 | 870 | 9.82 |
| 0.2 | 0.008 | 0.029 | 1.017 | 0.013 | 1370 | 15.5 |
| 0.4 | 0.008 | 0.037 | 0.992 | 0.013 | 1590 | 18.3 |
| 0.6 | 0.010 | 0.041 | 0.877 | 0.012 | 1690 | 19.5 |
| 0.8 | 0.016 | 0.048 | 1.169 | 0.017 | 1830 | 21.2 |
| 1.0 | 0.012 | 0.039 | 1.168 | 0.017 | 1930 | 22.5 |
| 1.2 | 0.015 | 0.052 | 1.114 | 0.017 | 2010 | 23.7 |
| 1.4 | 0.024 | 0.078 | 1.319 | 0.021 | 2090 | 24.9 |
| 1.6 | 0.022 | 0.073 | 1.259 | 0.019 | 2030 | 24.4 |
| 1.8 | 0.016 | 0.063 | 1.018 | 0.015 | 1860 | 22.5 |
| 2.0 | 0.014 | 0.072 | 0.952 | 0.014 | 1760 | 21.6 |
| 2.2 | 0.021 | 0.082 | 1.061 | 0.015 | 1840 | 22.8 |
| 2.4 | 0.032 | 0.083 | 1.061 | 0.015 | 2070 | 26 |
| 2.6 | 0.039 | 0.110 | 1.452 | 0.018 | 2470 | 30.7 |
| 2.8 | 0.038 | 0.120 | 1.799 | 0.019 | 2750 | 34 |
| 3.0 | 0.037 | 0.100 | 1.618 | 0.017 | 2690 | 33.2 |
| 3.2 | 0.040 | 0.101 | 1.376 | 0.015 | 2400 | 29.9 |
| 3.4 | 0.038 | 0.088 | 1.147 | 0.013 | 2090 | 26.3 |
| 3.6 | 0.031 | 0.079 | 1.074 | 0.013 | 1880 | 23.6 |
| 3.8 | 0.025 | 0.064 | 0.981 | 0.013 | 1760 | 21.8 |
| 4.0 | 0.022 | 0.065 | 0.975 | 0.013 | 1710 | 21.2 |
| 4.2 | 0.020 | 0.080 | 1.009 | 0.013 | 1690 | 21.1 |
| 4.4 | 0.023 | 0.080 | 0.940 | 0.011 | 1660 | 21 |
| 4.6 | 0.031 | 0.080 | 0.927 | 0.010 | 1620 | 20.9 |
| 4.8 | 0.044 | 0.066 | 0.872 | 0.009 | 1650 | 21.7 |
| 5.0 | 0.065 | 0.069 | 0.996 | 0.010 | 1800 | 24.4 |
| 5.2 | 0.099 | 0.072 | 1.157 | 0.011 | 2030 | 28.5 |
| 5.4 | 0.159 | 0.077 | 1.299 | 0.011 | 2210 | 32.6 |
| 5.6 | 0.215 | 0.078 | 1.313 | 0.010 | 2190 | 33.8 |
| 5.8 | 0.203 | 0.057 | 1.062 | 0.007 | 1920 | 31 |
| 6.0 | 0.196 | 0.042 | 0.803 | 0.004 | 1500 | 25.5 |
| 6.2 | 0.170 | 0.029 | 0.536 | 0.002 | 1030 | 18.8 |
| 6.4 | 0.098 | 0.015 | 0.252 | 0.001 | 605 | 12.2 |
| 6.6 | 0.080 | 0.012 | 0.081 | 0.000 | 297 | 7.32 |
| 6.8 | 0.064 | 0.009 | 0.016 | 0.000 | 134 | 4.6 |
| 7.0 | 0.044 | 0.005 | 0.003 | 0.000 | 67.9 | 3.27 |
| 7.2 | 0.049 | 0.005 | 0.002 | 0.000 | 46.6 | 2.69 |
| 7.4 | 0.041 | 0.003 | 0.001 | 0.000 | 37.3 | 2.29 |
| 7.6 | 0.030 | 0.002 | 0.000 | 0.000 | 29.5 | 1.86 |
| 7.8 | 0.029 | 0.001 | 0.000 | 0.000 | 22.5 | 1.45 |
| 8.0 | 0.018 | 0.000 | 0.000 | 0.000 | 15.1 | 0.986 |
| 8.2 | 0.008 | 0.000 | 0.000 | 0.000 | 8.03 | 0.527 |

The peaks at 1.5 keV are below. A peak's place in LAK is the energy that has the same share of the electrons above it.

| Phase | Binding energy (eV) | In LAK (eV) | Height (b/eV per atom) | Made of |
| --- | --- | --- | --- | --- |
| Rh | 1.4 ± <0.1 | 1.4 | 2090 | Rh d 96% |
| Rh | 2.9 ± 0.1 | 2.8 | 2760 | Rh d 95% |
| Rh | 5.5 ± 0.1 | 5.4 | 2240 | Rh d 90% |

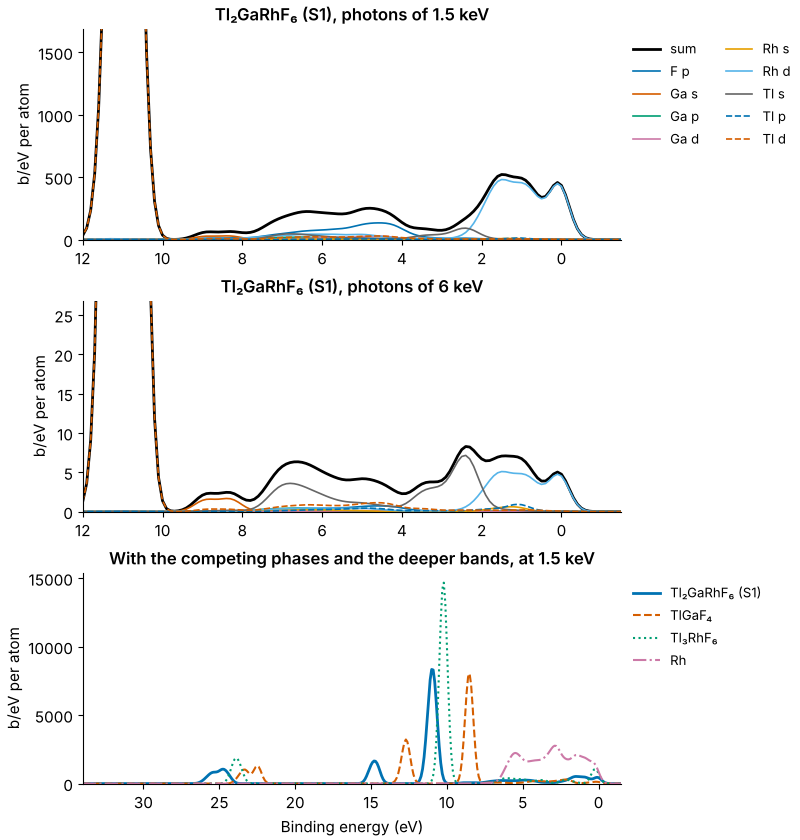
The valence photoemission of Tl2GaRhF6 (S1) in r²SCAN without spin–orbit coupling, by orbital at two photon energies, and beside its competing phases. Each crystal's energies are counted from its own valence top, or Fermi level if it has no gap, and lines are drawn 0.6 eV wide. The first two panels are scaled to the upper band, so a deeper peak may run off them.

Each is the whole time from the start to the converged result. Like runs can differ several times over from one machine to another.

```
```

## X-ray absorption at the K edges of Tl2GaRhF6, polymorph S1

At a K edge an X-ray lifts a 1s electron into the empty states that have p character at the same atom. The edge's place follows the atom's charge, and its shape the neighbours' arrangement, so it is a fingerprint of the site that needs no long-range order. An electron-loss spectrum at small angles has the same shape.

The hole pulls those states down, so it is put in. For each absorbing site a supercell is converged in r²SCAN at a cutoff of 450 eV, with the atoms held and one electron taken from that atom's 1s shell. With that density held, many more bands are found on a mesh at least as fine, and VASP sums the dipole transitions into the imaginary permittivity ε₂. It prints that multiplied by the factor CH_AMPLIFICATION, and the cross-section is σ = ωε₂V/c, with V the supercell's volume.

A transition's energy is the cost of making the hole, plus the empty level's own energy, which in a metal is counted from the Fermi level. That holds a constant of the absorber's PAW file, so only differences between crystals have meaning. The absorbing atom can have a fuller PAW file than the others, with its hole or without, so one supercell's energy and count of electrons can differ from one absorbing element to the next. The holes are made on sites that are picked to differ in the ground state's core levels and in neighbours, and each stands for the sites that are most like it in both. Quadrupole transitions, spin–orbit coupling, vibrations, multiplets and the hole's lifetime are left out.

Polymorph S1 has the space group P-1 and 40 atoms in its cell. Taken as metals: Rh.

For reference, TlGaF4, Tl3RhF6 and Rh are relaxed in the same way and put through the same calculation. They made up the lowest mixture of competing phases at 0 K in the learned potential of the structure search. DFT may favour another mixture, so a sample that split could hold other phases, with other spectra.

### Tl2GaRhF6, polymorph S1

Within 0.02 Å its space group is P-1, and its cell of 40 atoms has these vectors in Å, which fix x, y and z: a₁ = (5.5525, 0.0125, -0.0151); a₂ = (-0.6693, 10.3721, 0.0231); a₃ = (-1.0840, -2.9509, 10.7336). Each atom's number in VASP's tables for this cell (a supercell has its own), its site and its fractional coordinates are:

(This output is printed above, under “Core-level photoemission of Tl2GaRhF6, polymorph S1”.)

(This table is printed above, under “Core-level photoemission of Tl2GaRhF6, polymorph S1”.)

Its holes are made in a supercell of 80 atoms, in which a hole's images lie at least 11.1 Å away. The electron leaves the cell, whose charge a uniform background cancels.

With this electronic permittivity, from r²SCAN for independent particles, the images' energy is 0.401 eV.

(This output is printed above, under “Core-level photoemission of Tl2GaRhF6, polymorph S1”.)

A hole in F2's 1s shell, on a 3×2×2 mesh. The settings with the hole are below, and then the last cycles without it and with it.

(This output is printed above, under “Core-level photoemission of Tl2GaRhF6, polymorph S1”.)

The transitions use 960 bands on a 3×3×3 mesh, and are amplified 20000 times. These are VASP's rows round the strongest, with the energy in eV on its own scale and ε₂ along xx, yy and zz, cut of the off-diagonal columns, which aren't used:

```
    666.319751230788      0.001164133288      0.000866336952      0.000957978749
    666.342524104308      0.006793212704      0.005028614109      0.005546810460
    666.365296977828      0.029651613514      0.021765251624      0.023950008188
    666.388069851348      0.098699006084      0.071671223800      0.078765348783
    666.410842724868      0.250237321342      0.179662666527      0.197577434628
    666.433615598387      0.473993290132      0.336848572512      0.371344260993
    666.456388471907      0.653310390254      0.460405323918      0.509290374413
    666.479161345427      0.639508231748      0.447724559666      0.497026198634
    666.501934218947      0.436237868654      0.303860726780      0.338392444836
    666.524707092466      0.204516514823      0.141893046343      0.158426512726
    666.547479965986      0.065241140710      0.045124871476      0.050482258702
    666.570252839506      0.014059525662      0.009701156924      0.010868488333
    666.593025713026      0.002036120470      0.001402330943      0.001572637075
```

In the strongest row the mean of xx, yy and zz is 0.541, so before any further broadening σ = 666.5 eV × (0.541/20000) × 1237 Å³/(ħc = 1973.3 eV Å) = 1.13 Mb, as 1 Å² is 100 Mb. The table's scale differs from the bands' by a constant, and on theirs that row is at 3.07 eV.

With the PAW file's arbitrary constant, the hole changes the energy by (-1635.606) − (-1457.244) = -178.362 eV, and the lowest empty level is at 3.030 eV. So on the scale with that constant, which isn't the photon's energy, the transitions begin at -175.332 eV. This site stands for F2.

A hole in F3's 1s shell, on a 3×2×2 mesh. The settings with the hole are below, and then the last cycles without it and with it.

(This output is printed above, under “Core-level photoemission of Tl2GaRhF6, polymorph S1”.)

The transitions use 960 bands on a 3×3×3 mesh, and are amplified 20000 times. These are VASP's rows round the strongest, with the energy in eV on its own scale and ε₂ along xx, yy and zz, cut of the off-diagonal columns, which aren't used:

```
    666.183451959786      0.000131392040      0.002558683080      0.001043841728
    666.206406402673      0.001063738615      0.020715359227      0.008515356070
    666.229360845560      0.005958779138      0.115832866217      0.047938285956
    666.252315288448      0.023022544653      0.446013841122      0.185658840975
    666.275269731335      0.061052059764      1.177384485181      0.492483359631
    666.298224174222      0.110507197987      2.120157451551      0.890431683921
    666.321178617109      0.135786383852      2.591454230867      1.092112010109
    666.344133059996      0.112703086545      2.140159814079      0.904612845131
    666.367087502883      0.062911089310      1.189266308608      0.504013595003
    666.390041945770      0.023527919794      0.443046132543      0.188211754753
    666.412996388658      0.005876108149      0.110294759638      0.046956598876
    666.435950831545      0.000977321033      0.018296835625      0.007805198258
    666.458905274432      0.000107994186      0.002017713532      0.000862311275
```

In the strongest row the mean of xx, yy and zz is 1.27, so before any further broadening σ = 666.3 eV × (1.27/20000) × 1237 Å³/(ħc = 1973.3 eV Å) = 2.66 Mb, as 1 Å² is 100 Mb. The table's scale differs from the bands' by a constant, and on theirs that row is at 2.94 eV.

With the PAW file's arbitrary constant, the hole changes the energy by (-1634.616) − (-1457.245) = -177.371 eV, and the lowest empty level is at 2.909 eV. So on the scale with that constant, which isn't the photon's energy, the transitions begin at -174.462 eV. This site stands for F1, F3.

A hole in F4's 1s shell, on a 3×2×2 mesh. The settings with the hole are below, and then the last cycles without it and with it.

(This output is printed above, under “Core-level photoemission of Tl2GaRhF6, polymorph S1”.)

The transitions use 960 bands on a 3×3×3 mesh, and are amplified 20000 times. These are VASP's rows round the strongest, with the energy in eV on its own scale and ε₂ along xx, yy and zz, cut of the off-diagonal columns, which aren't used:

```
    670.132991834193      0.077618986695      0.213543159290      0.333272835878
    670.155796302789      0.088535852879      0.252602679846      0.342972365319
    670.178600771385      0.116910238088      0.329416030189      0.375644331900
    670.201405239981      0.155125300724      0.444149196677      0.465704615927
    670.224209708577      0.189249886558      0.573099960612      0.607226575197
    670.247014177173      0.204616533722      0.675847874646      0.751252283579
    670.269818645769      0.196367863841      0.695386045769      0.822022710322
    670.292623114365      0.173574989355      0.600258757347      0.773292774200
    670.315427582962      0.157850918035      0.453294351837      0.671247495372
    670.338232051558      0.170446415088      0.371097741900      0.645702165209
    670.361036520154      0.198586199106      0.382001128668      0.707205801161
    670.383840988750      0.202122116619      0.407286306038      0.745806692710
    670.406645457346      0.174888437502      0.388927691152      0.720620984226
```

In the strongest row the mean of xx, yy and zz is 0.571, so before any further broadening σ = 670.3 eV × (0.571/20000) × 1237 Å³/(ħc = 1973.3 eV Å) = 1.2 Mb, as 1 Å² is 100 Mb. The table's scale differs from the bands' by a constant, and on theirs that row is at 6.89 eV.

With the PAW file's arbitrary constant, the hole changes the energy by (-1635.828) − (-1457.249) = -178.580 eV, and the lowest empty level is at 3.404 eV. So on the scale with that constant, which isn't the photon's energy, the transitions begin at -175.176 eV. This site stands for F4, F12.

A hole in F6's 1s shell, on a 3×2×2 mesh. The settings with the hole are below, and then the last cycles without it and with it.

(This output is printed above, under “Core-level photoemission of Tl2GaRhF6, polymorph S1”.)

The transitions use 960 bands on a 3×3×3 mesh, and are amplified 20000 times. These are VASP's rows round the strongest, with the energy in eV on its own scale and ε₂ along xx, yy and zz, cut of the off-diagonal columns, which aren't used:

```
    673.544896534449      0.118717704272      0.080365603560      0.077385378777
    673.567678019425      0.197239850372      0.115059340776      0.119669906682
    673.590459504401      0.290174395195      0.164921340604      0.175795748591
    673.613240989378      0.407450148953      0.224516739261      0.250610517927
    673.636022474354      0.574683766192      0.292931343713      0.349319500163
    673.658803959331      0.777848381053      0.356253983837      0.455819307657
    673.681585444307      0.927572980612      0.383537539380      0.528412004306
    673.704366929283      0.921604033514      0.348746118898      0.526932283289
    673.727148414260      0.782667302218      0.273600636995      0.463967468031
    673.749929899236      0.651014733245      0.219575538521      0.400607913427
    673.772711384213      0.595171279341      0.208217492510      0.365642108338
    673.795492869189      0.546757924842      0.198056918662      0.329194359416
    673.818274354166      0.445912902074      0.158452866247      0.271991976182
```

In the strongest row the mean of xx, yy and zz is 0.613, so before any further broadening σ = 673.7 eV × (0.613/20000) × 1237 Å³/(ħc = 1973.3 eV Å) = 1.29 Mb, as 1 Å² is 100 Mb. The table's scale differs from the bands' by a constant, and on theirs that row is at 10.30 eV.

With the PAW file's arbitrary constant, the hole changes the energy by (-1635.644) − (-1457.248) = -178.397 eV, and the lowest empty level is at 3.234 eV. So on the scale with that constant, which isn't the photon's energy, the transitions begin at -175.163 eV. This site stands for F6.

A hole in F8's 1s shell, on a 3×2×2 mesh. The settings with the hole are below, and then the last cycles without it and with it.

(This output is printed above, under “Core-level photoemission of Tl2GaRhF6, polymorph S1”.)

The transitions use 960 bands on a 3×3×3 mesh, and are amplified 20000 times. These are VASP's rows round the strongest, with the energy in eV on its own scale and ε₂ along xx, yy and zz, cut of the off-diagonal columns, which aren't used:

```
    670.689176629009      0.351837765993      0.127109857957      0.100868319667
    670.712026305287      0.366156185768      0.140282577593      0.106668346628
    670.734875981565      0.330341418443      0.136231348526      0.112247998057
    670.757725657844      0.334129180207      0.130687260642      0.124018705065
    670.780575334122      0.458912507243      0.146824351744      0.152673260324
    670.803425010401      0.655663467060      0.185194966498      0.203764771670
    670.826274686679      0.782118409499      0.215078730376      0.249738478504
    670.849124362957      0.771804681478      0.211632634543      0.251604964772
    670.871974039236      0.689838783789      0.189373306272      0.220982646968
    670.894823715514      0.626978533825      0.178144481478      0.214815264597
    670.917673391793      0.602989819352      0.177097373232      0.252056317283
    670.940523068071      0.569537718872      0.159984750101      0.276613652070
    670.963372744350      0.488412929885      0.124118477235      0.240216613855
```

In the strongest row the mean of xx, yy and zz is 0.416, so before any further broadening σ = 670.8 eV × (0.416/20000) × 1237 Å³/(ħc = 1973.3 eV Å) = 0.874 Mb, as 1 Å² is 100 Mb. The table's scale differs from the bands' by a constant, and on theirs that row is at 7.44 eV.

With the PAW file's arbitrary constant, the hole changes the energy by (-1635.334) − (-1457.244) = -178.091 eV, and the lowest empty level is at 3.163 eV. So on the scale with that constant, which isn't the photon's energy, the transitions begin at -174.927 eV. This site stands for F8.

A hole in F9's 1s shell, on a 3×2×2 mesh. The settings with the hole are below, and then the last cycles without it and with it.

(This output is printed above, under “Core-level photoemission of Tl2GaRhF6, polymorph S1”.)

The transitions use 960 bands on a 3×3×3 mesh, and are amplified 20000 times. These are VASP's rows round the strongest, with the energy in eV on its own scale and ε₂ along xx, yy and zz, cut of the off-diagonal columns, which aren't used:

```
    666.241927740171      0.000038782769      0.000717219960      0.000374281686
    666.264833154854      0.000404047792      0.007498183947      0.003923822873
    666.287738569536      0.002812225396      0.052397201937      0.027493850116
    666.310643984219      0.013100362713      0.245190785170      0.128980692262
    666.333549398902      0.040916057375      0.769655681715      0.405769485785
    666.356454813584      0.085815182988      1.623093684202      0.857261417525
    666.379360228267      0.121017671278      2.302291829218      1.217610512831
    666.402265642950      0.114849941888      2.198249632171      1.163536122861
    666.425171057633      0.073382506695      1.413234262642      0.748263137039
    666.448076472315      0.031565165622      0.611618553479      0.323791890760
    666.470981886998      0.009137726294      0.178097064243      0.094232200590
    666.493887301681      0.001793067698      0.035079915594      0.018482134129
    666.516792716363      0.000314180862      0.005863561140      0.002745010805
```

In the strongest row the mean of xx, yy and zz is 1.21, so before any further broadening σ = 666.4 eV × (1.21/20000) × 1237 Å³/(ħc = 1973.3 eV Å) = 2.53 Mb, as 1 Å² is 100 Mb. The table's scale differs from the bands' by a constant, and on theirs that row is at 3.00 eV.

With the PAW file's arbitrary constant, the hole changes the energy by (-1634.999) − (-1457.249) = -177.750 eV, and the lowest empty level is at 2.991 eV. So on the scale with that constant, which isn't the photon's energy, the transitions begin at -174.759 eV. This site stands for F7, F9.

A hole in F10's 1s shell, on a 3×2×2 mesh. The settings with the hole are below, and then the last cycles without it and with it.

(This output is printed above, under “Core-level photoemission of Tl2GaRhF6, polymorph S1”.)

The transitions use 960 bands on a 3×3×3 mesh, and are amplified 20000 times. These are VASP's rows round the strongest, with the energy in eV on its own scale and ε₂ along xx, yy and zz, cut of the off-diagonal columns, which aren't used:

```
    674.943098156305      0.169273239986      0.424016847599      0.442366598094
    674.965848865467      0.192274121276      0.493628423604      0.388115770885
    674.988599574630      0.209063628661      0.574820338761      0.337619682626
    675.011350283793      0.203941574181      0.635456966474      0.311013752499
    675.034100992955      0.193262149263      0.666223818718      0.318519429684
    675.056851702118      0.205824773844      0.693622058702      0.353950282041
    675.079602411280      0.236796370829      0.716354230576      0.381906903537
    675.102353120443      0.253230572527      0.689570087847      0.364229096420
    675.125103829605      0.245040627947      0.605483777961      0.304945502767
    675.147854538768      0.237334630368      0.513294354168      0.243753823012
    675.170605247931      0.251469734066      0.450093044021      0.212705663825
    675.193355957093      0.285450897743      0.405640234151      0.218809056653
    675.216106666256      0.323775857150      0.353056011247      0.245474132939
```

In the strongest row the mean of xx, yy and zz is 0.445, so before any further broadening σ = 675.1 eV × (0.445/20000) × 1237 Å³/(ħc = 1973.3 eV Å) = 0.942 Mb, as 1 Å² is 100 Mb. The table's scale differs from the bands' by a constant, and on theirs that row is at 11.70 eV.

With the PAW file's arbitrary constant, the hole changes the energy by (-1635.979) − (-1457.245) = -178.734 eV, and the lowest empty level is at 3.102 eV. So on the scale with that constant, which isn't the photon's energy, the transitions begin at -175.632 eV. This site stands for F10.

A hole in F11's 1s shell, on a 3×2×2 mesh. The settings with the hole are below, and then the last cycles without it and with it.

(This output is printed above, under “Core-level photoemission of Tl2GaRhF6, polymorph S1”.)

The transitions use 960 bands on a 3×3×3 mesh, and are amplified 20000 times. These are VASP's rows round the strongest, with the energy in eV on its own scale and ε₂ along xx, yy and zz, cut of the off-diagonal columns, which aren't used:

```
    667.615587256943      0.203326997010      0.070045256468      0.036690571837
    667.638455344200      0.272070545415      0.118747140878      0.049291567484
    667.661323431456      0.396984248778      0.170247036098      0.061763898427
    667.684191518713      0.622524742174      0.218921264715      0.077437589868
    667.707059605969      0.958857212847      0.280168445686      0.102064071460
    667.729927693225      1.316793906416      0.355105848226      0.132164492793
    667.752795780482      1.497311957024      0.397526551663      0.149203068562
    667.775663867738      1.350460299718      0.358818996800      0.135802732125
    667.798531954995      0.941760380323      0.250246612801      0.095899774026
    667.821400042251      0.497664321992      0.132111802086      0.051456985019
    667.844268129507      0.196479589470      0.052319976490      0.020779704009
    667.867136216764      0.057806234255      0.015583265926      0.006330777021
    667.890004304020      0.012777720235      0.003523725277      0.001466778598
```

In the strongest row the mean of xx, yy and zz is 0.681, so before any further broadening σ = 667.8 eV × (0.681/20000) × 1237 Å³/(ħc = 1973.3 eV Å) = 1.43 Mb, as 1 Å² is 100 Mb. The table's scale differs from the bands' by a constant, and on theirs that row is at 4.37 eV.

With the PAW file's arbitrary constant, the hole changes the energy by (-1635.489) − (-1457.251) = -178.238 eV, and the lowest empty level is at 3.275 eV. So on the scale with that constant, which isn't the photon's energy, the transitions begin at -174.963 eV. This site stands for F5, F11.

A hole in Ga1's 1s shell, on a 3×2×2 mesh. The settings with the hole are below, and then the last cycles without it and with it.

```
ENCUT = 450
LREAL = Auto
NBANDS = 257
ISMEAR = 0
SIGMA = 0.03
NELECT = 490.0
METAGGA = R2SCAN
ICORELEVEL = 2
CLNT = 2
CLN = 1
CLL = 0
CLZ = 1

       N       E                     dE             d eps       ncg     rms          rms(c)
DAV:   8    -0.145706441238E+04   -0.79253E-05   -0.17702E-03  5150   0.134E-01    0.522E-02
DAV:   9    -0.145706446149E+04   -0.49111E-04   -0.27670E-04  2990   0.565E-02
   1 F= -.14570645E+04 E0= -.14570645E+04  d E =-.825187E-26
the core state eigenenergies are
  49-  1s -10287.8763  2s  -1276.2520  2p  -1114.0458  3s   -149.9666  3p    -99.9312

       N       E                     dE             d eps       ncg     rms          rms(c)
DAV:  13    -0.159067542664E+04    0.15415E-03   -0.92365E-04  5010   0.106E-01    0.540E-02
DAV:  14    -0.159067541630E+04    0.10339E-04   -0.79090E-04  5060   0.108E-01
   1 F= -.15906754E+04 E0= -.15906754E+04  d E =-.170598E-13
```

The transitions use 960 bands on a 3×3×3 mesh, and are amplified 4e+06 times. These are VASP's rows round the strongest, with the energy in eV on its own scale and ε₂ along xx, yy and zz, cut of the off-diagonal columns, which aren't used:

```
  10239.376492220817      0.235158197724      0.022366400692      0.008009159790
  10239.400979458718      0.808279429594      0.097962715936      0.039098615263
  10239.425466696619      1.993710909955      0.308459649252      0.131650539249
  10239.449953934520      3.806115536299      0.716155087297      0.317295241541
  10239.474441172420      6.000373502855      1.261790513620      0.564282690392
  10239.498928410321      7.936142388697      1.731316512206      0.750361099776
  10239.523415648222      8.654615949484      1.910738450147      0.759098592069
  10239.547902886123      7.746655711633      1.784870243315      0.618406620837
  10239.572390124022      5.821208958541      1.486897214216      0.450002364564
  10239.596877361922      3.926739814814      1.168313072065      0.327980507763
  10239.621364599823      2.964038582833      1.017268917802      0.263342185187
  10239.645851837724      3.398209949494      1.158339271778      0.246476507837
  10239.670339075625      4.857849503678      1.474112524944      0.271383622995
```

In the strongest row the mean of xx, yy and zz is 3.77, so before any further broadening σ = 10239.5 eV × (3.77/4e+06) × 1237 Å³/(ħc = 1973.3 eV Å) = 0.606 Mb, as 1 Å² is 100 Mb. The table's scale differs from the bands' by a constant, and on theirs that row is at 10.70 eV.

With the PAW file's arbitrary constant, the hole changes the energy by (-1590.675) − (-1457.064) = -133.611 eV, and the lowest empty level is at 3.058 eV. So on the scale with that constant, which isn't the photon's energy, the transitions begin at -130.553 eV. This site stands for Ga1.

A hole in Ga2's 1s shell, on a 3×2×2 mesh. The settings with the hole are below, and then the last cycles without it and with it.

```
ENCUT = 450
LREAL = Auto
NBANDS = 257
ISMEAR = 0
SIGMA = 0.03
NELECT = 490.0
METAGGA = R2SCAN
ICORELEVEL = 2
CLNT = 2
CLN = 1
CLL = 0
CLZ = 1

       N       E                     dE             d eps       ncg     rms          rms(c)
DAV:   8    -0.145705396673E+04    0.83442E-04   -0.20699E-03  5450   0.143E-01    0.557E-02
DAV:   9    -0.145705404344E+04   -0.76708E-04   -0.47268E-04  4260   0.641E-02
   1 F= -.14570540E+04 E0= -.14570540E+04  d E =-.181195E-11
the core state eigenenergies are
  49-  1s -10287.6243  2s  -1276.0030  2p  -1113.7968  3s   -149.7062  3p    -99.6704

       N       E                     dE             d eps       ncg     rms          rms(c)
DAV:  14    -0.159094725351E+04    0.11714E-04   -0.85512E-04  4830   0.965E-02    0.391E-02
DAV:  15    -0.159094722858E+04    0.24927E-04   -0.86021E-05  2500   0.348E-02
   1 F= -.15909472E+04 E0= -.15909472E+04  d E =-.449695E-22
```

The transitions use 960 bands on a 3×3×3 mesh, and are amplified 4e+06 times. These are VASP's rows round the strongest, with the energy in eV on its own scale and ε₂ along xx, yy and zz, cut of the off-diagonal columns, which aren't used:

```
  10239.175718991202      0.037399890363      0.151796754765      0.374886911548
  10239.200199151554      0.093994534209      0.359959150915      0.705627509168
  10239.224679311903      0.467236139242      0.995063641123      1.504246124257
  10239.249159472252      1.602251023981      2.599251953380      3.265779883274
  10239.273639632604      3.643972108781      5.314150654091      6.199530120607
  10239.298119792953      5.611128630958      7.801149610536      9.042341085158
  10239.322599953302      6.043537611762      8.119184193361      9.623944684646
  10239.347080113652      4.784568387433      6.158508142985      7.469092124591
  10239.371560274003      2.961322869654      3.575775925882      4.304687376531
  10239.396040434352      1.474486579377      1.646381470813      1.869103766443
  10239.420520594702      0.564330111709      0.587490724502      0.605689802805
  10239.445000755053      0.152922524771      0.151529936895      0.141490650691
  10239.469480915403      0.027610244479      0.026724745012      0.025480503605
```

In the strongest row the mean of xx, yy and zz is 7.93, so before any further broadening σ = 10239.3 eV × (7.93/4e+06) × 1237 Å³/(ħc = 1973.3 eV Å) = 1.27 Mb, as 1 Å² is 100 Mb. The table's scale differs from the bands' by a constant, and on theirs that row is at 10.50 eV.

With the PAW file's arbitrary constant, the hole changes the energy by (-1590.947) − (-1457.054) = -133.893 eV, and the lowest empty level is at 3.377 eV. So on the scale with that constant, which isn't the photon's energy, the transitions begin at -130.516 eV. This site stands for Ga2, Ga4.

A hole in Ga3's 1s shell, on a 3×2×2 mesh. The settings with the hole are below, and then the last cycles without it and with it.

```
ENCUT = 450
LREAL = Auto
NBANDS = 257
ISMEAR = 0
SIGMA = 0.03
NELECT = 490.0
METAGGA = R2SCAN
ICORELEVEL = 2
CLNT = 2
CLN = 1
CLL = 0
CLZ = 1

       N       E                     dE             d eps       ncg     rms          rms(c)
DAV:   8    -0.145705740137E+04    0.42495E-04   -0.17534E-03  5600   0.128E-01    0.553E-02
DAV:   9    -0.145705747569E+04   -0.74321E-04   -0.55071E-04  4380   0.737E-02
   1 F= -.14570575E+04 E0= -.14570575E+04  d E =-.171658E-25
the core state eigenenergies are
  49-  1s -10288.0371  2s  -1276.4232  2p  -1114.2159  3s   -150.1480  3p   -100.1134

       N       E                     dE             d eps       ncg     rms          rms(c)
DAV:  12    -0.159051109880E+04    0.29517E-03   -0.11068E-03  5120   0.109E-01    0.716E-02
DAV:  13    -0.159051106868E+04    0.30118E-04   -0.67938E-04  4710   0.869E-02
   1 F= -.15905111E+04 E0= -.15905111E+04  d E =-.181775E-27
```

The transitions use 960 bands on a 3×3×3 mesh, and are amplified 4e+06 times. These are VASP's rows round the strongest, with the energy in eV on its own scale and ε₂ along xx, yy and zz, cut of the off-diagonal columns, which aren't used:

```
  10239.225046562264      0.271098987515      0.063173336195      0.084348366884
  10239.249538336315      0.975356304330      0.208676344343      0.115470580752
  10239.274030110366      2.558978505972      0.517837176922      0.114772113910
  10239.298521884419      5.148240547006      0.981554879113      0.099841526275
  10239.323013658470      8.356984419070      1.520513914509      0.090810759984
  10239.347505432521     11.099821428519      2.008086795494      0.084639248167
  10239.371997206572     11.884244589885      2.266994964840      0.072708279709
  10239.396488980625     10.238666791855      2.180170018610      0.055737889741
  10239.420980754676      7.311747156053      1.788007210758      0.040394412561
  10239.445472528727      4.428490095047      1.218359976783      0.029066438019
  10239.469964302780      2.208422979488      0.663812615744      0.024124330764
  10239.494456076831      0.918619898272      0.331477478363      0.037746904151
  10239.518947850882      0.554821517325      0.288897704259      0.079034070605
```

In the strongest row the mean of xx, yy and zz is 4.74, so before any further broadening σ = 10239.4 eV × (4.74/4e+06) × 1237 Å³/(ħc = 1973.3 eV Å) = 0.761 Mb, as 1 Å² is 100 Mb. The table's scale differs from the bands' by a constant, and on theirs that row is at 10.55 eV.

With the PAW file's arbitrary constant, the hole changes the energy by (-1590.511) − (-1457.057) = -133.454 eV, and the lowest empty level is at 3.038 eV. So on the scale with that constant, which isn't the photon's energy, the transitions begin at -130.415 eV. This site stands for Ga3.

A hole in Rh1's 1s shell, on a 3×2×2 mesh. The hole pulls an empty level down to the valence top or below it, and the gap, which is negative if an empty level of one spin lies under a filled one of the other, goes from 0.89 to 0.03 eV. Electrons flow into that level, and the charge may spread. The settings with the hole are below, and then the last cycles without it and with it.

```
ENCUT = 450
LREAL = Auto
NBANDS = 256
ISMEAR = 0
SIGMA = 0.03
NELECT = 488.0
METAGGA = R2SCAN
ICORELEVEL = 2
CLNT = 3
CLN = 1
CLL = 0
CLZ = 1

       N       E                     dE             d eps       ncg     rms          rms(c)
DAV:  23    -0.145640519009E+04    0.40761E-03   -0.66968E-04  4790   0.124E-01    0.790E-02
DAV:  24    -0.145640512741E+04    0.62680E-04   -0.44083E-04  4030   0.719E-02
   1 F= -.14564051E+04 E0= -.14564051E+04  d E =-.342079E-35
the core state eigenenergies are
  57-  1s -23132.1836  2s  -3370.3101  2p  -3025.5187  3s   -606.8084  3p   -492.1833
       3d   -308.7661

       N       E                     dE             d eps       ncg     rms          rms(c)
DAV:  29    -0.137641930948E+04    0.38806E-03   -0.43988E-04  3680   0.815E-02    0.198E-01
DAV:  30    -0.137641929580E+04    0.13679E-04   -0.25572E-04  3490   0.488E-02
   1 F= -.13764193E+04 E0= -.13764117E+04  d E =-.152895E-01
```

The transitions use 960 bands on a 3×3×3 mesh, and are amplified 2e+07 times. These are VASP's rows round the strongest, with the energy in eV on its own scale and ε₂ along xx, yy and zz, cut of the off-diagonal columns, which aren't used:

```
  23044.859403926668      0.252784137291      0.147384331283      0.176100392823
  23044.884784991631      0.311193926426      0.143663725481      0.182752203637
  23044.910166056594      0.319622734253      0.152834972297      0.188936925231
  23044.935547121557      0.288960473194      0.177721914997      0.191208263856
  23044.960928186520      0.290924849153      0.215261476041      0.197388733565
  23044.986309251482      0.352734043513      0.234987197144      0.208900025356
  23045.011690316445      0.403226855157      0.225638648526      0.211517241418
  23045.037071381408      0.382406838320      0.220148681967      0.201905654803
  23045.062452446371      0.322674016800      0.234964738908      0.185367548820
  23045.087833511330      0.265006567772      0.242481330545      0.160268349939
  23045.113214576293      0.216372956395      0.220349924206      0.129200368188
  23045.138595641256      0.196576139659      0.182744569896      0.105065574578
  23045.163976706219      0.225356013995      0.161085692293      0.098142960117
```

In the strongest row the mean of xx, yy and zz is 0.28, so before any further broadening σ = 23045.0 eV × (0.28/2e+07) × 1237 Å³/(ħc = 1973.3 eV Å) = 0.0202 Mb, as 1 Å² is 100 Mb. The table's scale differs from the bands' by a constant, and on theirs that row is at 13.48 eV.

With the PAW file's arbitrary constant, the hole changes the energy by (-1376.412) − (-1456.405) = 79.993 eV, and the lowest empty level is at 2.299 eV. So on the scale with that constant, which isn't the photon's energy, the transitions begin at 82.293 eV. This site stands for Rh1.

A hole in Rh2's 1s shell, on a 3×2×2 mesh. The hole pulls an empty level down to the valence top or below it, and the gap, which is negative if an empty level of one spin lies under a filled one of the other, goes from 0.89 to 0.05 eV. Electrons flow into that level, and the charge may spread. The settings with the hole are below, and then the last cycles without it and with it.

```
ENCUT = 450
LREAL = Auto
NBANDS = 256
ISMEAR = 0
SIGMA = 0.03
NELECT = 488.0
METAGGA = R2SCAN
ICORELEVEL = 2
CLNT = 3
CLN = 1
CLL = 0
CLZ = 1

       N       E                     dE             d eps       ncg     rms          rms(c)
DAV:  20    -0.145640076881E+04    0.39934E-03   -0.58212E-04  4510   0.991E-02    0.968E-02
DAV:  21    -0.145640072217E+04    0.46640E-04   -0.18652E-04  2990   0.425E-02
   1 F= -.14564007E+04 E0= -.14564007E+04  d E =-.349251E-44
the core state eigenenergies are
  57-  1s -23131.9977  2s  -3370.1132  2p  -3025.3224  3s   -606.6116  3p   -491.9864
       3d   -308.5686

       N       E                     dE             d eps       ncg     rms          rms(c)
DAV:  33    -0.137653262337E+04   -0.83488E-04   -0.26682E-05  2320   0.196E-02    0.677E-01
DAV:  34    -0.137653262419E+04   -0.81216E-06   -0.91204E-06  2320   0.136E-02
   1 F= -.13765326E+04 E0= -.13765250E+04  d E =-.151957E-01
```

The transitions use 960 bands on a 3×3×3 mesh, and are amplified 2e+07 times. These are VASP's rows round the strongest, with the energy in eV on its own scale and ε₂ along xx, yy and zz, cut of the off-diagonal columns, which aren't used:

```
  23041.651262356168      0.013824197506      0.013783821731      0.010389923635
  23041.676643310017      0.024677861315      0.013766982931      0.010921915900
  23041.702024263861      0.072674752858      0.021598502867      0.020188599815
  23041.727405217709      0.215873832317      0.053512115925      0.051049830176
  23041.752786171553      0.496852190202      0.117653859926      0.109361145434
  23041.778167125398      0.833755439308      0.185702526744      0.168018800407
  23041.803548079246      1.023000782791      0.208215494329      0.183437888395
  23041.828929033090      0.910340436857      0.173094808566      0.147480781357
  23041.854309986938      0.570021430607      0.125744471079      0.093711102467
  23041.879690940783      0.248013537579      0.117414138230      0.058269951567
  23041.905071894631      0.089422559082      0.138173639851      0.046576347275
  23041.930452848475      0.053691399574      0.139365318355      0.040330479400
  23041.955833802323      0.055559409299      0.121378627668      0.033981130222
```

In the strongest row the mean of xx, yy and zz is 0.472, so before any further broadening σ = 23041.8 eV × (0.472/2e+07) × 1237 Å³/(ħc = 1973.3 eV Å) = 0.0341 Mb, as 1 Å² is 100 Mb. The table's scale differs from the bands' by a constant, and on theirs that row is at 10.27 eV.

With the PAW file's arbitrary constant, the hole changes the energy by (-1376.525) − (-1456.401) = 79.876 eV, and the lowest empty level is at 2.383 eV. So on the scale with that constant, which isn't the photon's energy, the transitions begin at 82.259 eV. This site stands for Rh2.

### TlGaF4, a competing phase

Within 0.02 Å its space group is C2/c, and its cell of 12 atoms has these vectors in Å, which fix x, y and z: a₁ = (0.0000, 5.1796, 0.0000); a₂ = (-1.9795, 0.0000, 4.8152); a₃ = (6.8122, -2.5898, -0.0253). Each atom's number in VASP's tables for this cell (a supercell has its own), its site and its fractional coordinates are:

(This output is printed above, under “Core-level photoemission of Tl2GaRhF6, polymorph S1”.)

(This table is printed above, under “Core-level photoemission of Tl2GaRhF6, polymorph S1”.)

Its holes are made in a supercell of 60 atoms, in which a hole's images lie at least 10.3 Å away. The electron leaves the cell, whose charge a uniform background cancels.

With this electronic permittivity, from r²SCAN for independent particles, the images' energy is 0.782 eV.

(This output is printed above, under “Core-level photoemission of Tl2GaRhF6, polymorph S1”.)

A hole in F1's 1s shell, on a 2×2×2 mesh. The settings with the hole are below, and then the last cycles without it and with it.

(This output is printed above, under “Core-level photoemission of Tl2GaRhF6, polymorph S1”.)

The transitions use 656 bands on a 3×3×3 mesh, and are amplified 20000 times. These are VASP's rows round the strongest, with the energy in eV on its own scale and ε₂ along xx, yy and zz, cut of the off-diagonal columns, which aren't used:

```
    673.420213854103      0.465511915808      0.585511601160      1.055538898893
    673.443128808759      0.455310187171      0.680840270595      1.125717133005
    673.466043763416      0.413955672310      0.758537544938      1.219111098445
    673.488958718073      0.386373209765      0.911532678360      1.331333597617
    673.511873672729      0.409707524804      1.133843036366      1.398393005230
    673.534788627386      0.476385429490      1.301219104090      1.375157695744
    673.557703582042      0.539274337067      1.336304741106      1.290605626812
    673.580618536699      0.534838671416      1.233978166644      1.144872653040
    673.603533491356      0.440426427256      1.009583747182      0.904414471762
    673.626448446012      0.314982359094      0.744017502908      0.637563929504
    673.649363400669      0.224230383390      0.535266613145      0.443107731428
    673.672278355325      0.171029640304      0.408904614761      0.318503477452
    673.695193309982      0.129953754318      0.339193727335      0.222806476726
```

In the strongest row the mean of xx, yy and zz is 1.06, so before any further broadening σ = 673.6 eV × (1.06/20000) × 848 Å³/(ħc = 1973.3 eV Å) = 1.53 Mb, as 1 Å² is 100 Mb. The table's scale differs from the bands' by a constant, and on theirs that row is at 10.17 eV.

With the PAW file's arbitrary constant, the hole changes the energy by (-1109.380) − (-931.682) = -177.698 eV, and the lowest empty level is at 3.862 eV. So on the scale with that constant, which isn't the photon's energy, the transitions begin at -173.835 eV. This site stands for F1.

A hole in F2's 1s shell, on a 2×2×2 mesh. The settings with the hole are below, and then the last cycles without it and with it.

(This output is printed above, under “Core-level photoemission of Tl2GaRhF6, polymorph S1”.)

The transitions use 656 bands on a 3×3×3 mesh, and are amplified 20000 times. These are VASP's rows round the strongest, with the energy in eV on its own scale and ε₂ along xx, yy and zz, cut of the off-diagonal columns, which aren't used:

```
    673.829628632314      0.394509205799      0.855631822142      0.892512881594
    673.852763600270      0.395606976307      0.932058642041      0.882582672385
    673.875898568227      0.354820978723      0.843266023758      0.784189798656
    673.899033536184      0.359657610989      0.804400714968      0.829165010160
    673.922168504141      0.488907848280      1.031739953186      1.178829696425
    673.945303472098      0.659127469427      1.389880228521      1.643480272050
    673.968438440054      0.680468958015      1.509862049079      1.801720474292
    673.991573408011      0.518390437548      1.261433292285      1.540765823124
    674.014708375968      0.338178402045      0.893022398551      1.197940023072
    674.037843343925      0.257992661325      0.666523474612      1.025039119262
    674.060978311882      0.246606427358      0.596447544077      0.907784900462
    674.084113279838      0.262899614091      0.614446794534      0.738357590494
    674.107248247795      0.334227743170      0.726035379643      0.654791571035
```

In the strongest row the mean of xx, yy and zz is 1.33, so before any further broadening σ = 674.0 eV × (1.33/20000) × 848 Å³/(ħc = 1973.3 eV Å) = 1.93 Mb, as 1 Å² is 100 Mb. The table's scale differs from the bands' by a constant, and on theirs that row is at 10.59 eV.

With the PAW file's arbitrary constant, the hole changes the energy by (-1108.396) − (-931.673) = -176.723 eV, and the lowest empty level is at 3.835 eV. So on the scale with that constant, which isn't the photon's energy, the transitions begin at -172.888 eV. This site stands for F2.

A hole in Ga1's 1s shell, on a 2×2×2 mesh. The settings with the hole are below, and then the last cycles without it and with it.

```
ENCUT = 450
LREAL = Auto
NBANDS = 184
ISMEAR = 0
SIGMA = 0.03
NELECT = 350.0
METAGGA = R2SCAN
ICORELEVEL = 2
CLNT = 2
CLN = 1
CLL = 0
CLZ = 1

       N       E                     dE             d eps       ncg     rms          rms(c)
DAV:   8    -0.931506115278E+03   -0.15579E-04   -0.19686E-03  3432   0.139E-01    0.176E-02
DAV:   9    -0.931506120734E+03   -0.54553E-05   -0.69214E-05  1736   0.450E-02
   1 F= -.93150612E+03 E0= -.93150612E+03  d E =-.142387E-25
the core state eigenenergies are
  41-  1s -10288.5777  2s  -1276.9477  2p  -1114.7419  3s   -150.6665  3p   -100.6310

       N       E                     dE             d eps       ncg     rms          rms(c)
DAV:  11    -0.106430786669E+04   -0.30342E-04   -0.18120E-03  3096   0.140E-01    0.641E-02
DAV:  12    -0.106430781153E+04    0.55166E-04   -0.44342E-04  3016   0.857E-02
   1 F= -.10643078E+04 E0= -.10643078E+04  d E =-.545061E-21
```

The transitions use 656 bands on a 3×3×3 mesh, and are amplified 4e+06 times. These are VASP's rows round the strongest, with the energy in eV on its own scale and ε₂ along xx, yy and zz, cut of the off-diagonal columns, which aren't used:

```
  10238.678523677288      1.634929043507      0.059490806680      0.414168126266
  10238.703028634876      3.628611623453      0.032586982400      0.662234704148
  10238.727533592464      7.374937240086      0.031051497368      1.127546614690
  10238.752038550052     11.335746998856      0.044393890007      1.609589007905
  10238.776543507640     13.492760971800      0.055177887333      1.862515870566
  10238.801048465228     14.081906692508      0.052160541650      1.952646448384
  10238.825553422816     14.360677772209      0.039426311306      2.032057973223
  10238.850058380403     14.135420577982      0.029647864434      2.052345138247
  10238.874563337991     12.686425457360      0.030705030445      1.913932620679
  10238.899068295579     10.221573662255      0.039429956121      1.608875039512
  10238.923573253167      7.291741798416      0.044437076026      1.181831569446
  10238.948078210755      4.512643431467      0.040024031613      0.740914850207
  10238.972583168341      2.540173028326      0.034864138805      0.413747628307
```

In the strongest row the mean of xx, yy and zz is 5.48, so before any further broadening σ = 10238.8 eV × (5.48/4e+06) × 848 Å³/(ħc = 1973.3 eV Å) = 0.603 Mb, as 1 Å² is 100 Mb. The table's scale differs from the bands' by a constant, and on theirs that row is at 10.00 eV.

With the PAW file's arbitrary constant, the hole changes the energy by (-1064.308) − (-931.506) = -132.802 eV, and the lowest empty level is at 2.643 eV. So on the scale with that constant, which isn't the photon's energy, the transitions begin at -130.158 eV. This site stands for Ga1.

### Tl3RhF6, a competing phase

Within 0.02 Å its space group is C2/m, and its cell of 10 atoms has these vectors in Å, which fix x, y and z: a₁ = (0.0000, -5.9180, 0.0000); a₂ = (-5.1826, 2.9590, 0.0019); a₃ = (-1.7308, 2.9590, -5.7765). Each atom's number in VASP's tables for this cell (a supercell has its own), its site and its fractional coordinates are:

(This output is printed above, under “Core-level photoemission of Tl2GaRhF6, polymorph S1”.)

(This table is printed above, under “Core-level photoemission of Tl2GaRhF6, polymorph S1”.)

Its holes are made in a supercell of 40 atoms, in which a hole's images lie at least 9.0 Å away. The electron leaves the cell, whose charge a uniform background cancels.

With this electronic permittivity, from r²SCAN for independent particles, the images' energy is 0.622 eV.

(This output is printed above, under “Core-level photoemission of Tl2GaRhF6, polymorph S1”.)

A hole in F1's 1s shell, on a 2×2×2 mesh. The settings with the hole are below, and then the last cycles without it and with it.

(This output is printed above, under “Core-level photoemission of Tl2GaRhF6, polymorph S1”.)

The transitions use 528 bands on a 3×3×3 mesh, and are amplified 20000 times. These are VASP's rows round the strongest, with the energy in eV on its own scale and ε₂ along xx, yy and zz, cut of the off-diagonal columns, which aren't used:

```
    665.728135888596      0.007567677958      0.010446127097      0.002867444082
    665.750699445070      0.053112541738      0.073247274804      0.020082913833
    665.773263001543      0.252200242594      0.347536556253      0.095171475941
    665.795826558016      0.814672043678      1.121946596506      0.306843293439
    665.818390114490      1.806375134160      2.486628105180      0.679163517789
    665.840953670963      2.791649590142      3.842225352196      1.048599791665
    665.863517227437      3.094738558824      4.263254186072      1.168194074330
    665.886080783910      2.629747159319      3.649561630672      1.029664862395
    665.908644340383      2.026329877722      2.898663821624      0.905372918987
    665.931207896857      1.817934560876      2.744743712694      0.991859229118
    665.953771453330      1.873321642123      2.933849437285      1.150186811855
    665.976335009803      1.733937665351      2.748705091840      1.104751191624
    665.998898566277      1.256382231201      1.994262323212      0.804823525497
```

In the strongest row the mean of xx, yy and zz is 2.84, so before any further broadening σ = 665.9 eV × (2.84/20000) × 709 Å³/(ħc = 1973.3 eV Å) = 3.4 Mb, as 1 Å² is 100 Mb. The table's scale differs from the bands' by a constant, and on theirs that row is at 2.48 eV.

With the PAW file's arbitrary constant, the hole changes the energy by (-1067.010) − (-888.521) = -178.489 eV, and the lowest empty level is at 2.458 eV. So on the scale with that constant, which isn't the photon's energy, the transitions begin at -176.031 eV. This site stands for F1.

A hole in F2's 1s shell, on a 2×2×2 mesh. The settings with the hole are below, and then the last cycles without it and with it.

(This output is printed above, under “Core-level photoemission of Tl2GaRhF6, polymorph S1”.)

The transitions use 528 bands on a 3×3×3 mesh, and are amplified 20000 times. These are VASP's rows round the strongest, with the energy in eV on its own scale and ε₂ along xx, yy and zz, cut of the off-diagonal columns, which aren't used:

```
    665.896686156093      0.011722009359      0.000006393027      0.027012104657
    665.919186814972      0.075818245031      0.000048111591      0.173911860841
    665.941687473852      0.342390532685      0.000246157420      0.781934621989
    665.964188132732      1.083803734069      0.000860476178      2.465357626142
    665.986688791612      2.413825104480      0.002065787540      5.471919172634
    666.009189450492      3.798703660206      0.003422156303      8.585046136676
    666.031690109372      4.248567903519      0.003924686910      9.572307930630
    666.054190768252      3.406349726957      0.003119245634      7.645851383818
    666.076691427132      1.982350817540      0.001715443308      4.426107153864
    666.099192086011      0.849663415449      0.000650403205      1.883284603852
    666.121692744891      0.271122271098      0.000169156551      0.595591487524
    666.144193403771      0.064358536708      0.000030015765      0.140077969583
    666.166694062651      0.011198788035      0.000003615519      0.024178624299
```

In the strongest row the mean of xx, yy and zz is 4.61, so before any further broadening σ = 666.0 eV × (4.61/20000) × 709 Å³/(ħc = 1973.3 eV Å) = 5.51 Mb, as 1 Å² is 100 Mb. The table's scale differs from the bands' by a constant, and on theirs that row is at 2.65 eV.

With the PAW file's arbitrary constant, the hole changes the energy by (-1067.297) − (-888.519) = -178.778 eV, and the lowest empty level is at 2.616 eV. So on the scale with that constant, which isn't the photon's energy, the transitions begin at -176.162 eV. This site stands for F2.

A hole in Rh1's 1s shell, on a 2×2×2 mesh. The hole pulls an empty level down to the valence top or below it, and the gap, which is negative if an empty level of one spin lies under a filled one of the other, goes from 2.18 to 0.00 eV. Electrons flow into that level, and the charge may spread. The settings with the hole are below, and then the last cycles without it and with it.

```
ENCUT = 450
LREAL = Auto
NBANDS = 132
ISMEAR = 0
SIGMA = 0.03
NELECT = 248.0
METAGGA = R2SCAN
ICORELEVEL = 2
CLNT = 2
CLN = 1
CLL = 0
CLZ = 1

       N       E                     dE             d eps       ncg     rms          rms(c)
DAV:  35    -0.887762475681E+03    0.33533E-04   -0.45740E-04  1992   0.860E-02    0.845E-02
DAV:  36    -0.887762476504E+03   -0.82281E-06   -0.29805E-05  1000   0.397E-02
   1 F= -.88776248E+03 E0= -.88776248E+03  d E =-.789251E-32
the core state eigenenergies are
  25-  1s -23133.6561  2s  -3371.8996  2p  -3027.1006  3s   -608.4120  3p   -493.7874
       3d   -310.3745

       N       E                     dE             d eps       ncg     rms          rms(c)
DAV:  37    -0.805348748974E+03    0.17099E-03   -0.53087E-04  1712   0.956E-02    0.774E-01
DAV:  38    -0.805348748372E+03    0.60234E-06   -0.30251E-04  1856   0.894E-02
   1 F= -.80534875E+03 E0= -.80534572E+03  d E =-.605116E-02
```

The transitions use 528 bands on a 3×3×3 mesh, and are amplified 2e+07 times. These are VASP's rows round the strongest, with the energy in eV on its own scale and ε₂ along xx, yy and zz, cut of the off-diagonal columns, which aren't used:

```
  23049.961899866455      0.368813015736      0.423319698468      0.362563105288
  23049.987299546254      0.432399961050      0.252493875572      0.291165122466
  23050.012699226052      0.516307518469      0.140406567393      0.366234724438
  23050.038098905850      0.580845404790      0.104481982193      0.658004223529
  23050.063498585649      0.731715182105      0.125328655631      1.150375401814
  23050.088898265447      0.933982284846      0.188518393531      1.567683397687
  23050.114297945245      0.997139016799      0.280491225499      1.552734952084
  23050.139697625043      0.875696167911      0.377946319194      1.154181053791
  23050.165097304842      0.691725727727      0.442005684154      0.764121195116
  23050.190496984644      0.562926498072      0.455768858038      0.564458297829
  23050.215896664442      0.497082417346      0.460260697063      0.445330977251
  23050.241296344240      0.438892176464      0.459747391191      0.350526111789
  23050.266696024039      0.441567938107      0.401193306248      0.370410011241
```

In the strongest row the mean of xx, yy and zz is 0.943, so before any further broadening σ = 23050.1 eV × (0.943/2e+07) × 709 Å³/(ħc = 1973.3 eV Å) = 0.0391 Mb, as 1 Å² is 100 Mb. The table's scale differs from the bands' by a constant, and on theirs that row is at 18.58 eV.

With the PAW file's arbitrary constant, the hole changes the energy by (-805.346) − (-887.762) = 82.417 eV, and the lowest empty level is at 1.488 eV. So on the scale with that constant, which isn't the photon's energy, the transitions begin at 83.905 eV. This site stands for Rh1.

### Rh, a competing phase

Within 0.02 Å its space group is Fm-3m, and its cell of 1 atom has these vectors in Å, which fix x, y and z: a₁ = (0.0000, 1.8945, 1.8945); a₂ = (1.8945, 0.0000, 1.8945); a₃ = (1.8945, 1.8945, 0.0000). Each atom's number in VASP's tables for this cell (a supercell has its own), its site and its fractional coordinates are:

```
  1 Rh1   0.00000 0.00000 0.00000
```

| Site | Atoms in the cell | Neighbours (within 1.2 times either atom's nearest, as they are or scaled by covalent radii, with no atom but hydrogen between; a cation among anions lists only those) |
| --- | --- | --- |
| Rh1 | 1 | 12 Rh at 2.68 Å |

Its holes are made in a supercell of 27 atoms, in which a hole's images lie at least 8.0 Å away. It has no gap, so the electron stays in the cell, at the Fermi level.

A hole in Rh1's 1s shell, on a 5×5×5 mesh. The settings with the hole are below, and then the last cycles without it and with it.

```
ENCUT = 450
LREAL = Auto
NBANDS = 159
ISMEAR = 0
SIGMA = 0.1
NELECT = 252.0
METAGGA = R2SCAN
ICORELEVEL = 2
CLNT = 1
CLN = 1
CLL = 0
CLZ = 1

       N       E                     dE             d eps       ncg     rms          rms(c)
DAV:   4    -0.651423303342E+03   -0.29853E-03   -0.22010E-03  4272   0.197E-02    0.902E-03
DAV:   5    -0.651423313185E+03   -0.98431E-05   -0.97775E-05  4591   0.159E-02
   1 F= -.65142331E+03 E0= -.65134656E+03  d E =-.153500E+00
the core state eigenenergies are
   1-  1s -23123.8929  2s  -3362.1309  2p  -3017.3356  3s   -598.5936  3p   -483.9698
       3d   -300.5621

       N       E                     dE             d eps       ncg     rms          rms(c)
DAV:  44    -0.568767611554E+03    0.77986E-04   -0.65747E-04  6384   0.746E-02    0.566E-02
DAV:  45    -0.568767632066E+03   -0.20512E-04   -0.67003E-05  4631   0.225E-02
   1 F= -.56876763E+03 E0= -.56868093E+03  d E =-.173411E+00
```

The transitions use 336 bands on a 6×6×6 mesh, and are amplified 2e+07 times. These are VASP's rows round the strongest, with the energy in eV on its own scale and ε₂ along xx, yy and zz, cut of the off-diagonal columns, which aren't used:

```
  23059.381345470600      0.546332170199      0.546332170199      0.546332170199
  23059.406675829840      0.517584920314      0.517584920314      0.517584920314
  23059.432006189076      0.546679026764      0.546679026764      0.546679026764
  23059.457336548316      0.688925225938      0.688925225938      0.688925225938
  23059.482666907556      0.910975523898      0.910975523898      0.910975523898
  23059.507997266792      1.113690639140      1.113690639140      1.113690639140
  23059.533327626032      1.185591258028      1.185591258028      1.185591258028
  23059.558657985268      1.120374628209      1.120374628209      1.120374628209
  23059.583988344508      0.999706263532      0.999706263532      0.999706263532
  23059.609318703748      0.855138024201      0.855138024201      0.855138024201
  23059.634649062984      0.706835431308      0.706835431308      0.706835431308
  23059.659979422224      0.597616413469      0.597616413469      0.597616413469
  23059.685309781460      0.534680734991      0.534680734991      0.534680734991
```

In the strongest row the mean of xx, yy and zz is 1.19, so before any further broadening σ = 23059.5 eV × (1.19/2e+07) × 367 Å³/(ħc = 1973.3 eV Å) = 0.0254 Mb, as 1 Å² is 100 Mb. The table's scale differs from the bands' by a constant, and on theirs that row is at 28.00 eV.

With the PAW file's arbitrary constant, the hole changes the energy by (-568.681) − (-651.347) = 82.666 eV, and the lowest empty level is at 11.707 eV, with the Fermi level at 11.715. So on the scale with that constant, which isn't the photon's energy, the transitions begin at 82.657 eV. This site stands for Rh1.

### The spectra

Each is the mean over directions and sites, broadened by a Gaussian of 0.7 eV and a Lorentzian of 0.4 eV. Energies are counted from where the reference's curve first reaches half its greatest height. Two crystals' maxima need not be the same features. So the reference's whole curve is moved, in steps of 0.01 eV up to 4 either way, and scaled, until it fits the other best by least squares, leaving out the last 4 eV. The misfit is the root mean square of what is left, as a share of the curve's own, and the shift is given only where that is under 15%. Transitions are kept up to 20 eV above the lowest empty level, or until bands run out, so an edge with weak low states ends soon after its main peak. A charged cell's images would raise a tightly bound final state by their energy and lower a free one by as much, so they aren't corrected for. The error bar is the largest of the difference between two crystals' image energies, the fit's own uncertainty, taken as half the range of shifts whose misfit is within a tenth of the best, and the spectra's step of 0.05 eV. Tl's edge in Tl2GaRhF6 wasn't calculated. In S1 these sites' edges stand in for their element's other sites: F2, F3, F4, F6, F8, F9, F10 and F11 (of 12 sites); Ga1, Ga2 and Ga3 (of 4 sites). A hole on Rh closes or all but closes the gap in Tl2GaRhF6, Tl3RhF6, so its charge may spread there.

#### F

The curves' zero, the half height of TlGaF4's, lies at -172.75 eV on the scale with the file's constant. The cross-sections are in Mb per atom.

| Energy (eV) | Tl2GaRhF6 (S1) | TlGaF4 | Tl3RhF6 |
| --- | --- | --- | --- |
| -6.40 | 0.000864 | 0 | 0.0044 |
| -6.15 | 0.00111 | 0 | 0.00535 |
| -5.90 | 0.00141 | 0 | 0.0065 |
| -5.65 | 0.00179 | 0.00095 | 0.00801 |
| -5.40 | 0.00225 | 0.00125 | 0.0101 |
| -5.15 | 0.00279 | 0.00164 | 0.013 |
| -4.90 | 0.00344 | 0.0021 | 0.0177 |
| -4.65 | 0.00421 | 0.00263 | 0.0255 |
| -4.40 | 0.00512 | 0.0032 | 0.0408 |
| -4.15 | 0.00621 | 0.00384 | 0.0761 |
| -3.90 | 0.00762 | 0.00455 | 0.159 |
| -3.65 | 0.00967 | 0.00539 | 0.305 |
| -3.40 | 0.013 | 0.00641 | 0.444 |
| -3.15 | 0.0189 | 0.0077 | 0.45 |
| -2.90 | 0.0293 | 0.00929 | 0.318 |
| -2.65 | 0.0462 | 0.0113 | 0.176 |
| -2.40 | 0.0721 | 0.0142 | 0.101 |
| -2.15 | 0.106 | 0.0187 | 0.083 |
| -1.90 | 0.139 | 0.0271 | 0.0928 |
| -1.65 | 0.158 | 0.0448 | 0.115 |
| -1.40 | 0.17 | 0.079 | 0.146 |
| -1.15 | 0.186 | 0.128 | 0.187 |
| -0.90 | 0.212 | 0.175 | 0.23 |
| -0.65 | 0.248 | 0.214 | 0.262 |
| -0.40 | 0.293 | 0.258 | 0.277 |
| -0.15 | 0.342 | 0.315 | 0.275 |
| +0.10 | 0.389 | 0.377 | 0.266 |
| +0.35 | 0.429 | 0.432 | 0.266 |
| +0.60 | 0.458 | 0.473 | 0.276 |
| +0.85 | 0.476 | 0.498 | 0.287 |
| +1.10 | 0.476 | 0.503 | 0.286 |
| +1.35 | 0.454 | 0.489 | 0.267 |
| +1.60 | 0.414 | 0.465 | 0.233 |
| +1.85 | 0.373 | 0.442 | 0.195 |
| +2.10 | 0.34 | 0.426 | 0.166 |
| +2.35 | 0.315 | 0.415 | 0.157 |
| +2.60 | 0.292 | 0.394 | 0.171 |
| +2.85 | 0.27 | 0.354 | 0.199 |
| +3.10 | 0.252 | 0.297 | 0.221 |
| +3.35 | 0.238 | 0.239 | 0.221 |
| +3.60 | 0.228 | 0.195 | 0.197 |
| +3.85 | 0.223 | 0.17 | 0.158 |
| +4.10 | 0.224 | 0.166 | 0.125 |
| +4.35 | 0.233 | 0.18 | 0.114 |
| +4.60 | 0.252 | 0.216 | 0.147 |
| +4.85 | 0.284 | 0.271 | 0.232 |
| +5.10 | 0.331 | 0.327 | 0.346 |
| +5.35 | 0.39 | 0.368 | 0.426 |
| +5.60 | 0.451 | 0.414 | 0.435 |
| +5.85 | 0.503 | 0.483 | 0.406 |
| +6.10 | 0.537 | 0.549 | 0.379 |
| +6.35 | 0.552 | 0.602 | 0.364 |
| +6.60 | 0.556 | 0.653 | 0.357 |
| +6.85 | 0.553 | 0.696 | 0.355 |
| +7.10 | 0.542 | 0.702 | 0.356 |
| +7.35 | 0.522 | 0.662 | 0.354 |
| +7.60 | 0.498 | 0.605 | 0.351 |
| +7.85 | 0.472 | 0.56 | 0.35 |
| +8.10 | 0.443 | 0.536 | 0.351 |
| +8.35 | 0.414 | 0.519 | 0.35 |
| +8.60 | 0.386 | 0.495 | 0.346 |
| +8.85 | 0.359 | 0.46 | 0.333 |
| +9.10 | 0.334 | 0.414 | 0.311 |
| +9.35 | 0.312 | 0.366 | 0.288 |
| +9.60 | 0.293 | 0.324 | 0.271 |
| +9.85 | 0.28 | 0.295 | 0.263 |
| +10.10 | 0.273 | 0.279 | 0.262 |
| +10.35 | 0.272 | 0.279 | 0.261 |
| +10.60 | 0.273 | 0.292 | 0.258 |
| +10.85 | 0.275 | 0.311 | 0.254 |
| +11.10 | 0.275 | 0.325 | 0.259 |
| +11.35 | 0.276 | 0.333 | 0.276 |
| +11.60 | 0.278 | 0.334 | 0.295 |
| +11.85 | 0.283 | 0.329 | 0.304 |
| +12.10 | 0.287 | 0.318 | 0.303 |
| +12.35 | 0.286 | 0.311 | 0.302 |
| +12.60 | 0.281 | 0.311 | 0.306 |
| +12.85 | 0.275 | 0.315 | 0.314 |
| +13.10 | 0.268 | 0.313 | 0.32 |
| +13.35 | 0.264 | 0.303 | 0.322 |
| +13.60 | 0.264 | 0.292 | 0.324 |
| +13.85 | 0.266 | 0.285 | 0.328 |
| +14.10 | 0.264 | 0.279 | 0.331 |
| +14.35 | 0.26 | 0.274 | 0.333 |
| +14.60 | 0.257 | 0.274 | 0.339 |
| +14.85 | 0.255 | 0.278 | 0.351 |
| +15.10 | 0.254 | 0.279 | 0.357 |
| +15.35 | 0.255 | 0.273 | 0.355 |
| +15.60 | 0.259 | 0.262 |  |
| +15.85 | 0.264 | 0.256 |  |
| +16.10 |  | 0.257 |  |
| +16.35 |  | 0.259 |  |
| +16.60 |  | 0.258 |  |
| +16.85 |  | 0.251 |  |
| +17.10 |  | 0.241 |  |
| +17.35 |  | 0.23 |  |
| +17.60 |  | 0.221 |  |

#### Ga

The curves' zero, the half height of TlGaF4's, lies at -125.04 eV on the scale with the file's constant. The cross-sections are in Mb per atom.

| Energy (eV) | Tl2GaRhF6 (S1) | TlGaF4 |
| --- | --- | --- |
| -8.50 | 0 | 0 |
| -8.25 | 0 | 0 |
| -8.00 | 0 | 0 |
| -7.75 | 0 | 0 |
| -7.50 | 0 | 0 |
| -7.25 | 0 | 0 |
| -7.00 | 0 | 0 |
| -6.75 | 0 | 0 |
| -6.50 | 0.000236 | 0 |
| -6.25 | 0.000335 | 0.000234 |
| -6.00 | 0.000521 | 0.000303 |
| -5.75 | 0.000856 | 0.000391 |
| -5.50 | 0.00133 | 0.000506 |
| -5.25 | 0.00187 | 0.000636 |
| -5.00 | 0.00253 | 0.000804 |
| -4.75 | 0.00326 | 0.00108 |
| -4.50 | 0.00387 | 0.00139 |
| -4.25 | 0.0043 | 0.0017 |
| -4.00 | 0.00478 | 0.0021 |
| -3.75 | 0.00579 | 0.00279 |
| -3.50 | 0.00719 | 0.00405 |
| -3.25 | 0.00883 | 0.00608 |
| -3.00 | 0.0106 | 0.0091 |
| -2.75 | 0.0123 | 0.0128 |
| -2.50 | 0.0137 | 0.017 |
| -2.25 | 0.0148 | 0.0214 |
| -2.00 | 0.016 | 0.0256 |
| -1.75 | 0.0177 | 0.0292 |
| -1.50 | 0.0202 | 0.0335 |
| -1.25 | 0.024 | 0.0399 |
| -1.00 | 0.0302 | 0.0483 |
| -0.75 | 0.0399 | 0.0591 |
| -0.50 | 0.0541 | 0.0723 |
| -0.25 | 0.0741 | 0.0871 |
| +0.00 | 0.102 | 0.103 |
| +0.25 | 0.138 | 0.122 |
| +0.50 | 0.18 | 0.145 |
| +0.75 | 0.216 | 0.175 |
| +1.00 | 0.23 | 0.199 |
| +1.25 | 0.222 | 0.198 |
| +1.50 | 0.203 | 0.172 |
| +1.75 | 0.177 | 0.151 |
| +2.00 | 0.15 | 0.151 |
| +2.25 | 0.122 | 0.149 |
| +2.50 | 0.0956 | 0.121 |
| +2.75 | 0.074 | 0.0818 |
| +3.00 | 0.061 | 0.0551 |
| +3.25 | 0.055 | 0.0428 |
| +3.50 | 0.0523 | 0.039 |
| +3.75 | 0.0508 | 0.0413 |
| +4.00 | 0.0494 | 0.0482 |
| +4.25 | 0.0473 | 0.0559 |
| +4.50 | 0.0443 | 0.0595 |
| +4.75 | 0.041 | 0.0573 |
| +5.00 | 0.0383 | 0.0521 |
| +5.25 | 0.0362 | 0.0461 |
| +5.50 | 0.0339 | 0.0405 |
| +5.75 | 0.031 | 0.0363 |
| +6.00 | 0.0277 | 0.033 |
| +6.25 | 0.0249 | 0.0294 |
| +6.50 | 0.023 | 0.0253 |
| +6.75 | 0.0216 | 0.0214 |
| +7.00 | 0.0205 | 0.0185 |
| +7.25 | 0.0198 | 0.0166 |
| +7.50 | 0.0195 | 0.0163 |
| +7.75 | 0.0193 | 0.0181 |
| +8.00 | 0.0192 | 0.0216 |
| +8.25 | 0.0189 | 0.025 |
| +8.50 | 0.0188 | 0.0269 |
| +8.75 | 0.0191 | 0.0272 |
| +9.00 | 0.0197 | 0.0275 |
| +9.25 | 0.0203 | 0.0284 |
| +9.50 | 0.0208 | 0.029 |
| +9.75 | 0.0211 | 0.0292 |
| +10.00 | 0.0214 | 0.0296 |
| +10.25 | 0.0218 | 0.0305 |
| +10.50 | 0.0224 | 0.0307 |
| +10.75 | 0.0228 | 0.0299 |
| +11.00 | 0.0233 | 0.0289 |
| +11.25 | 0.0237 | 0.0292 |
| +11.50 | 0.0239 | 0.0318 |
| +11.75 | 0.0239 | 0.0357 |
| +12.00 | 0.0238 | 0.0385 |
| +12.25 | 0.0242 | 0.0376 |
| +12.50 | 0.0251 | 0.0332 |
| +12.75 | 0.0267 | 0.0277 |
| +13.00 | 0.0282 | 0.023 |
| +13.25 | 0.029 | 0.0194 |
| +13.50 |  | 0.0167 |
| +13.75 |  | 0.0143 |

#### Rh

The curves' zero, the half height of Tl3RhF6's, lies at 96.65 eV on the scale with the file's constant. The cross-sections are in Mb per atom.

| Energy (eV) | Tl2GaRhF6 (S1) | Tl3RhF6 | Rh |
| --- | --- | --- | --- |
| -17.40 | 0.0000222 | 0 | 0.0000204 |
| -17.15 | 0.0000276 | 0 | 0.0000252 |
| -16.90 | 0.0000341 | 0 | 0.0000301 |
| -16.65 | 0.000042 | 0 | 0.0000365 |
| -16.40 | 0.0000519 | 0 | 0.0000441 |
| -16.15 | 0.0000647 | 0 | 0.0000547 |
| -15.90 | 0.0000829 | 0 | 0.0000677 |
| -15.65 | 0.000111 | 0 | 0.0000832 |
| -15.40 | 0.000164 | 0 | 0.000105 |
| -15.15 | 0.000277 | 0 | 0.000138 |
| -14.90 | 0.000536 | 0 | 0.000195 |
| -14.65 | 0.00101 | 0 | 0.000312 |
| -14.40 | 0.00155 | 0 | 0.000543 |
| -14.15 | 0.00181 | 0 | 0.000909 |
| -13.90 | 0.00165 | 0 | 0.00131 |
| -13.65 | 0.00125 | 0 | 0.00162 |
| -13.40 | 0.000887 | 0 | 0.00186 |
| -13.15 | 0.000706 | 0 | 0.0021 |
| -12.90 | 0.00077 | 0.0000273 | 0.00233 |
| -12.65 | 0.00112 | 0.0000308 | 0.00251 |
| -12.40 | 0.00174 | 0.0000262 | 0.00273 |
| -12.15 | 0.0025 | 0 | 0.00312 |
| -11.90 | 0.00321 | 0 | 0.00356 |
| -11.65 | 0.00366 | 0 | 0.00387 |
| -11.40 | 0.00383 | 0 | 0.004 |
| -11.15 | 0.00381 | 0.0000258 | 0.00413 |
| -10.90 | 0.00369 | 0.0000386 | 0.00443 |
| -10.65 | 0.00345 | 0.0000603 | 0.00493 |
| -10.40 | 0.00318 | 0.0000875 | 0.0055 |
| -10.15 | 0.003 | 0.000115 | 0.00581 |
| -9.90 | 0.00297 | 0.000154 | 0.00579 |
| -9.65 | 0.00311 | 0.000225 | 0.00573 |
| -9.40 | 0.00341 | 0.000336 | 0.00578 |
| -9.15 | 0.00386 | 0.000471 | 0.00593 |
| -8.90 | 0.00436 | 0.000593 | 0.00609 |
| -8.65 | 0.00472 | 0.000661 | 0.00609 |
| -8.40 | 0.00478 | 0.000669 | 0.0059 |
| -8.15 | 0.00452 | 0.000655 | 0.00571 |
| -7.90 | 0.00407 | 0.000652 | 0.00566 |
| -7.65 | 0.00366 | 0.000667 | 0.00562 |
| -7.40 | 0.00352 | 0.000675 | 0.00545 |
| -7.15 | 0.00386 | 0.000647 | 0.00517 |
| -6.90 | 0.0047 | 0.000599 | 0.00494 |
| -6.65 | 0.00584 | 0.000544 | 0.00483 |
| -6.40 | 0.00688 | 0.000479 | 0.00461 |
| -6.15 | 0.00754 | 0.000436 | 0.00423 |
| -5.90 | 0.00804 | 0.000466 | 0.00388 |
| -5.65 | 0.00855 | 0.000599 | 0.00372 |
| -5.40 | 0.00897 | 0.000825 | 0.00385 |
| -5.15 | 0.00941 | 0.00105 | 0.00427 |
| -4.90 | 0.01 | 0.00113 | 0.00482 |
| -4.65 | 0.0109 | 0.00101 | 0.00531 |
| -4.40 | 0.0116 | 0.000767 | 0.0057 |
| -4.15 | 0.0119 | 0.000572 | 0.00597 |
| -3.90 | 0.0118 | 0.000503 | 0.00611 |
| -3.65 | 0.0118 | 0.000562 | 0.00613 |
| -3.40 | 0.0118 | 0.000767 | 0.0061 |
| -3.15 | 0.0116 | 0.00119 | 0.00617 |
| -2.90 | 0.011 | 0.00189 | 0.00635 |
| -2.65 | 0.0103 | 0.00281 | 0.00652 |
| -2.40 | 0.00989 | 0.00384 | 0.00659 |
| -2.15 | 0.00976 | 0.0049 | 0.00667 |
| -1.90 | 0.00994 | 0.00595 | 0.00693 |
| -1.65 | 0.0104 | 0.00686 | 0.00739 |
| -1.40 | 0.0111 | 0.00749 | 0.00798 |
| -1.15 | 0.0119 | 0.00791 | 0.00864 |
| -0.90 | 0.0125 | 0.00843 | 0.00943 |
| -0.65 | 0.0126 | 0.00916 | 0.0105 |
| -0.40 | 0.0123 | 0.0099 | 0.0117 |
| -0.15 | 0.0117 | 0.0106 | 0.0126 |
| +0.10 | 0.0111 | 0.0114 | 0.0131 |
| +0.35 | 0.0107 | 0.0125 | 0.0134 |
| +0.60 | 0.0104 | 0.0137 | 0.0136 |
| +0.85 | 0.0104 | 0.0148 | 0.0138 |
| +1.10 | 0.0107 | 0.0163 | 0.014 |
| +1.35 | 0.0111 | 0.0181 | 0.0143 |
| +1.60 | 0.0117 | 0.0198 | 0.0143 |
| +1.85 | 0.0123 | 0.0212 | 0.0142 |
| +2.10 | 0.0127 | 0.0219 | 0.0141 |
| +2.35 | 0.0128 | 0.0213 | 0.0138 |
| +2.60 | 0.0127 | 0.0202 | 0.0135 |
| +2.85 | 0.0124 | 0.0196 | 0.0133 |
| +3.10 | 0.012 | 0.0198 | 0.0132 |
| +3.35 | 0.0116 | 0.0202 | 0.013 |
| +3.60 | 0.0112 | 0.0201 | 0.0123 |
| +3.85 | 0.0107 | 0.0197 | 0.0111 |
| +4.10 | 0.0103 | 0.0197 | 0.00999 |
| +4.35 | 0.00988 | 0.0198 | 0.00949 |
| +4.60 |  | 0.0192 | 0.00951 |
| +4.85 |  | 0.0177 | 0.00944 |
| +5.10 |  | 0.0153 |  |
| +5.35 |  | 0.013 |  |
| +5.60 |  | 0.0115 |  |
| +5.85 |  | 0.0104 |  |
| +6.10 |  | 0.00925 |  |

| Element | Phase | Fitted shift (eV) | The fit's uncertainty (eV) | Difference of image energies (eV) |
| --- | --- | --- | --- | --- |
| F | Tl2GaRhF6 (S1) | -0.34 | 0.14 | 0.38 |

| Element | Phase | Reference | Up to five most prominent maxima, in eV (height in Mb) | Misfit to the reference (%) | Shift that aligns them (eV) |
| --- | --- | --- | --- | --- | --- |
| F | Tl2GaRhF6 (S1) | TlGaF4 | +1.0 (0.478), +6.6 (0.556) | 9.9 | -0.34 ± 0.38 |
| F | TlGaF4 | TlGaF4 | +1.0 (0.503), +7.0 (0.705), +11.5 (0.335) | the reference |  |
| F | Tl3RhF6 | TlGaF4 | -3.2 (0.468), +0.9 (0.289), +3.2 (0.224), +5.5 (0.439) | 40.6 | shapes differ |
| Ga | Tl2GaRhF6 (S1) | TlGaF4 | +1.0 (0.23) | 16.5 | shapes differ |
| Ga | TlGaF4 | TlGaF4 | +1.1 (0.203), +4.5 (0.0595), +12.0 (0.0386) | the reference |  |
| Rh | Tl2GaRhF6 (S1) | Tl3RhF6 | -14.1 (0.00181), -8.5 (0.0048), -4.1 (0.0119), -0.7 (0.0126), +2.3 (0.0128) | 39.0 | shapes differ |
| Rh | Tl3RhF6 | Tl3RhF6 | +2.1 (0.0219), +3.4 (0.0202) | the reference |  |
| Rh | Rh | Tl3RhF6 | -8.7 (0.00612), +1.5 (0.0143) | 44.4 | shapes differ |

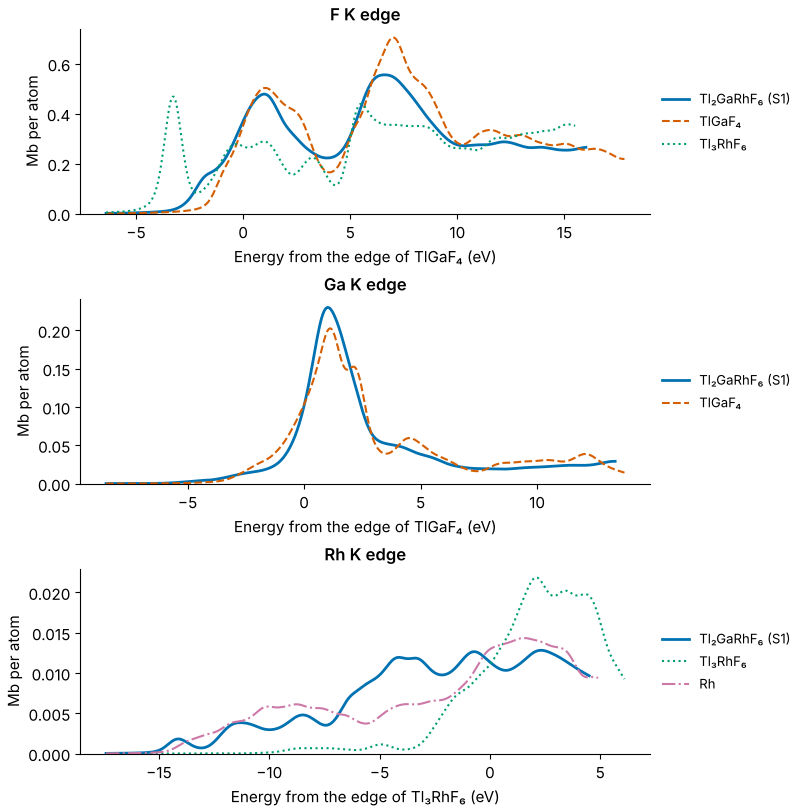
The K edges of a powder of Tl2GaRhF6 (S1) and of its competing phases, with a whole core hole, in r²SCAN. Lines are broadened by a Gaussian of 0.7 eV and a Lorentzian of 0.4 eV. The hole's lifetime isn't included, and would blur a heavy element's edge much more.

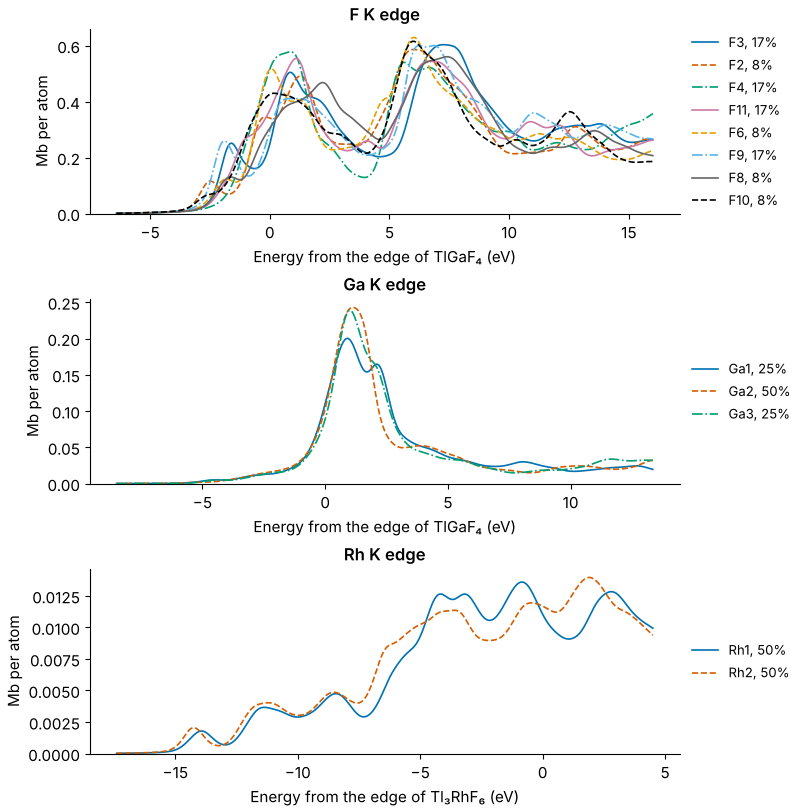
The K edges of single sites of Tl2GaRhF6 (S1), each with the share of the element's atoms that it stands for.

Each is the whole time from the start to the converged result. Like runs can differ several times over from one machine to another.

```
```

## Surface energies, cleavage and equilibrium shape of Tl₂GaRhF₆, polymorph S1

### Set-up

The slabs are cut from polymorph S1, as DFT relaxed it. Miller indices refer to the conventional P-1 cell with a = 5.553, b = 10.394 and c = 11.184 Å, α = 104.8°, β = 95.7° and γ = 93.6°.

A face's energy γ is what it costs to make a unit of its area, found from a slab with two faces: γ = (E_slab − N e_crystal)/2A, where the slab has N atoms and A is the area of one side. It sets which faces a crystal shows, where it cleaves, and how much small particles or thin films pay for their surface.

The many faces and cuts are ranked first in PET-MAD, an open machine-learned potential trained on r²SCAN, with the D3 dispersion correction added. D3 alone treats Rh as Ag. The faces tried are the lattice's densest planes and those whose planes of atoms lie furthest apart. Each is cut between every two planes of atoms, through a plane whose atoms can be shared between the two sides, and along the path that breaks the weakest bonds, which needn't be flat. Every slab has the crystal's own composition. The lowest cuts are relaxed with their middle held, first in their own symmetry and then after a random shake of 0.1 Å.

### The ranking in PET-MAD

| Face | Spacing of lattice planes (Å) | Widest empty space between planes of atoms (Å) | Faces of its kind, with their opposites |
| --- | --- | --- | --- |
| (001) | 10.74 | 0.84 | 2 |
| (010) | 10.01 | 0.64 | 2 |
| (0 1 −1) | 8.52 | 0.80 | 2 |
| (011) | 6.52 | 1.61 | 2 |
| (100) | 5.50 | 0.69 | 2 |
| (0 1 −2) | 5.35 | 0.43 | 2 |
| (1 0 −1) | 5.15 | 0.43 | 2 |
| (0 2 −1) | 5.08 | 0.63 | 2 |
| (1 −1 0) | 5.02 | 0.51 | 2 |
| (101) | 4.67 | 0.51 | 2 |
| (−1 1 1) | 4.51 | 0.69 | 2 |

For the cuts that were relaxed the program returned the following, with energies in J/m². Each relaxation has at most 90 steps, and a shake is kept only if it gains over 0.02 J/m² and 4%. A result is rejected if an atom moves over 3 Å, atoms come too close, the slab swells by 2.4 Å or its surface energy falls below −0.03 J/m², which may also drop a real reconstruction. Broken bonds are counted for one surface cell, whose area is given. A bond's cutoff is put in the widest gap among that pair's distances in the crystal, between 1.15 and 1.4 times the shortest, which gives 2.35 Å for Ga–F, 2.50 Å for Rh–F, 3.16 Å for Tl–F, 3.21 Å for Rh–Rh and 3.13 Å for Rh–Tl.

| Face | Atoms | Area (Å²) | Like sides | Broken bonds | Largest move (Å) | As cut | Relaxed | Shaken |
| --- | --- | --- | --- | --- | --- | --- | --- | --- |
| (0 1 −1) | 160 | 145.1 | no | 19 Tl–F, 6 Rh–F | 0.96 | 0.620 | 0.428 | 0.428 |
| (0 1 −1) | 160 | 145.1 | no | 18 Tl–F, 1 Ga–F, 5 Rh–F | 1.55 | 0.715 | 0.436 | 0.436 |
| (0 1 −1) | 80 | 72.6 | no | 3 Rh–F, 10 Tl–F | 1.02 | 0.584 | 0.439 | 0.439 |
| (0 1 −1) | 160 | 145.1 | no | 19 Tl–F, 6 Rh–F | 0.96 | 0.664 | 0.447 | 0.447 |
| (0 1 −1) | 80 | 72.6 | no | 9 Tl–F, 3 Rh–F | 0.87 | 0.746 | 0.459 | 0.459 |
| (011) | 80 | 94.9 | no | 11 Tl–F, 4 Ga–F | 1.62 | 0.864 | 0.523 | 0.523 |
| (0 2 −1) | 80 | 121.8 | no | 3 Ga–F, 3 Rh–F, 15 Tl–F | 2.11 | 0.872 | 0.565 | 0.565 |
| (010) | 160 | 123.6 | no | 13 Tl–F, 3 Ga–F, 6 Rh–F | 2.66 | 1.095 | 0.570 | 0.570 |
| (0 2 −1) | 160 | 243.7 | no | 27 Tl–F, 7 Ga–F, 4 Rh–F, 2 Rh–Rh, 2 Rh–Tl | 1.71 | 0.984 | 0.572 | 0.572 |
| (0 2 −1) | 80 | 121.8 | no | 14 Tl–F, 3 Ga–F, 2 Rh–F, 1 Rh–Rh, 1 Rh–Tl | 2.97 | 0.948 | 0.576 | 0.576 |
| (1 0 −1) | 80 | 120.0 | no | 17 Tl–F, 2 Ga–F, 2 Rh–Tl | 1.73 | 0.790 | 0.578 | 0.578 |
| (001) | 80 | 57.6 | no | 2 Ga–F, 6 Tl–F, 2 Rh–F | 1.34 | 1.105 | 0.594 | 0.594 |
| (0 2 −1) | 160 | 243.7 | no | 31 Tl–F, 5 Ga–F, 5 Rh–F, 2 Rh–Tl, 2 Rh–Rh | 2.72 | 1.005 | 0.594 | 0.593 |
| (100) | 80 | 112.4 | no | 1 Rh–F, 20 Tl–F, 2 Rh–Tl | 1.96 | 0.778 | 0.596 | 0.596 |
| (010) | 80 | 61.8 | no | 7 Tl–F, 1 Ga–F, 3 Rh–F | 1.51 | 1.140 | 0.596 | 0.596 |
| (010) | 160 | 123.6 | no | 13 Tl–F, 3 Ga–F, 6 Rh–F | 2.02 | 1.135 | 0.601 | 0.601 |
| (0 1 −2) | 80 | 115.5 | no | 17 Tl–F, 2 Ga–F, 4 Rh–F | 0.92 | 0.908 | 0.601 | 0.601 |
| (100) | 80 | 112.4 | no | 24 Tl–F, 1 Rh–F, 2 Rh–Tl | 0.98 | 0.720 | 0.604 | 0.604 |
| (1 0 −1) | 80 | 120.0 | no | 19 Tl–F, 2 Ga–F, 2 Rh–Tl | 1.60 | 0.836 | 0.609 | 0.609 |
| (0 1 −2) | 80 | 115.5 | no | 15 Tl–F, 1 Ga–F, 5 Rh–F | 1.29 | 0.891 | 0.624 | 0.624 |
| (010) | 80 | 61.8 | no | 2 Ga–F, 1 Rh–F, 7 Tl–F | 1.51 | 0.970 | 0.625 | 0.624 |
| (1 −1 0) | 80 | 123.2 | no | 2 Ga–F, 3 Rh–F, 15 Tl–F, 2 Rh–Tl | 1.64 | 0.904 | 0.625 | 0.625 |
| (1 −1 0) | 160 | 246.5 | yes | 4 Ga–F, 6 Rh–F, 30 Tl–F, 4 Rh–Tl | 1.61 | 0.904 | 0.628 | 0.628 |
| (001) | 160 | 115.2 | no | 9 Tl–F, 3 Ga–F, 6 Rh–F | 1.25 | 1.133 | 0.638 | 0.638 |
| (1 0 −1) | 80 | 120.0 | no | 19 Tl–F, 2 Rh–F, 2 Rh–Tl | 2.57 | 0.947 | 0.641 | 0.641 |
| (1 −1 0) | 80 | 123.2 | no | 18 Tl–F, 3 Rh–F, 1 Rh–Tl, 1 Rh–Rh | 1.25 | 0.866 | 0.648 | 0.648 |
| (1 −1 0) | 80 | 123.2 | no | 19 Tl–F, 3 Rh–F, 1 Rh–Tl, 1 Rh–Rh | 1.11 | 0.864 | 0.655 | 0.655 |
| (101) | 80 | 132.3 | no | 21 Tl–F, 2 Ga–F, 1 Rh–F, 1 Rh–Tl, 1 Rh–Rh | 1.63 | 0.967 | 0.655 | 0.655 |
| (001) | 80 | 57.6 | no | 5 Tl–F, 1 Ga–F, 3 Rh–F | 1.15 | 1.121 | 0.657 | 0.657 |
| (101) | 160 | 264.6 | no | 30 Tl–F, 5 Rh–F, 7 Ga–F, 2 Rh–Tl, 2 Rh–Rh | 2.85 | 1.163 | 0.710 (cut to 40 steps, as more were rejected) | 0.659 |
| (101) | 160 | 264.6 | yes | 6 Ga–F, 36 Tl–F, 8 Rh–F, 4 Rh–Tl | 2.75 | 1.190 | 0.663 | 0.663 |
| (101) | 80 | 132.3 | no | 16 Tl–F, 2 Rh–F, 3 Ga–F, 1 Rh–Tl, 1 Rh–Rh | 2.58 | 1.112 | 0.664 | 0.664 |
| (100) | 80 | 112.4 | no | 22 Tl–F, 2 Rh–Tl, 1 Rh–F | 1.96 | 0.892 | 0.665 | 0.665 |
| (100) | 160 | 224.8 | no | 4 Ga–F, 30 Tl–F, 4 Rh–Tl | 1.55 | 0.953 | 0.668 | 0.668 |
| (100) | 80 | 112.4 | no | 2 Ga–F, 15 Tl–F, 2 Rh–Tl | 1.55 | 0.953 | 0.668 | 0.668 |
| (1 −1 0) | 160 | 246.5 | yes | 6 Ga–F, 4 Rh–F, 32 Tl–F, 4 Rh–Tl | 2.15 | 0.924 | 0.670 | 0.670 |
| (0 1 −1) | 80 | 72.6 | no | 10 Tl–F, 3 Rh–F | 1.43 | 1.164 | 0.675 | 0.675 |
| (011) | 160 | 189.8 | yes | 12 Ga–F, 16 Tl–F | 2.88 | 1.242 | 0.680 | 0.680 |
| (011) | 160 | 189.8 | no | 21 Tl–F, 9 Ga–F | 1.51 | 1.021 | 0.682 | 0.682 |
| (0 1 −2) | 160 | 231.0 | no | 27 Tl–F, 2 Rh–Tl, 6 Ga–F, 4 Rh–F, 2 Rh–Rh | 2.59 | 0.988 | 0.685 | 0.685 |
| (1 −1 0) | 160 | 246.5 | yes | 6 Ga–F, 8 Rh–F, 28 Tl–F, 4 Rh–Tl | 2.06 | 1.161 | 0.686 | 0.686 |
| (1 0 −1) | 160 | 240.0 | yes | 6 Ga–F, 28 Tl–F, 4 Rh–Tl | 1.31 | 0.904 | 0.687 | 0.686 |
| (1 −1 0) | 160 | 246.5 | no | 3 Rh–Tl, 1 Rh–Rh, 5 Rh–F, 31 Tl–F, 4 Ga–F | 2.03 | 1.009 | 0.687 (cut to 40 steps, as more were rejected) | rejected |
| (1 0 −1) | 80 | 120.0 | no | 3 Ga–F, 14 Tl–F, 2 Rh–Tl | 1.22 | 0.906 | 0.688 | 0.688 |
| (101) | 80 | 132.3 | no | 25 Tl–F, 3 Rh–F, 1 Rh–Tl, 1 Rh–Rh | 1.24 | 1.026 | 0.704 | 0.704 |
| (011) | 80 | 94.9 | no | 12 Tl–F, 4 Ga–F | 1.19 | 1.016 | 0.707 | 0.707 |
| (001) | 80 | 57.6 | no | 8 Tl–F, 1 Ga–F, 2 Rh–F | 0.90 | 1.067 | 0.707 | 0.707 |
| (−1 1 1) | 80 | 137.2 | no | 5 Ga–F, 14 Tl–F, 2 Rh–Tl | 1.75 | 1.019 | 0.712 | 0.712 |
| (011) | 80 | 94.9 | no | 13 Tl–F, 4 Rh–F | 1.03 | 1.040 | 0.716 | 0.716 |
| (100) | 80 | 112.4 | no | 1 Ga–F, 17 Tl–F, 2 Rh–Tl | 2.20 | 0.969 | 0.717 | 0.717 |
| (0 1 −2) | 160 | 231.0 | no | 27 Tl–F, 2 Rh–Tl, 6 Ga–F, 4 Rh–F, 2 Rh–Rh | 2.21 | 0.990 | 0.723 (cut to 40 steps, as more were rejected) | rejected |
| (0 2 −1) | 80 | 121.8 | no | 16 Tl–F, 5 Rh–F, 1 Rh–Tl, 1 Rh–Rh | 2.35 | 1.186 | 0.725 | 0.725 |
| (−1 1 1) | 80 | 137.2 | no | 3 Rh–F, 16 Tl–F, 4 Ga–F, 2 Rh–Tl | 2.54 | 1.188 | 0.727 | 0.727 |
| (−1 1 1) | 160 | 274.4 | no | 31 Tl–F, 9 Ga–F, 6 Rh–F, 4 Rh–Tl | 2.60 | 1.277 | 0.728 | rejected |
| (100) | 160 | 224.8 | yes | 38 Tl–F, 4 Rh–Tl, 6 Ga–F | 2.18 | 0.994 | 0.730 | 0.729 |
| (010) | 80 | 61.8 | no | 7 Tl–F, 1 Rh–Tl, 1 Rh–Rh, 2 Rh–F | 2.12 | 1.221 | 0.730 | 0.730 |
| (−1 1 1) | 80 | 137.2 | no | 18 Tl–F, 4 Rh–F, 1 Rh–Rh, 1 Rh–Tl | 1.16 | 0.993 | 0.735 | 0.735 |
| (−1 1 1) | 80 | 137.2 | no | 21 Tl–F, 4 Rh–F, 1 Rh–Rh, 1 Rh–Tl | 1.05 | 0.932 | 0.739 | 0.739 |
| (101) | 80 | 132.3 | no | 28 Tl–F, 3 Rh–F, 1 Rh–Tl, 1 Rh–Rh | 1.58 | 0.943 | 0.739 (cut to 40 steps, as more were rejected) | rejected |
| (011) | 80 | 94.9 | no | 14 Tl–F, 4 Rh–F | 0.87 | 1.018 | 0.764 | 0.764 |
| (−1 1 1) | 80 | 137.2 | no | 21 Tl–F, 2 Rh–Tl, 4 Ga–F, 1 Rh–F | 2.53 | 1.161 | 0.766 (cut to 40 steps, as more were rejected) | rejected |
| (011) | 80 | 94.9 | no | 12 Tl–F, 4 Rh–F | 1.58 | 1.161 | 0.771 | 0.771 |
| (101) | 80 | 132.3 | no | 2 Ga–F, 27 Tl–F, 3 Rh–F, 2 Rh–Tl | 1.96 | 1.062 | 0.779 | 0.779 |
| (010) | 80 | 61.8 | no | 6 Tl–F, 1 Rh–Tl, 1 Rh–Rh, 2 Rh–F | 1.32 | 1.188 | 0.792 | 0.791 |
| (0 2 −1) | 160 | 243.7 | yes | 12 Ga–F, 12 Rh–F, 20 Tl–F | 2.78 | 1.513 | 0.808 | 0.807 |
| (0 1 −2) | 80 | 115.5 | no | 5 Rh–F, 15 Tl–F, 1 Rh–Rh, 1 Rh–Tl | 1.27 | 1.086 | 0.832 | 0.832 |
| (0 1 −2) | 80 | 115.5 | no | 16 Tl–F, 5 Rh–F, 1 Rh–Rh, 1 Rh–Tl | 2.93 | 1.219 | 0.836 | 0.836 |
| (001) | 80 | 57.6 | no | 6 Tl–F, 1 Rh–Tl, 2 Rh–F, 1 Rh–Rh | 1.44 | 1.230 | 0.881 | 0.881 |
| (0 1 −2) | 160 | 231.0 | yes | 12 Ga–F, 8 Rh–F, 20 Tl–F | 2.76 | 1.843 | 0.898 (cut to 40 steps, as more were rejected) | rejected |
| (001) | 160 | 115.2 | yes | 12 Ga–F, 16 Tl–F | 2.72 | 2.117 | 1.047 (cut to 40 steps, as more were rejected) | rejected |
| (0 2 −1) | 80 | 121.8 | no | 17 Tl–F, 5 Rh–F, 1 Rh–Tl, 1 Rh–Rh | 2.14 | 1.312 | 1.049 | 1.049 |
| (−1 1 1) | 160 | 274.4 | yes | 6 Ga–F, 12 Rh–F, 4 Rh–Rh, 32 Tl–F | 1.24 | 1.595 | 1.057 (cut to 15 steps, as more were rejected) | rejected |
| (0 1 −1) | 160 | 145.1 | yes | 12 Ga–F, 8 Tl–F, 4 Rh–Tl, 4 Rh–Rh | 2.53 | 2.283 | 1.215 (cut to 40 steps, as more were rejected) | rejected |
| (010) | 160 | 123.6 | yes | 12 Ga–F, 20 Tl–F | 1.56 | 1.948 | 1.346 (cut to 40 steps, as more were rejected) | rejected |

A face's best cut is its lowest, though a tie within 5% goes to one with like sides, and then to the one with fewest atoms.

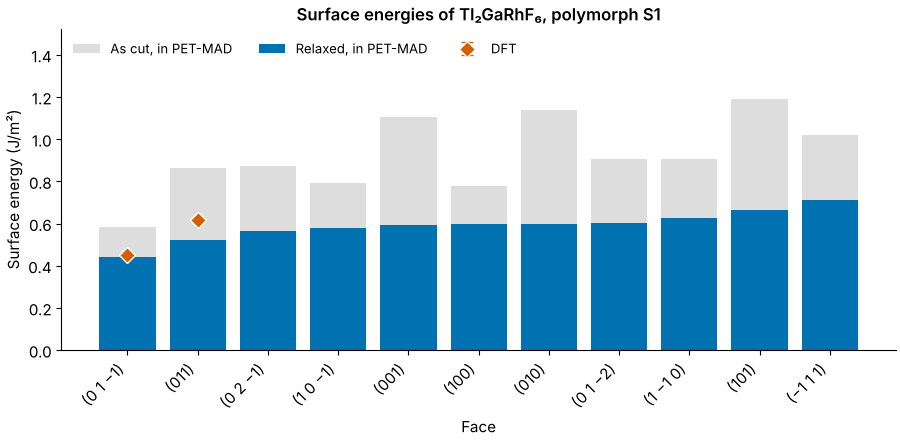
The energy of each face's best cut, before and after relaxing in PET-MAD, and in DFT for the faces that were run there, with their numerical errors where those are larger than the markers.

### The equilibrium shape

By Wulff's construction, the shape of least surface energy for its volume has each face at a distance from the centre in proportion to its γ. A face whose plane lies outside the others' doesn't appear. Where a slab's sides differ, both get their mean energy.

| Face | γ (J/m²) | Share of the area |
| --- | --- | --- |
| (0 1 −1) | 0.439 | 31% |
| (011) | 0.523 | 21% |
| (0 2 −1) | 0.565 | none |
| (1 0 −1) | 0.578 | 13% |
| (001) | 0.594 | 7% |
| (100) | 0.596 | 12% |
| (010) | 0.596 | 5% |
| (0 1 −2) | 0.601 | none |
| (1 −1 0) | 0.628 | 7% |
| (101) | 0.663 | 5% |
| (−1 1 1) | 0.712 | under 1% |

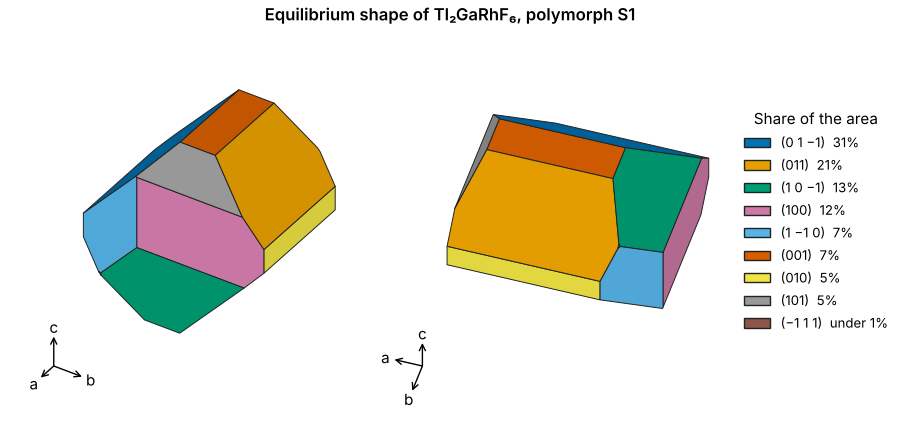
The equilibrium shape by Wulff's construction from PET-MAD's surface energies, seen from two directions. Faces that symmetry makes equal share a colour with their opposites, and the arrows are the cell's edges.

The mean over the area is Σ share × γ = 0.535 J/m², and the faces' spread about it is 14% of that. With the distances in units of γ, the shape has an area of 5.278 and a volume of 0.9407, so its shape factor A/V^(2/3) is 5.50, against (36π)^(1/3) = 4.84 for a sphere. The crystal has 15.46 Å³ an atom, so a particle whose volume is that of a cube of side L has a surface energy per atom of 33.37 meV/Å² × 5.50 × 15.46 Å³/L, which is 57 meV for 5 nm, 14 meV for 20 nm and 3 meV for 100 nm.

### Slabs in DFT

The faces (0 1 −1) and (011) are calculated in r²SCAN+rVV10, in VASP with a 600 eV cutoff. Each run starts from PET-MAD's slab. After each DFT point, the next geometry is the least of PET-MAD's energy with its slope corrected to DFT's forces, within 0.2 Å.

#### The (0 1 −1) face

The slab has 80 atoms in 2 repeats of the crystal, and as cut is 16.2 Å thick between its outermost atoms, with 14.4 Å of vacuum. Its surface cell is 5.553 by 13.185 Å at 82.3°, with an area of 72.55 Å², and its k-mesh is 4×2×1. The cut breaks 3 Rh–F bonds and 10 Tl–F bonds in each surface cell. For speed the projectors are applied in real space, here and in the crystal's run. Its two sides differ, so a dipole correction is applied, and the energy is the mean of the two. The 32 atoms nearest the middle are held.

The crystal itself is calculated first, in a cell with the same surface vectors and a 4×2×3 mesh, so that errors of the mesh cancel. VASP printed:

```
  FREE ENERGIE OF THE ION-ELECTRON SYSTEM (eV)
  ---------------------------------------------------
  free  energy   TOTEN  =      -708.43837394 eV

  energy  without entropy=     -708.43837394  energy(sigma->0) =     -708.43837394

 POSITION                                       TOTAL-FORCE (eV/Angst)
 -----------------------------------------------------------------------------------
      1.31744      1.76872      0.76375        -0.015254      0.001358     -0.002381
      4.70887     -0.52679      2.96216         0.015254     -0.001358      0.002381
      4.51762     -2.34305      7.82922         0.011400      0.017571     -0.014753
      0.86265     -2.32733      4.42049        -0.011400     -0.017571      0.014753
      1.09012      5.82722      0.47834         0.016833      0.003200      0.006873
      6.70207      8.48129      3.24757        -0.016833     -0.003200     -0.006873
      0.22734     -4.17708      6.23610        -0.003609      0.022811      0.016194
      5.15292     -0.49331      6.01361         0.003609     -0.022811     -0.016194
      1.79041     -0.24573      2.35362        -0.010298      0.008155     -0.008075
      4.23590      1.48766      1.37229         0.010298     -0.008155      0.008075
      3.85845     -2.63832      5.14928         0.020752     -0.001758      0.004678
      1.52182     -2.03207      7.10043        -0.020752      0.001758     -0.004678
      2.02240      8.34776      0.66214         0.019006      0.006619      0.012995
      5.76979      5.96075      3.06377        -0.019006     -0.006619     -0.012995
      1.94234      4.34791      7.08755         0.020207     -0.001181     -0.004491
      5.20380      4.04828      5.16216        -0.020207      0.001181      0.004491
      1.79482     12.44152      0.39932        -0.011323     -0.001615      0.020672
      0.44485      1.86699      3.32659         0.011323      0.001615     -0.020672
      4.62564      4.49495      7.69789        -0.009567      0.000339     -0.009485
      2.52051      3.90124      4.55181         0.009567     -0.000339      0.009485
      2.74419      6.49628      2.45407         0.001813      0.008764      0.007491
      5.04800      7.81223      1.27184        -0.001813     -0.008764     -0.007491
      3.61161      2.33233      6.44438         0.005985      0.023281     -0.000345
      3.53454      6.06386      5.80532        -0.005985     -0.023281      0.000345
      0.23690      0.62097      1.86296        -0.000000     -0.000000     -0.000000
     -0.08613     -2.33519      6.12485        -0.000000      0.000000     -0.000000
      1.11984      7.15426      1.86296        -0.000000     -0.000000     -0.000000
      3.57307      4.19809      6.12485        -0.000000     -0.000000     -0.000000
      1.29485      3.79917      0.76056         0.005765     -0.002519     -0.030297
      6.49734     10.50934      2.96536        -0.005765      0.002519      0.030297
      1.91654     10.40532      0.64381         0.011484      0.005026     -0.040929
      5.87565      3.90320      3.08211        -0.011484     -0.005026      0.040929
      3.29798      0.23225      8.12448        -0.000031     -0.000073     -0.000776
      3.84816      8.16394      4.12523         0.000031      0.000073      0.000776
      6.46315      6.39860      5.87470         0.002320      0.004632      0.003184
      3.48374      3.85838      2.14690        -0.000147     -0.002441      0.003962
      2.69176     -4.42607      7.52646         0.003648      0.007679      0.004681
      2.68850     -0.24432      4.72324        -0.003648     -0.007679     -0.004681
      0.68299      1.99759      6.37501        -0.002320     -0.004632     -0.003184
      4.30845     10.45013      1.57901         0.000147      0.002441     -0.003962
 -----------------------------------------------------------------------------------
    total drift:                                0.003155      0.003437     -0.005655
```

Its 40 atoms have −708.4384 eV, or −17.71096 eV each, and its largest force is 0.043 eV/Å. Those leftover forces are taken off the slab's, and the work that they do is added back to its energy, so that only the face moves the atoms.

The slab's point 1:

```
       N       E                     dE             d eps       ncg     rms          rms(c)
DAV:   1    -0.141884553890E+04   -0.14188E+04   -0.14160E+01  8632   0.261E+01    0.302E+01
DAV:   2    -0.144500599232E+04   -0.26160E+02   -0.58622E+01  9720   0.372E+01    0.560E+01
DAV:   3    -0.141263422923E+04    0.32372E+02   -0.40102E+01 10552   0.237E+01    0.118E+01
DAV:   4    -0.141286972960E+04   -0.23550E+00   -0.42088E+00  9448   0.809E+00    0.689E+00
DAV:   5    -0.141284220837E+04    0.27521E-01   -0.61961E-01  9944   0.290E+00    0.599E+00
DAV:   6    -0.141279880132E+04    0.43407E-01   -0.11769E-01 10336   0.111E+00    0.562E+00
DAV:   7    -0.141278737449E+04    0.11427E-01   -0.23921E-02  9888   0.501E-01    0.544E+00
DAV:   8    -0.141275314353E+04    0.34231E-01   -0.19205E-02 10160   0.857E-01    0.412E+00
DAV:   9    -0.141268297806E+04    0.70165E-01   -0.21392E-01 10032   0.323E+00    0.107E+00
DAV:  10    -0.141269131943E+04   -0.83414E-02   -0.75803E-02  9384   0.928E-01    0.581E-01
DAV:  11    -0.141269193333E+04   -0.61391E-03   -0.67556E-03 11528   0.196E-01    0.477E-01
DAV:  12    -0.141269166505E+04    0.26828E-03   -0.11188E-03 10104   0.858E-02    0.449E-01
DAV:  13    -0.141268948463E+04    0.21804E-02   -0.16174E-03  9976   0.349E-01    0.245E-01
DAV:  14    -0.141268806925E+04    0.14154E-02   -0.12410E-03 10032   0.269E-01    0.216E-01
DAV:  15    -0.141268771830E+04    0.35095E-03   -0.10026E-03  9816   0.164E-01    0.184E-01
DAV:  16    -0.141268759223E+04    0.12607E-03   -0.25701E-04  8200   0.831E-02    0.157E-01
DAV:  17    -0.141268717471E+04    0.41752E-03   -0.13354E-04  6272   0.294E-01    0.922E-02
DAV:  18    -0.141268707257E+04    0.10214E-03   -0.40235E-04  7992   0.228E-01    0.670E-02
DAV:  19    -0.141268712056E+04   -0.47986E-04   -0.50272E-04  8472   0.857E-02    0.659E-02
DAV:  20    -0.141268713768E+04   -0.17122E-04   -0.14484E-04  6648   0.518E-02
   1 F= -.14126871E+04 E0= -.14126871E+04  d E =-.713398E-11

  FREE ENERGIE OF THE ION-ELECTRON SYSTEM (eV)
  ---------------------------------------------------
  free  energy   TOTEN  =     -1412.68713768 eV

  energy  without entropy=    -1412.68713768  energy(sigma->0) =    -1412.68713768

 dipolmoment           0.000000      0.000000     -0.506469 electrons x Angstroem

 POSITION                                       TOTAL-FORCE (eV/Angst)
 -----------------------------------------------------------------------------------
      1.71726     12.32694      7.29992        -0.022009     -0.070273      0.034201
      0.97397      5.68790      7.31909         0.002428      0.204959      0.107619
      1.99628      8.29529      7.52478         0.012365      0.084697      0.047822
      1.28326      1.70654      7.60338        -0.062985     -0.160150      0.058312
      4.97702      7.83856      8.20230         0.014246     -0.049862     -0.061037
      4.19204      1.49112      8.22421         0.083214     -0.148831     -0.063368
      3.44734     12.74166      9.23577        -0.031929      0.003306     -0.057537
      2.58638      6.35284      9.34190        -0.004999      0.097602     -0.025648
      6.41008     12.47212      9.82295         0.048079      0.106186     -0.086714
      5.66206      5.89971      9.89442         0.012684      0.147723     -0.092015
      6.68522      8.44067     10.08538        -0.004121     -0.122871     -0.112560
      0.41212      1.84597     10.17259         0.023992     -0.143830     -0.119281
      2.62983     10.72572     11.22396        -0.121172     -0.049122     -0.125198
      2.51505      3.88349     11.34290        -0.009666      0.015928      0.002010
      5.62539     10.43775     11.93245         0.020845      0.006489     -0.182298
      5.19962      4.04014     11.96974        -0.025194      0.004391     -0.026483
      3.53454      6.06386     12.60600         0.002629     -0.113333      0.001655
      6.91880     12.57327     12.81429         0.004037     -0.055311     -0.020064
      1.99322      8.88950     13.03678        -0.073567      0.088391      0.038086
      3.61161      2.33233     13.24507         0.003410      0.050970      0.002865
      1.94234      4.34791     13.88823         0.035350     -0.010569      0.042104
      3.28770     11.03451     13.90111        -0.018387      0.012905     -0.033411
      4.62564      4.49495     14.49858        -0.018080     -0.002245     -0.020852
      6.28350     10.72352     14.62990        -0.014165      0.026816     -0.080474
      1.14878      6.52920     15.72379        -0.005345     -0.028461      0.042441
      2.20995     12.98148     15.80282         0.017421      0.049648      0.027408
      1.37636      2.43543     15.98662         0.018416      0.016478      0.045278
      2.43727      8.92298     16.08823        -0.020956     -0.032244      0.001222
      4.40195      1.89991     16.59632         0.007593      0.001122      0.030320
      5.35574      8.64192     16.69677        -0.024036     -0.030303      0.062251
      2.91024      6.90852     17.67810         0.042771      0.016254      0.001656
      2.09815      0.58395     17.77855         0.005824      0.056641      0.015962
      5.82871      6.62747     18.28664        -0.088311     -0.016317      0.033998
      5.12374      0.04843     18.38825        -0.005379      0.089647      0.088134
      0.50510      2.56866     18.57798         0.000786     -0.040832      0.002233
      1.56766      9.02311     18.63724         0.033605     -0.044789     -0.015738
      2.00613      4.95049     19.70767         0.017786      0.012595      0.075670
      3.66149     10.87466     19.77409         0.020047      0.011812      0.134372
      5.11539      4.53394     20.60661         0.046388     -0.000907      0.013023
      6.34844     11.05691     20.47241        -0.070127     -0.015960      0.111016
      2.86763      0.10273     20.83375        -0.010946     -0.044511      0.025766
      6.30889      6.83217     21.41023        -0.006623     -0.040539     -0.017983
      1.65090      3.16357     21.66097        -0.035461      0.024240      0.008784
      4.62765      9.49361     21.85816        -0.018897      0.009244      0.012223
      3.05815     11.62395     22.27913        -0.004949      0.044853      0.261361
      2.90294      5.45868     22.25924        -0.013168      0.035444      0.053670
      5.77950     11.70757     22.81960        -0.102995      0.023170     -0.021834
      5.88979      4.95016     23.17167         0.041223     -0.010089     -0.045213
      0.16391      0.58692      8.65097         0.007873      0.132020      0.199255
      1.03888      7.07368      8.60222        -0.050586     -0.164317      0.205537
      1.67975     10.73138     12.92553         0.148232     -0.065210      0.222094
      3.57307      4.19809     12.92553        -0.181028     -0.021906     -0.046408
      0.47379      1.24193     17.18743        -0.029684     -0.041087     -0.070185
      1.35673      7.77522     17.18743        -0.060756      0.044566     -0.125672
      1.21895      4.99642     21.46059         0.018418      0.005453     -0.134019
      4.65526     11.33785     21.34603         0.064529     -0.086634     -0.173453
      1.89214     10.32572      7.58616         0.009558     -0.019276     -0.315000
      1.21927      3.70721      7.67062         0.144832      0.043666     -0.540434
      6.47888     10.45168      9.84303         0.167949      0.074918      0.325504
      5.83206      3.86892      9.91483        -0.103832      0.059629      0.526861
      1.27050      4.49299     15.96828        -0.028926      0.010326     -0.091966
      2.41469     10.95343     16.08503         0.019487      0.066897     -0.038625
      5.85129      4.59702     18.28983         0.072238      0.218251      0.270335
      6.99548     11.05745     18.40658         0.076259     -0.287357     -0.031395
      4.27369     10.40897      8.48997         0.059551      0.000411     -0.018078
      3.48781      3.80918      8.85546        -0.005256      0.045184      0.057851
      3.81458      7.99775     10.79477        -0.012061     -0.062219      0.093351
      4.44156     12.89200     11.51024        -0.012024      0.039912      0.101546
      0.91064      6.39860     12.67538         0.004435      0.116009     -0.023386
      0.68299      1.99759     13.17569        -0.010515     -0.047836      0.047123
      4.45764      8.64051     14.32715        -0.044632      0.008786     -0.114612
      3.29798      0.23225     14.92516        -0.008045     -0.054021     -0.017420
      3.66241      4.53781     16.90349         0.025154      0.037222      0.069216
      4.60357     11.01264     17.47138         0.051731      0.045314     -0.178231
      3.18089      2.25945     19.39964         0.001943     -0.011435     -0.024851
      3.79955      7.41215     19.96398        -0.000438     -0.052315     -0.046304
      0.14606      0.44528     21.23952        -0.026153      0.020923     -0.086481
      1.66034      9.63461     22.58364        -0.003252     -0.058934     -0.064819
      4.01341      3.23441     22.72956         0.041940     -0.035086     -0.049783
      4.67473      7.11730     23.35954        -0.038611      0.027983     -0.101305
 -----------------------------------------------------------------------------------
    total drift:                                0.044354     -0.053018      0.304044
```

The slab's point 2:

```
       N       E                     dE             d eps       ncg     rms          rms(c)
DAV:   1    -0.138373192426E+04   -0.13837E+04   -0.46897E+03  7440   0.206E+02    0.300E+01
DAV:   2    -0.141128064530E+04   -0.27549E+02   -0.27052E+02  9080   0.587E+01    0.693E+00
DAV:   3    -0.141276143969E+04   -0.14808E+01   -0.14201E+01  9592   0.121E+01    0.674E+00
DAV:   4    -0.141280806978E+04   -0.46630E-01   -0.11521E+00 10304   0.324E+00    0.564E+00
DAV:   5    -0.141275347950E+04    0.54590E-01   -0.21062E-01 10704   0.209E+00    0.360E+00
DAV:   6    -0.141277455825E+04   -0.21079E-01   -0.21948E-01 10208   0.190E+00    0.153E+00
DAV:   7    -0.141277559863E+04   -0.10404E-02   -0.63886E-02  9960   0.128E+00    0.619E-01
DAV:   8    -0.141277561397E+04   -0.15340E-04   -0.15941E-02 10480   0.401E-01    0.503E-01
DAV:   9    -0.141277500279E+04    0.61118E-03   -0.14234E-03  9688   0.183E-01    0.416E-01
DAV:  10    -0.141277400622E+04    0.99657E-03   -0.35981E-03  8888   0.262E-01    0.164E-01
DAV:  11    -0.141277425525E+04   -0.24903E-03   -0.15350E-03 10104   0.121E-01    0.107E-01
DAV:  12    -0.141277435507E+04   -0.99816E-04   -0.29515E-04  8944   0.766E-02    0.938E-02
DAV:  13    -0.141277452208E+04   -0.16701E-03   -0.72432E-05  5768   0.480E-02    0.671E-02
DAV:  14    -0.141277470026E+04   -0.17818E-03   -0.11957E-04  6496   0.870E-02    0.313E-02
DAV:  15    -0.141277487064E+04   -0.17037E-03   -0.14245E-04  7272   0.493E-02    0.230E-02
DAV:  16    -0.141277507570E+04   -0.20507E-03   -0.28425E-05  4472   0.494E-02    0.204E-02
DAV:  17    -0.141277522262E+04   -0.14691E-03   -0.99076E-05  6248   0.333E-02    0.163E-02
DAV:  18    -0.141277531972E+04   -0.97106E-04   -0.20475E-05  4376   0.220E-02    0.129E-02
DAV:  19    -0.141277544785E+04   -0.12812E-03   -0.29013E-05  4496   0.212E-02    0.708E-03
DAV:  20    -0.141277554482E+04   -0.96978E-04   -0.32246E-05  4696   0.206E-02    0.529E-03
DAV:  21    -0.141277558281E+04   -0.37984E-04   -0.14368E-05  4256   0.165E-02    0.445E-03
DAV:  22    -0.141277560749E+04   -0.24678E-04   -0.92684E-06  4056   0.122E-02    0.337E-03
DAV:  23    -0.141277563010E+04   -0.22616E-04   -0.10307E-05  4160   0.148E-02
   1 F= -.14127756E+04 E0= -.14127756E+04  d E =-.101014E-28

  FREE ENERGIE OF THE ION-ELECTRON SYSTEM (eV)
  ---------------------------------------------------
  free  energy   TOTEN  =     -1412.77563010 eV

  energy  without entropy=    -1412.77563010  energy(sigma->0) =    -1412.77563010

 dipolmoment           0.000000      0.000000     -0.354762 electrons x Angstroem
```

The slab's point 3, which is its lowest:

```
       N       E                     dE             d eps       ncg     rms          rms(c)
DAV:   1    -0.140945007754E+04   -0.14095E+04   -0.60616E+02  7128   0.674E+01    0.113E+01
DAV:   2    -0.141249898362E+04   -0.30489E+01   -0.29266E+01  8456   0.186E+01    0.219E+00
DAV:   3    -0.141277116911E+04   -0.27219E+00   -0.25865E+00  9760   0.412E+00    0.262E+00
DAV:   4    -0.141278086855E+04   -0.96994E-02   -0.14654E-01 10336   0.989E-01    0.214E+00
DAV:   5    -0.141277785843E+04    0.30101E-02   -0.24159E-02  9888   0.663E-01    0.122E+00
DAV:   6    -0.141278498966E+04   -0.71312E-02   -0.31898E-02  9296   0.619E-01    0.387E-01
DAV:   7    -0.141278393842E+04    0.10512E-02   -0.93229E-03  9672   0.416E-01    0.252E-01
DAV:   8    -0.141278370578E+04    0.23264E-03   -0.26185E-03 10352   0.143E-01    0.191E-01
DAV:   9    -0.141278364398E+04    0.61800E-04   -0.39548E-04  8792   0.758E-02    0.138E-01
DAV:  10    -0.141278350591E+04    0.13807E-03   -0.61103E-04  7768   0.101E-01    0.528E-02
DAV:  11    -0.141278353332E+04   -0.27413E-04   -0.16275E-04  7296   0.440E-02    0.319E-02
DAV:  12    -0.141278357644E+04   -0.43118E-04   -0.28560E-05  4368   0.364E-02    0.168E-02
DAV:  13    -0.141278362694E+04   -0.50493E-04   -0.58795E-05  5560   0.231E-02    0.144E-02
DAV:  14    -0.141278364284E+04   -0.15908E-04   -0.17476E-05  4256   0.204E-02
   1 F= -.14127836E+04 E0= -.14127836E+04  d E =-.522162E-14

  FREE ENERGIE OF THE ION-ELECTRON SYSTEM (eV)
  ---------------------------------------------------
  free  energy   TOTEN  =     -1412.78364284 eV

  energy  without entropy=    -1412.78364284  energy(sigma->0) =    -1412.78364284

 dipolmoment           0.000000      0.000000     -0.366358 electrons x Angstroem

 POSITION                                       TOTAL-FORCE (eV/Angst)
 -----------------------------------------------------------------------------------
      1.83609     12.35829      7.27415        -0.007615     -0.060342      0.005778
      1.05218      5.72785      7.34438         0.011978      0.067919      0.011747
      2.05306      8.32433      7.52236         0.031612      0.068587     -0.000736
      1.40994      1.73611      7.62898        -0.024489     -0.058290      0.014359
      5.04166      7.83395      8.21838        -0.004375      0.026627     -0.010625
      4.32094      1.52984      8.14652         0.023461     -0.044587      0.007003
      3.52855     12.74734      9.23242         0.001248     -0.029345     -0.012502
      2.68278      6.39708      9.34426         0.006143      0.046514      0.014882
      6.47941     12.52071      9.78586         0.010541     -0.038602      0.005631
      5.76133      5.92970      9.92472        -0.009089      0.050135     -0.011991
      1.22581      8.47547     10.06889        -0.017433      0.030406     -0.004924
      0.48629      1.85985     10.16788         0.016918     -0.049325     -0.020456
      2.65827     10.73922     11.22893        -0.034301     -0.020049     -0.015529
      2.51683      3.89504     11.33111         0.014035      0.002903      0.040294
      5.66101     10.46116     11.86565         0.025206     -0.007410     -0.029215
      5.20027      4.03993     11.96537        -0.033082      0.000625      0.045499
      3.53454      6.06386     12.60600         0.002145     -0.129008      0.004498
      6.91880     12.57327     12.81429         0.022747     -0.049814      0.005437
      1.99322      8.88950     13.03678        -0.102531      0.136875      0.022161
      3.61161      2.33233     13.24507        -0.004576      0.079249     -0.021126
      1.94234      4.34791     13.88823         0.059569     -0.030882     -0.021744
      3.28770     11.03451     13.90111        -0.016263      0.008096     -0.031054
      4.62564      4.49495     14.49858        -0.018128     -0.012966     -0.042334
      6.28350     10.72352     14.62990        -0.043811      0.016086     -0.154556
      1.14878      6.52920     15.72379        -0.004589     -0.015815      0.048508
      2.20995     12.98148     15.80282         0.019221      0.046351      0.023706
      1.37636      2.43543     15.98662         0.019802     -0.001297      0.034252
      2.43727      8.92298     16.08823        -0.012075     -0.030794     -0.017030
      4.40195      1.89991     16.59632         0.002177     -0.008029      0.019563
      5.35574      8.64192     16.69677        -0.024240     -0.025013      0.044892
      2.91024      6.90852     17.67810         0.038748     -0.004572     -0.057100
      2.09815      0.58395     17.77855         0.016476      0.008752     -0.002550
      5.82871      6.62747     18.28664        -0.062074     -0.017484      0.012716
      5.12374      0.04843     18.38825        -0.025257      0.065155      0.051630
      0.51119      2.56618     18.57621        -0.015917     -0.002176     -0.004293
      1.57943      9.02204     18.63552         0.010356     -0.007087     -0.020380
      2.03032      4.94330     19.69851        -0.000336     -0.014266      0.014305
      3.58591     10.97375     19.82771         0.008995      0.001177      0.021801
      5.11496      4.54353     20.56342         0.014356     -0.002457     -0.012926
      6.29642     11.04066     20.46464        -0.022571     -0.000079      0.009096
      2.86860      0.10783     20.91470        -0.005140     -0.018490      0.004325
      6.32817      6.81000     21.37017         0.001034     -0.021528     -0.020007
      1.62112      3.13801     21.62169        -0.012999      0.016017      0.012610
      4.56550      9.46372     21.81050         0.001672      0.017937     -0.003440
      3.07683     11.62010     22.42748         0.021412     -0.000612     -0.001626
      2.89312      5.41626     22.27099        -0.011762     -0.001897     -0.004179
      5.78013     11.63493     22.83735        -0.009882      0.001646     -0.009283
      5.86676      4.92772     23.12875         0.002977      0.008151     -0.021267
      0.26021      0.61483      8.64546         0.033972      0.120640     -0.014617
      1.11770      7.10355      8.63184        -0.020411     -0.101462      0.012914
      1.67975     10.73138     12.92553         0.197343     -0.061490      0.143005
      3.57307      4.19809     12.92553        -0.171857      0.025032     -0.043811
      0.47379      1.24193     17.18743        -0.041296     -0.006923     -0.062639
      1.35673      7.77522     17.18743        -0.066985      0.058434     -0.096419
      1.22072      4.97514     21.44029         0.036927      0.026782      0.007403
      4.62454     11.32877     21.39462        -0.006710     -0.001957     -0.020564
      1.99288     10.35561      7.54020        -0.012593      0.007629     -0.006924
      1.31963      3.74211      7.66123         0.028877      0.006262     -0.036496
      6.57998     10.49464      9.81213         0.050769     -0.001358      0.037048
      5.92390      3.89275      9.94446        -0.016336     -0.004606      0.041203
      1.27050      4.49299     15.96828        -0.032931      0.016590     -0.071152
      2.41469     10.95343     16.08503         0.075225      0.073104     -0.007404
      5.85129      4.59702     18.28983         0.119857      0.149161      0.204477
      6.99548     11.05745     18.40658        -0.017947     -0.308020      0.061854
      4.39760     10.42205      8.40973        -0.007238      0.002152      0.003015
      3.58487      3.85090      8.85895         0.001024     -0.011794     -0.016296
      3.87629      8.03150     10.82447        -0.001123     -0.028199      0.004373
      4.46952     12.90118     11.52035        -0.008761      0.016443      0.004263
      0.91064      6.39860     12.67538         0.032098      0.120239      0.001554
      0.68299      1.99759     13.17569        -0.005022     -0.052692      0.041618
      4.45764      8.64051     14.32715        -0.047205     -0.005044     -0.086585
      3.29798      0.23225     14.92516        -0.012376     -0.043032     -0.008119
      3.66241      4.53781     16.90349         0.013484      0.007134      0.086564
      4.60357     11.01264     17.47138         0.020431      0.011776     -0.084022
      3.18384      2.22142     19.40276         0.000708     -0.001208     -0.000393
      3.78952      7.28438     19.96580         0.000327     -0.013456     -0.006884
      0.15536      0.37256     21.22681         0.002182      0.000276     -0.001785
      1.67964      9.56460     22.44215        -0.000920     -0.001897     -0.006184
      4.04619      3.17418     22.65765        -0.000922      0.002239      0.003551
      4.63821      7.11767     23.29644        -0.002882      0.002251     -0.006368
 -----------------------------------------------------------------------------------
    total drift:                                0.053286      0.040496     -0.008969
```

For each point the relaxation's driver returned the following. Its force is the largest on a free atom, after the crystal's are taken off.

| Point | Energy (eV) | Work added back (eV) | Largest force (eV/Å) | Surface energy (J/m²) | Expected further fall (J/m²) | Electronic cycles |
| --- | --- | --- | --- | --- | --- | --- |
| 1 | −1412.6871 | −0.0057 | 0.534 | 0.4620 | 0.0105 | 20 |
| 2 | −1412.7756 | −0.0072 | 0.122 | 0.4520 | 0.0014 | 23 |
| 3 | −1412.7836 | −0.0081 | 0.126 | 0.4510 | 0.0005 | 14 |

At the lowest point, γ = (E_slab + W − N e_crystal)/2A = (−1412.7836 + (−0.0081) − 80 × (−17.71096))/(2 × 72.55) = 0.02815 eV/Å², or 0.451 J/m². PET-MAD gave 0.439. The largest force on a held atom is 0.31 eV/Å. The relaxation ends here, since a further step is expected to gain under 0.004 J/m².

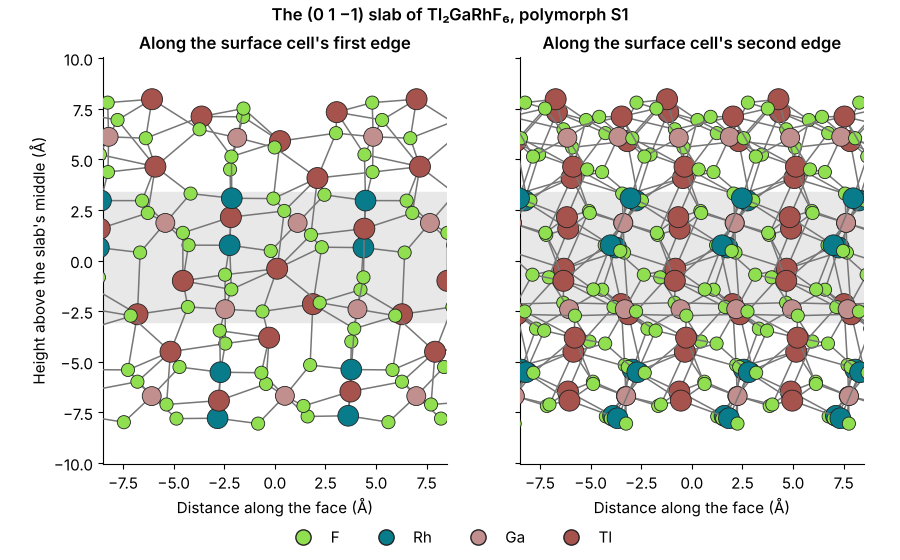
The (0 1 −1) slab at its lowest point in DFT, seen edge on from two directions, with vacuum above and below. The grey band spans the atoms that were held where the crystal has them.

To test the thickness, the same cut is relaxed in PET-MAD with more repeats and a deeper skin of free atoms, in the cut's own symmetry. It returned:

| Atoms | Thickness (Å) | Energy (eV) | Crystal's energy per atom (eV) | γ (J/m²) |
| --- | --- | --- | --- | --- |
| 80 | 16.25 | −397.7506 | −5.021595 | 0.4391 |
| 120 | 24.77 | −598.6852 | −5.021595 | 0.4313 |

To test the mesh, the first point is run again on 6×3×1, with the crystal on 6×3×4. The crystal's energy and then the slab's:

```
  FREE ENERGIE OF THE ION-ELECTRON SYSTEM (eV)
  ---------------------------------------------------
  free  energy   TOTEN  =      -708.43838897 eV

  energy  without entropy=     -708.43838897  energy(sigma->0) =     -708.43838897

  FREE ENERGIE OF THE ION-ELECTRON SYSTEM (eV)
  ---------------------------------------------------
  free  energy   TOTEN  =     -1412.68884835 eV

  energy  without entropy=    -1412.68884835  energy(sigma->0) =    -1412.68884835
```

With −0.0059 eV of work added back, they give 0.4618 J/m² against 0.4620, a change of −0.0002.

Once relaxed it has Tl and F outermost on top and F and Rh below. The atom that moved most is Tl 78, by 0.86 Å. The atoms are numbered in the order of VASP's output. In the table x and y lie in the face and z is the height above the slab's middle, all in Å. The move is from the atom's place in the crystal, and a positive outward move is away from the middle. Neighbours are counted out to the bonds' cutoffs.

| Atom | x | y | z | Move | Outward | Neighbours in the crystal, as cut and relaxed |
| --- | --- | --- | --- | --- | --- | --- |
| F 1 | 1.836 | 12.358 | −8.050 | 0.119 | −0.074 | 3, 2, 2 |
| F 2 | 1.052 | 5.728 | −7.980 | 0.125 | −0.065 | 4, 2, 2 |
| F 3 | 2.053 | 8.324 | −7.802 | 0.071 | −0.060 | 4, 2, 2 |
| F 4 | 1.410 | 1.736 | −7.695 | 0.117 | −0.065 | 3, 2, 2 |
| F 5 | 5.042 | 7.834 | −7.106 | 0.148 | −0.146 | 4, 3, 3 |
| F 6 | 4.321 | 1.530 | −7.178 | 0.099 | +0.026 | 3, 2, 2 |
| F 7 | 3.529 | 12.747 | −6.092 | 0.111 | −0.078 | 3, 3, 3 |
| F 8 | 2.683 | 6.397 | −5.980 | 0.147 | −0.090 | 4, 3, 3 |
| F 9 | 6.479 | 12.521 | −5.539 | 0.030 | −0.023 | 3, 3, 3 |
| F 10 | 5.761 | 5.930 | −5.400 | 0.068 | −0.060 | 4, 4, 4 |
| F 11 | 1.226 | 8.475 | −5.256 | 0.079 | −0.021 | 4, 4, 4 |
| F 12 | 0.486 | 1.860 | −5.157 | 0.058 | −0.041 | 3, 3, 3 |
| F 13 | 2.658 | 10.739 | −4.096 | 0.031 | −0.008 | 4, 4, 4 |
| F 14 | 2.517 | 3.895 | −3.993 | 0.023 | +0.021 | 2, 2, 2 |
| F 15 | 5.661 | 10.461 | −3.459 | 0.098 | +0.084 | 4, 4, 3 |
| F 16 | 5.200 | 4.040 | −3.359 | 0.009 | −0.003 | 4, 4, 4 |
| F 17 | 3.535 | 6.064 | −2.718 | held |  | 4, 4, 4 |
| F 18 | 6.919 | 12.573 | −2.510 | held |  | 4, 4, 4 |
| F 19 | 1.993 | 8.889 | −2.288 | held |  | 4, 4, 4 |
| F 20 | 3.612 | 2.332 | −2.079 | held |  | 4, 4, 4 |
| F 21 | 1.942 | 4.348 | −1.436 | held |  | 4, 4, 4 |
| F 22 | 3.288 | 11.035 | −1.423 | held |  | 4, 4, 4 |
| F 23 | 4.626 | 4.495 | −0.826 | held |  | 2, 2, 2 |
| F 24 | 6.284 | 10.724 | −0.695 | held |  | 4, 4, 4 |
| F 25 | 1.149 | 6.529 | 0.399 | held |  | 3, 3, 3 |
| F 26 | 2.210 | 12.981 | 0.478 | held |  | 4, 4, 4 |
| F 27 | 1.376 | 2.435 | 0.662 | held |  | 4, 4, 4 |
| F 28 | 2.437 | 8.923 | 0.764 | held |  | 3, 3, 3 |
| F 29 | 4.402 | 1.900 | 1.272 | held |  | 4, 4, 4 |
| F 30 | 5.356 | 8.642 | 1.372 | held |  | 3, 3, 3 |
| F 31 | 2.910 | 6.909 | 2.354 | held |  | 3, 3, 3 |
| F 32 | 2.098 | 0.584 | 2.454 | held |  | 4, 4, 4 |
| F 33 | 5.829 | 6.627 | 2.962 | held |  | 3, 3, 3 |
| F 34 | 5.124 | 0.048 | 3.064 | held |  | 4, 4, 4 |
| F 35 | 0.511 | 2.566 | 3.252 | 0.009 | +0.004 | 4, 4, 4 |
| F 36 | 1.579 | 9.022 | 3.311 | 0.021 | −0.016 | 3, 3, 3 |
| F 37 | 2.030 | 4.943 | 4.374 | 0.134 | −0.046 | 4, 4, 4 |
| F 38 | 3.586 | 10.974 | 4.503 | 0.110 | −0.049 | 2, 2, 2 |
| F 39 | 5.115 | 4.544 | 5.239 | 0.166 | +0.090 | 4, 4, 4 |
| F 40 | 6.296 | 11.041 | 5.140 | 0.166 | −0.022 | 4, 4, 4 |
| F 41 | 2.869 | 0.108 | 5.590 | 0.220 | −0.215 | 4, 4, 4 |
| F 42 | 6.328 | 6.810 | 6.046 | 0.162 | +0.032 | 4, 4, 4 |
| F 43 | 1.621 | 3.138 | 6.297 | 0.323 | +0.061 | 4, 4, 4 |
| F 44 | 4.566 | 9.464 | 6.486 | 0.173 | +0.042 | 4, 4, 5 |
| F 45 | 3.077 | 11.620 | 7.103 | 0.120 | +0.015 | 4, 3, 3 |
| F 46 | 2.893 | 5.416 | 6.947 | 0.416 | −0.154 | 4, 3, 4 |
| F 47 | 5.780 | 11.635 | 7.513 | 0.189 | −0.185 | 2, 1, 3 |
| F 48 | 5.867 | 4.928 | 7.804 | 0.258 | −0.025 | 4, 3, 3 |
| Ga 49 | 0.260 | 0.615 | −6.679 | 0.030 | +0.018 | 6, 6, 6 |
| Ga 50 | 1.118 | 7.104 | −6.693 | 0.060 | +0.032 | 6, 6, 6 |
| Ga 51 | 1.680 | 10.731 | −2.399 | held |  | 6, 6, 6 |
| Ga 52 | 3.573 | 4.198 | −2.399 | held |  | 6, 6, 6 |
| Ga 53 | 0.474 | 1.242 | 1.863 | held |  | 6, 6, 6 |
| Ga 54 | 1.357 | 7.775 | 1.863 | held |  | 6, 6, 6 |
| Ga 55 | 1.221 | 4.975 | 6.116 | 0.244 | −0.009 | 6, 6, 6 |
| Ga 56 | 4.625 | 11.329 | 6.070 | 0.091 | −0.055 | 6, 6, 6 |
| Rh 57 | 1.993 | 10.356 | −7.784 | 0.132 | −0.096 | 5, 4, 4 |
| Rh 58 | 1.320 | 3.742 | −7.663 | 0.118 | −0.100 | 6, 4, 4 |
| Rh 59 | 6.580 | 10.495 | −5.512 | 0.096 | −0.046 | 6, 6, 6 |
| Rh 60 | 5.924 | 3.893 | −5.380 | 0.079 | −0.062 | 5, 5, 5 |
| Rh 61 | 1.270 | 4.493 | 0.644 | held |  | 5, 5, 5 |
| Rh 62 | 2.415 | 10.953 | 0.761 | held |  | 6, 6, 6 |
| Rh 63 | 5.851 | 4.597 | 2.965 | held |  | 6, 6, 6 |
| Rh 64 | 6.995 | 11.057 | 3.082 | held |  | 5, 5, 5 |
| Tl 65 | 4.398 | 10.422 | −6.915 | 0.098 | −0.030 | 5, 4, 4 |
| Tl 66 | 3.585 | 3.851 | −6.466 | 0.135 | +0.089 | 5, 5, 5 |
| Tl 67 | 3.876 | 8.031 | −4.500 | 0.169 | +0.101 | 9, 9, 8 |
| Tl 68 | 4.470 | 12.901 | −3.804 | 0.080 | +0.004 | 5, 5, 5 |
| Tl 69 | 0.911 | 6.399 | −2.649 | held |  | 7, 7, 7 |
| Tl 70 | 0.683 | 1.998 | −2.149 | held |  | 7, 7, 7 |
| Tl 71 | 4.458 | 8.641 | −0.997 | held |  | 5, 5, 5 |
| Tl 72 | 3.298 | 0.232 | −0.399 | held |  | 9, 9, 9 |
| Tl 73 | 3.662 | 4.538 | 1.579 | held |  | 5, 5, 5 |
| Tl 74 | 4.604 | 11.013 | 2.147 | held |  | 5, 5, 5 |
| Tl 75 | 3.184 | 2.221 | 4.078 | 0.059 | −0.047 | 9, 9, 8 |
| Tl 76 | 3.790 | 7.284 | 4.641 | 0.384 | −0.082 | 5, 5, 8 |
| Tl 77 | 0.155 | 0.373 | 5.902 | 0.160 | +0.028 | 7, 6, 7 |
| Tl 78 | 1.680 | 9.565 | 7.118 | 0.859 | +0.743 | 7, 6, 6 |
| Tl 79 | 4.046 | 3.174 | 7.333 | 0.540 | −0.193 | 5, 3, 4 |
| Tl 80 | 4.638 | 7.118 | 7.972 | 0.380 | −0.153 | 9, 4, 4 |

These are the cut slab's bonds that have an atom within 2 Å of the outermost ones, with the same pairs of atoms after relaxing.

| Bond | Count | Mean and range as cut (Å) | Relaxed (Å) |
| --- | --- | --- | --- |
| Ga–F | 24 | 1.902 (1.85 to 1.95) | 1.907 (1.82 to 1.99) |
| Rh–F | 4 | 2.051 (2.03 to 2.06) | 2.024 (2.01 to 2.03) |
| Tl–F | 24 | 2.773 (2.53 to 3.12) | 2.753 (2.47 to 3.85) |
| Rh–Rh | 2 | 2.519 (2.52) | 2.475 (2.47 to 2.48) |
| Rh–Tl | 4 | 2.580 (2.57 to 2.59) | 2.574 (2.56 to 2.60) |

The surface stress f is the face's pull on the crystal along it. VASP printed these stresses for the slab's lowest point and then for the crystal, where a negative one is tension. x and y are those of the coordinates above, in which the surface cell's edges are (5.553, 0.000) and (1.766, 13.067) Å.

```
  Direction    XX          YY          ZZ          XY          YZ          ZX
  in kB      -4.39623    -6.70138    -2.45566     0.45439    -0.16437    -0.31212

  Direction    XX          YY          ZZ          XY          YZ          ZX
  in kB      -5.15390    -4.99354    -4.40287     0.05599    -0.13441    -0.13813
```

With the slab's cell of 2223.7 Å³, and the 1236.8 Å³ that its atoms fill in the crystal, f = −0.01 (σ_slab V_slab − σ_crystal V_crystal)/2A in N/m. So f_xx = −0.01 × (−4.396 × 2223.7 − (−5.154) × 1236.8)/(2 × 72.55) = 0.23 N/m, and likewise f_yy = 0.60 and f_xy = −0.06. Its principal values are 0.22 and 0.61 N/m. A positive value means that the face would shrink, and each is the mean of the slab's two sides.

At point 2, one step from the lowest, the slab's stress was:

```
  Direction    XX          YY          ZZ          XY          YZ          ZX
  in kB      -4.25537    -6.50346    -2.00674     0.48150    -0.19726    -0.39588
```

That step changes a principal value by at most 0.03 N/m.

At the starting geometry the slab's stress on the usual mesh, and then the slab's and the crystal's on the finer mesh, were:

```
  Direction    XX          YY          ZZ          XY          YZ          ZX
  in kB      -4.47163    -6.10160    -2.10542     0.20504    -0.51631    -0.98226

  Direction    XX          YY          ZZ          XY          YZ          ZX
  in kB      -4.48767    -6.10335    -2.13472     0.20931    -0.51055    -0.97648

  Direction    XX          YY          ZZ          XY          YZ          ZX
  in kB      -5.12579    -4.97467    -4.37926     0.06234    -0.13216    -0.13044
```

There f_xx, f_yy and f_xy are 0.25, 0.51 and −0.03 N/m on the usual mesh, and 0.25, 0.51 and −0.03 on the finer. The largest change of a principal value is 0.00 N/m.

The error bar of this face's principal stresses, in N/m, is 0.029 for the last step and 0.005 for the mesh, which combine as √(0.029² + 0.005²) = 0.029. It leaves out the thickness and the held atoms.

#### The (011) face

The slab has 80 atoms in 2 repeats of the crystal, and as cut is 13.1 Å thick between its outermost atoms, with 14.4 Å of vacuum. Its surface cell is 5.553 by 17.099 Å at 88.4°, with an area of 94.91 Å², and its k-mesh is 4×2×1. The cut breaks 11 Tl–F bonds and 4 Ga–F bonds in each surface cell. For speed the projectors are applied in real space, here and in the crystal's run. Its two sides differ, so a dipole correction is applied, and the energy is the mean of the two. The 30 atoms nearest the middle are held.

The crystal itself is calculated first, in a cell with the same surface vectors and a 4×2×4 mesh, so that errors of the mesh cancel. VASP printed:

```
  FREE ENERGIE OF THE ION-ELECTRON SYSTEM (eV)
  ---------------------------------------------------
  free  energy   TOTEN  =      -708.43806119 eV

  energy  without entropy=     -708.43806119  energy(sigma->0) =     -708.43806119

 POSITION                                       TOTAL-FORCE (eV/Angst)
 -----------------------------------------------------------------------------------
      0.67139     15.60516      0.99515        -0.014325     -0.002637      0.000863
      4.06283     17.63097      3.44433         0.014325      0.002637     -0.000863
      3.87157     22.35320      5.60943         0.010602     -0.012730     -0.018076
      0.21660     18.95462      5.34608        -0.010602      0.012730      0.018076
      4.87675      6.59431      3.44266         0.016540      0.007296     -0.003662
      4.93619      9.54906      0.99682        -0.016540     -0.007296      0.003662
      5.77986     12.55935      0.80683        -0.003969      0.017748     -0.021946
      4.50688     20.67679      3.63266         0.003969     -0.017748      0.021946
      1.14436     17.04446      3.11980        -0.009782     -0.007446     -0.009906
      3.58986     16.19167      1.31968         0.009782      0.007446      0.009906
      3.21240     19.65889      5.70919         0.020853      0.004203      0.001556
      0.87577     21.64893      5.24631        -0.020853     -0.004203     -0.001556
      0.25652      6.96076      0.94214         0.018726      0.013444     -0.005428
      4.00391      9.18261      3.49734        -0.018726     -0.013444      0.005428
      0.17646     13.07856      5.39828         0.020718     -0.004561     -0.000144
      3.43792     11.13649      5.55722        -0.020718      0.004561      0.000144
      4.93541     15.06777      3.35612        -0.011648      0.020972      0.002703
      5.35132     18.16837      1.08336         0.011648     -0.020972     -0.002703
      2.85976     13.69798      5.29597        -0.009348     -0.010203     -0.000703
      0.75462     10.51708      5.65953         0.009348      0.010203      0.000703
      0.97831      8.61343      2.91893         0.001714      0.007882     -0.006870
      3.28212      7.52994      1.52055        -0.001714     -0.007882      0.006870
      2.49177      4.21897      0.84578         0.005769      0.001940     -0.022797
      1.76865     11.92440      3.59370        -0.005769     -0.001940      0.022797
      5.14337     16.61807      2.21974        -0.000000      0.000000     -0.000000
      4.82034     20.65391      5.47775        -0.000000     -0.000000     -0.000000
      4.90647      8.07169      2.21974        -0.000000      0.000000     -0.000000
      1.80719     12.10753      5.47775        -0.000000      0.000000     -0.000000
      0.00276     23.82119      5.48586         0.006001     -0.031357     -0.001644
      4.08541     17.48663      5.46965        -0.006001      0.031357      0.001644
      5.05713     15.16366      5.40471         0.013920     -0.038750     -0.006832
      4.10977      9.05140      5.55079        -0.013920      0.038750      0.006832
      2.17815      5.74203      3.06239        -0.001338     -0.000664      0.000628
      2.08228     10.40134      1.37710         0.001338      0.000664     -0.000628
      4.69727     12.01792      3.26488         0.002447      0.003321     -0.004611
      1.71786      8.11541      5.52753         0.001191      0.004437      0.003114
      2.69176     13.82821      1.14892         0.003284      0.005475     -0.007473
      2.04246     19.40793      3.29056        -0.003284     -0.005475      0.007473
      5.11567      4.12545      1.17460        -0.002447     -0.003321      0.004611
      1.89652     16.09965      5.42797        -0.001191     -0.004437     -0.003114
 -----------------------------------------------------------------------------------
    total drift:                               -0.001959      0.001138      0.001271
```

Its 40 atoms have −708.4381 eV, or −17.71095 eV each, and its largest force is 0.042 eV/Å. Those leftover forces are taken off the slab's, and the work that they do is added back to its energy, so that only the face moves the atoms.

The slab's point 1:

```
       N       E                     dE             d eps       ncg     rms          rms(c)
DAV:   1    -0.140940696769E+04   -0.14094E+04   -0.28193E-04  4635   0.391E-02    0.210E-01
DAV:   2    -0.140941500573E+04   -0.80380E-02   -0.30398E-02  6675   0.174E-01    0.273E+00
DAV:   3    -0.140940017648E+04    0.14829E-01   -0.56752E-02  7620   0.174E-01    0.774E-01
DAV:   4    -0.140940644781E+04   -0.62713E-02   -0.98943E-03  6465   0.129E-01    0.153E-01
DAV:   5    -0.140940704475E+04   -0.59694E-03   -0.10617E-03  7155   0.620E-02    0.171E-01
DAV:   6    -0.140940707423E+04   -0.29488E-04   -0.17534E-04  4755   0.219E-02    0.128E-01
DAV:   7    -0.140940713200E+04   -0.57768E-04   -0.28543E-05  4005   0.151E-02    0.119E-01
DAV:   8    -0.140940728523E+04   -0.15322E-03   -0.54487E-05  3930   0.205E-02    0.455E-02
DAV:   9    -0.140940733355E+04   -0.48320E-04   -0.19044E-05  4635   0.199E-02    0.396E-02
DAV:  10    -0.140940734595E+04   -0.12404E-04   -0.69872E-06  4020   0.118E-02
   1 F= -.14094073E+04 E0= -.14093940E+04  d E =-.267710E-01

  FREE ENERGIE OF THE ION-ELECTRON SYSTEM (eV)
  ---------------------------------------------------
  free  energy   TOTEN  =     -1409.40734595 eV

  energy  without entropy=    -1409.38057496  energy(sigma->0) =    -1409.39396046

 dipolmoment           0.000000      0.000000     -0.149576 electrons x Angstroem

 POSITION                                       TOTAL-FORCE (eV/Angst)
 -----------------------------------------------------------------------------------
      5.40729      6.85737      7.62085        -0.075826     -0.158770      0.001369
      1.40042     15.77494      7.70249        -0.070408     -0.119482     -0.253154
      4.02683      9.52359      7.73788         0.059326      0.147300     -0.141461
      4.92449      1.06566      7.70044         0.049660      0.046398     -0.124038
      2.40121      3.87673      7.78896        -0.004024     -0.014989     -0.100175
      5.11250     12.75711      7.76448         0.013335     -0.039880     -0.001729
      1.57470     13.52788      9.42404        -0.015851     -0.038538      0.059449
      3.46185      5.69567      9.55529        -0.139701     -0.263023      0.008669
      0.69108     10.84724      9.41535         0.124725      0.213626      0.021488
      0.76985      4.95095      9.58138        -0.109838      0.092265     -0.025633
      4.09795      3.07691      9.69517         0.029743      0.018898      0.020977
      4.64726     14.41429      9.71393        -0.066161     -0.219240      0.039450
      1.43458      2.33414      9.89112         0.173909      0.288838      0.019374
      3.79125     11.69219      9.84984         0.026795     -0.057039      0.028418
      5.77986     12.55935     11.46046        -0.064386     -0.006232     -0.022267
      2.49177      4.21897     11.49941        -0.041435     -0.062497      0.246326
      0.25652      6.96076     11.59578        -0.109958      0.070204      0.430015
      0.67139     15.60516     11.64879        -0.280758      0.014108      0.436671
      4.93619      9.54906     11.65046         0.193992     -0.100570      0.267654
      4.87753      1.07560     11.73699         0.168444      0.034416      0.417364
      3.58986     16.19167     11.97332         0.068288      0.092718      0.262810
      3.28212      7.52994     12.17419        -0.078758     -0.076212      0.206104
      0.97831      8.61343     13.57256         0.094321     -0.042903      0.249546
      1.14436     17.04446     13.77343         0.103418     -0.006085      0.271973
      4.93541     15.06777     14.00976         0.068099      0.046754      0.351504
      4.87675      6.59431     14.09630         0.044092      0.008167      0.353415
      3.58903      0.53821     14.09796        -0.001212      0.003595      0.193570
      4.00391      9.18261     14.15097        -0.048136     -0.023084      0.200833
      1.76865     11.92440     14.24734         0.057393      0.014749      0.345783
      4.03308      3.58402     14.28629        -0.053306     -0.052459      0.375743
      0.40198      4.55616     15.89994         0.059876      0.008454      0.094525
      2.85976     13.69798     15.94961         0.016950      0.189759      0.023159
      5.29533      1.86185     15.99971         0.094347      0.276773      0.187040
      5.72898     13.07856     16.05192        -0.025091      0.037478      0.205483
      3.48936     11.16974     16.23224        -0.037115      0.005700      0.088754
      3.40101      5.26992     16.32021        -0.016650     -0.129878      0.057266
      0.75425     10.49142     16.25956         0.053349      0.053961      0.043055
      2.71049      2.64034     16.43273         0.043266     -0.082220      0.067299
      4.70100      3.52317     17.97019        -0.014608     -0.009121      0.035312
      1.80771     12.23893     17.99068        -0.003365      0.017546      0.013124
      5.01831     14.98188     18.17604         0.002476     -0.040593     -0.105119
      5.19789      6.63361     18.25423        -0.011068     -0.027651     -0.041189
      3.75625      0.56785     18.22823        -0.018642      0.003087      0.054557
      4.31945      9.28711     18.28911         0.010899      0.058464     -0.099054
      2.41601      7.21694     18.93827         0.012503      0.014532     -0.087322
      2.29943     15.75714     19.11306         0.020904      0.038343     -0.115311
      4.76811     16.37620     20.73498        -0.047994     -0.006218     -0.176535
      4.59722      7.82568     20.85134        -0.020914      0.015463     -0.171671
      5.44720     12.62606      9.60038        -0.017730      0.047439     -0.190274
      2.42456      4.00991      9.61160         0.022718     -0.014497     -0.096296
      4.90647      8.07169     12.87338         0.021405      0.029139     -0.706073
      5.14337     16.61807     12.87338         0.225354     -0.031695     -0.719984
      4.34378      3.57942     16.11747         0.032602      0.039552     -0.112185
      1.83189     12.10587     16.13901        -0.007486     -0.017110     -0.197677
      4.09240      7.73275     19.19197         0.074531     -0.005047      0.304838
      4.01931     16.10331     19.18691         0.027655     -0.001555      0.287794
      5.53024      7.05008      9.53239         0.056788      0.070564     -0.167983
      4.52920      9.38567      9.61181        -0.016364     -0.369763      0.014934
      0.94088     15.78278      9.63655        -0.117901      0.305442     -0.097201
      4.97696      1.00944      9.66371         0.067997     -0.197982     -0.132040
      5.05713     15.16366     16.05835        -0.393298     -0.208989     -0.236220
      3.57882      0.40080     16.12354         0.041311     -0.035201      0.034336
      5.14712      6.76293     16.14037        -0.149596     -0.021171     -0.139346
      4.14990      9.10437     16.18822         0.246261      0.000319     -0.050779
      4.65063     15.61948      6.97334         0.117479      0.046664      0.200838
      5.16655      4.10068      7.13503         0.000625      0.083591      0.347211
      2.70021     11.69769      7.42872        -0.015635      0.014274      0.109173
      2.37656      7.95792      9.58013         0.008769      0.180636     -0.131537
      2.63499      0.02676      9.70441        -0.102434     -0.084822     -0.077403
      2.69176     13.82821     11.80255        -0.020120     -0.044476     -0.241645
      5.11567      4.12545     11.82823        -0.021748     -0.017225     -0.374799
      2.08228     10.40134     12.03073        -0.035306      0.100176     -0.355244
      2.17815      5.74203     13.71602         0.012266      0.032540     -0.332864
      4.69727     12.01792     13.91852         0.044473      0.043091     -0.285931
      1.56866      2.31516     13.94420        -0.023155     -0.034874     -0.307056
      1.89652     16.09965     16.08160        -0.273329     -0.207480     -0.220909
      1.75951      8.16718     16.10792        -0.079365      0.027667     -0.016691
      1.73110      4.72774     18.20097         0.020298      0.073867     -0.075412
      4.71465     12.14228     18.42044         0.011899     -0.032404     -0.134846
      0.77259      1.52837     18.38007         0.006131     -0.005586     -0.112149
 -----------------------------------------------------------------------------------
    total drift:                               -0.004853      0.014804     -0.133785
```

The slab's point 2:

```
       N       E                     dE             d eps       ncg     rms          rms(c)
DAV:   1    -0.138471722186E+04   -0.13847E+04   -0.49634E+03  7695   0.200E+02    0.252E+01
DAV:   2    -0.141035324223E+04   -0.25636E+02   -0.28486E+02  9465   0.513E+01    0.147E+01
DAV:   3    -0.141007648071E+04    0.27676E+00   -0.26845E+01 10320   0.144E+01    0.798E+00
DAV:   4    -0.140980126588E+04    0.27521E+00   -0.14981E+00 10335   0.464E+00    0.629E+00
DAV:   5    -0.140963220702E+04    0.16906E+00   -0.14285E+00 11040   0.275E+00    0.859E+00
DAV:   6    -0.140961454539E+04    0.17662E-01   -0.33189E+00 10050   0.185E+00    0.511E+00
DAV:   7    -0.140966240647E+04   -0.47861E-01   -0.17973E+00 10260   0.205E+00    0.949E+00
DAV:   8    -0.140948887692E+04    0.17353E+00   -0.14010E+00  9300   0.908E-01    0.317E+00
DAV:   9    -0.140986028925E+04   -0.37141E+00   -0.35872E+00 10365   0.198E+00    0.134E+01
DAV:  10    -0.140952377248E+04    0.33652E+00   -0.34279E-01  8625   0.958E-01    0.103E+01
DAV:  11    -0.140948155241E+04    0.42220E-01   -0.97844E-01 10575   0.824E-01    0.605E+00
DAV:  12    -0.140953257623E+04   -0.51024E-01   -0.16266E-01  8205   0.571E-01    0.431E+00
DAV:  13    -0.140954125637E+04   -0.86801E-02   -0.51369E-02  9795   0.389E-01    0.265E+00
DAV:  14    -0.140957015245E+04   -0.28896E-01   -0.38991E-02  9240   0.293E-01    0.479E+00
DAV:  15    -0.140953387751E+04    0.36275E-01   -0.78810E-02  8805   0.302E-01    0.178E+00
DAV:  16    -0.140955452218E+04   -0.20645E-01   -0.54041E-03  8340   0.191E-01    0.158E+00
DAV:  17    -0.140955409184E+04    0.43034E-03   -0.14630E-03  9840   0.101E-01    0.127E+00
DAV:  18    -0.140955479425E+04   -0.70242E-03   -0.43224E-04  6465   0.461E-02    0.116E+00
DAV:  19    -0.140955405310E+04    0.74115E-03   -0.39869E-03  8625   0.950E-02    0.274E-01
DAV:  20    -0.140955571666E+04   -0.16636E-02   -0.12406E-03  8235   0.100E-01    0.127E-01
DAV:  21    -0.140955601733E+04   -0.30067E-03   -0.25412E-04  7860   0.499E-02    0.114E-01
DAV:  22    -0.140955608029E+04   -0.62963E-04   -0.12102E-04  4995   0.304E-02    0.180E-01
DAV:  23    -0.140955601182E+04    0.68477E-04   -0.24212E-04  6225   0.377E-02    0.125E-01
DAV:  24    -0.140955614142E+04   -0.12960E-03   -0.23880E-04  5415   0.272E-02    0.213E-01
DAV:  25    -0.140955605780E+04    0.83612E-04   -0.30634E-04  4410   0.254E-02    0.492E-02
DAV:  26    -0.140955608447E+04   -0.26665E-04   -0.72036E-05  5415   0.217E-02    0.586E-02
DAV:  27    -0.140955610624E+04   -0.21773E-04   -0.41356E-05  4770   0.173E-02
   1 F= -.14095561E+04 E0= -.14095440E+04  d E =-.241990E-01

  FREE ENERGIE OF THE ION-ELECTRON SYSTEM (eV)
  ---------------------------------------------------
  free  energy   TOTEN  =     -1409.55610624 eV

  energy  without entropy=    -1409.53190726  energy(sigma->0) =    -1409.54400675

 dipolmoment           0.000000      0.000000     -0.295925 electrons x Angstroem
```

The slab's point 3, which is its lowest:

```
       N       E                     dE             d eps       ncg     rms          rms(c)
DAV:   1    -0.140760145633E+04   -0.14076E+04   -0.78830E+02  7425   0.632E+01    0.475E+00
DAV:   2    -0.140947797838E+04   -0.18765E+01   -0.19256E+01  8520   0.144E+01    0.389E+00
DAV:   3    -0.140968524774E+04   -0.20727E+00   -0.41188E+00 10260   0.342E+00    0.662E+00
DAV:   4    -0.140968743423E+04   -0.21865E-02   -0.23187E+00 10395   0.143E+00    0.395E+00
DAV:   5    -0.140960635255E+04    0.81082E-01   -0.11045E-01 10110   0.982E-01    0.225E+00
DAV:   6    -0.140959890560E+04    0.74470E-02   -0.48914E-02 10425   0.394E-01    0.210E+00
DAV:   7    -0.140958956747E+04    0.93381E-02   -0.22808E-01 10575   0.820E-01    0.395E+00
DAV:   8    -0.140957224507E+04    0.17322E-01   -0.24190E-01  8880   0.545E-01    0.341E+00
DAV:   9    -0.140957973346E+04   -0.74884E-02   -0.77489E-01  9915   0.647E-01    0.224E+00
DAV:  10    -0.140958434803E+04   -0.46146E-02   -0.43640E-02  8640   0.378E-01    0.134E+00
DAV:  11    -0.140958118336E+04    0.31647E-02   -0.66629E-03  9225   0.247E-01    0.121E+00
DAV:  12    -0.140957367597E+04    0.75074E-02   -0.44370E-03 10140   0.210E-01    0.859E-01
DAV:  13    -0.140957287950E+04    0.79647E-03   -0.15580E-02 10200   0.171E-01    0.758E-01
DAV:  14    -0.140957289699E+04   -0.17487E-04   -0.54442E-03  7290   0.910E-02    0.325E-01
DAV:  15    -0.140957351075E+04   -0.61376E-03   -0.46760E-04  6960   0.501E-02    0.434E-01
DAV:  16    -0.140957387715E+04   -0.36641E-03   -0.39073E-03  7890   0.790E-02    0.728E-01
DAV:  17    -0.140957297893E+04    0.89822E-03   -0.22892E-03  7155   0.555E-02    0.286E-01
DAV:  18    -0.140957356834E+04   -0.58941E-03   -0.33416E-04  5895   0.316E-02    0.143E-01
DAV:  19    -0.140957375150E+04   -0.18316E-03   -0.42499E-05  4965   0.219E-02    0.129E-01
DAV:  20    -0.140957389027E+04   -0.13877E-03   -0.78375E-05  4365   0.185E-02    0.165E-01
DAV:  21    -0.140957426451E+04   -0.37424E-03   -0.47239E-04  5175   0.306E-02    0.883E-02
DAV:  22    -0.140957436051E+04   -0.95998E-04   -0.72056E-05  6315   0.250E-02    0.843E-02
DAV:  23    -0.140957439568E+04   -0.35175E-04   -0.10834E-05  4200   0.143E-02    0.731E-02
DAV:  24    -0.140957463541E+04   -0.23973E-03   -0.58494E-05  4335   0.165E-02    0.184E-02
DAV:  25    -0.140957488292E+04   -0.24751E-03   -0.32873E-05  5235   0.172E-02    0.319E-02
DAV:  26    -0.140957497099E+04   -0.88075E-04   -0.14668E-05  4635   0.132E-02    0.200E-02
DAV:  27    -0.140957506050E+04   -0.89503E-04   -0.11290E-05  4485   0.117E-02    0.117E-02
DAV:  28    -0.140957510352E+04   -0.43026E-04   -0.84137E-06  4275   0.996E-03    0.704E-03
DAV:  29    -0.140957514926E+04   -0.45732E-04   -0.86269E-06  4530   0.905E-03    0.662E-03
DAV:  30    -0.140957516097E+04   -0.11710E-04   -0.49045E-06  4230   0.789E-03
   1 F= -.14095752E+04 E0= -.14095631E+04  d E =-.241934E-01

  FREE ENERGIE OF THE ION-ELECTRON SYSTEM (eV)
  ---------------------------------------------------
  free  energy   TOTEN  =     -1409.57516097 eV

  energy  without entropy=    -1409.55096759  energy(sigma->0) =    -1409.56306428

 dipolmoment           0.000000      0.000000     -0.267184 electrons x Angstroem

 POSITION                                       TOTAL-FORCE (eV/Angst)
 -----------------------------------------------------------------------------------
      5.40522      6.81476      7.61505        -0.011168      0.021666      0.017234
      1.36953     15.69168      7.66609        -0.012889     -0.004763      0.011071
      4.20370      9.60489      7.69498         0.005233      0.007270      0.001072
      4.96714      1.07420      7.67538         0.009921     -0.011323      0.020863
      2.36820      3.85412      7.78128        -0.008043     -0.000557      0.028687
      5.17068     12.70913      7.76696         0.001973     -0.023555      0.022560
      1.60367     13.52101      9.45900        -0.031769      0.028917      0.001683
      3.44937      5.65400      9.53233        -0.023494     -0.029342     -0.004318
      0.78355     10.85493      9.45609         0.002391      0.024603      0.017957
      0.75889      4.97611      9.60019         0.009029      0.002473      0.003761
      4.09832      3.06330      9.70422        -0.010926      0.006071      0.005782
      4.63743     14.35906      9.73214        -0.030493     -0.061686     -0.015519
      1.42988      2.37281      9.91014         0.054498      0.021470      0.003174
      3.84010     11.62767      9.85375         0.019579     -0.007371     -0.005111
      5.77986     12.55935     11.46046        -0.035652     -0.046922      0.073353
      2.49177      4.21897     11.49941        -0.029972     -0.032304      0.264008
      0.25652      6.96076     11.59578        -0.045894      0.137925      0.273236
      0.67139     15.60516     11.64879        -0.268859      0.070840      0.247889
      4.93619      9.54906     11.65046         0.135367     -0.184940      0.148813
      4.87753      1.07560     11.73699         0.127026     -0.022411      0.241893
      3.58986     16.19167     11.97332         0.040497      0.107878      0.176124
      3.28212      7.52994     12.17419        -0.066572     -0.048681      0.146520
      0.97831      8.61343     13.57256         0.090325     -0.035607      0.257813
      1.14436     17.04446     13.77343         0.100494      0.007412      0.271051
      4.93541     15.06777     14.00976         0.075693      0.062581      0.361382
      4.87675      6.59431     14.09630         0.043224     -0.009952      0.256414
      3.58903      0.53821     14.09796        -0.023532      0.005200      0.301672
      4.00391      9.18261     14.15097        -0.045610     -0.032218      0.074302
      1.76865     11.92440     14.24734         0.063130     -0.004521      0.321940
      4.03308      3.58402     14.28629        -0.063986     -0.073258      0.403363
      0.40198      4.55616     15.89994         0.059118     -0.002938      0.054408
      2.85976     13.69798     15.94961         0.077591      0.273038     -0.022998
      5.29533      1.86185     15.99971         0.128869      0.218141      0.107766
      5.72898     13.07856     16.05192        -0.017315      0.037771      0.162713
      3.49168     11.16932     16.24627        -0.017714      0.011616      0.012541
      3.38950      5.24133     16.32922         0.009895     -0.015345     -0.018957
      0.77389     10.49948     16.28212         0.007821      0.013919      0.003316
      2.72792      2.60336     16.44775         0.020134     -0.000889      0.002221
      4.71261      3.51734     17.97005        -0.005283      0.014388     -0.020848
      1.81477     12.26434     17.98802        -0.001064      0.004308     -0.019136
      5.00804     14.95599     18.15720         0.013592     -0.001583     -0.003269
      5.17645      6.64913     18.24477        -0.014280     -0.004204      0.001205
      3.81094      0.54241     18.24036        -0.015794     -0.012153      0.000906
      4.37569      9.31954     18.25827         0.013452     -0.004377      0.001018
      2.43827      7.30796     18.90662         0.003265      0.007771      0.006066
      2.28939     15.78470     18.97753        -0.005365     -0.003422      0.000817
      4.70348     16.27322     20.75422        -0.005319      0.003244      0.007045
      4.65020      7.90757     20.83724         0.000489     -0.001186     -0.003281
      5.47514     12.60743      9.59441         0.010746      0.023525     -0.009856
      2.41762      4.00726      9.60338         0.016999     -0.002807     -0.007367
      4.90647      8.07169     12.87338         0.008116      0.026078     -0.781913
      5.14337     16.61807     12.87338         0.216427     -0.022127     -0.765559
      4.34636      3.57676     16.11680        -0.004584      0.000922     -0.003765
      1.83841     12.11192     16.13340        -0.000804     -0.003894     -0.020902
      4.12031      7.78865     19.19599         0.003923     -0.001173      0.003634
      4.01203     16.07518     19.17952         0.007731      0.017514      0.003419
      5.57136      7.06370      9.51642         0.017911     -0.017272     -0.016583
      4.59415      9.37749      9.58129         0.001097      0.012995      0.012480
      0.91144     15.76932      9.61568         0.045988     -0.026813     -0.038418
      4.96678      0.99377      9.64838        -0.048477     -0.022874     -0.053030
      5.05713     15.16366     16.05835        -0.341039     -0.318617     -0.352712
      3.59057      0.39065     16.13056        -0.005408      0.035446     -0.006709
      5.14142      6.76552     16.12714        -0.000571     -0.030542     -0.006663
      4.17857      9.11034     16.17376        -0.003159      0.033481      0.007853
      4.65418     15.78196      6.97254         0.010311      0.017889      0.027194
      5.13768      4.14265      7.28649         0.001283     -0.002930     -0.004121
      2.72735     11.74955      7.46233         0.001181     -0.001145      0.020615
      2.41503      7.99478      9.50649        -0.002718      0.011378     -0.019101
      2.61180      0.00410      9.67308        -0.021146      0.027713      0.034887
      2.69176     13.82821     11.80255         0.006435     -0.059265     -0.193546
      5.11567      4.12545     11.82823        -0.037582     -0.036288     -0.365571
      2.08228     10.40134     12.03073        -0.030359      0.103662     -0.361577
      2.17815      5.74203     13.71602         0.012906      0.028756     -0.375685
      4.69727     12.01792     13.91852         0.043881      0.051012     -0.315420
      1.56866      2.31516     13.94420        -0.009686     -0.039204     -0.333381
      1.89652     16.09965     16.08160        -0.234610     -0.231266     -0.238273
      1.76343      8.18195     16.09475        -0.003323      0.006812     -0.000887
      1.71526      4.81286     18.18595         0.002455      0.005335     -0.005509
      4.73298     12.13495     18.39044         0.007326     -0.008452     -0.029471
      0.85280      1.56639     18.29968         0.007141      0.009160     -0.004271
 -----------------------------------------------------------------------------------
    total drift:                                0.032780      0.042272     -0.035733
```

For each point the relaxation's driver returned the following. Its force is the largest on a free atom, after the crystal's are taken off.

| Point | Energy (eV) | Work added back (eV) | Largest force (eV/Å) | Surface energy (J/m²) | Expected further fall (J/m²) | Electronic cycles |
| --- | --- | --- | --- | --- | --- | --- |
| 1 | −1409.3940 | −0.0143 | 0.399 | 0.6303 | 0.0166 | 10 |
| 2 | −1409.5440 | −0.0165 | 0.162 | 0.6175 | 0.0021 | 27 |
| 3 | −1409.5631 | −0.0156 | 0.091 | 0.6160 | 0.0005 | 30 |

At the lowest point, γ = (E_slab + W − N e_crystal)/2A = (−1409.5631 + (−0.0156) − 80 × (−17.71095))/(2 × 94.91) = 0.03844 eV/Å², or 0.616 J/m². PET-MAD gave 0.523. The largest force on a held atom is 0.80 eV/Å. The relaxation ends here, since a further step is expected to gain under 0.004 J/m².

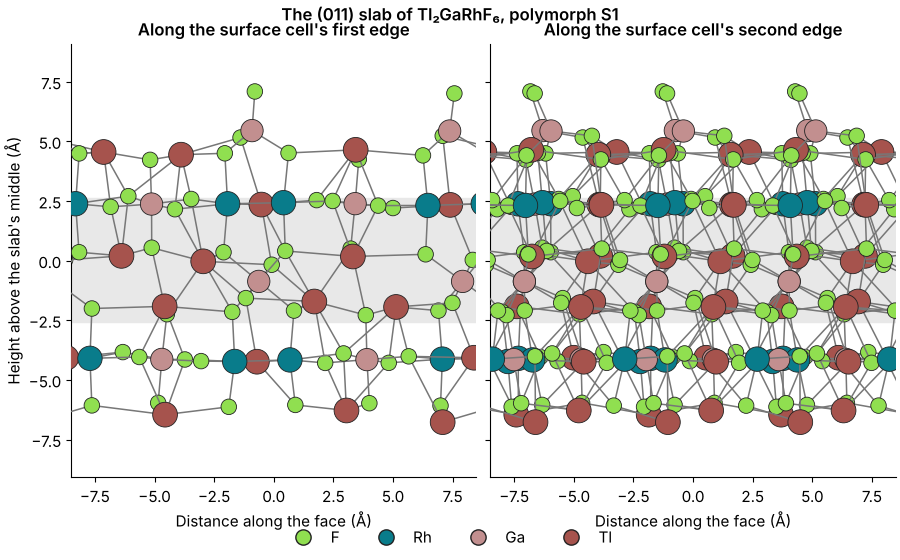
The (011) slab at its lowest point in DFT, seen edge on from two directions, with vacuum above and below. The grey band spans the atoms that were held where the crystal has them.

The crystal has a gap of 0.93 eV, but this slab has none. Its sides differ, so charge may pass between them, which PET-MAD can't test. So this γ is rough and has no error bar.

Once relaxed it has F outermost on top and Tl below. The atom that moved most is Tl 65, by 1.71 Å. The atoms are numbered in the order of VASP's output. In the table x and y lie in the face and z is the height above the slab's middle, all in Å. The move is from the atom's place in the crystal, and a positive outward move is away from the middle. Neighbours are counted out to the bonds' cutoffs.

| Atom | x | y | z | Move | Outward | Neighbours in the crystal, as cut and relaxed |
| --- | --- | --- | --- | --- | --- | --- |
| F 1 | 5.405 | 6.815 | −6.130 | 0.280 | −0.121 | 3, 2, 2 |
| F 2 | 1.370 | 15.692 | −6.079 | 0.933 | −0.086 | 4, 3, 3 |
| F 3 | 4.204 | 9.605 | −6.050 | 0.520 | −0.113 | 3, 2, 3 |
| F 4 | 4.967 | 1.074 | −6.069 | 0.322 | −0.040 | 4, 2, 3 |
| F 5 | 2.368 | 3.854 | −5.963 | 0.068 | −0.050 | 4, 3, 3 |
| F 6 | 5.171 | 12.709 | −5.978 | 0.106 | +0.003 | 4, 3, 2 |
| F 7 | 1.604 | 13.521 | −4.286 | 0.124 | −0.075 | 4, 4, 4 |
| F 8 | 3.449 | 5.654 | −4.212 | 0.117 | −0.099 | 2, 2, 2 |
| F 9 | 0.784 | 10.855 | −4.289 | 0.088 | +0.028 | 4, 4, 4 |
| F 10 | 0.759 | 4.976 | −4.145 | 0.096 | −0.064 | 4, 4, 4 |
| F 11 | 4.098 | 3.063 | −4.041 | 0.017 | −0.009 | 4, 4, 4 |
| F 12 | 4.637 | 14.359 | −4.013 | 0.143 | +0.015 | 4, 4, 5 |
| F 13 | 1.430 | 2.373 | −3.835 | 0.137 | −0.113 | 2, 2, 3 |
| F 14 | 3.840 | 11.628 | −3.891 | 0.045 | −0.007 | 4, 4, 5 |
| F 15 | 5.780 | 12.559 | −2.284 | held |  | 4, 4, 4 |
| F 16 | 2.492 | 4.219 | −2.245 | held |  | 4, 4, 4 |
| F 17 | 0.257 | 6.961 | −2.149 | held |  | 4, 4, 4 |
| F 18 | 0.671 | 15.605 | −2.096 | held |  | 3, 3, 3 |
| F 19 | 4.936 | 9.549 | −2.094 | held |  | 4, 4, 4 |
| F 20 | 4.878 | 1.076 | −2.008 | held |  | 3, 3, 3 |
| F 21 | 3.590 | 16.192 | −1.771 | held |  | 3, 3, 3 |
| F 22 | 3.282 | 7.530 | −1.571 | held |  | 4, 4, 4 |
| F 23 | 0.978 | 8.613 | −0.172 | held |  | 4, 4, 4 |
| F 24 | 1.144 | 17.044 | 0.029 | held |  | 3, 3, 3 |
| F 25 | 4.935 | 15.068 | 0.265 | held |  | 3, 3, 3 |
| F 26 | 4.877 | 6.594 | 0.352 | held |  | 4, 4, 4 |
| F 27 | 3.589 | 0.538 | 0.353 | held |  | 3, 3, 3 |
| F 28 | 4.004 | 9.183 | 0.406 | held |  | 4, 4, 5 |
| F 29 | 1.769 | 11.924 | 0.503 | held |  | 4, 4, 4 |
| F 30 | 4.033 | 3.584 | 0.542 | held |  | 4, 4, 4 |
| F 31 | 0.402 | 4.556 | 2.155 | held |  | 4, 4, 4 |
| F 32 | 2.860 | 13.698 | 2.205 | held |  | 2, 2, 2 |
| F 33 | 5.295 | 1.862 | 2.255 | held |  | 4, 4, 4 |
| F 34 | 5.729 | 13.079 | 2.307 | held |  | 4, 4, 4 |
| F 35 | 3.492 | 11.169 | 2.502 | 0.072 | +0.035 | 4, 4, 4 |
| F 36 | 3.389 | 5.241 | 2.584 | 0.069 | +0.066 | 4, 4, 4 |
| F 37 | 0.774 | 10.499 | 2.537 | 0.041 | −0.031 | 2, 2, 3 |
| F 38 | 2.728 | 2.603 | 2.703 | 0.093 | +0.085 | 4, 4, 5 |
| F 39 | 4.713 | 3.517 | 4.225 | 0.057 | −0.006 | 4, 3, 3 |
| F 40 | 1.815 | 12.264 | 4.243 | 0.049 | −0.027 | 4, 3, 3 |
| F 41 | 5.008 | 14.956 | 4.412 | 0.179 | +0.045 | 4, 3, 3 |
| F 42 | 5.176 | 6.649 | 4.500 | 0.126 | +0.080 | 3, 3, 3 |
| F 43 | 3.811 | 0.542 | 4.496 | 0.075 | +0.074 | 4, 4, 4 |
| F 44 | 4.376 | 9.320 | 4.514 | 0.225 | +0.005 | 3, 3, 3 |
| F 45 | 2.438 | 7.308 | 5.162 | 0.440 | +0.417 | 3, 3, 3 |
| F 46 | 2.289 | 15.785 | 5.233 | 0.486 | +0.287 | 4, 3, 3 |
| F 47 | 4.703 | 16.273 | 7.009 | 1.417 | +0.666 | 4, 2, 1 |
| F 48 | 4.650 | 7.908 | 7.093 | 1.083 | +0.548 | 3, 1, 1 |
| Ga 49 | 5.475 | 12.607 | −4.150 | 0.034 | +0.021 | 6, 6, 6 |
| Ga 50 | 2.418 | 4.007 | −4.141 | 0.047 | +0.012 | 6, 6, 6 |
| Ga 51 | 4.906 | 8.072 | −0.871 | held |  | 6, 6, 6 |
| Ga 52 | 5.143 | 16.618 | −0.871 | held |  | 6, 6, 6 |
| Ga 53 | 4.346 | 3.577 | 2.372 | 0.021 | −0.015 | 6, 6, 6 |
| Ga 54 | 1.838 | 12.112 | 2.389 | 0.032 | +0.002 | 6, 6, 6 |
| Ga 55 | 4.120 | 7.789 | 5.451 | 0.289 | −0.193 | 6, 4, 4 |
| Ga 56 | 4.012 | 16.075 | 5.435 | 0.332 | −0.210 | 6, 4, 4 |
| Rh 57 | 5.571 | 7.064 | −4.228 | 0.137 | +0.026 | 5, 5, 5 |
| Rh 58 | 4.594 | 9.377 | −4.163 | 0.145 | +0.026 | 6, 6, 6 |
| Rh 59 | 0.911 | 15.769 | −4.129 | 0.263 | +0.008 | 6, 6, 6 |
| Rh 60 | 4.967 | 0.994 | −4.096 | 0.215 | +0.040 | 5, 5, 6 |
| Rh 61 | 5.057 | 15.164 | 2.314 | held |  | 5, 5, 5 |
| Rh 62 | 3.591 | 0.391 | 2.386 | 0.023 | +0.007 | 6, 6, 6 |
| Rh 63 | 5.141 | 6.766 | 2.382 | 0.072 | −0.012 | 6, 6, 6 |
| Rh 64 | 4.179 | 9.110 | 2.429 | 0.096 | −0.031 | 5, 5, 5 |
| Tl 65 | 4.654 | 15.782 | −6.772 | 1.711 | +0.227 | 9, 5, 3 |
| Tl 66 | 5.138 | 4.143 | −6.458 | 0.307 | +0.116 | 7, 6, 6 |
| Tl 67 | 2.727 | 11.750 | −6.282 | 0.417 | −0.034 | 5, 4, 5 |
| Tl 68 | 2.415 | 7.995 | −4.238 | 0.144 | +0.059 | 5, 4, 5 |
| Tl 69 | 2.612 | 0.004 | −4.072 | 0.251 | −0.008 | 5, 4, 6 |
| Tl 70 | 2.692 | 13.828 | −1.942 | held |  | 5, 5, 6 |
| Tl 71 | 5.116 | 4.125 | −1.916 | held |  | 7, 7, 7 |
| Tl 72 | 2.082 | 10.401 | −1.714 | held |  | 9, 9, 9 |
| Tl 73 | 2.178 | 5.742 | −0.029 | held |  | 9, 9, 9 |
| Tl 74 | 4.697 | 12.018 | 0.174 | held |  | 7, 7, 7 |
| Tl 75 | 1.569 | 2.315 | 0.199 | held |  | 5, 5, 5 |
| Tl 76 | 1.897 | 16.100 | 2.337 | held |  | 5, 5, 5 |
| Tl 77 | 1.763 | 8.182 | 2.350 | 0.118 | −0.086 | 5, 5, 6 |
| Tl 78 | 1.715 | 4.813 | 4.441 | 0.195 | −0.133 | 5, 5, 6 |
| Tl 79 | 4.733 | 12.135 | 4.646 | 0.275 | +0.046 | 7, 6, 7 |
| Tl 80 | 0.853 | 1.566 | 4.555 | 0.328 | −0.247 | 9, 7, 6 |

These are the cut slab's bonds that have an atom within 2 Å of the outermost ones, with the same pairs of atoms after relaxing.

| Bond | Count | Mean and range as cut (Å) | Relaxed (Å) |
| --- | --- | --- | --- |
| Ga–F | 10 | 1.885 (1.85 to 1.93) | 1.797 (1.73 to 1.86) |
| Rh–F | 4 | 2.051 (2.03 to 2.06) | 1.961 (1.92 to 2.00) |
| Tl–F | 20 | 2.810 (2.53 to 3.12) | 3.014 (2.37 to 4.54) |

No surface stress is taken from this slab, since a held atom is under more than 0.5 eV/Å or has lost a neighbour.

### What the slabs give

| Face | DFT (J/m²) | PET-MAD (J/m²) | Ratio | 2γ in DFT (meV/Å²) |
| --- | --- | --- | --- | --- |
| (0 1 −1) | 0.451 | 0.439 | 1.03 | 56.3 |
| (011) | 0.616 | 0.523 | 1.18 | 76.9 |

The errors of (0 1 −1) in J/m² are 0.001 for further relaxation, 0.008 for the thickness and 0.000 for the mesh, which combine as √(0.001² + 0.008² + 0.000²) = 0.008. The mesh's was found on (0 1 −1), and is taken for every face. The error bars cover further relaxation, the thickness and the mesh. They don't cover the functional's own error.

The least work that parts the crystal along (0 1 −1) is that of making two faces, 2γ = 0.902 J/m². A real crack takes more.

### Result

Of the 2 faces calculated in r²SCAN+rVV10, the lowest is (0 1 −1) at 0.45 ± 0.01 J/m², with Tl and F outermost on top and F and Rh below. Its cut breaks 3 Rh–F bonds and 10 Tl–F bonds in each surface cell. Making two such faces takes 2γ = 0.90 J/m², or 56 meV/Å². Next comes (011) at roughly 0.62 J/m². PET-MAD gives 0.44 and 0.52 for these. The error bars cover further relaxation, the thickness and the mesh. They don't cover the functional's own error. In PET-MAD the 11 faces run from 0.44 to 0.71 J/m².

By PET-MAD's energies the equilibrium crystal has the most area on (0 1 −1) (31% of its area), (011) (21%) and (1 0 −1) (13%), with a mean of 0.53 J/m².

### Limits

The faces are clean, in vacuum and at 0 K, and have the crystal's own composition. A rearrangement that one shake missed, a reconstruction in a larger cell, another termination or adsorbed molecules could lower them. The two sides of (0 1 −1) differ, so its energy is their mean. The two sides of (011) differ, so its energy is their mean. In PET-MAD an atom moves over 2 Å on (0 2 −1) and (101), which may be a reaction. DFT didn't check that, and the ranking depends on it. (1 0 −1) has no DFT value, since its run didn't finish. The (011) slab has lost the crystal's gap, so its γ is rough. Spin–orbit coupling is left out, though it is strong in Tl.
